# Simulated properties of In4TeCl16, polymorph S8 (part 1 of 2)

The nominal charges in In4TeCl16 are In +3, Te +4 and Cl -1. A structure search gave the polymorphs and their orderings their names. “The learned potential” is the interatomic potential of that search. PET-MAD and PET-OMat are open learned potentials, and are named wherever they're used. Our DFT code, like VASP, is a plane-wave DFT code. These logs supplement a report on the compound, whose other calculations supply the inputs that aren't derived here.

S8, an ordered state, as relaxed in r²SCAN+rVV10 with no U, in fractional coordinates:
C2; a 35.399, b 11.029, c 6.433, α 90.0, β 94.2, γ 90.0
In 4c 0.834 0.520 0.946
In 4c 0.834 0.353 0.446
In 4c 0.833 0.019 0.451
In 4c 0.833 0.854 0.951
Te 2a 0.000 0.209 0.000
Te 2b 0.000 0.991 0.500
Cl 4c 0.875 0.362 0.785
Cl 4c 0.876 0.510 0.286
Cl 4c 0.625 0.188 0.179
Cl 4c 0.874 0.013 0.792
Cl 4c 0.873 0.858 0.294
Cl 4c 0.960 0.353 0.141
Cl 4c 0.539 0.347 0.360
Cl 4c 0.543 0.506 0.836
Cl 4c 0.957 0.194 0.665
Cl 4c 0.708 0.511 0.890
Cl 4c 0.706 0.014 0.396
Cl 4c 0.792 0.188 0.579
Cl 4c 0.794 0.361 0.104
Cl 4c 0.874 0.184 0.315
Cl 4c 0.793 0.861 0.611
Cl 4c 0.793 0.685 0.078
In has 6 Cl at 2.52–2.54 Å; Te has 4 Cl at 2.34–2.55 Å.
By those neighbours, the In polyhedra share edges with one another and form sheets; no two Te share an anion. All the bonds between cations and anions together form isolated groups and sheets.

A calculation below may use another cell or other axes, or relax the structure again.

## Elastic constants of In4TeCl16, polymorph S8

The elastic tensor says how hard the crystal is to deform in each way, and so whether it is mechanically stable, how stiff a polycrystal or a film of it would be, and how fast sound travels in it. It is found here by straining the cell a little, relaxing the atoms and reading the stress.

### The set-up

The calculations are in VASP, with the projector augmented-wave method, plane waves up to 600 eV and r²SCAN+rVV10. The cell has 42 atoms, and its k-mesh is 3×2×1, centred on Γ. There is no spin polarisation or spin–orbit coupling. Every distorted cell keeps that mesh and the same Fourier grids, of which the finer is 96×160×270, so that the errors of the grids cancel between cells. VASP calculates one fixed geometry at a time, which is called a point, and a quasi-Newton optimiser outside it moves the atoms between points, with a first guess at the curvatures that it corrects as it goes. The first point of a run starts from rough orbitals in PBE.

These settings move the minimum a little, so the cell was relaxed again, from where an earlier relaxation had ended, and then the atoms alone. The points' volumes were 1252.45, 1277.65, 1260.35, 1260.35, 1260.35, 1260.35, 1260.35, 1260.35, 1260.35, 1260.35 and 1260.35 Å³. The second is a deliberate change, which tests the stress against the energy. A soft crystal's stress depends strongly on where its atoms sit, so the limit on forces is 3 meV/Å, or 6 after eight points. A relaxation that never meets its limits ends by calculating its best geometry again. VASP's input for the last of these points was:

```
ENCUT = 600
PREC = Normal
LASPH = True
GGA_COMPAT = False
LMAXMIX = 6
LREAL = False
ISIF = 2
ALGO = Normal
EDIFF = 2.1e-06
NELM = 100
NELMIN = 14
NBANDS = 208
ISMEAR = 0
SIGMA = 0.03
NGXF = 96
NGYF = 160
NGZF = 270
NGX = 40
NGY = 72
NGZ = 120
AMIX = 0.4
AMIX_MAG = 0.6
BMIX_MAG = 0.3
AMIN = 0.1
METAGGA = R2SCAN
LUSE_VDW = True
IVDW_NL = 2
BPARAM = 11.95
CPARAM = 0.0093
```

At the first point the electrons settled in these cycles, whose columns are the step, the energy in eV, its change, the change of the band energy, the number of evaluations, and the residuals of the orbitals and of the density:

```
DAV:   1    -0.465684782201E+03   -0.46568E+03   -0.14431E+01  3000   0.552E+01    0.548E+00
DAV:   2    -0.465474784058E+03    0.21000E+00   -0.25693E+00  3224   0.225E+01    0.563E+00
DAV:   3    -0.465435053324E+03    0.39731E-01   -0.23762E-01  3320   0.440E+00    0.496E+00
DAV:   4    -0.465404931820E+03    0.30122E-01   -0.62581E-02  3168   0.262E+00    0.312E+00
DAV:   5    -0.465392206008E+03    0.12726E-01   -0.13942E-01  2944   0.477E+00    0.112E+00
DAV:   6    -0.465395933036E+03   -0.37270E-02   -0.52955E-02  3240   0.162E+00    0.804E-01
DAV:   7    -0.465396476566E+03   -0.54353E-03   -0.35041E-03  3312   0.421E-01    0.774E-01
DAV:   8    -0.465396403543E+03    0.73023E-04   -0.42167E-04  3296   0.204E-01    0.785E-01
DAV:   9    -0.465396471881E+03   -0.68338E-04   -0.17747E-04  3160   0.134E-01    0.792E-01
DAV:  10    -0.465398849287E+03   -0.23774E-02   -0.31500E-02  2784   0.106E+00    0.182E+00
DAV:  11    -0.465397015214E+03    0.18341E-02   -0.14753E-02  3104   0.832E-01    0.121E+00
DAV:  12    -0.465396790121E+03    0.22509E-03   -0.18565E-03  3184   0.292E-01    0.964E-01
DAV:  13    -0.465396432711E+03    0.35741E-03   -0.11426E-03  3080   0.248E-01    0.690E-01
DAV:  14    -0.465396615790E+03   -0.18308E-03   -0.72583E-04  3176   0.287E-01    0.464E-01
DAV:  15    -0.465396489326E+03    0.12646E-03   -0.30141E-03  2960   0.393E-01    0.125E-01
DAV:  16    -0.465396689775E+03   -0.20045E-03   -0.12580E-03  3216   0.227E-01    0.718E-02
DAV:  17    -0.465396731738E+03   -0.41963E-04   -0.97068E-05  2856   0.701E-02    0.830E-02
DAV:  18    -0.465396754056E+03   -0.22318E-04   -0.10194E-05  1800   0.669E-02    0.531E-02
DAV:  19    -0.465396834417E+03   -0.80361E-04   -0.11456E-04  2632   0.946E-02    0.368E-02
DAV:  20    -0.465396860874E+03   -0.26457E-04   -0.40393E-05  2488   0.482E-02    0.351E-02
DAV:  21    -0.465396862731E+03   -0.18569E-05   -0.26947E-06  1296   0.248E-02
```

For each point the next listing has VASP's last cycle, its energy in eV and its stress, and then the largest force. The stress is in kbar, in the order xx, yy, zz, xy, yz, zx, and is positive in compression. Below, stresses are multiplied by −0.1, to be in GPa and positive in tension, and are put in the order xx, yy, zz, yz, xz, xy.

```
point 1
DAV:  21    -0.465396862731E+03   -0.18569E-05   -0.26947E-06  1296   0.248E-02
   1 F= -.46539686E+03 E0= -.46539686E+03  d E =-.145454E-23
  in kB       0.00209    -0.07062    -0.14148    -0.00000     0.00000     0.02489
  largest force 15.0 meV/Å
point 2
DAV:  19    -0.465390766262E+03   -0.14408E-05   -0.54310E-06  1448   0.338E-02
   1 F= -.46539077E+03 E0= -.46539077E+03  d E =-.440268E-18
  in kB      -2.08271    -2.24931    -2.37596    -0.00000     0.00000     0.01162
  largest force 15.7 meV/Å
point 3
DAV:  19    -0.465399098414E+03    0.20446E-05   -0.40459E-06  1320   0.303E-02
   1 F= -.46539910E+03 E0= -.46539910E+03  d E =-.900983E-14
  in kB      -0.31992    -0.27966    -0.28380    -0.00000     0.00000     0.00316
  largest force 6.6 meV/Å
point 4
DAV:   5    -0.465399100618E+03   -0.15718E-06   -0.10078E-06  1120   0.140E-02
   1 F= -.46539910E+03 E0= -.46539910E+03  d E =-.740425E-13
  in kB      -0.28273    -0.23940    -0.24496    -0.00000     0.00000     0.00298
  largest force 6.4 meV/Å
point 5
DAV:   9    -0.465399138330E+03   -0.73614E-06   -0.31831E-06  1336   0.360E-02
   1 F= -.46539914E+03 E0= -.46539914E+03  d E =-.831060E-12
  in kB      -0.22181    -0.22531    -0.17269    -0.00000     0.00000     0.00496
  largest force 3.4 meV/Å
point 6
DAV:  18    -0.465336382869E+03    0.83428E-06   -0.22189E-06  1256   0.314E-02
   1 F= -.46533638E+03 E0= -.46533638E+03  d E =-.303831E-14
  in kB      -2.24552    -3.13499    -2.00365     0.00000     0.00000    -0.04711
  largest force 151.0 meV/Å
point 7
DAV:  19    -0.465398995555E+03   -0.95084E-06   -0.14914E-06  1224   0.379E-02
   1 F= -.46539900E+03 E0= -.46539900E+03  d E =-.672801E-23
  in kB      -0.41745    -0.44896    -0.36161    -0.00000     0.00000     0.02102
  largest force 7.5 meV/Å
point 8
DAV:  14    -0.465399104891E+03   -0.57153E-07   -0.52428E-07  1072   0.914E-03
   1 F= -.46539910E+03 E0= -.46539910E+03  d E =-.115232E-22
  in kB      -0.43083    -0.42437    -0.36083    -0.00000     0.00000     0.00959
  largest force 3.2 meV/Å
point 9
DAV:  14    -0.465399124175E+03   -0.91903E-07   -0.93669E-07   976   0.139E-02
   1 F= -.46539912E+03 E0= -.46539912E+03  d E =-.175629E-22
  in kB      -0.42787    -0.41990    -0.36495    -0.00000     0.00000     0.01270
  largest force 5.6 meV/Å
point 10
DAV:  14    -0.465399146531E+03   -0.16204E-07   -0.38531E-07   976   0.988E-03
   1 F= -.46539915E+03 E0= -.46539915E+03  d E =-.316453E-22
  in kB      -0.41135    -0.39556    -0.34959    -0.00000     0.00000     0.01171
  largest force 2.9 meV/Å
point 11
DAV:  14    -0.465399146735E+03   -0.84219E-08   -0.70078E-08   928   0.772E-03
   1 F= -.46539915E+03 E0= -.46539915E+03  d E =-.528599E-22
  in kB      -0.40864    -0.39209    -0.34672    -0.00000     0.00000     0.01167
  largest force 2.4 meV/Å
```

The last point's cell, and its atoms' positions in Å and forces in eV/Å, follow. The atoms are in the order 32 Cl, 8 In and 2 Te.

```
  volume of cell :     1260.35
      direct lattice vectors                 reciprocal lattice vectors
     0.473137225  0.000000000 -6.422515446     0.000088437 -0.000000000 -0.155695719
     0.000000000-11.044775714  0.000000000    -0.028141099 -0.090540544 -0.002073113
   -17.766863681  5.522387857 -0.010091749    -0.056282199 -0.000000000 -0.004146226

 POSITION                                       TOTAL-FORCE (eV/Angst)
 -----------------------------------------------------------------------------------
     -4.34792     -7.03680     -1.39150        -0.001275      0.000303      0.000082
     -4.09540     -5.41861     -4.59992        -0.001189      0.000232     -0.000403
    -12.93947      2.08316     -5.27776         0.001303      0.000078      0.000998
    -12.94581     -1.51442     -5.04111         0.001275      0.000303     -0.000082
     -4.39715      0.13626     -1.33996        -0.001007      0.000136     -0.000283
     -4.18642     -1.56028     -4.54092        -0.001027     -0.000039     -0.000529
    -13.10730      3.96210     -1.89169         0.001027     -0.000039      0.000529
    -12.89657     -5.38613     -5.09265         0.001007      0.000136      0.000283
     -0.99293     -7.15875     -5.51604        -0.000416     -0.002393      0.000107
    -16.06646      3.84361     -4.12086         0.000191      0.001651      0.000605
    -16.17009     -5.45656     -1.07047         0.000595     -0.000424     -0.000037
     -1.36670     -8.89781     -2.14561        -0.000657     -0.000719      0.000482
    -10.33628     -5.40412     -0.71907         0.000553      0.000453      0.000556
    -10.16171      0.14706     -3.88036         0.001393     -0.000349     -0.000009
     -7.17484      2.07899     -2.71267        -0.000598     -0.000070     -0.000646
     -6.90372     -7.05817     -5.75891        -0.000838      0.000112     -0.000190
     -4.35426     -3.43923     -1.15485        -0.001303      0.000078     -0.000998
     -4.15125     -9.01023     -4.39748        -0.001317      0.000127     -0.000448
     -7.19064     -1.52595     -2.49796        -0.000919      0.000523     -0.000427
     -6.93256     -3.48653     -5.93527        -0.001358      0.000274     -0.000665
    -10.10309     -7.04834     -3.93465         0.000919      0.000523      0.000427
    -10.36117      2.03586     -0.49734         0.001358      0.000274      0.000665
    -13.14247     -3.48784     -2.03513         0.001317      0.000127      0.000448
    -13.19833      0.10378     -1.83269         0.001189      0.000232      0.000403
     -7.13201     -5.37533     -2.55225        -0.001393     -0.000349      0.000009
     -6.95745      0.11827     -5.71354        -0.000553      0.000453     -0.000556
    -10.39001     -1.53578     -0.67370         0.000838      0.000112      0.000190
    -10.11888     -3.44340     -3.71994         0.000598     -0.000070      0.000646
     -1.22726     -1.67878     -2.31174        -0.000191      0.001651     -0.000605
     -1.12364      0.06583     -5.36213        -0.000595     -0.000424      0.000037
    -15.92702     -3.37542     -4.28700         0.000657     -0.000719     -0.000482
    -16.30079     -1.63636     -0.91656         0.000416     -0.002393     -0.000107
     -5.86630     -5.30698     -0.35620         0.002062     -0.000169      0.000225
     -5.63813     -7.14238     -3.56690         0.001459      0.000007      0.000270
    -11.42743      0.21540     -6.07641        -0.002062     -0.000169     -0.000225
    -11.65560     -1.62000     -2.86571        -0.001459      0.000007     -0.000270
     -5.67563      0.21222     -3.52869         0.001687     -0.000125      0.000226
     -5.90503     -1.61420     -0.31751         0.001789      0.000100      0.000179
    -11.38869     -7.13659     -6.11510        -0.001789      0.000100     -0.000179
    -11.61810     -5.31016     -2.90392        -0.001687     -0.000125     -0.000226
      0.00000     -8.73918      0.00000         0.000000     -0.000019      0.000000
      0.23657     -0.09411     -3.21126         0.000000      0.000605     -0.000000
 -----------------------------------------------------------------------------------
    total drift:                                0.000085     -0.000648      0.000017
```

This is the unstrained structure of polymorph S8. Reduced by its symmetry, with the conventional cell in Å and degrees and one atom of each site, it is:

```
C2; a 35.534, b 11.045, c 6.440, α 90.0, β 94.2, γ 90.0
In 4c 0.834 0.520 0.945
In 4c 0.834 0.353 0.445
In 4c 0.833 0.019 0.451
In 4c 0.833 0.854 0.951
Te 2a 0.000 0.209 0.000
Te 2b 0.000 0.991 0.500
Cl 4c 0.875 0.363 0.784
Cl 4c 0.875 0.509 0.284
Cl 4c 0.625 0.189 0.179
Cl 4c 0.873 0.012 0.792
Cl 4c 0.873 0.859 0.293
Cl 4c 0.961 0.352 0.141
Cl 4c 0.539 0.348 0.360
Cl 4c 0.543 0.506 0.835
Cl 4c 0.957 0.194 0.666
Cl 4c 0.708 0.511 0.889
Cl 4c 0.706 0.013 0.397
Cl 4c 0.792 0.188 0.578
Cl 4c 0.794 0.361 0.104
Cl 4c 0.874 0.184 0.316
Cl 4c 0.792 0.862 0.612
Cl 4c 0.793 0.684 0.077
In has 6 Cl at 2.52–2.54 Å; Te has 4 Cl at 2.34–2.55 Å.
```

Tensors and directions refer to the frame that has x along a and y along b. In it the conventional cell's vectors, in Å, are:

```
a = 35.5337 0.0000 0.0202
b = 0.0000 11.0448 0.0000
c = -0.4731 0.0000 6.4225
```

### The strained cells

Hooke's law in Voigt's notation is σ = C ε, where the indices 1 to 6 stand for xx, yy, zz, yz, xz and xy, and a shear is the engineering strain, twice the tensor's entry. The symmetry of this cell leaves 13 independent constants. Each strain gives six stresses, and 4 strains fix them all. Each is taken with both signs, and half the difference of the two stresses is used, which cancels the stress at rest and the term of second order. In each run the first point has the atoms carried along by the strain, and the later ones relax them at a fixed cell. The last geometry is calculated again, from its own orbitals, since the stress settles later than the energy. The forces' change between such repeats is their noise, and can take them a little over the limit.

Strain 1 is ε₁ = 1%.

```
point 1
DAV:  18    -0.465372497636E+03   -0.12677E-05   -0.96659E-07  1312   0.229E-02
   1 F= -.46537250E+03 E0= -.46537250E+03  d E =-.338275E-13
  in kB      -7.02232    -4.12070    -3.82240     0.00000    -0.00000     0.18608
  largest force 138.6 meV/Å
point 2
DAV:  18    -0.465392951148E+03    0.10890E-05   -0.21980E-06  1120   0.290E-02
   1 F= -.46539295E+03 E0= -.46539295E+03  d E =-.127165E-13
  in kB      -1.62886    -0.38567    -0.47694     0.00000     0.00000    -0.06447
  largest force 13.8 meV/Å
point 3
DAV:  11    -0.465392830208E+03    0.19750E-05   -0.32312E-06  1184   0.770E-02
   1 F= -.46539283E+03 E0= -.46539283E+03  d E =-.256430E-13
  in kB      -2.09840    -0.72324    -0.74321     0.00000     0.00000    -0.05338
  largest force 5.5 meV/Å
point 4
DAV:   9    -0.465393006331E+03   -0.15605E-05   -0.31633E-06  1264   0.687E-02
   1 F= -.46539301E+03 E0= -.46539301E+03  d E =-.772014E-13
  in kB      -1.84793    -0.51093    -0.54319     0.00000     0.00000    -0.04774
  largest force 9.2 meV/Å
point 5
DAV:  14    -0.465392970539E+03   -0.16737E-06   -0.78976E-07  1032   0.148E-02
   1 F= -.46539297E+03 E0= -.46539297E+03  d E =-.390832E-12
  in kB      -1.89004    -0.58373    -0.62505     0.00000     0.00000    -0.05625
  largest force 8.1 meV/Å
point 6
DAV:  14    -0.465392989075E+03   -0.88934E-07   -0.85573E-07  1000   0.152E-02
   1 F= -.46539299E+03 E0= -.46539299E+03  d E =-.117401E-11
  in kB      -1.87561    -0.58191    -0.62435     0.00000     0.00000    -0.06122
  largest force 7.2 meV/Å
point 7
DAV:  14    -0.465393050175E+03   -0.24492E-06   -0.17455E-06  1096   0.326E-02
   1 F= -.46539305E+03 E0= -.46539305E+03  d E =-.278522E-11
  in kB      -1.90745    -0.60957    -0.64182     0.00000     0.00000    -0.05892
  largest force 8.1 meV/Å
point 8
DAV:  22    -0.465370207236E+03    0.26466E-07   -0.18435E-06  1120   0.281E-02
   1 F= -.46537021E+03 E0= -.46537021E+03  d E =-.157263E-11
  in kB      -1.48783    -0.50611    -0.35570     0.00000     0.00000    -0.06728
  largest force 106.1 meV/Å
point 9
DAV:  17    -0.465392835756E+03   -0.74471E-06   -0.37636E-06  1168   0.234E-02
   1 F= -.46539284E+03 E0= -.46539284E+03  d E =-.821229E-11
  in kB      -1.84779    -0.60841    -0.63804     0.00000     0.00000    -0.05228
  largest force 6.1 meV/Å
point 10
DAV:  14    -0.465393032985E+03   -0.45509E-06   -0.10227E-06  1120   0.183E-02
   1 F= -.46539303E+03 E0= -.46539303E+03  d E =-.157489E-23
  in kB      -1.86796    -0.59195    -0.62399     0.00000     0.00000    -0.05276
  largest force 7.9 meV/Å
point 11
DAV:  14    -0.465393056871E+03   -0.77540E-07   -0.85280E-07   976   0.158E-02
   1 F= -.46539306E+03 E0= -.46539306E+03  d E =-.294081E-23
  in kB      -1.86409    -0.58370    -0.62204     0.00000     0.00000    -0.05069
  largest force 4.4 meV/Å
point 12
DAV:  14    -0.465393057504E+03   -0.27005E-07   -0.15221E-07   928   0.816E-03
   1 F= -.46539306E+03 E0= -.46539306E+03  d E =-.587554E-23
  in kB      -1.86958    -0.59035    -0.62871     0.00000     0.00000    -0.05066
  largest force 3.6 meV/Å
```

The last point's cell, positions and forces are:

```
  volume of cell :     1272.95
      direct lattice vectors                 reciprocal lattice vectors
     0.477868600  0.000000000 -6.422515400     0.000087561  0.000000000 -0.155695720
    -0.000000015-11.044775700 -0.000000001    -0.027862475 -0.090540544 -0.002073113
   -17.944532292  5.522387875 -0.010091699    -0.055724950  0.000000000 -0.004146227

 POSITION                                       TOTAL-FORCE (eV/Angst)
 -----------------------------------------------------------------------------------
     -4.41699     -7.03770     -1.39005        -0.000579     -0.000342      0.000449
     -4.16531     -5.42085     -4.60068        -0.000623      0.000010      0.000262
    -13.03904      2.07942     -5.27504         0.000152     -0.000428     -0.000033
    -13.04967     -1.51531     -5.04256         0.000579     -0.000342     -0.000449
     -4.45912      0.13136     -1.34145         0.000351     -0.000375     -0.000666
     -4.24321     -1.55618     -4.54480         0.000523      0.000384     -0.000636
    -13.22345      3.96620     -1.88781        -0.000523      0.000384      0.000636
    -13.00755     -5.39102     -5.09116        -0.000351     -0.000375      0.000666
     -0.99071     -7.16164     -5.51524         0.000234      0.000151     -0.000117
    -16.23900      3.85751     -4.12159         0.000265     -0.000387     -0.000150
    -16.33666     -5.44889     -1.07535         0.000065     -0.000111      0.000232
     -1.37606     -8.89629     -2.14057         0.000097      0.000155     -0.000165
    -10.44500     -5.40623     -0.71803        -0.000623      0.000164      0.000540
    -10.25939      0.14070     -3.88064         0.000257     -0.000558     -0.000462
     -7.24244      2.07510     -2.71639         0.000178     -0.000333     -0.000258
     -6.97502     -7.05948     -5.75830        -0.000106      0.000329      0.000610
     -4.42763     -3.44297     -1.15756        -0.000152     -0.000428      0.000033
     -4.21198     -9.00941     -4.39228        -0.000281      0.000190     -0.000027
     -7.25879     -1.52404     -2.50005         0.000872     -0.000417     -0.000595
     -7.00017     -3.48578     -5.93752        -0.000051      0.000178     -0.000138
    -10.20788     -7.04643     -3.93255        -0.000872     -0.000417      0.000595
    -10.46649      2.03661     -0.49509         0.000051      0.000178      0.000138
    -13.25468     -3.48702     -2.04033         0.000281      0.000190      0.000027
    -13.30136      0.10154     -1.83193         0.000623      0.000010     -0.000262
     -7.20727     -5.38169     -2.55197        -0.000257     -0.000558      0.000462
     -7.02166      0.11616     -5.71457         0.000623      0.000164     -0.000540
    -10.49164     -1.53709     -0.67431         0.000106      0.000329     -0.000610
    -10.22423     -3.44729     -3.71622        -0.000178     -0.000333      0.000258
     -1.22766     -1.66488     -2.31102        -0.000265     -0.000387      0.000150
     -1.13000      0.07350     -5.35725        -0.000065     -0.000111     -0.000232
    -16.09061     -3.37390     -4.29204        -0.000097      0.000155      0.000165
    -16.47595     -1.63925     -0.91737        -0.000234      0.000151      0.000117
     -5.94104     -5.30975     -0.35694         0.003470      0.000338      0.000736
     -5.70668     -7.14442     -3.56683         0.001846     -0.000047      0.000007
    -11.52562      0.21264     -6.07567        -0.003470      0.000338     -0.000736
    -11.75998     -1.62203     -2.86578        -0.001846     -0.000047     -0.000007
     -5.73775      0.21053     -3.52987         0.003582      0.000415     -0.000396
     -5.97304     -1.61539     -0.31905         0.002873      0.000370     -0.000099
    -11.49363     -7.13778     -6.11356        -0.002873      0.000370      0.000099
    -11.72892     -5.31186     -2.90274        -0.003582      0.000415      0.000396
     -0.00000     -8.73936     -0.00000         0.000000      0.000253      0.000000
      0.23893     -0.08322     -3.21126         0.000000      0.000376      0.000000
 -----------------------------------------------------------------------------------
    total drift:                               -0.000374     -0.000906      0.000178
```

Strain 1 reversed is ε₁ = −1%.

```
point 1
DAV:  42    -0.465372765257E+03   -0.18224E-05   -0.60990E-06  1288   0.231E-02
   1 F= -.46537277E+03 E0= -.46537277E+03  d E =-.232392E-18
  in kB       6.61045     3.75420     3.50091    -0.00000     0.00000    -0.19772
  largest force 136.5 meV/Å
point 2
DAV:  12    -0.465392671484E+03    0.10508E-05   -0.17996E-06  1312   0.315E-02
   1 F= -.46539267E+03 E0= -.46539267E+03  d E =-.192569E-20
  in kB       1.23308    -0.04357     0.04466    -0.00000    -0.00000     0.05247
  largest force 11.1 meV/Å
point 3
DAV:   9    -0.465392698916E+03   -0.19949E-05   -0.28957E-06  1264   0.475E-02
   1 F= -.46539270E+03 E0= -.46539270E+03  d E =-.190965E-19
  in kB       1.30974    -0.00137     0.11196    -0.00000    -0.00000     0.08279
  largest force 6.9 meV/Å
point 4
DAV:   9    -0.465392618214E+03   -0.58070E-06   -0.85485E-06  1568   0.461E-02
   1 F= -.46539262E+03 E0= -.46539262E+03  d E =-.123722E-18
  in kB       1.36718     0.00762     0.13836    -0.00000    -0.00000     0.12199
  largest force 12.7 meV/Å
point 5
DAV:  19    -0.465375610643E+03    0.97038E-06   -0.76425E-06  1528   0.256E-02
   1 F= -.46537561E+03 E0= -.46537561E+03  d E =-.292240E-19
  in kB       1.51114    -0.43933    -0.09162    -0.00000    -0.00000     0.44677
  largest force 129.0 meV/Å
point 6
DAV:  19    -0.465392184820E+03   -0.79859E-06   -0.13227E-06  1168   0.251E-02
   1 F= -.46539218E+03 E0= -.46539218E+03  d E =-.303684E-13
  in kB       1.33569    -0.08040     0.06812    -0.00000    -0.00000     0.13716
  largest force 16.6 meV/Å
point 7
DAV:  14    -0.465392625066E+03    0.12676E-05   -0.11713E-05  1840   0.301E-02
   1 F= -.46539263E+03 E0= -.46539263E+03  d E =-.415164E-13
  in kB       1.30718    -0.06019     0.05612    -0.00000    -0.00000     0.11301
  largest force 9.4 meV/Å
point 8
DAV:  14    -0.465392685126E+03   -0.58812E-07   -0.49626E-07  1032   0.106E-02
   1 F= -.46539269E+03 E0= -.46539269E+03  d E =-.736748E-12
  in kB       1.33948    -0.02512     0.08389    -0.00000    -0.00000     0.10050
  largest force 3.3 meV/Å
point 9
DAV:  14    -0.465392687140E+03   -0.71737E-07   -0.52610E-07  1048   0.154E-02
   1 F= -.46539269E+03 E0= -.46539269E+03  d E =-.665329E-11
  in kB       1.30981    -0.03145     0.07569    -0.00000    -0.00000     0.10186
  largest force 3.6 meV/Å
point 10
DAV:  14    -0.465392687480E+03   -0.14068E-07   -0.10719E-07   928   0.530E-03
   1 F= -.46539269E+03 E0= -.46539269E+03  d E =-.348741E-23
  in kB       1.30793    -0.03296     0.07428    -0.00000    -0.00000     0.10185
  largest force 2.4 meV/Å
```

The last point's cell, positions and forces are:

```
  volume of cell :     1247.75
      direct lattice vectors                 reciprocal lattice vectors
     0.468405800 -0.000000000 -6.422515400     0.000089330  0.000000000 -0.155695720
    -0.000000016-11.044775700 -0.000000001    -0.028425353 -0.090540544 -0.002073113
   -17.589195092  5.522387875 -0.010091699    -0.056850706  0.000000000 -0.004146226

 POSITION                                       TOTAL-FORCE (eV/Angst)
 -----------------------------------------------------------------------------------
     -4.27664     -7.02758     -1.40162        -0.000990     -0.001358      0.001506
     -4.02613     -5.41301     -4.60772        -0.001470      0.000763      0.001759
    -12.83416      2.09498     -5.27527        -0.000245     -0.001546     -0.000196
    -12.84415     -1.50520     -5.03099         0.000990     -0.001358     -0.001506
     -4.34286      0.14693     -1.33636         0.000672     -0.001017     -0.000702
     -4.13812     -1.56429     -4.53513         0.000626     -0.000392     -0.000420
    -12.98267      3.95810     -1.89748        -0.000626     -0.000392      0.000420
    -12.77793     -5.37546     -5.09625        -0.000672     -0.001017      0.000702
     -0.99355     -7.17291     -5.51229        -0.001099      0.000082     -0.002122
    -15.89246      3.82109     -4.11941        -0.001144      0.000788     -0.000658
    -16.00347     -5.47818     -1.06567         0.000617      0.000388     -0.000644
     -1.36111     -8.91366     -2.14811         0.001659      0.000815     -0.000751
    -10.22118     -5.39931     -0.72218        -0.000967      0.000054      0.000978
    -10.06492      0.15948     -3.87137         0.001173     -0.001165     -0.001409
     -7.10888      2.09097     -2.71180         0.000046     -0.001294      0.000179
     -6.83022     -7.05657     -5.76812        -0.001468      0.000651      0.001509
     -4.28663     -3.42740     -1.15734         0.000245     -0.001546      0.000196
     -4.09316     -9.01115     -4.40590        -0.000490      0.000155      0.000447
     -7.13064     -1.52004     -2.49376         0.000356     -0.000854     -0.000497
     -6.86929     -3.48664     -5.93687        -0.000455      0.000204     -0.000324
     -9.99015     -7.04242     -3.93885        -0.000356     -0.000854      0.000497
    -10.25150      2.03575     -0.49574         0.000455      0.000204      0.000324
    -13.02763     -3.48876     -2.02671         0.000490      0.000155     -0.000447
    -13.09466      0.10937     -1.82489         0.001470      0.000763     -0.001759
     -7.05586     -5.36290     -2.56124        -0.001173     -0.001165      0.001409
     -6.89961      0.12307     -5.71043         0.000967      0.000054     -0.000978
    -10.29057     -1.53418     -0.66449         0.001468      0.000651     -0.001509
    -10.01191     -3.43141     -3.72081        -0.000046     -0.001294     -0.000179
     -1.22833     -1.70130     -2.31319         0.001144      0.000788      0.000658
     -1.11731      0.04421     -5.36694        -0.000617      0.000388      0.000644
    -15.75968     -3.39127     -4.28449        -0.001659      0.000815      0.000751
    -16.12724     -1.65052     -0.92032         0.001099      0.000082      0.002122
     -5.79356     -5.30004     -0.36298         0.000918      0.001052     -0.000905
     -5.56936     -7.13646     -3.57409         0.001156      0.001034     -0.000478
    -11.32723      0.22235     -6.06963        -0.000918      0.001052      0.000905
    -11.55143     -1.61408     -2.85851        -0.001156      0.001034      0.000478
     -5.61830      0.21758     -3.52663         0.000546      0.000941      0.000323
     -5.84321     -1.60907     -0.31521         0.000353      0.001072      0.000234
    -11.27758     -7.13146     -6.11740        -0.000353      0.001072     -0.000234
    -11.50249     -5.30480     -2.90598        -0.000546      0.000941     -0.000323
     -0.00000     -8.75482     -0.00000         0.000000      0.000271      0.000000
      0.23420     -0.11490     -3.21126        -0.000000     -0.001013     -0.000000
 -----------------------------------------------------------------------------------
    total drift:                                0.000123      0.001742     -0.000231
```

Strain 2 is ε₂ = 1%.

```
point 1
DAV:  34    -0.465369231410E+03   -0.39040E-06   -0.31644E-06  1224   0.436E-02
   1 F= -.46536923E+03 E0= -.46536923E+03  d E =-.665530E-23
  in kB      -4.16815    -7.82785    -3.44048    -0.00000    -0.00000     0.91106
  largest force 175.3 meV/Å
point 2
DAV:  16    -0.465387489727E+03   -0.49531E-06   -0.23112E-06  1120   0.227E-02
   1 F= -.46538749E+03 E0= -.46538749E+03  d E =-.148248E-12
  in kB      -0.48759    -2.97723    -1.39337    -0.00000    -0.00000     0.07171
  largest force 7.4 meV/Å
point 3
DAV:  11    -0.465387574388E+03    0.63975E-06   -0.20084E-06  1144   0.276E-02
   1 F= -.46538757E+03 E0= -.46538757E+03  d E =-.761795E-12
  in kB      -0.63257    -3.30268    -1.49611    -0.00000    -0.00000     0.08562
  largest force 4.7 meV/Å
point 4
DAV:   8    -0.465387594378E+03    0.12068E-05   -0.22122E-06  1120   0.295E-02
   1 F= -.46538759E+03 E0= -.46538759E+03  d E =-.297970E-11
  in kB      -0.64232    -3.28535    -1.49942    -0.00000    -0.00000     0.08494
  largest force 2.9 meV/Å
point 5
DAV:  14    -0.465363343320E+03    0.40476E-06   -0.10039E-05  1696   0.331E-02
   1 F= -.46536334E+03 E0= -.46536334E+03  d E =-.348366E-18
  in kB      -1.37221    -2.40256    -1.71832    -0.00000    -0.00000     0.20041
  largest force 131.4 meV/Å
point 6
DAV:  15    -0.465387580916E+03   -0.18418E-05   -0.26998E-06  1144   0.327E-02
   1 F= -.46538758E+03 E0= -.46538758E+03  d E =-.118149E-22
  in kB      -0.59952    -3.15897    -1.44926    -0.00000    -0.00000     0.09081
  largest force 8.9 meV/Å
point 7
DAV:  14    -0.465383324661E+03   -0.11442E-06   -0.69155E-06  1408   0.254E-02
   1 F= -.46538332E+03 E0= -.46538332E+03  d E =-.342543E-20
  in kB      -0.73509    -2.73870    -1.55402    -0.00000    -0.00000     0.16396
  largest force 59.7 meV/Å
point 8
DAV:  14    -0.465387200044E+03    0.44178E-06   -0.67344E-06  1240   0.345E-02
   1 F= -.46538720E+03 E0= -.46538720E+03  d E =-.206615E-21
  in kB      -0.69098    -3.13962    -1.53395    -0.00000    -0.00000     0.11285
  largest force 16.4 meV/Å
point 9
DAV:  14    -0.465387545765E+03   -0.58830E-07   -0.42421E-06  1136   0.346E-02
   1 F= -.46538755E+03 E0= -.46538755E+03  d E =-.150748E-21
  in kB      -0.66476    -3.20188    -1.50230    -0.00000    -0.00000     0.09303
  largest force 11.4 meV/Å
point 10
DAV:  14    -0.465387456482E+03   -0.10454E-06   -0.13057E-06  1048   0.213E-02
   1 F= -.46538746E+03 E0= -.46538746E+03  d E =-.304640E-21
  in kB      -0.68707    -3.19468    -1.51936    -0.00000    -0.00000     0.10426
  largest force 12.1 meV/Å
point 11
DAV:  14    -0.465387541984E+03   -0.72938E-07   -0.71452E-07   952   0.148E-02
   1 F= -.46538754E+03 E0= -.46538754E+03  d E =-.290276E-21
  in kB      -0.67622    -3.20538    -1.51768    -0.00000    -0.00000     0.10252
  largest force 9.7 meV/Å
point 12
DAV:  14    -0.465387535500E+03   -0.50055E-06   -0.13047E-06  1048   0.202E-02
   1 F= -.46538754E+03 E0= -.46538754E+03  d E =-.359286E-21
  in kB      -0.69797    -3.21324    -1.53170    -0.00000    -0.00000     0.10219
  largest force 11.3 meV/Å
point 13
DAV:  14    -0.465387418763E+03   -0.56101E-06   -0.25555E-06  1120   0.213E-02
   1 F= -.46538742E+03 E0= -.46538742E+03  d E =-.386346E-21
  in kB      -0.70350    -3.20823    -1.53255    -0.00000    -0.00000     0.10307
  largest force 9.2 meV/Å
point 14
DAV:  14    -0.465387540788E+03    0.69591E-07   -0.15331E-06   976   0.191E-02
   1 F= -.46538754E+03 E0= -.46538754E+03  d E =-.400782E-21
  in kB      -0.66103    -3.19198    -1.49003    -0.00000    -0.00000     0.09958
  largest force 5.3 meV/Å
point 15
DAV:  14    -0.465387500327E+03   -0.13244E-06   -0.11892E-06  1120   0.194E-02
   1 F= -.46538750E+03 E0= -.46538750E+03  d E =-.150491E-21
  in kB      -0.74514    -3.34695    -1.56914    -0.00000    -0.00000     0.09491
  largest force 20.1 meV/Å
point 16
DAV:  14    -0.465387616596E+03   -0.20702E-06   -0.18368E-05  1528   0.427E-02
   1 F= -.46538762E+03 E0= -.46538762E+03  d E =-.301148E-21
  in kB      -0.66474    -3.21848    -1.51036    -0.00000    -0.00000     0.10983
  largest force 7.2 meV/Å
point 17
DAV:  14    -0.465386567729E+03   -0.69569E-07   -0.98134E-07  1120   0.233E-02
   1 F= -.46538657E+03 E0= -.46538657E+03  d E =-.175690E-20
  in kB      -0.53616    -2.95087    -1.45830    -0.00000    -0.00000     0.16310
  largest force 43.0 meV/Å
point 18
DAV:  14    -0.465387545002E+03    0.13075E-06   -0.23805E-06  1120   0.247E-02
   1 F= -.46538755E+03 E0= -.46538755E+03  d E =-.570156E-21
  in kB      -0.62766    -3.13467    -1.48464    -0.00000    -0.00000     0.11810
  largest force 6.0 meV/Å
point 19
DAV:  14    -0.465387590798E+03   -0.43945E-06   -0.24057E-06  1120   0.299E-02
   1 F= -.46538759E+03 E0= -.46538759E+03  d E =-.176357E-21
  in kB      -0.62102    -3.25904    -1.47262    -0.00000    -0.00000     0.08653
  largest force 3.9 meV/Å
point 20
DAV:  14    -0.465387593211E+03   -0.40855E-07   -0.39358E-07   952   0.122E-02
   1 F= -.46538759E+03 E0= -.46538759E+03  d E =-.177316E-21
  in kB      -0.66916    -3.30487    -1.51918    -0.00000    -0.00000     0.08682
  largest force 4.0 meV/Å
```

The last point's cell, positions and forces are:

```
  volume of cell :     1272.95
      direct lattice vectors                 reciprocal lattice vectors
     0.473137200 -0.000000000 -6.422515400     0.000088436  0.000000000 -0.155695720
    -0.000000016-11.155223500 -0.000000001    -0.028141100 -0.089644103 -0.002073113
   -17.766863692  5.577611775 -0.010091699    -0.056282199  0.000000000 -0.004146226

 POSITION                                       TOTAL-FORCE (eV/Angst)
 -----------------------------------------------------------------------------------
     -4.35176     -7.09361     -1.39794        -0.000874      0.001442     -0.000970
     -4.09960     -5.48875     -4.60632        -0.000541     -0.001177     -0.001023
    -12.92979      2.10444     -5.27661         0.001322     -0.000240      0.000072
    -12.94196     -1.51600     -5.03467         0.000874      0.001442      0.000970
     -4.40318      0.12294     -1.34456        -0.001259     -0.001023     -0.000705
     -4.19103     -1.56092     -4.54644        -0.001323      0.001294     -0.000872
    -13.10269      4.01670     -1.88617         0.001323      0.001294      0.000872
    -12.89055     -5.45467     -5.08805         0.001259     -0.001023      0.000705
     -0.99262     -7.25909     -5.51405         0.001250     -0.001553     -0.000256
    -16.06668      3.91288     -4.12112        -0.000962      0.001623      0.000348
    -16.16832     -5.49944     -1.07172         0.000999      0.000369     -0.000160
     -1.37071     -8.99684     -2.14318        -0.001223     -0.000620      0.000525
    -10.33596     -5.47211     -0.71573         0.000724     -0.001095      0.000071
    -10.16217      0.13380     -3.87660         0.000972     -0.001260      0.000434
     -7.17266      2.09919     -2.72302        -0.000102     -0.000009     -0.000686
     -6.90311     -7.11453     -5.76351        -0.000255      0.001006     -0.000139
     -4.36394     -3.47317     -1.15600        -0.001322     -0.000240     -0.000072
     -4.16019     -9.10048     -4.39719        -0.002602      0.000305     -0.000312
     -7.19121     -1.52716     -2.50182        -0.000774      0.001415     -0.000160
     -6.92958     -3.52214     -5.94551         0.000003      0.000055     -0.000748
    -10.10252     -7.10478     -3.93079         0.000774      0.001415      0.000160
    -10.36415      2.05547     -0.48710        -0.000003      0.000055      0.000748
    -13.13353     -3.52287     -2.03542         0.002602      0.000305      0.000312
    -13.19413      0.08886     -1.82628         0.000541     -0.001177      0.001023
     -7.13156     -5.44381     -2.55600        -0.000972     -0.001260     -0.000434
     -6.95776      0.10550     -5.71688        -0.000724     -0.001095     -0.000071
    -10.39061     -1.53692     -0.66909         0.000255      0.001006      0.000139
    -10.12107     -3.47842     -3.70959         0.000102     -0.000009      0.000686
     -1.22705     -1.66473     -2.31149         0.000962      0.001623     -0.000348
     -1.12541      0.07817     -5.36088        -0.000999      0.000369      0.000160
    -15.92302     -3.41923     -4.28943         0.001223     -0.000620     -0.000525
    -16.30110     -1.68148     -0.91856        -0.001250     -0.001553      0.000256
     -5.86715     -5.35338     -0.36101        -0.001416     -0.000910     -0.000251
     -5.64148     -7.22143     -3.57161         0.004019     -0.000018     -0.000520
    -11.42658      0.22423     -6.07159         0.001416     -0.000910      0.000251
    -11.65225     -1.64382     -2.86100        -0.004019     -0.000018      0.000520
     -5.67835      0.22114     -3.53271         0.002656     -0.000549     -0.001135
     -5.90894     -1.63768     -0.32148         0.001664      0.000839     -0.001553
    -11.38479     -7.21529     -6.11113        -0.001664      0.000839      0.001553
    -11.61538     -5.35648     -2.89990        -0.002656     -0.000549      0.001135
     -0.00000     -8.83871     -0.00000         0.000000      0.000269      0.000000
      0.23657     -0.08025     -3.21126        -0.000000     -0.000062     -0.000000
 -----------------------------------------------------------------------------------
    total drift:                               -0.000043     -0.003948     -0.000023
```

Strain 2 reversed is ε₂ = −1%.

```
point 1
DAV:  31    -0.465368805621E+03   -0.15119E-06   -0.27661E-06  1104   0.288E-02
   1 F= -.46536881E+03 E0= -.46536881E+03  d E =-.290159E-13
  in kB       3.30921     7.24251     2.59905     0.00000     0.00000    -1.05752
  largest force 182.5 meV/Å
point 2
DAV:  11    -0.465387087060E+03   -0.33681E-06   -0.26809E-06  1432   0.198E-02
   1 F= -.46538709E+03 E0= -.46538709E+03  d E =-.725016E-14
  in kB      -0.18939     2.48733     0.75922     0.00000     0.00000    -0.15499
  largest force 8.8 meV/Å
point 3
DAV:   8    -0.465387154392E+03    0.41423E-06   -0.15706E-05  1840   0.429E-02
   1 F= -.46538715E+03 E0= -.46538715E+03  d E =-.278085E-13
  in kB      -0.04445     2.79750     0.94378     0.00000     0.00000    -0.07213
  largest force 3.5 meV/Å
point 4
DAV:  13    -0.465381550048E+03    0.20454E-05   -0.33599E-06  1328   0.270E-02
   1 F= -.46538155E+03 E0= -.46538155E+03  d E =-.448093E-23
  in kB       0.00254     3.70470     1.36678     0.00000    -0.00000     0.26271
  largest force 42.7 meV/Å
point 5
DAV:  14    -0.465387053193E+03   -0.91604E-08   -0.16264E-06  1120   0.199E-02
   1 F= -.46538705E+03 E0= -.46538705E+03  d E =-.609895E-22
  in kB      -0.06050     2.90562     0.99246     0.00000     0.00000    -0.03425
  largest force 10.2 meV/Å
point 6
DAV:  14    -0.465387127560E+03   -0.78206E-07   -0.12209E-06  1024   0.140E-02
   1 F= -.46538713E+03 E0= -.46538713E+03  d E =-.958676E-22
  in kB      -0.09171     2.82680     0.96002     0.00000     0.00000    -0.04251
  largest force 8.6 meV/Å
point 7
DAV:  17    -0.465386294045E+03    0.73765E-06   -0.13875E-06  1112   0.171E-02
   1 F= -.46538629E+03 E0= -.46538629E+03  d E =-.169841E-22
  in kB      -0.18763     2.44326     0.84917     0.00000     0.00000    -0.11204
  largest force 19.4 meV/Å
point 8
DAV:  15    -0.465387169726E+03   -0.20834E-05   -0.17690E-05  1504   0.274E-02
   1 F= -.46538717E+03 E0= -.46538717E+03  d E =-.105988E-21
  in kB      -0.08742     2.66890     0.91089     0.00000     0.00000    -0.08884
  largest force 6.0 meV/Å
point 9
DAV:  14    -0.465387160494E+03   -0.14876E-06   -0.14408E-06  1120   0.218E-02
   1 F= -.46538716E+03 E0= -.46538716E+03  d E =-.103649E-21
  in kB      -0.04882     2.66634     0.90776     0.00000     0.00000    -0.08890
  largest force 6.5 meV/Å
point 10
DAV:  14    -0.465386994105E+03   -0.96297E-07   -0.20488E-06  1120   0.255E-02
   1 F= -.46538699E+03 E0= -.46538699E+03  d E =-.935571E-22
  in kB      -0.07227     2.63557     0.84825     0.00000     0.00000    -0.07144
  largest force 5.6 meV/Å
point 11
DAV:  14    -0.465387183428E+03    0.18384E-06   -0.18904E-06  1120   0.254E-02
   1 F= -.46538718E+03 E0= -.46538718E+03  d E =-.121241E-21
  in kB      -0.12449     2.63976     0.84075     0.00000     0.00000    -0.07243
  largest force 10.6 meV/Å
point 12
DAV:  14    -0.465387159425E+03    0.69416E-07   -0.14340E-06  1072   0.216E-02
   1 F= -.46538716E+03 E0= -.46538716E+03  d E =-.174778E-21
  in kB      -0.07850     2.80960     0.94581     0.00000     0.00000    -0.04387
  largest force 9.8 meV/Å
point 13
DAV:  14    -0.465387189442E+03   -0.78502E-06   -0.15657E-06  1120   0.411E-02
   1 F= -.46538719E+03 E0= -.46538719E+03  d E =-.118487E-21
  in kB      -0.08424     2.67027     0.88318     0.00000     0.00000    -0.07905
  largest force 5.2 meV/Å
point 14
DAV:  14    -0.465386494227E+03   -0.64176E-06   -0.17631E-06  1120   0.147E-02
   1 F= -.46538649E+03 E0= -.46538649E+03  d E =-.459512E-22
  in kB      -0.03510     2.44211     0.81127     0.00000     0.00000    -0.14789
  largest force 28.3 meV/Å
point 15
DAV:  14    -0.465387103416E+03   -0.11742E-06   -0.15607E-06  1096   0.154E-02
   1 F= -.46538710E+03 E0= -.46538710E+03  d E =-.978132E-22
  in kB      -0.06489     2.60842     0.86478     0.00000     0.00000    -0.09799
  largest force 9.8 meV/Å
point 16
DAV:  14    -0.465387162986E+03   -0.79617E-07   -0.78503E-07  1000   0.123E-02
   1 F= -.46538716E+03 E0= -.46538716E+03  d E =-.103803E-21
  in kB      -0.09997     2.63698     0.86944     0.00000     0.00000    -0.08735
  largest force 5.8 meV/Å
point 17
DAV:  16    -0.465387178083E+03   -0.26627E-06   -0.22942E-06  1048   0.276E-02
   1 F= -.46538718E+03 E0= -.46538718E+03  d E =-.147357E-21
  in kB       0.00155     2.74953     0.96498     0.00000     0.00000    -0.08018
  largest force 6.3 meV/Å
point 18
DAV:  14    -0.465386942486E+03    0.16984E-06   -0.17238E-06  1096   0.212E-02
   1 F= -.46538694E+03 E0= -.46538694E+03  d E =-.239822E-21
  in kB      -0.04082     2.74053     0.92187     0.00000     0.00000    -0.05577
  largest force 9.5 meV/Å
point 19
DAV:  14    -0.465387148774E+03   -0.27485E-06   -0.17739E-06  1120   0.181E-02
   1 F= -.46538715E+03 E0= -.46538715E+03  d E =-.265548E-21
  in kB      -0.03956     2.85166     0.96630     0.00000     0.00000    -0.06180
  largest force 5.7 meV/Å
point 20
DAV:  14    -0.465387149398E+03   -0.11580E-06   -0.14011E-07   952   0.126E-02
   1 F= -.46538715E+03 E0= -.46538715E+03  d E =-.269067E-21
  in kB      -0.07356     2.82016     0.93189     0.00000     0.00000    -0.06227
  largest force 2.9 meV/Å
```

The last point's cell, positions and forces are:

```
  volume of cell :     1247.75
      direct lattice vectors                 reciprocal lattice vectors
     0.473137200  0.000000000 -6.422515400     0.000088436  0.000000000 -0.155695720
    -0.000000015-10.934327900 -0.000000001    -0.028141100 -0.091455095 -0.002073113
   -17.766863692  5.467163975 -0.010091699    -0.056282199  0.000000000 -0.004146226

 POSITION                                       TOTAL-FORCE (eV/Angst)
 -----------------------------------------------------------------------------------
     -4.34392     -6.97854     -1.38850        -0.000792     -0.002690      0.000589
     -4.09212     -5.34894     -4.59594        -0.000205      0.001863      0.000572
    -12.94648      2.06317     -5.27490        -0.001023      0.000357      0.000058
    -12.94981     -1.51137     -5.04411         0.000792     -0.002690     -0.000589
     -4.39322      0.14948     -1.33692        -0.000028      0.001769      0.001124
     -4.18364     -1.55987     -4.53722        -0.000515     -0.001691      0.001068
    -13.11008      3.90730     -1.89538         0.000515     -0.001691     -0.001068
    -12.90051     -5.31768     -5.09568         0.000028      0.001769     -0.001124
     -0.99365     -7.06480     -5.51493         0.000188      0.002113     -0.001159
    -16.06498      3.77980     -4.12116        -0.000449     -0.002419      0.000282
    -16.17058     -5.41441     -1.06994        -0.000202     -0.000698      0.000001
     -1.36553     -8.79974     -2.14630         0.000674      0.000470     -0.000384
    -10.33413     -5.33665     -0.72188        -0.000975      0.002194     -0.000269
    -10.15970      0.16012     -3.88306        -0.000224      0.001726      0.000642
     -7.17843      2.05922     -2.70352        -0.001024     -0.000162      0.000722
     -6.90514     -7.00170     -5.75659        -0.000014     -0.002112     -0.000494
     -4.34725     -3.40400     -1.15770         0.001023      0.000357     -0.000058
     -4.14461     -8.92023     -4.40016         0.001998      0.000141      0.000708
     -7.19319     -1.52321     -2.49477         0.001044     -0.001612      0.000221
     -6.93674     -3.45169     -5.92676        -0.001432      0.000467      0.001002
    -10.10054     -6.99037     -3.93783        -0.001044     -0.001612     -0.000221
    -10.35699      2.01548     -0.50584         0.001432      0.000467     -0.001002
    -13.14912     -3.45307     -2.03245        -0.001998      0.000141     -0.000708
    -13.20161      0.11822     -1.83666         0.000205      0.001863     -0.000572
     -7.13403     -5.30705     -2.54955         0.000224      0.001726     -0.000642
     -6.95960      0.13052     -5.71073         0.000975      0.002194      0.000269
    -10.38859     -1.53454     -0.67602         0.000014     -0.002112      0.000494
    -10.11530     -3.40794     -3.72909         0.001024     -0.000162     -0.000722
     -1.22875     -1.68737     -2.31145         0.000449     -0.002419     -0.000282
     -1.12314      0.05275     -5.36267         0.000202     -0.000698     -0.000001
    -15.92820     -3.33258     -4.28630        -0.000674      0.000470      0.000384
    -16.30008     -1.59764     -0.91768        -0.000188      0.002113      0.001159
     -5.86509     -5.26040     -0.35349         0.000394     -0.000187      0.000411
     -5.63693     -7.06315     -3.56441         0.000884      0.001177      0.000584
    -11.42864      0.20677     -6.07911        -0.000394     -0.000187     -0.000411
    -11.65680     -1.59598     -2.86820        -0.000884      0.001177     -0.000584
     -5.67454      0.20327     -3.52591         0.000879     -0.000729      0.000621
     -5.90354     -1.59049     -0.31476         0.000894      0.000554      0.000692
    -11.39019     -7.05765     -6.11785        -0.000894      0.000554     -0.000692
    -11.61919     -5.26389     -2.90670        -0.000879     -0.000729     -0.000621
     -0.00000     -8.64391     -0.00000         0.000000      0.001235      0.000000
      0.23657     -0.10418     -3.21126        -0.000000     -0.002297     -0.000000
 -----------------------------------------------------------------------------------
    total drift:                                0.000192     -0.003728     -0.000038
```

Strain 3 is ε₃ = 1%, ε₄ = 1.5%.

```
point 1
DAV:  17    -0.465349074966E+03   -0.52812E-06   -0.18736E-06  1328   0.246E-02
   1 F= -.46534907E+03 E0= -.46534907E+03  d E =-.366149E-13
  in kB      -3.80591    -3.37588    -8.10941     1.40085    -3.20177    -0.96359
  largest force 186.5 meV/Å
point 2
DAV:  16    -0.465379342721E+03    0.10891E-05   -0.20751E-06  1120   0.261E-02
   1 F= -.46537934E+03 E0= -.46537934E+03  d E =-.237613E-12
  in kB      -0.53147    -1.31720    -3.11019     0.04009    -1.09030     0.14415
  largest force 14.8 meV/Å
point 3
DAV:   9    -0.465379694068E+03   -0.13255E-05   -0.43841E-06  1408   0.468E-02
   1 F= -.46537969E+03 E0= -.46537969E+03  d E =-.652161E-23
  in kB      -0.43087    -1.20305    -3.11723     0.05929    -1.19033     0.11829
  largest force 6.0 meV/Å
point 4
DAV:  17    -0.465375787922E+03    0.84671E-06   -0.33316E-06  1168   0.294E-02
   1 F= -.46537579E+03 E0= -.46537579E+03  d E =-.293730E-19
  in kB      -1.10163    -1.99346    -4.21752     0.10903    -1.51615     0.06692
  largest force 42.3 meV/Å
point 5
DAV:  14    -0.465379588573E+03   -0.17267E-06   -0.91987E-06  1320   0.302E-02
   1 F= -.46537959E+03 E0= -.46537959E+03  d E =-.316431E-15
  in kB      -0.75985    -1.55891    -3.53509     0.08512    -1.23927     0.09322
  largest force 12.2 meV/Å
point 6
DAV:  14    -0.465379775323E+03    0.10212E-05   -0.19627E-06  1120   0.309E-02
   1 F= -.46537978E+03 E0= -.46537978E+03  d E =-.760795E-13
  in kB      -0.68641    -1.48612    -3.43422     0.08487    -1.22732     0.09991
  largest force 3.6 meV/Å
point 7
DAV:  15    -0.465377486184E+03    0.16174E-05   -0.12730E-06  1120   0.140E-02
   1 F= -.46537749E+03 E0= -.46537749E+03  d E =-.394525E-13
  in kB      -0.48291    -1.34819    -3.20587     0.00920    -1.22527     0.16671
  largest force 26.0 meV/Å
point 8
DAV:  16    -0.465379625935E+03   -0.31789E-07   -0.11052E-06  1120   0.179E-02
   1 F= -.46537963E+03 E0= -.46537963E+03  d E =-.128486E-12
  in kB      -0.68789    -1.49478    -3.42676     0.05845    -1.23204     0.10979
  largest force 4.0 meV/Å
point 9
DAV:  14    -0.465379767952E+03    0.43113E-06   -0.22301E-06  1120   0.299E-02
   1 F= -.46537977E+03 E0= -.46537977E+03  d E =-.214317E-12
  in kB      -0.64957    -1.44977    -3.39220     0.07845    -1.22384     0.10387
  largest force 6.2 meV/Å
point 10
DAV:  14    -0.465379740749E+03    0.27084E-06   -0.14188E-06  1008   0.208E-02
   1 F= -.46537974E+03 E0= -.46537974E+03  d E =-.299537E-12
  in kB      -0.70053    -1.50393    -3.44516     0.07431    -1.22958     0.10506
  largest force 7.6 meV/Å
point 11
DAV:  14    -0.465379629162E+03    0.51082E-06   -0.24755E-06  1176   0.138E-02
   1 F= -.46537963E+03 E0= -.46537963E+03  d E =-.374240E-12
  in kB      -0.69550    -1.49693    -3.43614     0.07326    -1.23968     0.10551
  largest force 11.3 meV/Å
point 12
DAV:  14    -0.465379746923E+03   -0.15757E-05   -0.12847E-06  1008   0.338E-02
   1 F= -.46537975E+03 E0= -.46537975E+03  d E =-.443524E-12
  in kB      -0.78734    -1.58388    -3.52132     0.07856    -1.23311     0.10564
  largest force 11.9 meV/Å
point 13
DAV:  14    -0.465379705092E+03    0.14164E-06   -0.71046E-07   928   0.184E-02
   1 F= -.46537971E+03 E0= -.46537971E+03  d E =-.516113E-12
  in kB      -0.71459    -1.51068    -3.43925     0.07098    -1.22315     0.10902
  largest force 8.5 meV/Å
point 14
DAV:  15    -0.465379725527E+03   -0.57439E-06   -0.18506E-05  1864   0.160E-01
   1 F= -.46537973E+03 E0= -.46537973E+03  d E =-.527617E-12
  in kB      -0.51423    -1.30090    -3.23895     0.08509    -1.22997     0.10729
  largest force 16.4 meV/Å
point 15
DAV:  14    -0.465379735187E+03   -0.17383E-06   -0.13448E-06  1024   0.214E-02
   1 F= -.46537974E+03 E0= -.46537974E+03  d E =-.571232E-12
  in kB      -0.67647    -1.48810    -3.42806     0.09133    -1.23749     0.10669
  largest force 12.8 meV/Å
point 16
DAV:  14    -0.465379717552E+03   -0.18070E-06   -0.12472E-06  1048   0.141E-02
   1 F= -.46537972E+03 E0= -.46537972E+03  d E =-.665636E-12
  in kB      -0.72146    -1.49560    -3.43419     0.08678    -1.22166     0.09856
  largest force 7.7 meV/Å
point 17
DAV:  14    -0.465379669724E+03   -0.16041E-06   -0.17748E-06  1024   0.217E-02
   1 F= -.46537967E+03 E0= -.46537967E+03  d E =-.785587E-12
  in kB      -0.73217    -1.49912    -3.43598     0.09696    -1.20860     0.09095
  largest force 11.3 meV/Å
point 18
DAV:  14    -0.465379750657E+03   -0.40987E-06   -0.90224E-07  1072   0.117E-02
   1 F= -.46537975E+03 E0= -.46537975E+03  d E =-.807573E-12
  in kB      -0.71012    -1.49836    -3.42954     0.09466    -1.21781     0.09829
  largest force 8.3 meV/Å
point 19
DAV:  14    -0.465379776604E+03   -0.51637E-07   -0.99112E-07  1072   0.191E-02
   1 F= -.46537978E+03 E0= -.46537978E+03  d E =-.724836E-12
  in kB      -0.73543    -1.53583    -3.48429     0.08530    -1.22794     0.10006
  largest force 4.2 meV/Å
point 20
DAV:  14    -0.465379776937E+03   -0.61009E-08   -0.69112E-08   928   0.480E-03
   1 F= -.46537978E+03 E0= -.46537978E+03  d E =-.756703E-12
  in kB      -0.73525    -1.53466    -3.48347     0.08487    -1.22719     0.09996
  largest force 2.9 meV/Å
```

The last point's cell, positions and forces are:

```
  volume of cell :     1272.88
      direct lattice vectors                 reciprocal lattice vectors
     0.473137200 -0.048168900 -6.486740600     0.000088436  0.001156220 -0.154162763
    -0.000000000-11.044775700 -0.082835800    -0.028141100 -0.090530191 -0.001380333
   -17.766863700  5.522312200  0.031225300    -0.056282199  0.000030791 -0.004105403

 POSITION                                       TOTAL-FORCE (eV/Angst)
 -----------------------------------------------------------------------------------
     -4.36099     -7.06038     -1.46246        -0.000965      0.000479     -0.000264
     -4.09854     -5.47802     -4.70985        -0.000569      0.000048     -0.000466
    -12.93186      2.05209     -5.33177         0.000077      0.000368     -0.000750
    -12.94660     -1.52467     -5.08277         0.000819      0.000393      0.000118
     -4.40349      0.10764     -1.36325        -0.000102     -0.000238     -0.000343
     -4.20138     -1.61306     -4.59295        -0.000422      0.000768     -0.000744
    -13.09931      3.96784     -1.86904         0.000742      0.000354      0.000522
    -12.88170     -5.40647     -5.19045         0.000364     -0.000365      0.000533
     -0.98364     -7.21422     -5.66693        -0.000161     -0.001088     -0.000525
    -16.06916      3.82829     -4.08912        -0.000187     -0.000362      0.001015
    -16.17493     -5.47373     -1.12554        -0.001101     -0.000360     -0.000969
     -1.36260     -8.90876     -2.22469         0.000613     -0.000547      0.001133
    -10.33049     -5.40456     -0.79494        -0.000637     -0.000415     -0.000747
    -10.15865      0.12332     -3.93761        -0.000393     -0.000607     -0.000587
     -7.17784      2.03872     -2.73835         0.000705     -0.000068     -0.000313
     -6.90698     -7.10837     -5.85150         0.000640      0.000418      0.000423
     -4.36317     -3.44915     -1.17614        -0.000179      0.000262      0.000516
     -4.15460     -9.04873     -4.48813        -0.000290      0.000172      0.000108
     -7.19717     -1.54468     -2.50696         0.000555      0.000595      0.000422
     -6.93616     -3.55519     -6.03364         0.000002      0.000236     -0.000469
    -10.10416     -7.06284     -4.03721        -0.000599      0.000257     -0.000262
    -10.35647      2.05323     -0.47393        -0.000338      0.000002      0.000305
    -13.14012     -3.50132     -2.10515         0.000735      0.000415      0.000052
    -13.18562      0.10761     -1.84721         0.000995     -0.000468      0.000564
     -7.12775     -5.40301     -2.61843         0.000492      0.000030      0.000521
     -6.95475      0.06348     -5.75961         0.000688     -0.000259      0.000415
    -10.39867     -1.53271     -0.69383        -0.000293      0.000498     -0.000479
    -10.11760     -3.44482     -3.77174        -0.000089      0.000135      0.000483
     -1.23334     -1.68532     -2.31938         0.000375      0.000419      0.000155
     -1.12664      0.02807     -5.38111        -0.000478      0.000083     -0.000222
    -15.92545     -3.41750     -4.38348         0.000202     -0.000370      0.000200
    -16.28756     -1.66624     -0.96249         0.000195     -0.000631      0.000071
     -5.87178     -5.32929     -0.41214         0.000268     -0.000922     -0.001008
     -5.64268     -7.17461     -3.64778        -0.000410     -0.000089      0.001425
    -11.42307      0.17746     -6.14516         0.000110     -0.000408     -0.001206
    -11.65461     -1.62068     -2.89667        -0.000651      0.001458      0.001306
     -5.67836      0.16605     -3.56551        -0.000564     -0.001735     -0.001334
     -5.91113     -1.62212     -0.31556        -0.000133      0.000417      0.000989
    -11.38296     -7.16101     -6.22705         0.000059      0.001110      0.001119
    -11.61305     -5.32435     -2.99102         0.000536      0.000001     -0.000888
    -17.76330     -3.23311     -0.04812         0.001319     -0.001560     -0.002046
      0.23351     -0.10744     -3.22636        -0.001933      0.001574      0.001225
 -----------------------------------------------------------------------------------
    total drift:                                0.002989      0.003072      0.000941
```

Strain 3 reversed is ε₃ = −1%, ε₄ = −1.5%.

```
point 1
DAV:  43    -0.465345962822E+03    0.84506E-06   -0.31263E-06  1312   0.568E-02
   1 F= -.46534596E+03 E0= -.46534596E+03  d E =-.747037E-16
  in kB       3.35302     2.87124     8.15024    -1.59982     3.43627     1.16630
  largest force 196.4 meV/Å
point 2
DAV:  11    -0.465378111061E+03   -0.12207E-05   -0.40222E-06  1488   0.261E-02
   1 F= -.46537811E+03 E0= -.46537811E+03  d E =-.164800E-16
  in kB       0.02818     0.90032     2.96680    -0.18260     1.23834    -0.00030
  largest force 15.1 meV/Å
point 3
DAV:  12    -0.465378154338E+03    0.18487E-05   -0.35299E-06  1336   0.207E-02
   1 F= -.46537815E+03 E0= -.46537815E+03  d E =-.279262E-12
  in kB      -0.05558     0.86711     3.02931    -0.01871     1.40124    -0.12398
  largest force 9.4 meV/Å
point 4
DAV:  13    -0.465378402426E+03    0.16386E-05   -0.91861E-07  1112   0.185E-02
   1 F= -.46537840E+03 E0= -.46537840E+03  d E =-.116463E-10
  in kB      -0.01258     0.91039     3.06026    -0.06181     1.34749    -0.09027
  largest force 4.7 meV/Å
point 5
DAV:  16    -0.465378249266E+03   -0.19683E-06   -0.10129E-06  1056   0.182E-02
   1 F= -.46537825E+03 E0= -.46537825E+03  d E =-.142981E-20
  in kB      -0.01141     0.89591     3.01112    -0.09007     1.26546    -0.05945
  largest force 8.2 meV/Å
point 6
DAV:  14    -0.465378412121E+03   -0.36920E-06   -0.11219E-05  1616   0.179E-02
   1 F= -.46537841E+03 E0= -.46537841E+03  d E =-.255563E-19
  in kB      -0.01100     0.89238     3.00522    -0.07040     1.29294    -0.07882
  largest force 9.5 meV/Å
point 7
DAV:  14    -0.465378393251E+03    0.78791E-07   -0.89856E-07   952   0.111E-02
   1 F= -.46537839E+03 E0= -.46537839E+03  d E =-.106236E-18
  in kB      -0.00902     0.88975     2.99135    -0.07360     1.28779    -0.07537
  largest force 5.8 meV/Å
point 8
DAV:  14    -0.465378355349E+03   -0.43696E-07   -0.10517E-06  1024   0.169E-02
   1 F= -.46537836E+03 E0= -.46537836E+03  d E =-.211165E-18
  in kB       0.05571     0.94496     3.05053    -0.07165     1.32021    -0.08102
  largest force 6.1 meV/Å
point 9
DAV:  16    -0.465378061832E+03    0.84940E-06   -0.19730E-06  1080   0.338E-02
   1 F= -.46537806E+03 E0= -.46537806E+03  d E =-.279816E-18
  in kB      -0.00794     0.88516     3.00949    -0.05963     1.37362    -0.09384
  largest force 7.6 meV/Å
point 10
DAV:  14    -0.465378318463E+03    0.12303E-05   -0.12014E-05  1704   0.180E-02
   1 F= -.46537832E+03 E0= -.46537832E+03  d E =-.437472E-18
  in kB      -0.00624     0.89160     3.00694    -0.06900     1.34166    -0.08959
  largest force 10.2 meV/Å
point 11
DAV:  14    -0.465378357838E+03   -0.17264E-06   -0.14977E-06  1000   0.179E-02
   1 F= -.46537836E+03 E0= -.46537836E+03  d E =-.534629E-18
  in kB       0.02395     0.93752     3.07322    -0.05999     1.35449    -0.09770
  largest force 7.7 meV/Å
point 12
DAV:  14    -0.465378362856E+03   -0.15661E-06   -0.16890E-06  1096   0.289E-02
   1 F= -.46537836E+03 E0= -.46537836E+03  d E =-.509257E-18
  in kB       0.00125     0.88820     2.98177    -0.08650     1.29594    -0.07129
  largest force 5.7 meV/Å
point 13
DAV:  14    -0.465377428615E+03   -0.46080E-06   -0.25348E-06  1120   0.252E-02
   1 F= -.46537743E+03 E0= -.46537743E+03  d E =-.412172E-18
  in kB       0.03580     0.86304     2.87679    -0.13580     1.18851    -0.02090
  largest force 9.8 meV/Å
point 14
DAV:  14    -0.465378281346E+03   -0.43202E-06   -0.15070E-06  1096   0.176E-02
   1 F= -.46537828E+03 E0= -.46537828E+03  d E =-.537806E-18
  in kB       0.01337     0.88220     2.95677    -0.09566     1.28191    -0.06492
  largest force 5.5 meV/Å
point 15
DAV:  14    -0.465378282898E+03   -0.32560E-07   -0.21811E-07   928   0.703E-03
   1 F= -.46537828E+03 E0= -.46537828E+03  d E =-.544910E-18
  in kB       0.01597     0.88478     2.95885    -0.09679     1.28183    -0.06490
  largest force 4.5 meV/Å
```

The last point's cell, positions and forces are:

```
  volume of cell :     1247.68
      direct lattice vectors                 reciprocal lattice vectors
     0.473137200  0.048168900 -6.358290200     0.000088436 -0.001179580 -0.157277341
    -0.000000000-11.044775700  0.082835800    -0.028141100 -0.090561395 -0.002780125
   -17.766863700  5.522463600 -0.051408700    -0.056282199 -0.000031413 -0.004188345

 POSITION                                       TOTAL-FORCE (eV/Angst)
 -----------------------------------------------------------------------------------
     -4.34114     -7.01574     -1.31492         0.000037      0.000058     -0.000650
     -4.10273     -5.35482     -4.48345         0.001754     -0.003167     -0.002598
    -12.94110      2.11799     -5.21748        -0.000977     -0.000172     -0.001917
    -12.93923     -1.50009     -5.00112        -0.001607      0.002234      0.001557
     -4.38856      0.15997     -1.32300        -0.001056     -0.000828      0.000818
     -4.16968     -1.50811     -4.49661        -0.002254     -0.001902      0.001281
    -13.11378      3.96015     -1.91189        -0.000005      0.000154      0.000747
    -12.91225     -5.36262     -4.99175         0.001737      0.002038     -0.000871
     -0.99546     -7.10064     -5.37015        -0.001975     -0.003598      0.001640
    -16.06343      3.85464     -4.15168         0.000599      0.000287     -0.000468
    -16.16536     -5.44338     -1.01301         0.000942      0.000334     -0.000527
     -1.37594     -8.89750     -2.06535         0.002600      0.002172     -0.000632
    -10.34408     -5.39548     -0.63827         0.001289     -0.001952     -0.000856
    -10.15927      0.17400     -3.82249         0.000740     -0.001053     -0.001389
     -7.17245      2.11367     -2.68659        -0.001383     -0.000305     -0.002144
     -6.90697     -7.00820     -5.66154        -0.000383      0.000465     -0.000426
     -4.35313     -3.43597     -1.14149         0.001119      0.000456      0.003258
     -4.14916     -8.96852     -4.30730         0.000027     -0.000419      0.001147
     -7.18280     -1.50911     -2.49784        -0.001736      0.001443      0.001306
     -6.93299     -3.41379     -5.83849        -0.000247     -0.000977     -0.000722
    -10.10090     -7.02804     -3.82860        -0.000134     -0.001699      0.000699
    -10.36266      2.02513     -0.51939        -0.000047      0.000097      0.001226
    -13.14306     -3.46727     -1.96426        -0.000595     -0.000190     -0.001875
    -13.20684      0.10541     -1.81755         0.001163      0.001319     -0.001050
     -7.14730     -5.35504     -2.47997         0.001230      0.002360     -0.001884
     -6.95649      0.17621     -5.67538        -0.001489     -0.000580      0.001444
    -10.37604     -1.53262     -0.65425        -0.000203     -0.001187      0.000916
    -10.11881     -3.43931     -3.66714         0.000904      0.000412      0.000973
     -1.22041     -1.67576     -2.30290        -0.000569      0.000728     -0.000116
     -1.12254      0.09636     -5.33901         0.001462      0.001234     -0.000287
    -15.92776     -3.33699     -4.19369         0.002302     -0.000033     -0.000631
    -16.30823     -1.62529     -0.87858        -0.000942      0.002379      0.001961
     -5.86782     -5.28617     -0.29634        -0.000064      0.000911      0.000057
     -5.63848     -7.11122     -3.48178         0.000728      0.001233     -0.000307
    -11.42688      0.25896     -6.00679        -0.000701     -0.001633      0.000118
    -11.65297     -1.61420     -2.83470         0.000553     -0.000626     -0.000237
     -5.67083      0.25700     -3.49786         0.000302      0.000709     -0.002163
     -5.89963     -1.60783     -0.32652        -0.000661      0.001351     -0.001276
    -11.39302     -7.10672     -6.00049        -0.000036     -0.000642      0.002003
    -11.62345     -5.29063     -2.81404        -0.000164     -0.001315      0.001834
      0.46901     -8.68226     -6.27932        -0.000200      0.000144      0.000891
    -17.52705      5.43755     -3.24726        -0.002060     -0.000242     -0.000850
 -----------------------------------------------------------------------------------
    total drift:                                0.001667      0.007663      0.000165
```

Strain 4 is ε₅ = 1.5%, ε₆ = 1.5%.

```
point 1
DAV:  41    -0.465349503821E+03   -0.21173E-08   -0.44219E-06  1344   0.365E-02
   1 F= -.46534950E+03 E0= -.46534950E+03  d E =-.910351E-18
  in kB       0.08484     1.24469    -1.81132    -4.49217     1.57180    -3.96659
  largest force 321.7 meV/Å
point 2
DAV:  16    -0.465392386660E+03   -0.93817E-06   -0.35336E-06  1136   0.311E-02
   1 F= -.46539239E+03 E0= -.46539239E+03  d E =-.666831E-13
  in kB      -0.11050    -0.06583    -0.07038    -0.52215     0.16417    -0.49784
  largest force 30.5 meV/Å
point 3
DAV:  12    -0.465392234344E+03    0.13125E-05   -0.19930E-06  1168   0.203E-02
   1 F= -.46539223E+03 E0= -.46539223E+03  d E =-.112076E-12
  in kB      -0.35897    -0.20029    -0.08494    -0.63454    -0.00181    -0.71454
  largest force 12.1 meV/Å
point 4
DAV:  15    -0.465392711535E+03    0.13271E-05   -0.21379E-06  1120   0.329E-02
   1 F= -.46539271E+03 E0= -.46539271E+03  d E =-.545839E-11
  in kB      -0.34027    -0.19385    -0.18602    -0.58032     0.07418    -0.67519
  largest force 6.3 meV/Å
point 5
DAV:  14    -0.465392824895E+03    0.59127E-06   -0.12954E-06  1024   0.184E-02
   1 F= -.46539282E+03 E0= -.46539282E+03  d E =-.167477E-23
  in kB      -0.37699    -0.22211    -0.17864    -0.52027     0.03867    -0.62796
  largest force 7.0 meV/Å
point 6
DAV:  14    -0.465392874235E+03   -0.16551E-06   -0.17135E-06  1048   0.150E-02
   1 F= -.46539287E+03 E0= -.46539287E+03  d E =-.530406E-23
  in kB      -0.41678    -0.24037    -0.16938    -0.47543     0.01996    -0.59287
  largest force 9.2 meV/Å
point 7
DAV:  14    -0.465392960182E+03   -0.11556E-06   -0.64699E-07  1000   0.141E-02
   1 F= -.46539296E+03 E0= -.46539296E+03  d E =-.117749E-22
  in kB      -0.40294    -0.23849    -0.18270    -0.48968     0.04554    -0.60114
  largest force 3.6 meV/Å
point 8
DAV:  14    -0.465392970230E+03   -0.28807E-06   -0.23176E-06  1000   0.267E-02
   1 F= -.46539297E+03 E0= -.46539297E+03  d E =-.210273E-22
  in kB      -0.29357    -0.13725    -0.11322    -0.52155     0.06533    -0.60613
  largest force 8.2 meV/Å
point 9
DAV:  14    -0.465392983006E+03    0.86577E-06   -0.17809E-06   952   0.244E-02
   1 F= -.46539298E+03 E0= -.46539298E+03  d E =-.203916E-22
  in kB      -0.21368    -0.04233    -0.00594    -0.50473     0.06239    -0.60385
  largest force 6.1 meV/Å
point 10
DAV:  14    -0.465392995598E+03   -0.51783E-07   -0.54259E-07   928   0.128E-02
   1 F= -.46539300E+03 E0= -.46539300E+03  d E =-.222812E-22
  in kB      -0.38251    -0.22279    -0.17530    -0.49405     0.06426    -0.59646
  largest force 4.6 meV/Å
point 11
DAV:  14    -0.465392995865E+03   -0.10474E-07   -0.83398E-08   928   0.463E-03
   1 F= -.46539300E+03 E0= -.46539300E+03  d E =-.231581E-22
  in kB      -0.38075    -0.22103    -0.17350    -0.49431     0.06431    -0.59663
  largest force 3.7 meV/Å
```

The last point's cell, positions and forces are:

```
  volume of cell :     1260.21
      direct lattice vectors                 reciprocal lattice vectors
     0.424968300  0.003548500 -6.418966900     0.001256296 -0.000009422 -0.155705141
    -0.082835800-11.044775700 -0.000000000    -0.027449585 -0.090334672 -0.001867241
   -17.725521500  5.389136400 -0.143343200    -0.056257431  0.000421931 -0.003724295

 POSITION                                       TOTAL-FORCE (eV/Angst)
 -----------------------------------------------------------------------------------
     -4.41671     -7.09743     -1.45306        -0.000673      0.000751     -0.000150
     -4.18434     -5.47106     -4.65710         0.000232      0.000004     -0.000243
    -12.95891      2.02479     -5.33832         0.000525     -0.000164      0.000744
    -13.00496     -1.57404     -5.10738        -0.000936      0.000690      0.000439
     -4.40330      0.07446     -1.40201        -0.000104     -0.000060      0.000039
     -4.22185     -1.61842     -4.60663        -0.000181     -0.000029      0.000272
    -13.07847      3.88592     -1.96640         0.000357     -0.000070     -0.000022
    -12.97164     -5.45025     -5.16395         0.000689     -0.000716     -0.000099
     -1.12454     -7.16415     -5.51220         0.000270     -0.000222      0.000753
    -16.02534      3.70927     -4.25036        -0.001730     -0.001347     -0.000664
    -16.21240     -5.58362     -1.20341         0.000430      0.000092     -0.000230
     -1.45400     -8.91861     -2.13972         0.000324      0.000697     -0.000264
    -10.38330     -5.48286     -0.80529         0.001174     -0.000074     -0.000073
    -10.19580      0.06282     -3.96011        -0.000023     -0.000465     -0.000219
     -7.18075      2.03294     -2.75696         0.000470     -0.000375      0.000215
     -7.00124     -7.10400     -5.80500        -0.000751      0.000294     -0.000121
     -4.39118     -3.50626     -1.22494        -0.000354     -0.000034     -0.000784
     -4.24727     -9.06792     -4.45379        -0.000400      0.000221     -0.000523
     -7.21533     -1.57016     -2.54770        -0.000039      0.000407      0.000332
     -7.00688     -3.52317     -5.97865        -0.000330      0.000143      0.000101
    -10.17825     -7.12758     -4.02066         0.000595     -0.000627      0.000042
    -10.34496      1.94612     -0.58249         0.000639     -0.000280     -0.000158
    -13.19399     -3.55622     -2.10996         0.000591     -0.000472      0.000525
    -13.21771      0.03987     -1.89628        -0.000127     -0.000708     -0.000125
     -7.20113     -5.42118     -2.59749         0.000105      0.000621     -0.000324
     -6.99540      0.07694     -5.75808        -0.000176     -0.000059     -0.000029
    -10.41328     -1.62342     -0.75830        -0.000233     -0.000674      0.000278
    -10.17567     -3.52327     -3.80612        -0.000243      0.000222     -0.000639
     -1.22734     -1.69075     -2.30593        -0.000219      0.000753      0.000079
     -1.14286      0.04720     -5.35150         0.000337      0.000823      0.000008
    -15.99786     -3.49476     -4.42305        -0.000121      0.000024      0.000229
    -16.34383     -1.76803     -1.05332        -0.001210      0.000808      0.000513
     -5.91575     -5.35933     -0.41134        -0.000840     -0.001952     -0.001230
     -5.72383     -7.19454     -3.62014         0.000767     -0.003390     -0.001190
    -11.47409      0.14329     -6.14774         0.000138      0.002779      0.000144
    -11.69866     -1.69516     -2.94164        -0.000127      0.002604     -0.000158
     -5.69478      0.16061     -3.58256         0.000943     -0.002986     -0.000380
     -5.91603     -1.66873     -0.37512        -0.000123     -0.001796     -0.000716
    -11.48110     -7.20999     -6.19200         0.000074      0.002654      0.002521
    -11.67911     -5.38409     -2.98244        -0.000436      0.002156      0.001406
      0.35024     -8.73907     -6.41617        -0.000314     -0.000084     -0.000225
    -17.49810      5.28836     -3.35269         0.001030     -0.000158     -0.000073
 -----------------------------------------------------------------------------------
    total drift:                               -0.007073      0.006397     -0.000538
```

Strain 4 reversed is ε₅ = −1.5%, ε₆ = −1.5%.

```
point 1
DAV:  18    -0.465349971343E+03   -0.77778E-06   -0.12371E-06  1264   0.233E-02
   1 F= -.46534997E+03 E0= -.46534997E+03  d E =-.187331E-19
  in kB      -0.41606    -1.63451     1.45790     4.31174    -1.42862     3.98048
  largest force 289.2 meV/Å
point 2
DAV:  16    -0.465391748000E+03   -0.83383E-06   -0.17288E-06  1120   0.238E-02
   1 F= -.46539175E+03 E0= -.46539175E+03  d E =-.265485E-13
  in kB       0.04590    -0.37301    -0.26672     0.30309    -0.07515     0.58493
  largest force 15.6 meV/Å
point 3
DAV:  12    -0.465392207319E+03    0.11233E-05   -0.21519E-06  1184   0.153E-02
   1 F= -.46539221E+03 E0= -.46539221E+03  d E =-.241600E-12
  in kB      -0.18988    -0.42602    -0.46906     0.56130    -0.04351     0.71523
  largest force 9.4 meV/Å
point 4
DAV:  11    -0.465392372560E+03    0.36059E-06   -0.94674E-06  1480   0.558E-02
   1 F= -.46539237E+03 E0= -.46539237E+03  d E =-.914605E-12
  in kB      -0.16052    -0.42571    -0.41568     0.53341    -0.07840     0.70735
  largest force 10.2 meV/Å
point 5
DAV:  14    -0.465392409351E+03   -0.26092E-06   -0.15911E-06  1072   0.216E-02
   1 F= -.46539241E+03 E0= -.46539241E+03  d E =-.302659E-11
  in kB      -0.16036    -0.46768    -0.43172     0.47416    -0.08016     0.66367
  largest force 5.4 meV/Å
point 6
DAV:  14    -0.465392483705E+03    0.11546E-06   -0.14491E-06  1040   0.252E-02
   1 F= -.46539248E+03 E0= -.46539248E+03  d E =-.659804E-11
  in kB      -0.13518    -0.42147    -0.41653     0.45330    -0.05222     0.65871
  largest force 7.4 meV/Å
point 7
DAV:  16    -0.465372444990E+03   -0.72752E-06   -0.38010E-06  1280   0.296E-02
   1 F= -.46537244E+03 E0= -.46537244E+03  d E =-.750274E-13
  in kB      -0.38623    -0.36555    -0.64826     0.06273     0.35934     0.67758
  largest force 95.7 meV/Å
point 8
DAV:  16    -0.465392162427E+03    0.64113E-06   -0.55512E-06  1440   0.298E-02
   1 F= -.46539216E+03 E0= -.46539216E+03  d E =-.255914E-23
  in kB      -0.16508    -0.43080    -0.46538     0.43549    -0.02048     0.66859
  largest force 10.2 meV/Å
point 9
DAV:  14    -0.465392552554E+03   -0.30937E-06   -0.24598E-06  1152   0.302E-02
   1 F= -.46539255E+03 E0= -.46539255E+03  d E =-.454611E-23
  in kB      -0.14472    -0.41339    -0.41258     0.44920    -0.05552     0.67109
  largest force 7.6 meV/Å
point 10
DAV:  14    -0.465392568014E+03   -0.23387E-06   -0.93613E-07  1024   0.171E-02
   1 F= -.46539257E+03 E0= -.46539257E+03  d E =-.947980E-23
  in kB      -0.18088    -0.44880    -0.44774     0.45634    -0.06238     0.67178
  largest force 7.7 meV/Å
point 11
DAV:  14    -0.465392517326E+03   -0.29033E-06   -0.24272E-06  1232   0.184E-02
   1 F= -.46539252E+03 E0= -.46539252E+03  d E =-.251798E-22
  in kB      -0.16845    -0.45653    -0.43412     0.45396    -0.08670     0.65966
  largest force 2.8 meV/Å
point 12
DAV:  14    -0.465392517985E+03   -0.22999E-07   -0.17883E-07   928   0.741E-03
   1 F= -.46539252E+03 E0= -.46539252E+03  d E =-.583984E-22
  in kB      -0.16743    -0.45523    -0.43352     0.45458    -0.08737     0.65991
  largest force 2.8 meV/Å
```

The last point's cell, positions and forces are:

```
  volume of cell :     1260.21
      direct lattice vectors                 reciprocal lattice vectors
     0.521306100 -0.003548500 -6.426063900    -0.001079403 -0.000008096 -0.155703816
     0.082835800-11.044775700  0.000000000    -0.028838947 -0.090756836 -0.002289406
   -17.808205900  5.655639400  0.123159800    -0.056319632 -0.000422397 -0.004568624

 POSITION                                       TOTAL-FORCE (eV/Angst)
 -----------------------------------------------------------------------------------
     -4.28081     -6.96982     -1.33147        -0.000704      0.001135      0.000096
     -4.01004     -5.35681     -4.54322         0.000270      0.000334      0.000592
    -12.91524      2.13598     -5.21021         0.000156     -0.000357     -0.001463
    -12.88397     -1.45844     -4.97642         0.000237     -0.002642     -0.000901
     -4.39053      0.20221     -1.28159        -0.000180      0.001798      0.000394
     -4.15253     -1.49713     -4.47783         0.000053      0.000844     -0.000012
    -13.13578      4.03251     -1.81129         0.000435     -0.000632     -0.000385
    -12.82084     -5.32510     -5.01666         0.000760     -0.001693     -0.000170
     -0.87618     -7.17087     -5.51841         0.000176      0.000150      0.000365
    -16.09273      3.98766     -3.99195        -0.000263      0.000150     -0.000448
    -16.12220     -5.32646     -0.93834        -0.000688     -0.000388     -0.001254
     -1.28707     -8.89098     -2.14870         0.000866      0.000995      0.001111
    -10.29254     -5.32605     -0.62651         0.000348     -0.001037     -0.000849
    -10.12406      0.22439     -3.80200        -0.000403     -0.000312      0.000463
     -7.16933      2.13078     -2.67156         0.000145      0.000289      0.001020
     -6.80593     -7.00603     -5.71512         0.000035      0.000528      0.000466
     -4.32005     -3.36572     -1.09104        -0.000424      0.000190      0.000943
     -4.05632     -8.94554     -4.34313        -0.000381      0.001195      0.000708
     -7.16622     -1.47507     -2.45132         0.000152      0.001150      0.000207
     -6.85922     -3.44303     -5.89602        -0.000551      0.001196      0.001082
    -10.02816     -6.97284     -3.84269        -0.000156     -0.001711      0.000069
    -10.37517      2.12416     -0.40773         0.000494     -0.001432     -0.001620
    -13.09133     -3.42140     -1.95916         0.000276     -0.001374     -0.000340
    -13.17446      0.16689     -1.77067         0.000242     -0.000686      0.000389
     -7.06665     -5.32601     -2.50755         0.000529      0.001881      0.000007
     -6.91787      0.16790     -5.67262        -0.000117      0.000798     -0.000335
    -10.36492     -1.45179     -0.59031         0.000400     -0.000481     -0.000091
    -10.06205     -3.37008     -3.63034         0.000326     -0.000427     -0.000281
     -1.21479     -1.67620     -2.31818         0.000915      0.000766     -0.000880
     -1.09996      0.07230     -5.37233        -0.000077     -0.000068     -0.001738
    -15.86013     -3.25078     -4.15131        -0.000084     -0.000236      0.001447
    -16.27175     -1.50396     -0.78191        -0.001693      0.000297      0.001195
     -5.81720     -5.24723     -0.30355         0.000197     -0.002167      0.000052
     -5.55382     -7.08285     -3.51554         0.000115     -0.001261      0.000337
    -11.37812      0.28327     -6.00593        -0.000363      0.001097      0.001093
    -11.61146     -1.54937     -2.79051        -0.000265      0.001550      0.000339
     -5.65655      0.27032     -3.47765         0.000341     -0.000905     -0.000543
     -5.89456     -1.55275     -0.26256         0.000519     -0.001029     -0.001768
    -11.29579     -7.06721     -6.03260        -0.000685      0.001080      0.000421
    -11.55858     -5.24126     -2.82022        -0.001196      0.001178      0.000096
    -17.73785     -3.08698      0.12090        -0.001192      0.001396     -0.000304
      0.24979     -0.08860     -3.21268         0.001434     -0.001157      0.000490
 -----------------------------------------------------------------------------------
    total drift:                               -0.001250     -0.001651      0.001761
```

### From the stresses to their changes

With a finite basis, VASP's normal stresses carry an offset, which its energies don't, and which falls as one over the volume. It can be read from any strain that changes the volume, provided that both its cells settled and stayed in the same state. Between the two signs, Simpson's rule gives the work per volume as (σ₊ + 4σ₀ + σ₋)·ε/3, and the excess of that over the rise in energy per volume, divided by the change in relative volume, is the offset.

| strain | work (MPa) | rise in energy (MPa) | change in relative volume | offset (GPa) |
| --- | --- | --- | --- | --- |
| 1 | 0.73 | -0.05 | 0.020 | 0.039 |
| 2 | 0.68 | -0.06 | 0.020 | 0.037 |
| 3 | 0.61 | -0.19 | 0.020 | 0.040 |

Their median, 0.039 GPa, times the unstrained volume over the cell's own, is taken off every normal stress from here on. The values span 0.003 GPa. That leaves the unstrained cell with a stress of 0.002 0.000 -0.004 0.000 -0.001 0.000 GPa.

Strain 1. Less the offset, the relaxed stress is 0.148 0.020 0.024 0.000 0.005 0.000 GPa, and the opposite strain's -0.170 -0.036 -0.047 0.000 -0.010 0.000. Half their difference is 0.159 0.028 0.036 0.000 0.008 0.000 GPa. From the first points, with the atoms clamped, it is 0.682 0.394 0.367 0.000 -0.019 0.000 GPa. The atoms relaxed away from where the strain put them. Taking half the difference between the two signs, the root mean square and the largest shift of each element are, in mÅ: Cl 17.1 and 29.1; In 11.3 and 16.1; Te 12.5 and 15.8.

Strain 2. Less the offset, the relaxed stress is 0.028 0.292 0.113 0.000 -0.009 0.000 GPa, and the opposite strain's -0.032 -0.321 -0.133 0.000 0.006 0.000. Half their difference is 0.030 0.307 0.123 0.000 -0.007 0.000 GPa. From the first points, with the atoms clamped, it is 0.374 0.754 0.302 0.000 -0.098 0.000 GPa. The atoms relaxed away from where the strain put them. Taking half the difference between the two signs, the root mean square and the largest shift of each element are, in mÅ: Cl 15.5 and 28.1; In 8.2 and 8.8; Te 11.5 and 12.9.

Strain 3. Less the offset, the relaxed stress is 0.035 0.115 0.310 0.123 -0.010 -0.008 GPa, and the opposite strain's -0.041 -0.128 -0.335 -0.128 0.006 0.010. Half their difference is 0.038 0.121 0.323 0.125 -0.008 -0.009 GPa. From the first points, with the atoms clamped, it is 0.358 0.313 0.813 0.332 0.106 -0.150 GPa. The atoms relaxed away from where the strain put them. Taking half the difference between the two signs, the root mean square and the largest shift of each element are, in mÅ: Cl 25.9 and 47.2; In 19.0 and 23.9; Te 20.5 and 22.0.

Strain 4. Less the offset, the relaxed stress is -0.001 -0.017 -0.022 -0.006 0.060 0.049 GPa, and the opposite strain's -0.022 0.007 0.004 0.009 -0.066 -0.045. Half their difference is 0.011 -0.012 -0.013 -0.008 0.063 0.047 GPa. From the first points, with the atoms clamped, it is -0.025 -0.144 0.163 -0.150 0.397 0.440 GPa. The atoms relaxed away from where the strain put them. Taking half the difference between the two signs, the root mean square and the largest shift of each element are, in mÅ: Cl 31.3 and 53.0; In 18.4 and 22.0; Te 12.3 and 15.7.

### Checks

The energies give a second estimate of each strain's stiffness, ε·Cε/|ε|², which owes nothing to the stresses. It can be much noisier, since the number of plane waves changes in steps with the cell, and so is only a check against gross errors. The sag is the work done on a cell, by the trapezoid rule, less its rise in energy, as a mean over the two signs. It is near zero if the response is linear, and large if the atoms or electrons fell into another state.

| strain | stiffness from the stresses (GPa) | from the energies (GPa) | mean sag (meV/atom) | largest shift of an atom (mÅ) | largest stress that the fit misses (GPa) |
| --- | --- | --- | --- | --- | --- |
| 1 | 15.9 | 16.0 | 0.000 | 31.0 | 0.001 |
| 2 | 30.7 | 29.9 | 0.007 | 30.8 | 0.001 |
| 3 | 15.7 | 15.7 | -0.001 | 47.6 | 0.001 |
| 4 | 3.7 | 3.6 | 0.003 | 53.9 | 0.001 |

To test the k-mesh, strain 1's relaxed cells were calculated again on a 4×3×2 mesh, without relaxing further. Less the offset, the stress came out, in GPa, as:

```
strain 1          0.1512 0.0249 0.0271 0.0000 0.0050 0.0000
strain 1 reversed -0.1689 -0.0333 -0.0448 0.0000 -0.0103 0.0000
```

Divided by the strain's smallest component, 1%, the change in half their difference moves a constant by at most 0.08 GPa.

To test the strain's size, strain 4 was repeated at half of it.

For ε₅ = 0.75%, ε₆ = 0.75%, the points were:

```
point 1
DAV:  21    -0.465386926068E+03   -0.86428E-06   -0.31024E-06  1288   0.252E-02
   1 F= -.46538693E+03 E0= -.46538693E+03  d E =-.916050E-12
  in kB       1.30903     1.67816     0.21090    -2.21765     0.76109    -1.95365
  largest force 160.0 meV/Å
point 2
DAV:  16    -0.465397410372E+03    0.16292E-06   -0.14065E-06  1120   0.214E-02
   1 F= -.46539741E+03 E0= -.46539741E+03  d E =-.182868E-18
  in kB      -0.38070    -0.29892    -0.35482    -0.24886     0.05193    -0.24727
  largest force 13.0 meV/Å
point 3
DAV:  11    -0.465397554792E+03    0.68493E-06   -0.95960E-06  1504   0.837E-02
   1 F= -.46539755E+03 E0= -.46539755E+03  d E =-.702150E-15
  in kB      -0.46746    -0.35572    -0.26495    -0.27669    -0.00584    -0.31162
  largest force 11.4 meV/Å
point 4
DAV:  11    -0.465397620194E+03   -0.26720E-06   -0.84948E-06  1256   0.579E-02
   1 F= -.46539762E+03 E0= -.46539762E+03  d E =-.148503E-12
  in kB      -0.42020    -0.30593    -0.30206    -0.29738     0.03969    -0.32961
  largest force 7.9 meV/Å
point 5
DAV:  14    -0.465397668294E+03   -0.44220E-07   -0.13051E-06  1048   0.179E-02
   1 F= -.46539767E+03 E0= -.46539767E+03  d E =-.280768E-12
  in kB      -0.37545    -0.26009    -0.26611    -0.25052     0.04408    -0.28390
  largest force 8.1 meV/Å
point 6
DAV:  14    -0.465397685416E+03    0.46757E-06   -0.14621E-06  1024   0.224E-02
   1 F= -.46539769E+03 E0= -.46539769E+03  d E =-.368561E-11
  in kB      -0.37323    -0.25381    -0.23457    -0.23776     0.02293    -0.27540
  largest force 6.6 meV/Å
point 7
DAV:  14    -0.465397707512E+03   -0.36378E-06   -0.16002E-06  1000   0.184E-02
   1 F= -.46539771E+03 E0= -.46539771E+03  d E =-.151737E-23
  in kB      -0.30590    -0.19679    -0.16512    -0.24652     0.02736    -0.29348
  largest force 5.4 meV/Å
point 8
DAV:  14    -0.465397174399E+03   -0.10505E-06   -0.14440E-06  1192   0.306E-02
   1 F= -.46539717E+03 E0= -.46539717E+03  d E =-.443988E-23
  in kB      -0.34973    -0.27394    -0.21178    -0.28115     0.03939    -0.35155
  largest force 9.3 meV/Å
point 9
DAV:  14    -0.465397664313E+03    0.14172E-05   -0.15580E-06  1120   0.182E-02
   1 F= -.46539766E+03 E0= -.46539766E+03  d E =-.757131E-23
  in kB      -0.40803    -0.30958    -0.28431    -0.24933     0.03907    -0.29795
  largest force 4.1 meV/Å
point 10
DAV:  14    -0.465397488105E+03   -0.89586E-06   -0.62402E-06  1504   0.483E-02
   1 F= -.46539749E+03 E0= -.46539749E+03  d E =-.148294E-22
  in kB      -0.30974    -0.23450    -0.19339    -0.24371     0.04500    -0.30596
  largest force 5.5 meV/Å
point 11
DAV:  14    -0.465397613732E+03   -0.39866E-06   -0.11245E-06   928   0.179E-02
   1 F= -.46539761E+03 E0= -.46539761E+03  d E =-.222876E-22
  in kB      -0.34721    -0.25656    -0.22140    -0.24423     0.03933    -0.30120
  largest force 8.7 meV/Å
point 12
DAV:  14    -0.465397665987E+03   -0.44034E-07   -0.63168E-07   928   0.128E-02
   1 F= -.46539767E+03 E0= -.46539767E+03  d E =-.286663E-22
  in kB      -0.37395    -0.27585    -0.24546    -0.24237     0.04151    -0.29551
  largest force 6.4 meV/Å
point 13
DAV:  14    -0.465397704180E+03   -0.24568E-06   -0.19185E-06  1000   0.277E-02
   1 F= -.46539770E+03 E0= -.46539770E+03  d E =-.199983E-22
  in kB      -0.21560    -0.12238    -0.08496    -0.24060     0.03505    -0.29599
  largest force 10.8 meV/Å
point 14
DAV:  14    -0.465397681534E+03   -0.97723E-07   -0.85860E-07   928   0.171E-02
   1 F= -.46539768E+03 E0= -.46539768E+03  d E =-.251145E-22
  in kB      -0.37898    -0.28704    -0.24724    -0.23607     0.03570    -0.29605
  largest force 6.5 meV/Å
point 15
DAV:  14    -0.465397669110E+03   -0.39025E-07   -0.61188E-07  1024   0.148E-02
   1 F= -.46539767E+03 E0= -.46539767E+03  d E =-.487305E-22
  in kB      -0.37900    -0.27688    -0.25192    -0.23861     0.04075    -0.29278
  largest force 5.1 meV/Å
point 16
DAV:  15    -0.465397383019E+03    0.11975E-06   -0.16233E-06  1112   0.211E-02
   1 F= -.46539738E+03 E0= -.46539738E+03  d E =-.744276E-22
  in kB      -0.37651    -0.27733    -0.25968    -0.23696     0.04044    -0.28966
  largest force 9.7 meV/Å
point 17
DAV:  15    -0.465397657342E+03    0.68043E-06   -0.11363E-05  1504   0.236E-02
   1 F= -.46539766E+03 E0= -.46539766E+03  d E =-.447076E-22
  in kB      -0.38230    -0.28286    -0.25480    -0.23721     0.04226    -0.29184
  largest force 8.7 meV/Å
point 18
DAV:  14    -0.465397688982E+03   -0.59132E-07   -0.56825E-07   976   0.113E-02
   1 F= -.46539769E+03 E0= -.46539769E+03  d E =-.389874E-22
  in kB      -0.37938    -0.27672    -0.24185    -0.23159     0.04151    -0.29288
  largest force 4.3 meV/Å
point 19
DAV:  14    -0.465397689384E+03   -0.10852E-07   -0.94052E-08   904   0.601E-03
   1 F= -.46539769E+03 E0= -.46539769E+03  d E =-.397136E-22
  in kB      -0.38772    -0.28510    -0.25001    -0.23156     0.04166    -0.29288
  largest force 2.7 meV/Å
```

For ε₅ = −0.75%, ε₆ = −0.75%, the points were:

```
point 1
DAV:  15    -0.465386793984E+03    0.11046E-05   -0.41089E-06  1280   0.818E-02
   1 F= -.46538679E+03 E0= -.46538679E+03  d E =-.294941E-20
  in kB      -0.62029    -1.22237     0.35459     2.17790    -0.73101     1.99856
  largest force 151.2 meV/Å
point 2
DAV:  15    -0.465397300029E+03   -0.70236E-06   -0.66369E-06  1288   0.402E-02
   1 F= -.46539730E+03 E0= -.46539730E+03  d E =-.295621E-12
  in kB      -0.18350    -0.34875    -0.28315     0.17881    -0.04318     0.30200
  largest force 8.1 meV/Å
point 3
DAV:  11    -0.465397291440E+03   -0.19141E-05   -0.16230E-05  1728   0.563E-02
   1 F= -.46539729E+03 E0= -.46539729E+03  d E =-.952834E-12
  in kB      -0.25728    -0.33377    -0.36220     0.26768    -0.01107     0.33998
  largest force 12.8 meV/Å
point 4
DAV:   9    -0.465397322381E+03   -0.10384E-05   -0.27984E-06  1144   0.319E-02
   1 F= -.46539732E+03 E0= -.46539732E+03  d E =-.181181E-11
  in kB      -0.15358    -0.20653    -0.23452     0.30434    -0.00484     0.37349
  largest force 5.2 meV/Å
point 5
DAV:  14    -0.465397436361E+03   -0.18576E-06   -0.18650E-06  1024   0.223E-02
   1 F= -.46539744E+03 E0= -.46539744E+03  d E =-.542355E-11
  in kB      -0.31834    -0.40966    -0.38521     0.27076    -0.02532     0.37072
  largest force 7.0 meV/Å
point 6
DAV:  14    -0.465397381705E+03   -0.38927E-06   -0.10816E-06  1048   0.196E-02
   1 F= -.46539738E+03 E0= -.46539738E+03  d E =-.165998E-23
  in kB      -0.28247    -0.38860    -0.36713     0.25945    -0.01190     0.35359
  largest force 4.6 meV/Å
point 7
DAV:  14    -0.465397390694E+03    0.80319E-07   -0.63114E-07   960   0.109E-02
   1 F= -.46539739E+03 E0= -.46539739E+03  d E =-.576159E-23
  in kB      -0.31212    -0.39785    -0.40667     0.26791    -0.00943     0.35702
  largest force 3.0 meV/Å
point 8
DAV:  14    -0.465397442270E+03   -0.24738E-07   -0.52135E-07   976   0.919E-03
   1 F= -.46539744E+03 E0= -.46539744E+03  d E =-.183279E-22
  in kB      -0.30351    -0.39769    -0.38670     0.25527    -0.02448     0.35034
  largest force 4.0 meV/Å
point 9
DAV:  14    -0.465397437353E+03   -0.17026E-07   -0.39472E-07   952   0.110E-02
   1 F= -.46539744E+03 E0= -.46539744E+03  d E =-.444732E-22
  in kB      -0.29651    -0.39579    -0.37988     0.24692    -0.02386     0.34851
  largest force 4.5 meV/Å
point 10
DAV:  14    -0.465397437611E+03   -0.28773E-07   -0.94417E-08   928   0.922E-03
   1 F= -.46539744E+03 E0= -.46539744E+03  d E =-.117104E-21
  in kB      -0.29914    -0.39849    -0.38265     0.24672    -0.02419     0.34840
  largest force 2.8 meV/Å
```

Less the offset, the relaxed stress is 0.000 -0.010 -0.014 -0.004 0.029 0.023 GPa, and the opposite strain's -0.009 0.001 -0.001 0.002 -0.035 -0.025. Half their difference is 0.004 -0.006 -0.007 -0.003 0.032 0.024 GPa. Doubled, that is 0.009 -0.011 -0.013 -0.007 0.064 0.048 GPa, against the whole strain's 0.011 -0.012 -0.013 -0.008 0.063 0.047. The difference has a part of 0.0006 GPa that is common to the three normal stresses, and at most 0.0013 GPa besides. The first is read as noise in the pressure, which any strain would have, and over a normal strain of 1% it is 0.06 GPa in a constant. The second holds noise as well as any curvature, and over the whole strain's smallest component, 1.5%, it is 0.09 GPa.

### The tensor

A least-squares fit of a tensor with the crystal's symmetry to all these stresses has 7 to spare. It leaves at most 0.12 GPa unexplained in a constant, and a standard deviation of 0.10 GPa. With the atoms relaxed it is, in GPa:

```
    15.9      2.9      3.7      0.0      0.7      0.0
     2.9     30.7     12.2      0.0     -0.8      0.0
     3.7     12.2     32.3      0.0     -0.9      0.0
     0.0      0.0      0.0      8.4      0.0     -0.6
     0.7     -0.8     -0.9      0.0      4.2      0.0
     0.0      0.0      0.0     -0.6      0.0      3.2
```

With the atoms clamped it is:

```
    68.2     38.4     36.2      0.0     -1.7      0.0
    38.4     75.4     30.8      0.0     -9.7      0.0
    36.2     30.8     81.3      0.0     10.8      0.0
     0.0      0.0      0.0     22.1      0.0    -10.0
    -1.7     -9.7     10.8      0.0     26.5      0.0
     0.0      0.0      0.0    -10.0      0.0     29.3
```

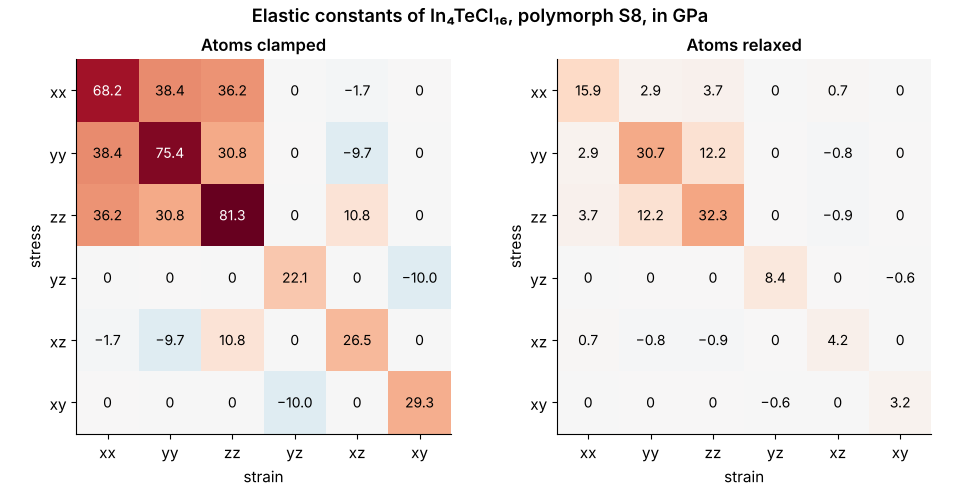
The elastic constants of polymorph S8 in GPa, with the atoms carried along by the strain (left) and after they relax (right). The atoms' own relaxation lowers the six diagonal constants by 59 to 89%.

The error bar of a constant is taken as the root of the summed squares of the fit's scatter, the change with the mesh and the change with the size of the strain, which is √(0.10² + 0.08² + 0.09²) = 0.16 GPa. A constant with an index of 1, 2 or 3 also has the noise in the pressure, which makes √(0.16² + 0.06²) = 0.17 GPa. It covers those alone, as far as the runs here test them. It leaves out the cutoff, the Fourier grids, the limit on forces, the stress left in the unstrained cell, the functional's error and the effect of temperature.

A crystal is mechanically stable if every strain costs energy, which needs all six eigenvalues to be positive in Kelvin's form, where each shear's row and column is multiplied by √2. They are 6.2, 8.1, 15.4, 16.8, 19.3 and 44.5 GPa. It is mechanically stable, since the tensor's least eigenvalue is 6.2 GPa, for a strain in the proportions ε₄ = 0.11, ε₆ = 1. This tests uniform strains only. The atoms relax within each strained cell's own size and symmetry, so an unstable vibration need not show.

### A polycrystal's moduli

The compliance is the tensor's inverse. In 1/TPa it is:

```
   65.60    -4.08    -6.28     0.00   -13.42     0.00
   -4.08    38.73   -14.07     0.00     4.96     0.00
   -6.28   -14.07    37.21     0.00     6.09     0.00
    0.00     0.00     0.00   120.98     0.00    21.25
  -13.42     4.96     6.09     0.00   243.23     0.00
    0.00     0.00     0.00    21.25     0.00   319.89
```

Voigt's bound gives every grain the same strain. With A = C₁₁ + C₂₂ + C₃₃ = 78.8, B = C₁₂ + C₁₃ + C₂₃ = 18.8 and D = C₄₄ + C₅₅ + C₆₆ = 15.7 GPa, the bulk modulus is (A + 2B)/9 = 12.9 GPa and the shear modulus (A − B + 3D)/15 = 7.1 GPa. Reuss's bound gives every grain the same stress. The same sums of the compliance are A′ = 141.55, B′ = -24.44 and D′ = 684.10 per TPa, so the bulk modulus is 1/(A′ + 2B′) = 10.8 GPa and the shear modulus 15/(4A′ − 4B′ + 3D′) = 5.5 GPa.

Hill's means of the two bounds are K = 11.9 GPa and G = 6.3 GPa. Young's modulus is then 9KG/(3K + G) = 16.1 GPa, and Poisson's ratio (3K − 2G)/(6K + 2G) = 0.273. The universal index of anisotropy comes from the ratios of the bounds, as 5 × 7.145/5.522 + 12.940/10.791 − 6 = 1.67, where an isotropic solid has 0.

Pugh's ratio K/G is 1.87. The larger it is, the more easily the crystal shears for its resistance to compression.

### How it depends on direction

Written with four indices, C_ijkl is the entry of Voigt's matrix, and S_ijkl is that of the compliance above, halved for each of its two pairs of indices that is a shear. Along a unit vector n, Young's modulus is 1/(S_ijkl n_i n_j n_k n_l), and the linear compressibility, by which a pressure shortens that direction, is S_ijkk n_i n_j. The shear modulus and Poisson's ratio also depend on a second direction at right angles, so the table has their ranges. The squares of the three sound speeds are the eigenvalues of C_ijkl n_j n_l over the density. The directions are those of the conventional cell.

| direction | Young's modulus (GPa) | linear compressibility (1/TPa) | shear modulus (GPa) | Poisson's ratio | sound speeds (km/s) |
| --- | --- | --- | --- | --- | --- |
| [1 0 0] | 15.2 | 55.23 | 3.1 to 4.1 | 0.06 to 0.10 | 1.02, 1.17, 2.29 |
| [0 1 0] | 25.8 | 20.57 | 3.1 to 8.4 | 0.09 to 0.38 | 1.01, 1.66, 3.18 |
| [0 0 1] | 26.9 | 17.24 | 4.1 to 8.4 | 0.15 to 0.39 | 1.16, 1.66, 3.26 |
| [1 1 0] | 12.5 | 52.18 | 3.8 to 4.5 | 0.07 to 0.28 | 1.19, 1.35, 2.23 |
| [1 0 1] | 15.6 | 53.56 | 3.1 to 4.2 | 0.05 to 0.11 | 1.02, 1.21, 2.31 |
| [1 0 −1] | 13.7 | 54.47 | 3.3 to 4.6 | 0.07 to 0.18 | 1.07, 1.32, 2.25 |
| [0 1 1] | 24.4 | 19.73 | 3.3 to 9.2 | 0.10 to 0.42 | 1.05, 1.75, 3.15 |
| [1 1 1] | 12.7 | 50.67 | 3.9 to 4.4 | 0.09 to 0.27 | 1.23, 1.34, 2.25 |
| [1 1 −1] | 11.9 | 51.63 | 3.7 to 5.2 | 0.06 to 0.32 | 1.19, 1.48, 2.20 |

Over all directions, given as Cartesian unit vectors, Young's modulus runs from 9.5 GPa along (0.74, 0.66, 0.08) to 27.0 GPa along (-0.04, 0.00, 1.00), and the linear compressibility runs from 16.82 per TPa along (0.03, 0.00, 1.00) to 55.27 per TPa along (1.00, 0.00, -0.03). The shear modulus runs from 3.1 to 9.6 GPa, and Poisson's ratio from 0.05 to 0.55.

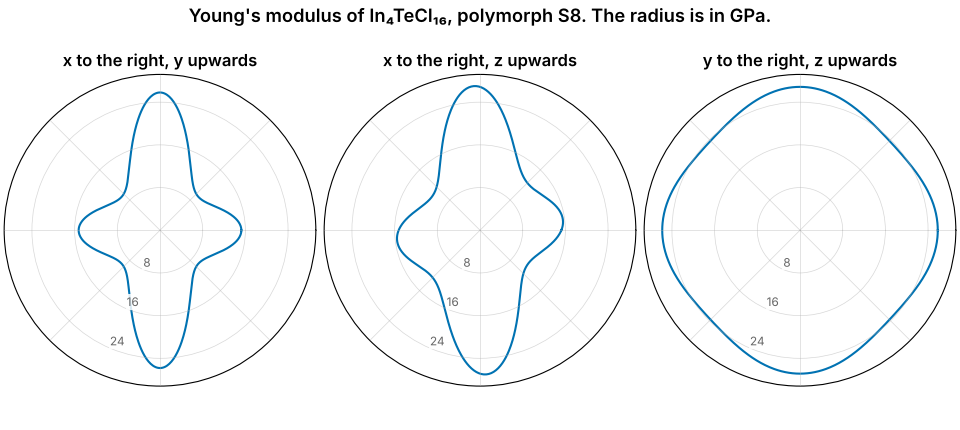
Young's modulus of polymorph S8 along each direction in the three Cartesian planes. An isotropic solid would give three equal circles. Over all directions, in these planes or not, it runs from 9.5 to 27.0 GPa.

### Sound and the Debye temperature

With the standard atomic masses, the cell's 2308.14 u in 1260.35 Å³ make a density ρ of 3.041 g/cm³. In a polycrystal the longitudinal speed is √((K + 4G/3)/ρ) = 2.584 km/s and the transverse √(G/ρ) = 1.443 km/s. With these as v_l and v_t, Debye's mean speed is v = [(2/v_t³ + 1/v_l³)/3]^(−1/3) = 1.607 km/s. Averaging the single crystal's own 1/v³ over directions gives 1.550 km/s instead. With 42 atoms in the cell, Debye's wave number is k_D = (6π² N/V)^(1/3) = 1.2543 per Å, and the Debye temperature is ħ k_D v/k_B = 154 K. It governs the lattice's heat capacity at low temperatures, and ignores the optical branches.

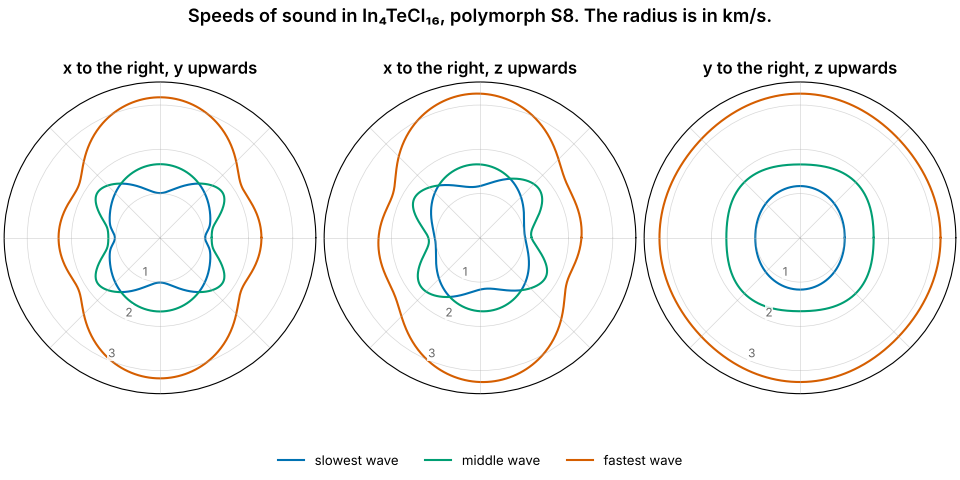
The phase speeds of the three sound waves of polymorph S8 along each direction in the three Cartesian planes. In these planes the slowest falls to 1.01 km/s, and the fastest reaches 3.26 km/s.

For error bars, the working above was repeated on 1,000 tensors. In each, every independent constant was shifted by a Gaussian draw with a standard deviation of 0.16 GPa. The noise in the pressure, 0.06 GPa, was drawn once for all the constants whose indices are both at most 3, and separately for each that has one such index. Half the range that holds the middle 68% of the results gives K = 11.9 ± 0.1 GPa, G = 6.3 ± 0.1 GPa, a Young's modulus of 16.1 ± 0.2 GPa, a Poisson's ratio of 0.273 ± 0.003, a longitudinal speed of 2.58 ± 0.01 km/s, a transverse speed of 1.44 ± 0.01 km/s and a Debye temperature of 154 ± 1 K. These leave out the uncertainty of Hill's mean itself, which the bounds put within ±1.1 GPa for K and ±0.8 GPa for G.

### Films

A film that is held to a substrate has an equal strain e in its plane and no stress on its faces. Its energy per volume is M e², where M is the plane's biaxial modulus, and its strain along the normal is proportional to e. The tensor gives these for the low-index planes:

| plane | biaxial modulus (GPa) | normal strain over e | energy at a misfit of 2% (meV/atom) |
| --- | --- | --- | --- |
| (1 0 0) | 42.4 | -0.40 | 3.2 |
| (0 1 0) | 24.0 | -0.49 | 1.8 |
| (0 0 1) | 22.3 | -0.49 | 1.7 |
| (1 1 0) | 22.3 | -0.72 | 1.7 |
| (1 0 1) | 21.8 | -0.57 | 1.6 |
| (1 0 −1) | 22.2 | -0.52 | 1.7 |
| (0 1 1) | 21.6 | -0.55 | 1.6 |
| (1 1 1) | 20.9 | -0.63 | 1.6 |
| (1 1 −1) | 21.8 | -0.55 | 1.6 |

### How far to trust it

These are the constants of a perfect crystal at 0 K without vibrations. Warming usually softens a crystal, and pores soften a polycrystal much more. No error bar here covers the functional's own error. The cell has no centre of inversion, so a strain may polarise it. These constants are at zero electric field, and the sound speeds leave out the stiffening that such a polarisation would bring.

## Vibrations at the zone centre, in DFT: polymorph S8 of In4TeCl16

### The relaxed cell

Frequencies are curvatures of the energy at its minimum, and a low one moves a lot with a small error in the structure. So the cell and the atoms were relaxed again with the settings that give the forces: r²SCAN+rVV10 in our DFT code, with projector-augmented waves up to 500 eV and a mesh of 4×2×2 k-points through Γ. All the runs here are without spin polarisation or spin–orbit coupling. Our DFT code's steps follow, between which the energy can also shift slightly as the basis follows the cell. The aim was forces under 0.004 eV/Å and stresses under 0.01 GPa.

| Step | Energy above the lowest (meV/atom) | Largest force component (eV/Å) | Pressure (GPa) |
| --- | --- | --- | --- |
| 1 | 0.074 | 0.0319 | 0.030 |
| 2 | 0.035 | 0.0407 | 0.039 |
| 3 | 0.001 | 0.0181 | 0.008 |
| 4 | 0.000 | 0.0026 | 0.000 |

The volume went from 29.820 to 30.029 Å³ per atom. The total energy at rest is -2227.8201 eV per atom, which compares only with runs of the same build and settings. The space group is C2 and the point group 2. The gap on this mesh is 3.36 eV. The primitive cell that it returned, averaged over that symmetry, has these vectors, as rows in Å. They fix the Cartesian axes x, y and z of every tensor below:

```
  0.4731    0.0000   -6.4236
  0.0000  -11.0460    0.0000
-17.7739    5.5230   -0.0107
```

The conventional cell, to whose axes a, b and c the modes' labels refer, is:

```
35.5478   0.0000   0.0214
 0.0000  11.0460   0.0000
-0.4731   0.0000   6.4236
```

| Atom | Fractional coordinates in the primitive cell |
| --- | --- |
| Cl1 | 0.21645 0.76227 0.25061 |
| Cl2 | 0.71608 0.61542 0.24975 |
| Cl3 | 0.82020 0.18625 0.74989 |
| Cl4 | 0.78355 0.51167 0.74939 |
| Cl5 | 0.20846 0.11428 0.25320 |
| Cl6 | 0.70689 0.26856 0.25464 |
| Cl7 | 0.29311 0.01392 0.74536 |
| Cl8 | 0.79154 0.86107 0.74680 |
| Cl9 | 0.85837 0.68804 0.07882 |
| Cl10 | 0.64043 0.11247 0.92125 |
| Cl11 | 0.16552 0.95178 0.91449 |
| Cl12 | 0.33357 0.84846 0.08591 |
| Cl13 | 0.11092 0.78157 0.58467 |
| Cl14 | 0.60317 0.28072 0.58792 |
| Cl15 | 0.42202 0.01926 0.41509 |
| Cl16 | 0.89610 0.84524 0.41246 |
| Cl17 | 0.17980 0.43636 0.25011 |
| Cl18 | 0.68426 0.94174 0.25197 |
| Cl19 | 0.38842 0.34557 0.41517 |
| Cl20 | 0.92382 0.52306 0.41488 |
| Cl21 | 0.61158 0.93040 0.58483 |
| Cl22 | 0.07618 0.10818 0.58512 |
| Cl23 | 0.31574 0.68977 0.74803 |
| Cl24 | 0.28392 0.36567 0.75025 |
| Cl25 | 0.39683 0.69280 0.41208 |
| Cl26 | 0.88908 0.19690 0.41533 |
| Cl27 | 0.10390 0.43277 0.58754 |
| Cl28 | 0.57798 0.60417 0.58491 |
| Cl29 | 0.35957 0.19122 0.07875 |
| Cl30 | 0.83448 0.03729 0.08551 |
| Cl31 | 0.66643 0.76255 0.91409 |
| Cl32 | 0.14163 0.60922 0.92118 |
| In1 | 0.05514 0.64633 0.33176 |
| In2 | 0.55499 0.81271 0.33218 |
| In3 | 0.94486 0.31457 0.66824 |
| In4 | 0.44501 0.48053 0.66782 |
| In5 | 0.54910 0.14783 0.33416 |
| In6 | 0.04914 0.31298 0.33381 |
| In7 | 0.95086 0.97916 0.66619 |
| In8 | 0.45090 0.81367 0.66584 |
| Te1 | 0.00000 0.79133 0.00000 |
| Te2 | 0.50000 0.00876 0.00000 |

### Displaced cells and force constants

Each atom that symmetry doesn't relate to an earlier one was moved by 0.015 Å, in as many directions as its site's symmetry needs, and in both senses unless symmetry turns one into the other. That takes 126 cells, where there would be 252 without symmetry. Our DFT code returned these energies in eV (at zero smearing) and forces along x, y and z in eV/Å, with the shifts in Å:

```
at rest; energy -93568.444100
Cl1 0.00009 0.00026 0.00005
Cl2 -0.00028 -0.00031 0.00042
Cl3 0.00014 0.00019 -0.00020
Cl4 -0.00009 0.00026 -0.00005
Cl5 -0.00011 0.00018 -0.00038
Cl6 0.00011 0.00012 -0.00005
Cl7 -0.00011 0.00012 0.00005
Cl8 0.00011 0.00018 0.00038
Cl9 0.00133 0.00003 -0.00076
Cl10 -0.00163 0.00005 0.00079
Cl11 0.00049 -0.00032 0.00025
Cl12 -0.00064 0.00074 0.00015
Cl13 -0.00019 -0.00016 0.00005
Cl14 -0.00027 -0.00015 -0.00033
Cl15 0.00018 0.00020 -0.00005
Cl16 0.00015 0.00016 -0.00001
Cl17 -0.00014 0.00019 0.00020
Cl18 0.00010 -0.00013 -0.00014
Cl19 0.00011 0.00031 -0.00005
Cl20 0.00028 0.00012 0.00025
Cl21 -0.00011 0.00031 0.00005
Cl22 -0.00028 0.00012 -0.00025
Cl23 -0.00010 -0.00013 0.00014
Cl24 0.00028 -0.00031 -0.00042
Cl25 0.00027 -0.00015 0.00033
Cl26 0.00019 -0.00016 -0.00005
Cl27 -0.00015 0.00016 0.00001
Cl28 -0.00018 0.00020 0.00005
Cl29 0.00163 0.00005 -0.00079
Cl30 -0.00049 -0.00032 -0.00025
Cl31 0.00064 0.00074 -0.00015
Cl32 -0.00133 0.00003 0.00076
In1 -0.00027 0.00009 -0.00036
In2 -0.00024 0.00014 -0.00046
In3 0.00027 0.00009 0.00036
In4 0.00024 0.00014 0.00046
In5 0.00007 -0.00019 0.00043
In6 -0.00038 -0.00083 -0.00015
In7 0.00038 -0.00083 0.00015
In8 -0.00007 -0.00019 -0.00043
Te1 0.00000 0.00162 0.00000
Te2 0.00000 -0.00260 0.00000

Cl1 moved by 0.00110 0.00000 -0.01496; energy -93568.443495
Cl1 0.01603 0.01878 0.08244
Cl2 0.00020 0.00321 -0.02482
Cl3 0.00009 0.00024 -0.00020
Cl4 -0.00020 0.00022 -0.00008
Cl5 -0.00005 -0.00071 0.00010
Cl6 0.00023 -0.00069 -0.00042
Cl7 -0.00010 0.00014 0.00000
Cl8 0.00009 0.00017 0.00038
Cl9 -0.00067 0.00090 -0.00128
Cl10 -0.00157 -0.00001 0.00080
Cl11 0.00048 -0.00020 0.00042
Cl12 0.00058 0.00005 0.00031
Cl13 -0.00024 -0.00022 0.00017
Cl14 -0.00043 -0.00023 -0.00040
Cl15 -0.00382 -0.00377 -0.00090
Cl16 0.00704 0.00174 -0.00628
Cl17 0.00025 -0.00420 -0.00009
Cl18 0.00149 -0.00780 -0.00857
Cl19 0.00035 -0.00024 0.00032
Cl20 0.00020 0.00010 0.00041
Cl21 0.00009 0.00021 -0.00001
Cl22 -0.00026 0.00027 -0.00027
Cl23 -0.00016 -0.00019 0.00017
Cl24 0.00022 -0.00027 -0.00040
Cl25 -0.00540 0.00548 0.00448
Cl26 0.00000 -0.00060 -0.00046
Cl27 -0.00023 0.00018 -0.00002
Cl28 -0.00033 0.00015 0.00008
Cl29 0.00160 -0.00003 -0.00075
Cl30 -0.00023 -0.00029 -0.00012
Cl31 0.00055 0.00087 -0.00016
Cl32 -0.00134 0.00008 0.00080
In1 0.00970 -0.01045 -0.00832
In2 -0.02456 -0.00475 -0.03711
In3 0.00048 -0.00004 0.00053
In4 0.00052 0.00024 0.00039
In5 0.00034 0.00306 0.00000
In6 -0.00159 0.00147 0.00044
In7 0.00030 -0.00090 0.00011
In8 0.00005 0.00003 -0.00048
Te1 0.00052 0.00036 -0.00093
Te2 -0.00021 -0.00239 -0.00030

Cl1 moved by -0.00110 0.00000 0.01496; energy -93568.443508
Cl1 -0.01327 -0.01875 -0.07973
Cl2 -0.00074 -0.00354 0.02565
Cl3 0.00019 0.00014 -0.00021
Cl4 0.00002 0.00030 -0.00001
Cl5 -0.00018 0.00107 -0.00085
Cl6 -0.00002 0.00092 0.00032
Cl7 -0.00012 0.00010 0.00009
Cl8 0.00014 0.00019 0.00038
Cl9 0.00337 -0.00086 -0.00023
Cl10 -0.00170 0.00012 0.00079
Cl11 0.00050 -0.00045 0.00008
Cl12 -0.00185 0.00142 0.00001
Cl13 -0.00014 -0.00010 -0.00006
Cl14 -0.00011 -0.00008 -0.00026
Cl15 0.00415 0.00415 0.00084
Cl16 -0.00684 -0.00146 0.00635
Cl17 -0.00051 0.00453 0.00046
Cl18 -0.00126 0.00727 0.00814
Cl19 -0.00012 0.00085 -0.00042
Cl20 0.00037 0.00013 0.00008
Cl21 -0.00031 0.00040 0.00012
Cl22 -0.00030 -0.00002 -0.00023
Cl23 -0.00005 -0.00008 0.00012
Cl24 0.00035 -0.00034 -0.00044
Cl25 0.00598 -0.00579 -0.00369
Cl26 0.00036 0.00027 0.00035
Cl27 -0.00008 0.00014 0.00003
Cl28 -0.00002 0.00024 0.00001
Cl29 0.00167 0.00014 -0.00084
Cl30 -0.00075 -0.00036 -0.00038
Cl31 0.00073 0.00061 -0.00014
Cl32 -0.00132 -0.00002 0.00072
In1 -0.01081 0.01136 0.00780
In2 0.02201 0.00484 0.03328
In3 0.00007 0.00021 0.00019
In4 -0.00005 0.00005 0.00054
In5 -0.00017 -0.00340 0.00084
In6 0.00081 -0.00312 -0.00073
In7 0.00047 -0.00077 0.00019
In8 -0.00019 -0.00040 -0.00038
Te1 -0.00053 0.00289 0.00094
Te2 0.00021 -0.00281 0.00030

Cl1 moved by 0.00000 -0.01500 0.00000; energy -93568.443634
Cl1 -0.03960 0.06160 0.01523
Cl2 -0.00024 -0.00046 -0.00273
Cl3 0.00020 0.00029 -0.00020
Cl4 -0.00004 0.00019 -0.00001
Cl5 -0.00071 -0.00352 0.00050
Cl6 0.00037 -0.00112 -0.00085
Cl7 0.00007 0.00022 0.00006
Cl8 0.00029 0.00015 0.00039
Cl9 0.00159 -0.00013 -0.00080
Cl10 -0.00130 -0.00042 0.00062
Cl11 0.00064 -0.00047 0.00030
Cl12 0.00172 -0.00081 0.00013
Cl13 0.00011 0.00004 0.00005
Cl14 -0.00036 -0.00031 -0.00033
Cl15 -0.00514 -0.00362 -0.00247
Cl16 0.00111 0.00259 -0.00135
Cl17 0.00099 -0.01371 -0.00119
Cl18 0.00027 -0.00553 -0.00560
Cl19 0.00016 -0.00071 0.00050
Cl20 0.00059 -0.00019 0.00002
Cl21 0.00017 0.00036 0.00025
Cl22 -0.00027 0.00030 -0.00022
Cl23 0.00012 -0.00020 0.00008
Cl24 0.00037 -0.00034 -0.00037
Cl25 0.00948 -0.00134 0.00667
Cl26 0.00014 -0.00094 -0.00050
Cl27 -0.00006 0.00005 -0.00005
Cl28 0.00019 -0.00006 -0.00008
Cl29 0.00140 -0.00036 -0.00059
Cl30 -0.00044 -0.00041 -0.00013
Cl31 0.00085 0.00061 0.00028
Cl32 -0.00116 0.00015 0.00072
In1 0.02627 -0.03320 -0.01580
In2 0.00647 -0.00823 0.00656
In3 0.00016 0.00014 0.00049
In4 -0.00011 0.00065 0.00046
In5 0.00073 0.00495 0.00051
In6 -0.00259 0.00451 0.00098
In7 -0.00009 -0.00126 0.00005
In8 -0.00085 -0.00024 -0.00054
Te1 -0.00124 0.00180 -0.00098
Te2 -0.00029 -0.00099 -0.00004

Cl1 moved by 0.00000 0.01500 0.00000; energy -93568.443635
Cl1 0.04134 -0.06242 -0.01645
Cl2 -0.00032 -0.00018 0.00367
Cl3 0.00008 0.00010 -0.00021
Cl4 -0.00014 0.00033 -0.00009
Cl5 0.00046 0.00381 -0.00126
Cl6 -0.00016 0.00136 0.00076
Cl7 -0.00028 0.00002 0.00003
Cl8 -0.00006 0.00022 0.00037
Cl9 0.00106 0.00018 -0.00073
Cl10 -0.00195 0.00052 0.00097
Cl11 0.00035 -0.00018 0.00021
Cl12 -0.00294 0.00226 0.00018
Cl13 -0.00048 -0.00036 0.00005
Cl14 -0.00018 0.00000 -0.00033
Cl15 0.00543 0.00402 0.00235
Cl16 -0.00078 -0.00227 0.00130
Cl17 -0.00127 0.01446 0.00163
Cl18 -0.00007 0.00524 0.00523
Cl19 0.00005 0.00132 -0.00061
Cl20 -0.00002 0.00039 0.00048
Cl21 -0.00039 0.00025 -0.00015
Cl22 -0.00029 -0.00005 -0.00028
Cl23 -0.00032 -0.00007 0.00021
Cl24 0.00021 -0.00028 -0.00047
Cl25 -0.00901 0.00098 -0.00609
Cl26 0.00023 0.00062 0.00039
Cl27 -0.00024 0.00026 0.00007
Cl28 -0.00054 0.00045 0.00017
Cl29 0.00186 0.00047 -0.00099
Cl30 -0.00054 -0.00024 -0.00037
Cl31 0.00043 0.00087 -0.00059
Cl32 -0.00150 -0.00009 0.00079
In1 -0.02855 0.03467 0.01627
In2 -0.00676 0.00842 -0.00722
In3 0.00038 0.00004 0.00023
In4 0.00057 -0.00036 0.00047
In5 -0.00057 -0.00533 0.00036
In6 0.00188 -0.00617 -0.00131
In7 0.00085 -0.00041 0.00025
In8 0.00071 -0.00013 -0.00032
Te1 0.00122 0.00145 0.00097
Te2 0.00028 -0.00420 0.00005

Cl1 moved by -0.01432 0.00445 -0.00001; energy -93568.443291
Cl1 0.09540 -0.05799 0.01531
Cl2 0.00336 -0.00046 0.00221
Cl3 -0.00023 0.00007 -0.00015
Cl4 -0.00042 0.00023 -0.00019
Cl5 0.00117 0.00173 -0.00048
Cl6 0.00044 0.00065 0.00029
Cl7 -0.00057 -0.00004 -0.00001
Cl8 -0.00040 0.00036 0.00030
Cl9 -0.00098 0.00114 -0.00151
Cl10 -0.00225 0.00088 0.00116
Cl11 0.00009 0.00002 0.00018
Cl12 -0.00412 0.00330 0.00046
Cl13 -0.00072 -0.00041 -0.00001
Cl14 -0.00050 -0.00018 -0.00039
Cl15 -0.00122 -0.00464 -0.00183
Cl16 -0.00431 -0.00152 0.00671
Cl17 0.00166 0.00488 0.00051
Cl18 0.00242 0.00276 0.00252
Cl19 0.00088 0.00056 0.00007
Cl20 0.00120 0.00065 0.00041
Cl21 -0.00082 0.00045 -0.00019
Cl22 -0.00057 -0.00013 -0.00024
Cl23 -0.00059 -0.00003 0.00027
Cl24 -0.00002 -0.00028 -0.00052
Cl25 -0.01479 0.00908 -0.00803
Cl26 0.00086 -0.00001 -0.00004
Cl27 -0.00035 0.00022 0.00005
Cl28 -0.00085 0.00062 0.00024
Cl29 0.00169 0.00029 -0.00088
Cl30 -0.00050 -0.00025 -0.00040
Cl31 0.00010 0.00090 -0.00080
Cl32 -0.00171 -0.00025 0.00093
In1 -0.04435 0.04221 0.01877
In2 -0.03225 0.00491 -0.03636
In3 0.00109 0.00032 0.00041
In4 0.00130 -0.00028 0.00030
In5 -0.00427 -0.00157 0.00078
In6 -0.00220 -0.00321 -0.00037
In7 0.00181 -0.00047 0.00050
In8 0.00172 -0.00044 -0.00034
Te1 0.00269 0.00040 0.00065
Te2 0.00112 -0.00449 -0.00032

Cl1 moved by 0.01432 -0.00445 0.00001; energy -93568.443305
Cl1 -0.09294 0.05609 -0.01550
Cl2 -0.00392 -0.00021 -0.00133
Cl3 0.00051 0.00031 -0.00026
Cl4 0.00025 0.00029 0.00010
Cl5 -0.00141 -0.00137 -0.00028
Cl6 -0.00023 -0.00041 -0.00038
Cl7 0.00035 0.00028 0.00010
Cl8 0.00063 0.00000 0.00046
Cl9 0.00371 -0.00110 0.00004
Cl10 -0.00100 -0.00079 0.00041
Cl11 0.00090 -0.00068 0.00032
Cl12 0.00300 -0.00194 -0.00019
Cl13 0.00035 0.00009 0.00012
Cl14 -0.00004 -0.00013 -0.00027
Cl15 0.00156 0.00501 0.00172
Cl16 0.00450 0.00179 -0.00659
Cl17 -0.00190 -0.00451 -0.00011
Cl18 -0.00226 -0.00298 -0.00278
Cl19 -0.00065 0.00005 -0.00018
Cl20 -0.00061 -0.00043 0.00008
Cl21 0.00059 0.00016 0.00030
Cl22 0.00001 0.00038 -0.00027
Cl23 0.00039 -0.00024 0.00001
Cl24 0.00060 -0.00034 -0.00033
Cl25 0.01488 -0.00911 0.00840
Cl26 -0.00049 -0.00031 -0.00006
Cl27 0.00005 0.00009 -0.00003
Cl28 0.00050 -0.00023 -0.00014
Cl29 0.00156 -0.00019 -0.00071
Cl30 -0.00049 -0.00040 -0.00010
Cl31 0.00118 0.00057 0.00050
Cl32 -0.00095 0.00031 0.00059
In1 0.04212 -0.03951 -0.01793
In2 0.03153 -0.00479 0.03424
In3 -0.00056 -0.00015 0.00031
In4 -0.00084 0.00056 0.00062
In5 0.00440 0.00117 0.00007
In6 0.00142 0.00156 0.00006
In7 -0.00104 -0.00119 -0.00019
In8 -0.00185 0.00006 -0.00052
Te1 -0.00272 0.00287 -0.00066
Te2 -0.00112 -0.00066 0.00034

Cl2 moved by 0.00110 0.00000 -0.01496; energy -93568.443511
Cl1 0.00069 -0.00308 -0.02518
Cl2 0.01411 -0.01739 0.07975
Cl3 0.00009 0.00024 -0.00018
Cl4 -0.00015 0.00022 -0.00003
Cl5 -0.00003 0.00102 -0.00075
Cl6 0.00013 0.00101 0.00044
Cl7 -0.00014 0.00014 0.00004
Cl8 0.00011 0.00018 0.00033
Cl9 0.00145 0.00012 -0.00106
Cl10 -0.00166 0.00014 0.00080
Cl11 0.00045 -0.00021 0.00033
Cl12 -0.00066 0.00079 0.00015
Cl13 0.00000 -0.00007 -0.00001
Cl14 -0.00035 -0.00017 -0.00036
Cl15 0.00013 0.00027 0.00008
Cl16 -0.00529 -0.00523 0.00404
Cl17 0.00131 0.00818 -0.00845
Cl18 0.00056 0.00422 -0.00040
Cl19 -0.00009 0.00074 -0.00047
Cl20 -0.00364 0.00398 -0.00062
Cl21 -0.00017 0.00037 0.00016
Cl22 -0.00043 0.00017 -0.00022
Cl23 -0.00017 -0.00018 0.00015
Cl24 0.00016 -0.00028 -0.00046
Cl25 0.00697 -0.00169 -0.00578
Cl26 0.00040 0.00039 0.00032
Cl27 -0.00032 0.00023 -0.00006
Cl28 -0.00017 0.00005 0.00003
Cl29 0.00177 0.00035 -0.00089
Cl30 -0.00054 -0.00021 -0.00033
Cl31 0.00058 0.00084 -0.00037
Cl32 -0.00141 0.00003 0.00079
In1 -0.02349 0.00508 -0.03531
In2 0.00878 0.00946 -0.00779
In3 0.00056 0.00001 0.00029
In4 0.00046 0.00029 0.00063
In5 -0.00106 -0.00249 0.00105
In6 0.00001 -0.00408 -0.00060
In7 0.00051 -0.00106 0.00011
In8 -0.00012 -0.00015 -0.00047
Te1 0.00076 0.00096 0.00012
Te2 -0.00011 -0.00318 0.00015

Cl2 moved by -0.00110 0.00000 0.01496; energy -93568.443536
Cl1 -0.00049 0.00331 0.02527
Cl2 -0.01214 0.01722 -0.07632
Cl3 0.00019 0.00014 -0.00023
Cl4 -0.00003 0.00030 -0.00007
Cl5 -0.00020 -0.00064 -0.00002
Cl6 0.00009 -0.00077 -0.00052
Cl7 -0.00008 0.00010 0.00005
Cl8 0.00011 0.00019 0.00042
Cl9 0.00122 -0.00006 -0.00046
Cl10 -0.00161 -0.00003 0.00078
Cl11 0.00053 -0.00044 0.00017
Cl12 -0.00061 0.00068 0.00016
Cl13 -0.00037 -0.00026 0.00012
Cl14 -0.00019 -0.00013 -0.00030
Cl15 0.00023 0.00013 -0.00018
Cl16 0.00563 0.00555 -0.00394
Cl17 -0.00156 -0.00753 0.00871
Cl18 -0.00034 -0.00444 0.00007
Cl19 0.00031 -0.00013 0.00035
Cl20 0.00417 -0.00372 0.00116
Cl21 -0.00006 0.00024 -0.00006
Cl22 -0.00013 0.00008 -0.00028
Cl23 -0.00004 -0.00009 0.00014
Cl24 0.00041 -0.00034 -0.00039
Cl25 -0.00654 0.00141 0.00653
Cl26 -0.00003 -0.00071 -0.00042
Cl27 0.00001 0.00009 0.00008
Cl28 -0.00019 0.00034 0.00006
Cl29 0.00150 -0.00024 -0.00070
Cl30 -0.00045 -0.00044 -0.00017
Cl31 0.00069 0.00064 0.00006
Cl32 -0.00125 0.00002 0.00072
In1 0.02092 -0.00470 0.03178
In2 -0.00978 -0.00986 0.00705
In3 -0.00001 0.00016 0.00043
In4 0.00002 0.00000 0.00029
In5 0.00117 0.00211 -0.00018
In6 -0.00075 0.00237 0.00028
In7 0.00027 -0.00061 0.00020
In8 0.00000 -0.00023 -0.00039
Te1 -0.00076 0.00228 -0.00013
Te2 0.00010 -0.00203 -0.00015

Cl2 moved by 0.00000 -0.01500 0.00000; energy -93568.443654
Cl1 -0.00008 0.00013 0.00347
Cl2 0.03717 0.05992 -0.01485
Cl3 -0.00001 0.00013 -0.00015
Cl4 -0.00011 0.00023 -0.00009
Cl5 -0.00033 -0.00107 0.00040
Cl6 0.00086 -0.00364 -0.00096
Cl7 -0.00023 0.00011 0.00005
Cl8 -0.00001 0.00027 0.00038
Cl9 0.00199 -0.00054 -0.00088
Cl10 -0.00162 -0.00001 0.00081
Cl11 0.00045 -0.00032 0.00026
Cl12 -0.00052 0.00073 0.00033
Cl13 -0.00041 -0.00009 -0.00013
Cl14 -0.00031 -0.00025 -0.00026
Cl15 -0.00012 -0.00013 0.00019
Cl16 -0.00871 -0.00084 -0.00616
Cl17 -0.00017 -0.00540 0.00592
Cl18 -0.00125 -0.01438 0.00128
Cl19 0.00022 -0.00047 0.00039
Cl20 0.00540 -0.00349 0.00254
Cl21 -0.00034 0.00049 0.00007
Cl22 -0.00057 -0.00012 -0.00015
Cl23 -0.00012 -0.00003 0.00013
Cl24 0.00028 -0.00039 -0.00045
Cl25 -0.00057 0.00225 0.00165
Cl26 0.00019 -0.00119 -0.00059
Cl27 -0.00002 -0.00001 0.00002
Cl28 -0.00014 0.00036 0.00000
Cl29 0.00141 -0.00029 -0.00056
Cl30 -0.00033 -0.00041 -0.00012
Cl31 0.00063 0.00062 0.00003
Cl32 -0.00127 0.00002 0.00074
In1 -0.00705 -0.00828 -0.00703
In2 -0.02722 -0.03238 0.01498
In3 0.00044 0.00060 0.00035
In4 0.00019 0.00021 0.00033
In5 0.00211 0.00519 -0.00075
In6 -0.00132 0.00435 -0.00020
In7 0.00097 -0.00091 0.00025
In8 0.00024 -0.00063 -0.00034
Te1 0.00002 0.00144 -0.00052
Te2 0.00025 -0.00180 -0.00041

Cl2 moved by 0.00000 0.01500 0.00000; energy -93568.443651
Cl1 0.00027 0.00042 -0.00328
Cl2 -0.03622 -0.05925 0.01445
Cl3 0.00029 0.00026 -0.00025
Cl4 -0.00007 0.00029 -0.00001
Cl5 0.00010 0.00143 -0.00116
Cl6 -0.00066 0.00397 0.00087
Cl7 0.00001 0.00013 0.00004
Cl8 0.00024 0.00009 0.00038
Cl9 0.00069 0.00060 -0.00063
Cl10 -0.00164 0.00012 0.00077
Cl11 0.00054 -0.00033 0.00025
Cl12 -0.00076 0.00075 -0.00002
Cl13 0.00004 -0.00023 0.00024
Cl14 -0.00023 -0.00006 -0.00040
Cl15 0.00048 0.00056 -0.00029
Cl16 0.00895 0.00121 0.00606
Cl17 -0.00011 0.00581 -0.00561
Cl18 0.00144 0.01375 -0.00153
Cl19 0.00000 0.00108 -0.00050
Cl20 -0.00490 0.00373 -0.00207
Cl21 0.00012 0.00012 0.00004
Cl22 0.00001 0.00037 -0.00036
Cl23 -0.00009 -0.00023 0.00016
Cl24 0.00029 -0.00023 -0.00039
Cl25 0.00114 -0.00257 -0.00102
Cl26 0.00018 0.00087 0.00048
Cl27 -0.00029 0.00033 0.00000
Cl28 -0.00022 0.00003 0.00009
Cl29 0.00186 0.00041 -0.00103
Cl30 -0.00065 -0.00023 -0.00039
Cl31 0.00064 0.00086 -0.00034
Cl32 -0.00139 0.00004 0.00077
In1 0.00668 0.00855 0.00656
In2 0.02510 0.03145 -0.01478
In3 0.00011 -0.00043 0.00037
In4 0.00028 0.00008 0.00059
In5 -0.00192 -0.00557 0.00157
In6 0.00058 -0.00602 -0.00009
In7 -0.00020 -0.00076 0.00006
In8 -0.00037 0.00026 -0.00052
Te1 -0.00002 0.00179 0.00052
Te2 -0.00026 -0.00342 0.00041

Cl2 moved by -0.01432 0.00445 -0.00001; energy -93568.443660
Cl1 0.00377 0.00036 -0.00025
Cl2 0.06697 0.01741 0.02358
Cl3 -0.00021 0.00014 -0.00011
Cl4 -0.00037 0.00019 -0.00012
Cl5 0.00038 0.00032 -0.00046
Cl6 0.00113 0.00066 0.00036
Cl7 -0.00056 -0.00001 -0.00004
Cl8 -0.00030 0.00033 0.00034
Cl9 -0.00021 0.00209 0.00039
Cl10 -0.00189 0.00039 0.00098
Cl11 0.00002 0.00032 0.00061
Cl12 -0.00065 0.00079 0.00026
Cl13 -0.00078 -0.00033 -0.00009
Cl14 -0.00045 -0.00019 -0.00033
Cl15 0.00121 -0.00025 0.00000
Cl16 -0.00952 -0.00822 -0.00454
Cl17 0.00270 0.00055 -0.00038
Cl18 0.00250 0.00298 -0.00065
Cl19 0.00079 0.00061 -0.00032
Cl20 -0.00416 0.00727 -0.00293
Cl21 -0.00053 0.00048 -0.00002
Cl22 -0.00076 -0.00016 -0.00014
Cl23 -0.00053 -0.00004 0.00022
Cl24 -0.00008 -0.00028 -0.00056
Cl25 -0.00374 0.00017 0.00631
Cl26 0.00101 0.00015 0.00039
Cl27 -0.00046 0.00026 -0.00005
Cl28 -0.00053 0.00037 0.00010
Cl29 0.00153 0.00005 -0.00070
Cl30 -0.00047 -0.00023 -0.00038
Cl31 0.00029 0.00083 -0.00057
Cl32 -0.00176 -0.00023 0.00103
In1 -0.02795 -0.00019 -0.03058
In2 -0.02664 -0.01954 0.00771
In3 0.00121 0.00034 0.00019
In4 0.00115 -0.00003 0.00060
In5 -0.00303 -0.00065 0.00089
In6 -0.00449 -0.00246 0.00024
In7 0.00181 -0.00065 0.00019
In8 0.00127 -0.00042 -0.00013
Te1 0.00174 -0.00012 -0.00075
Te2 0.00059 -0.00307 -0.00028

Cl2 moved by 0.01432 -0.00445 0.00001; energy -93568.443657
Cl1 -0.00364 0.00020 0.00034
Cl2 -0.06692 -0.01728 -0.02177
Cl3 0.00049 0.00025 -0.00030
Cl4 0.00019 0.00033 0.00002
Cl5 -0.00061 0.00004 -0.00030
Cl6 -0.00091 -0.00043 -0.00045
Cl7 0.00034 0.00025 0.00014
Cl8 0.00053 0.00003 0.00042
Cl9 0.00293 -0.00209 -0.00194
Cl10 -0.00138 -0.00029 0.00060
Cl11 0.00098 -0.00098 -0.00012
Cl12 -0.00063 0.00068 0.00005
Cl13 0.00041 0.00001 0.00020
Cl14 -0.00008 -0.00012 -0.00033
Cl15 -0.00085 0.00065 -0.00009
Cl16 0.00970 0.00837 0.00445
Cl17 -0.00299 -0.00021 0.00082
Cl18 -0.00231 -0.00320 0.00036
Cl19 -0.00056 0.00000 0.00021
Cl20 0.00459 -0.00689 0.00335
Cl21 0.00031 0.00013 0.00013
Cl22 0.00020 0.00041 -0.00037
Cl23 0.00033 -0.00023 0.00007
Cl24 0.00066 -0.00034 -0.00029
Cl25 0.00418 -0.00048 -0.00553
Cl26 -0.00063 -0.00047 -0.00049
Cl27 0.00015 0.00006 0.00007
Cl28 0.00018 0.00003 -0.00001
Cl29 0.00174 0.00006 -0.00089
Cl30 -0.00053 -0.00042 -0.00012
Cl31 0.00099 0.00064 0.00026
Cl32 -0.00089 0.00029 0.00048
In1 0.02719 0.00027 0.02868
In2 0.02615 0.01920 -0.00838
In3 -0.00067 -0.00016 0.00053
In4 -0.00069 0.00032 0.00033
In5 0.00314 0.00026 -0.00003
In6 0.00370 0.00080 -0.00054
In7 -0.00104 -0.00102 0.00011
In8 -0.00140 0.00004 -0.00073
Te1 -0.00174 0.00340 0.00077
Te2 -0.00058 -0.00213 0.00029

Cl3 moved by 0.00110 0.00000 -0.01496; energy -93568.443742
Cl1 0.00018 0.00026 0.00006
Cl2 -0.00014 -0.00025 0.00046
Cl3 -0.04458 0.00093 0.04479
Cl4 -0.00036 0.00177 -0.00039
Cl5 -0.00002 0.00018 -0.00036
Cl6 0.00025 0.00005 0.00000
Cl7 0.00115 0.00568 -0.00941
Cl8 -0.00020 -0.00110 0.00017
Cl9 0.00136 -0.00003 -0.00079
Cl10 -0.00137 -0.00048 0.00053
Cl11 0.00048 -0.00040 0.00020
Cl12 -0.00051 0.00052 -0.00001
Cl13 -0.00013 0.00009 0.00022
Cl14 -0.00284 0.00205 -0.00133
Cl15 0.00037 0.00019 -0.00009
Cl16 0.00033 0.00026 0.00004
Cl17 -0.00006 0.00021 0.00017
Cl18 0.00028 -0.00014 -0.00018
Cl19 0.00012 0.00028 -0.00008
Cl20 0.00036 0.00013 0.00022
Cl21 -0.00244 -0.00166 -0.00075
Cl22 0.01034 -0.00007 -0.00367
Cl23 -0.00008 -0.00011 0.00005
Cl24 0.00124 -0.00614 -0.00909
Cl25 0.00028 -0.00012 0.00031
Cl26 0.00037 -0.00026 0.00000
Cl27 -0.00010 -0.00010 0.00015
Cl28 -0.00020 0.00024 -0.00011
Cl29 0.00174 0.00010 -0.00086
Cl30 -0.00041 -0.00036 -0.00012
Cl31 0.00059 0.00069 -0.00015
Cl32 -0.00124 0.00006 0.00071
In1 -0.00059 -0.00006 -0.00024
In2 -0.00056 -0.00001 -0.00061
In3 0.02025 -0.01829 -0.01186
In4 -0.00141 0.00062 0.00239
In5 -0.00027 -0.00001 0.00027
In6 -0.00072 -0.00070 -0.00003
In7 0.02083 0.01709 -0.01244
In8 -0.00169 -0.00090 0.00138
Te1 -0.00007 0.00171 0.00014
Te2 -0.00053 -0.00192 0.00030

Cl3 moved by -0.00110 0.00000 0.01496; energy -93568.443735
Cl1 0.00000 0.00026 0.00004
Cl2 -0.00043 -0.00037 0.00039
Cl3 0.04407 -0.00059 -0.04531
Cl4 0.00019 -0.00121 0.00025
Cl5 -0.00021 0.00018 -0.00040
Cl6 -0.00004 0.00019 -0.00010
Cl7 -0.00133 -0.00527 0.00939
Cl8 0.00044 0.00143 0.00055
Cl9 0.00130 0.00009 -0.00072
Cl10 -0.00190 0.00061 0.00107
Cl11 0.00051 -0.00025 0.00031
Cl12 -0.00077 0.00096 0.00033
Cl13 -0.00024 -0.00042 -0.00011
Cl14 0.00231 -0.00235 0.00063
Cl15 -0.00001 0.00020 -0.00001
Cl16 -0.00002 0.00006 -0.00006
Cl17 -0.00021 0.00018 0.00024
Cl18 -0.00007 -0.00013 -0.00011
Cl19 0.00011 0.00033 -0.00003
Cl20 0.00020 0.00012 0.00028
Cl21 0.00222 0.00226 0.00082
Cl22 -0.01079 0.00032 0.00318
Cl23 -0.00012 -0.00016 0.00023
Cl24 -0.00065 0.00536 0.00814
Cl25 0.00026 -0.00018 0.00035
Cl26 0.00000 -0.00006 -0.00010
Cl27 -0.00020 0.00042 -0.00013
Cl28 -0.00015 0.00015 0.00020
Cl29 0.00152 0.00000 -0.00072
Cl30 -0.00058 -0.00028 -0.00039
Cl31 0.00069 0.00078 -0.00016
Cl32 -0.00141 0.00000 0.00080
In1 0.00005 0.00024 -0.00048
In2 0.00010 0.00030 -0.00032
In3 -0.01942 0.01804 0.01281
In4 0.00185 -0.00033 -0.00145
In5 0.00040 -0.00036 0.00059
In6 -0.00005 -0.00097 -0.00027
In7 -0.01974 -0.01830 0.01295
In8 0.00152 0.00052 -0.00223
Te1 0.00006 0.00153 -0.00014
Te2 0.00054 -0.00331 -0.00031

Cl3 moved by 0.00000 -0.01500 0.00000; energy -93568.443415
Cl1 -0.00001 0.00035 0.00009
Cl2 -0.00037 -0.00037 0.00047
Cl3 -0.00309 0.09107 0.00139
Cl4 -0.00064 -0.01402 0.00433
Cl5 0.00006 0.00030 -0.00041
Cl6 0.00025 0.00003 -0.00008
Cl7 -0.00174 -0.00512 0.00728
Cl8 0.00074 -0.01431 -0.00393
Cl9 0.00141 -0.00023 -0.00082
Cl10 -0.00085 -0.00110 0.00036
Cl11 0.00089 -0.00064 0.00045
Cl12 -0.00059 0.00036 -0.00020
Cl13 -0.00078 -0.00056 0.00010
Cl14 0.00609 -0.00392 0.00433
Cl15 0.00022 0.00066 -0.00006
Cl16 -0.00002 0.00008 -0.00005
Cl17 -0.00010 -0.00001 0.00020
Cl18 0.00013 0.00001 -0.00015
Cl19 0.00054 0.00038 0.00019
Cl20 0.00031 -0.00025 0.00025
Cl21 -0.00628 -0.00320 -0.00422
Cl22 0.00012 0.01019 -0.00047
Cl23 -0.00007 -0.00416 0.00012
Cl24 0.00162 -0.00593 -0.00826
Cl25 -0.00008 -0.00009 0.00010
Cl26 0.00044 -0.00026 0.00000
Cl27 0.00047 -0.00022 0.00003
Cl28 -0.00015 -0.00315 0.00001
Cl29 0.00180 0.00001 -0.00084
Cl30 -0.00036 -0.00068 0.00034
Cl31 0.00049 0.00025 -0.00001
Cl32 -0.00187 -0.00077 0.00120
In1 0.00004 0.00048 -0.00009
In2 0.00016 -0.00033 -0.00036
In3 0.01958 -0.03232 -0.01064
In4 -0.00303 0.00801 -0.00287
In5 -0.00055 -0.00064 0.00029
In6 -0.00091 -0.00042 -0.00042
In7 -0.01619 -0.02940 0.00992
In8 0.00291 0.00748 0.00303
Te1 0.00081 0.00360 -0.00019
Te2 -0.00141 -0.00116 -0.00043

Cl3 moved by 0.00000 0.01500 0.00000; energy -93568.443422
Cl1 0.00019 0.00017 0.00000
Cl2 -0.00020 -0.00025 0.00038
Cl3 -0.00020 -0.09052 0.00007
Cl4 0.00043 0.01415 -0.00434
Cl5 -0.00029 0.00007 -0.00035
Cl6 -0.00003 0.00021 -0.00001
Cl7 0.00151 0.00537 -0.00729
Cl8 -0.00054 0.01509 0.00477
Cl9 0.00124 0.00029 -0.00070
Cl10 -0.00243 0.00121 0.00123
Cl11 0.00010 -0.00001 0.00005
Cl12 -0.00068 0.00112 0.00050
Cl13 0.00039 0.00020 0.00003
Cl14 -0.00653 0.00361 -0.00492
Cl15 0.00014 -0.00027 -0.00004
Cl16 0.00033 0.00023 0.00003
Cl17 -0.00017 0.00040 0.00021
Cl18 0.00007 -0.00028 -0.00013
Cl19 -0.00031 0.00023 -0.00030
Cl20 0.00026 0.00050 0.00026
Cl21 0.00614 0.00381 0.00439
Cl22 -0.00079 -0.00993 0.00002
Cl23 -0.00013 0.00389 0.00018
Cl24 -0.00107 0.00528 0.00729
Cl25 0.00063 -0.00022 0.00056
Cl26 -0.00007 -0.00006 -0.00011
Cl27 -0.00080 0.00057 0.00001
Cl28 -0.00020 0.00354 0.00008
Cl29 0.00146 0.00009 -0.00074
Cl30 -0.00063 0.00003 -0.00084
Cl31 0.00078 0.00122 -0.00031
Cl32 -0.00079 0.00082 0.00031
In1 -0.00059 -0.00030 -0.00063
In2 -0.00063 0.00062 -0.00057
In3 -0.01715 0.03062 0.01036
In4 0.00346 -0.00773 0.00375
In5 0.00068 0.00027 0.00057
In6 0.00014 -0.00126 0.00011
In7 0.01876 0.02941 -0.01059
In8 -0.00308 -0.00783 -0.00394
Te1 -0.00079 -0.00035 0.00020
Te2 0.00141 -0.00403 0.00043

Cl3 moved by -0.01432 0.00445 -0.00001; energy -93568.443423
Cl1 -0.00024 0.00029 -0.00004
Cl2 -0.00065 -0.00043 0.00033
Cl3 0.08557 -0.02713 -0.03570
Cl4 0.00218 0.00338 -0.00082
Cl5 -0.00056 0.00009 -0.00047
Cl6 -0.00032 0.00031 -0.00014
Cl7 0.00298 0.00146 -0.00014
Cl8 0.00209 0.00538 0.00211
Cl9 0.00105 0.00042 -0.00055
Cl10 -0.00275 0.00165 0.00154
Cl11 0.00024 -0.00011 0.00021
Cl12 -0.00107 0.00131 0.00044
Cl13 0.00096 -0.00032 0.00009
Cl14 -0.00484 0.00595 -0.00580
Cl15 -0.00042 0.00007 0.00017
Cl16 -0.00020 -0.00004 -0.00003
Cl17 -0.00046 0.00022 0.00026
Cl18 -0.00042 -0.00016 -0.00001
Cl19 -0.00036 0.00034 -0.00032
Cl20 0.00011 0.00022 0.00025
Cl21 -0.00120 -0.00361 -0.00277
Cl22 -0.01450 -0.00254 0.00889
Cl23 0.00035 0.00100 0.00021
Cl24 0.00271 0.00139 0.00347
Cl25 0.00003 -0.00024 0.00019
Cl26 -0.00032 0.00010 -0.00011
Cl27 0.00064 0.00057 0.00005
Cl28 0.00049 0.00116 0.00010
Cl29 0.00124 -0.00015 -0.00059
Cl30 -0.00090 -0.00021 -0.00079
Cl31 0.00073 0.00095 -0.00028
Cl32 -0.00141 0.00012 0.00084
In1 0.00060 0.00031 -0.00040
In2 0.00094 0.00058 -0.00037
In3 -0.03952 0.03628 0.01792
In4 -0.00300 -0.00286 0.00128
In5 0.00157 -0.00040 0.00063
In6 0.00079 -0.00125 -0.00002
In7 -0.02987 -0.01884 0.01245
In8 -0.00503 -0.00166 -0.00155
Te1 0.00062 0.00086 -0.00031
Te2 0.00217 -0.00446 -0.00024

Cl3 moved by 0.01432 -0.00445 0.00001; energy -93568.443411
Cl1 0.00041 0.00023 0.00013
Cl2 0.00008 -0.00019 0.00051
Cl3 -0.08752 0.02953 0.03688
Cl4 -0.00236 -0.00283 0.00072
Cl5 0.00033 0.00027 -0.00029
Cl6 0.00054 -0.00007 0.00005
Cl7 -0.00319 -0.00127 0.00031
Cl8 -0.00182 -0.00505 -0.00136
Cl9 0.00161 -0.00036 -0.00096
Cl10 -0.00055 -0.00150 0.00007
Cl11 0.00075 -0.00054 0.00030
Cl12 -0.00021 0.00018 -0.00012
Cl13 -0.00133 -0.00001 0.00002
Cl14 0.00445 -0.00639 0.00528
Cl15 0.00078 0.00033 -0.00026
Cl16 0.00050 0.00035 0.00002
Cl17 0.00018 0.00016 0.00015
Cl18 0.00062 -0.00011 -0.00028
Cl19 0.00058 0.00027 0.00021
Cl20 0.00045 0.00002 0.00025
Cl21 0.00098 0.00424 0.00288
Cl22 0.01432 0.00288 -0.00965
Cl23 -0.00056 -0.00127 0.00007
Cl24 -0.00216 -0.00198 -0.00430
Cl25 0.00050 -0.00007 0.00047
Cl26 0.00069 -0.00042 0.00000
Cl27 -0.00096 -0.00023 -0.00001
Cl28 -0.00085 -0.00078 0.00000
Cl29 0.00202 0.00026 -0.00100
Cl30 -0.00009 -0.00044 0.00028
Cl31 0.00055 0.00053 -0.00002
Cl32 -0.00125 -0.00006 0.00067
In1 -0.00114 -0.00013 -0.00032
In2 -0.00140 -0.00029 -0.00056
In3 0.04170 -0.03877 -0.01850
In4 0.00349 0.00316 -0.00035
In5 -0.00143 0.00003 0.00023
In6 -0.00155 -0.00042 -0.00028
In7 0.03072 0.01782 -0.01245
In8 0.00491 0.00132 0.00071
Te1 -0.00063 0.00238 0.00029
Te2 -0.00215 -0.00078 0.00023

Cl5 moved by 0.00110 0.00000 -0.01496; energy -93568.443516
Cl1 0.00018 0.00119 0.00053
Cl2 -0.00016 0.00049 0.00006
Cl3 0.00006 0.00015 -0.00019
Cl4 -0.00013 0.00027 -0.00005
Cl5 0.01466 -0.01679 0.07993
Cl6 0.00058 -0.00336 -0.02358
Cl7 -0.00019 0.00007 0.00006
Cl8 -0.00004 0.00023 0.00033
Cl9 0.00161 -0.00025 -0.00090
Cl10 -0.00171 0.00007 0.00079
Cl11 0.00020 -0.00049 -0.00038
Cl12 0.00023 0.00094 0.00024
Cl13 -0.00029 -0.00019 0.00002
Cl14 -0.00009 -0.00006 -0.00040
Cl15 -0.00399 0.00452 -0.00110
Cl16 -0.00002 0.00062 -0.00043
Cl17 0.00017 0.00461 0.00004
Cl18 0.00177 0.00715 -0.00920
Cl19 -0.00548 -0.00528 0.00400
Cl20 0.00021 0.00013 0.00038
Cl21 -0.00032 0.00039 -0.00003
Cl22 -0.00028 -0.00003 -0.00027
Cl23 -0.00017 -0.00009 0.00017
Cl24 0.00028 -0.00032 -0.00047
Cl25 0.00050 0.00043 0.00071
Cl26 0.00709 -0.00165 -0.00631
Cl27 -0.00023 0.00022 0.00012
Cl28 -0.00036 0.00023 0.00008
Cl29 0.00215 -0.00061 -0.00077
Cl30 -0.00166 -0.00037 -0.00157
Cl31 0.00063 0.00056 0.00004
Cl32 -0.00133 -0.00008 0.00082
In1 -0.00147 -0.00225 0.00020
In2 -0.00013 -0.00316 -0.00081
In3 0.00024 0.00013 0.00032
In4 0.00041 -0.00006 0.00042
In5 -0.02314 0.00403 -0.03534
In6 0.00882 0.00918 -0.00796
In7 0.00068 -0.00070 0.00034
In8 0.00030 -0.00027 -0.00049
Te1 -0.00033 0.00253 -0.00029
Te2 0.00075 -0.00212 0.00090

Cl5 moved by -0.00110 0.00000 0.01496; energy -93568.443517
Cl1 0.00000 -0.00066 -0.00042
Cl2 -0.00041 -0.00110 0.00078
Cl3 0.00021 0.00023 -0.00021
Cl4 -0.00005 0.00025 -0.00005
Cl5 -0.01236 0.01765 -0.07806
Cl6 -0.00034 0.00332 0.02347
Cl7 -0.00002 0.00017 0.00003
Cl8 0.00027 0.00014 0.00043
Cl9 0.00105 0.00030 -0.00062
Cl10 -0.00156 0.00004 0.00079
Cl11 0.00079 -0.00016 0.00089
Cl12 -0.00150 0.00054 0.00008
Cl13 -0.00008 -0.00014 0.00008
Cl14 -0.00045 -0.00024 -0.00025
Cl15 0.00431 -0.00411 0.00104
Cl16 0.00033 -0.00030 0.00041
Cl17 -0.00043 -0.00416 0.00033
Cl18 -0.00153 -0.00716 0.00877
Cl19 0.00574 0.00589 -0.00399
Cl20 0.00036 0.00013 0.00011
Cl21 0.00009 0.00022 0.00014
Cl22 -0.00028 0.00027 -0.00024
Cl23 -0.00003 -0.00017 0.00011
Cl24 0.00029 -0.00030 -0.00038
Cl25 0.00004 -0.00074 -0.00005
Cl26 -0.00682 0.00136 0.00628
Cl27 -0.00008 0.00009 -0.00010
Cl28 0.00001 0.00017 0.00001
Cl29 0.00111 0.00071 -0.00081
Cl30 0.00071 -0.00028 0.00110
Cl31 0.00064 0.00092 -0.00035
Cl32 -0.00133 0.00014 0.00070
In1 0.00090 0.00239 -0.00090
In2 -0.00030 0.00342 -0.00015
In3 0.00031 0.00005 0.00040
In4 0.00006 0.00035 0.00051
In5 0.02123 -0.00425 0.03329
In6 -0.01012 -0.01158 0.00785
In7 0.00011 -0.00096 -0.00004
In8 -0.00043 -0.00011 -0.00036
Te1 0.00032 0.00071 0.00029
Te2 -0.00075 -0.00306 -0.00092

Cl5 moved by 0.00000 -0.01500 0.00000; energy -93568.443620
Cl1 0.00056 -0.00336 -0.00081
Cl2 -0.00053 -0.00156 0.00124
Cl3 0.00008 0.00031 -0.00021
Cl4 -0.00027 0.00023 -0.00005
Cl5 0.03978 0.06406 -0.01543
Cl6 -0.00013 -0.00010 0.00296
Cl7 -0.00019 0.00009 -0.00002
Cl8 0.00005 0.00012 0.00033
Cl9 0.00129 0.00006 -0.00076
Cl10 -0.00181 0.00034 0.00087
Cl11 0.00031 -0.00024 0.00006
Cl12 -0.00250 0.00005 -0.00017
Cl13 -0.00028 -0.00028 0.00011
Cl14 -0.00056 -0.00010 -0.00054
Cl15 0.00548 -0.00376 0.00256
Cl16 0.00016 -0.00064 0.00045
Cl17 -0.00103 -0.01470 0.00143
Cl18 -0.00010 -0.00528 0.00493
Cl19 -0.00899 -0.00081 -0.00631
Cl20 -0.00005 -0.00020 0.00050
Cl21 -0.00002 0.00015 0.00006
Cl22 -0.00030 0.00031 -0.00028
Cl23 -0.00033 -0.00021 0.00021
Cl24 0.00010 -0.00022 -0.00043
Cl25 0.00021 -0.00120 -0.00025
Cl26 -0.00083 0.00227 0.00135
Cl27 -0.00044 0.00035 0.00001
Cl28 -0.00056 -0.00008 0.00017
Cl29 0.00251 0.00011 -0.00118
Cl30 -0.00057 -0.00023 -0.00044
Cl31 0.00040 0.00079 -0.00054
Cl32 -0.00159 -0.00020 0.00077
In1 0.00202 0.00555 -0.00148
In2 -0.00076 0.00535 -0.00059
In3 0.00074 -0.00035 0.00047
In4 0.00103 0.00010 0.00057
In5 -0.00715 -0.00866 -0.00702
In6 -0.02850 -0.03572 0.01632
In7 0.00052 -0.00081 0.00002
In8 0.00030 0.00034 -0.00041
Te1 0.00112 0.00184 0.00116
Te2 0.00085 -0.00373 0.00035

Cl5 moved by 0.00000 0.01500 0.00000; energy -93568.443632
Cl1 -0.00040 0.00397 0.00090
Cl2 -0.00004 0.00094 -0.00039
Cl3 0.00020 0.00008 -0.00020
Cl4 0.00009 0.00030 -0.00004
Cl5 -0.03844 -0.06229 0.01336
Cl6 0.00035 0.00037 -0.00296
Cl7 -0.00003 0.00015 0.00011
Cl8 0.00018 0.00025 0.00043
Cl9 0.00137 -0.00001 -0.00076
Cl10 -0.00145 -0.00024 0.00072
Cl11 0.00068 -0.00041 0.00045
Cl12 0.00128 0.00144 0.00048
Cl13 -0.00009 -0.00005 -0.00001
Cl14 0.00002 -0.00020 -0.00012
Cl15 -0.00519 0.00414 -0.00269
Cl16 0.00014 0.00096 -0.00047
Cl17 0.00076 0.01470 -0.00099
Cl18 0.00030 0.00502 -0.00529
Cl19 0.00914 0.00147 0.00611
Cl20 0.00063 0.00049 0.00000
Cl21 -0.00021 0.00046 0.00005
Cl22 -0.00026 -0.00006 -0.00022
Cl23 0.00013 -0.00006 0.00008
Cl24 0.00047 -0.00040 -0.00041
Cl25 0.00032 0.00089 0.00091
Cl26 0.00123 -0.00259 -0.00149
Cl27 0.00014 -0.00004 0.00001
Cl28 0.00021 0.00047 -0.00008
Cl29 0.00075 -0.00002 -0.00041
Cl30 -0.00041 -0.00042 -0.00005
Cl31 0.00088 0.00068 0.00024
Cl32 -0.00106 0.00026 0.00074
In1 -0.00251 -0.00538 0.00074
In2 0.00031 -0.00505 -0.00032
In3 -0.00020 0.00053 0.00025
In4 -0.00056 0.00018 0.00036
In5 0.00745 0.00840 0.00813
In6 0.02598 0.03270 -0.01543
In7 0.00026 -0.00086 0.00028
In8 -0.00043 -0.00072 -0.00044
Te1 -0.00114 0.00140 -0.00118
Te2 -0.00085 -0.00144 -0.00037

Cl5 moved by -0.01432 0.00445 -0.00001; energy -93568.443648
Cl1 0.00106 0.00079 0.00045
Cl2 0.00022 -0.00014 0.00029
Cl3 -0.00023 0.00033 -0.00014
Cl4 -0.00050 0.00010 -0.00011
Cl5 0.06917 0.01912 0.02326
Cl6 0.00330 0.00021 -0.00027
Cl7 -0.00039 0.00009 -0.00005
Cl8 -0.00027 0.00026 0.00022
Cl9 0.00137 -0.00009 -0.00081
Cl10 -0.00227 0.00041 0.00116
Cl11 -0.00005 -0.00046 -0.00056
Cl12 -0.00210 -0.00008 0.00001
Cl13 -0.00037 -0.00019 0.00006
Cl14 -0.00082 -0.00033 -0.00048
Cl15 -0.00436 0.00755 -0.00355
Cl16 0.00081 0.00043 -0.00026
Cl17 0.00226 0.00396 -0.00030
Cl18 0.00260 0.00007 -0.00053
Cl19 -0.00928 -0.00806 -0.00443
Cl20 0.00131 -0.00030 0.00031
Cl21 -0.00044 0.00044 -0.00001
Cl22 -0.00060 0.00030 -0.00021
Cl23 -0.00049 -0.00024 0.00024
Cl24 -0.00011 -0.00022 -0.00045
Cl25 0.00107 0.00020 0.00078
Cl26 -0.00379 0.00002 0.00579
Cl27 -0.00054 0.00030 -0.00007
Cl28 -0.00069 -0.00012 0.00017
Cl29 -0.00110 -0.00015 0.00032
Cl30 -0.00167 -0.00041 -0.00154
Cl31 0.00024 0.00042 -0.00022
Cl32 -0.00171 -0.00043 0.00092
In1 -0.00338 -0.00058 0.00008
In2 -0.00428 -0.00139 -0.00006
In3 0.00149 -0.00008 0.00063
In4 0.00162 0.00047 0.00049
In5 -0.02671 -0.00096 -0.03001
In6 -0.02614 -0.02126 0.00829
In7 0.00129 -0.00115 0.00031
In8 0.00094 0.00001 -0.00057
Te1 0.00107 0.00264 0.00060
Te2 0.00248 -0.00148 0.00024

Cl5 moved by 0.01432 -0.00445 0.00001; energy -93568.443644
Cl1 -0.00088 -0.00027 -0.00035
Cl2 -0.00078 -0.00048 0.00055
Cl3 0.00051 0.00006 -0.00027
Cl4 0.00032 0.00042 0.00001
Cl5 -0.06900 -0.01806 -0.02310
Cl6 -0.00312 0.00007 0.00017
Cl7 0.00018 0.00016 0.00015
Cl8 0.00050 0.00010 0.00054
Cl9 0.00128 0.00015 -0.00070
Cl10 -0.00098 -0.00031 0.00042
Cl11 0.00104 -0.00018 0.00109
Cl12 0.00087 0.00159 0.00030
Cl13 0.00000 -0.00014 0.00005
Cl14 0.00029 0.00002 -0.00018
Cl15 0.00457 -0.00701 0.00336
Cl16 -0.00050 -0.00011 0.00024
Cl17 -0.00256 -0.00354 0.00072
Cl18 -0.00242 -0.00038 0.00027
Cl19 0.00938 0.00851 0.00424
Cl20 -0.00074 0.00055 0.00019
Cl21 0.00022 0.00017 0.00011
Cl22 0.00004 -0.00006 -0.00029
Cl23 0.00029 -0.00003 0.00004
Cl24 0.00068 -0.00040 -0.00039
Cl25 -0.00053 -0.00050 -0.00012
Cl26 0.00406 -0.00035 -0.00578
Cl27 0.00024 0.00002 0.00008
Cl28 0.00034 0.00051 -0.00008
Cl29 0.00447 0.00023 -0.00195
Cl30 0.00073 -0.00024 0.00109
Cl31 0.00104 0.00106 -0.00009
Cl32 -0.00094 0.00050 0.00060
In1 0.00281 0.00074 -0.00081
In2 0.00378 0.00169 -0.00088
In3 -0.00095 0.00026 0.00010
In4 -0.00116 -0.00018 0.00044
In5 0.02668 0.00048 0.02975
In6 0.02541 0.01901 -0.00837
In7 -0.00052 -0.00051 0.00000
In8 -0.00108 -0.00039 -0.00029
Te1 -0.00108 0.00058 -0.00061
Te2 -0.00251 -0.00374 -0.00026

Cl6 moved by 0.00110 0.00000 -0.01496; energy -93568.443491
Cl1 0.00016 -0.00057 -0.00033
Cl2 -0.00024 -0.00128 0.00091
Cl3 0.00006 0.00015 -0.00017
Cl4 -0.00011 0.00026 -0.00010
Cl5 0.00036 0.00329 -0.02390
Cl6 0.01660 0.01624 0.08313
Cl7 -0.00026 0.00008 0.00000
Cl8 0.00001 0.00024 0.00039
Cl9 0.00136 -0.00009 -0.00081
Cl10 -0.00176 0.00014 0.00087
Cl11 0.00031 -0.00048 0.00002
Cl12 -0.00058 0.00069 0.00007
Cl13 -0.00041 -0.00025 -0.00003
Cl14 -0.00035 -0.00022 -0.00022
Cl15 0.00011 0.00014 0.00010
Cl16 0.00036 -0.00046 0.00038
Cl17 0.00171 -0.00733 -0.00923
Cl18 0.00042 -0.00445 -0.00025
Cl19 0.00741 0.00180 -0.00656
Cl20 -0.00417 -0.00445 -0.00090
Cl21 -0.00022 0.00034 0.00002
Cl22 -0.00047 0.00008 -0.00022
Cl23 -0.00019 -0.00008 0.00016
Cl24 0.00023 -0.00032 -0.00043
Cl25 0.00007 -0.00062 -0.00009
Cl26 -0.00555 0.00555 0.00402
Cl27 0.00003 0.00006 -0.00007
Cl28 -0.00019 0.00036 0.00004
Cl29 -0.00020 -0.00039 -0.00138
Cl30 0.00045 0.00024 -0.00026
Cl31 0.00054 0.00063 -0.00016
Cl32 -0.00141 -0.00009 0.00081
In1 -0.00008 0.00346 -0.00065
In2 -0.00131 0.00253 0.00008
In3 0.00047 0.00032 0.00031
In4 0.00023 0.00011 0.00042
In5 0.00884 -0.01008 -0.00711
In6 -0.02457 -0.00465 -0.03874
In7 0.00078 -0.00075 0.00008
In8 0.00025 -0.00034 -0.00023
Te1 0.00017 0.00209 0.00011
Te2 0.00115 -0.00188 -0.00011

Cl6 moved by -0.00110 0.00000 0.01496; energy -93568.443502
Cl1 0.00002 0.00108 0.00042
Cl2 -0.00033 0.00066 -0.00005
Cl3 0.00022 0.00024 -0.00024
Cl4 -0.00007 0.00026 0.00000
Cl5 -0.00056 -0.00265 0.02314
Cl6 -0.01379 -0.01650 -0.08041
Cl7 0.00004 0.00016 0.00010
Cl8 0.00021 0.00013 0.00037
Cl9 0.00129 0.00014 -0.00071
Cl10 -0.00150 -0.00003 0.00072
Cl11 0.00067 -0.00017 0.00048
Cl12 -0.00069 0.00079 0.00024
Cl13 0.00003 -0.00007 0.00014
Cl14 -0.00019 -0.00008 -0.00044
Cl15 0.00025 0.00025 -0.00020
Cl16 -0.00005 0.00077 -0.00040
Cl17 -0.00195 0.00744 0.00949
Cl18 -0.00020 0.00412 -0.00007
Cl19 -0.00730 -0.00122 0.00654
Cl20 0.00469 0.00468 0.00144
Cl21 0.00000 0.00027 0.00009
Cl22 -0.00009 0.00016 -0.00029
Cl23 -0.00001 -0.00018 0.00013
Cl24 0.00034 -0.00029 -0.00042
Cl25 0.00046 0.00031 0.00075
Cl26 0.00595 -0.00586 -0.00401
Cl27 -0.00033 0.00026 0.00009
Cl28 -0.00017 0.00004 0.00006
Cl29 0.00351 0.00051 -0.00019
Cl30 -0.00145 -0.00089 -0.00024
Cl31 0.00073 0.00084 -0.00015
Cl32 -0.00125 0.00014 0.00070
In1 -0.00043 -0.00325 -0.00010
In2 0.00083 -0.00222 -0.00099
In3 0.00007 -0.00015 0.00041
In4 0.00024 0.00018 0.00050
In5 -0.00921 0.01041 0.00814
In6 0.02170 0.00285 0.03536
In7 0.00000 -0.00091 0.00023
In8 -0.00038 -0.00003 -0.00063
Te1 -0.00017 0.00116 -0.00012
Te2 -0.00115 -0.00334 0.00013

Cl6 moved by 0.00000 -0.01500 0.00000; energy -93568.443626
Cl1 0.00026 -0.00098 -0.00074
Cl2 -0.00090 -0.00416 0.00127
Cl3 0.00031 0.00010 -0.00026
Cl4 0.00004 0.00036 -0.00006
Cl5 -0.00011 -0.00007 -0.00368
Cl6 -0.03676 0.06278 0.01294
Cl7 -0.00009 0.00002 0.00009
Cl8 0.00016 0.00015 0.00043
Cl9 0.00120 0.00020 -0.00071
Cl10 -0.00160 0.00012 0.00076
Cl11 0.00061 -0.00020 0.00044
Cl12 -0.00082 0.00089 0.00000
Cl13 -0.00034 -0.00034 0.00003
Cl14 -0.00002 0.00004 -0.00034
Cl15 0.00043 -0.00021 -0.00029
Cl16 0.00014 -0.00092 0.00056
Cl17 0.00007 -0.00506 -0.00531
Cl18 0.00096 -0.01421 -0.00121
Cl19 0.00124 0.00289 -0.00169
Cl20 -0.00541 -0.00396 -0.00259
Cl21 -0.00006 0.00020 -0.00002
Cl22 0.00006 -0.00017 -0.00036
Cl23 -0.00008 -0.00001 0.00016
Cl24 0.00043 -0.00032 -0.00043
Cl25 0.00020 -0.00095 -0.00014
Cl26 0.00942 -0.00159 0.00629
Cl27 0.00010 0.00022 0.00021
Cl28 -0.00020 0.00039 0.00009
Cl29 0.00218 0.00078 -0.00097
Cl30 -0.00231 -0.00075 0.00008
Cl31 0.00067 0.00096 -0.00043
Cl32 -0.00131 0.00014 0.00071
In1 0.00052 0.00537 -0.00018
In2 -0.00216 0.00567 0.00064
In3 -0.00039 0.00003 0.00027
In4 -0.00012 -0.00035 0.00035
In5 0.02670 -0.03434 -0.01462
In6 0.00758 -0.00960 0.00811
In7 0.00018 -0.00024 0.00015
In8 -0.00006 -0.00014 -0.00029
Te1 0.00026 0.00116 0.00048
Te2 -0.00096 -0.00393 0.00025

Cl6 moved by 0.00000 0.01500 0.00000; energy -93568.443622
Cl1 -0.00009 0.00150 0.00085
Cl2 0.00032 0.00345 -0.00042
Cl3 -0.00003 0.00028 -0.00015
Cl4 -0.00022 0.00016 -0.00004
Cl5 -0.00011 0.00041 0.00302
Cl6 0.03861 -0.06401 -0.01435
Cl7 -0.00012 0.00022 0.00000
Cl8 0.00007 0.00021 0.00033
Cl9 0.00146 -0.00015 -0.00081
Cl10 -0.00166 -0.00001 0.00083
Cl11 0.00038 -0.00045 0.00006
Cl12 -0.00045 0.00059 0.00030
Cl13 -0.00004 0.00002 0.00007
Cl14 -0.00052 -0.00035 -0.00032
Cl15 -0.00006 0.00055 0.00018
Cl16 0.00016 0.00124 -0.00059
Cl17 -0.00034 0.00543 0.00564
Cl18 -0.00076 0.01431 0.00094
Cl19 -0.00099 -0.00227 0.00155
Cl20 0.00590 0.00421 0.00306
Cl21 -0.00016 0.00041 0.00013
Cl22 -0.00062 0.00041 -0.00014
Cl23 -0.00013 -0.00026 0.00013
Cl24 0.00014 -0.00030 -0.00042
Cl25 0.00034 0.00064 0.00080
Cl26 -0.00913 0.00122 -0.00649
Cl27 -0.00041 0.00009 -0.00019
Cl28 -0.00016 0.00000 0.00001
Cl29 0.00109 -0.00065 -0.00063
Cl30 0.00134 0.00010 -0.00060
Cl31 0.00061 0.00052 0.00012
Cl32 -0.00135 -0.00009 0.00081
In1 -0.00104 -0.00520 -0.00053
In2 0.00175 -0.00537 -0.00160
In3 0.00093 0.00015 0.00045
In4 0.00058 0.00063 0.00057
In5 -0.02834 0.03539 0.01670
In6 -0.00818 0.00781 -0.00814
In7 0.00059 -0.00143 0.00016
In8 -0.00007 -0.00023 -0.00057
Te1 -0.00026 0.00210 -0.00048
Te2 0.00096 -0.00130 -0.00023

Cl6 moved by -0.01432 0.00445 -0.00001; energy -93568.443309
Cl1 0.00045 0.00088 0.00043
Cl2 0.00113 0.00154 0.00028
Cl3 -0.00030 0.00035 -0.00008
Cl4 -0.00053 0.00006 -0.00007
Cl5 0.00302 0.00000 0.00129
Cl6 0.09341 -0.05597 0.01632
Cl7 -0.00045 0.00014 -0.00014
Cl8 -0.00021 0.00027 0.00026
Cl9 0.00149 -0.00017 -0.00086
Cl10 -0.00200 0.00034 0.00094
Cl11 -0.00006 -0.00048 -0.00039
Cl12 -0.00046 0.00066 0.00019
Cl13 -0.00041 -0.00016 0.00001
Cl14 -0.00080 -0.00043 -0.00040
Cl15 0.00102 0.00082 0.00014
Cl16 0.00095 0.00046 0.00009
Cl17 0.00237 0.00331 0.00321
Cl18 0.00182 0.00493 0.00008
Cl19 -0.00482 -0.00145 0.00708
Cl20 -0.00103 -0.00495 -0.00174
Cl21 -0.00032 0.00041 0.00011
Cl22 -0.00096 0.00060 -0.00008
Cl23 -0.00052 -0.00032 0.00020
Cl24 -0.00024 -0.00019 -0.00049
Cl25 0.00098 0.00006 0.00036
Cl26 -0.01474 0.00909 -0.00840
Cl27 -0.00085 0.00028 -0.00025
Cl28 -0.00049 -0.00009 0.00007
Cl29 -0.00048 -0.00084 -0.00146
Cl30 -0.00452 -0.00308 0.00007
Cl31 0.00026 0.00035 -0.00013
Cl32 -0.00201 -0.00090 0.00120
In1 -0.00485 -0.00166 -0.00007
In2 -0.00209 -0.00264 -0.00071
In3 0.00200 -0.00008 0.00043
In4 0.00167 0.00068 0.00081
In5 -0.04176 0.04184 0.01835
In6 -0.03151 0.00552 -0.03644
In7 0.00144 -0.00147 0.00000
In8 0.00082 -0.00002 -0.00035
Te1 0.00094 0.00372 -0.00077
Te2 0.00261 -0.00142 0.00092

Cl6 moved by 0.01432 -0.00445 0.00001; energy -93568.443325
Cl1 -0.00027 -0.00036 -0.00034
Cl2 -0.00172 -0.00217 0.00056
Cl3 0.00058 0.00003 -0.00033
Cl4 0.00036 0.00046 -0.00003
Cl5 -0.00325 0.00031 -0.00202
Cl6 -0.09104 0.05362 -0.01666
Cl7 0.00024 0.00011 0.00023
Cl8 0.00044 0.00010 0.00050
Cl9 0.00116 0.00023 -0.00065
Cl10 -0.00126 -0.00024 0.00064
Cl11 0.00106 -0.00016 0.00090
Cl12 -0.00082 0.00081 0.00011
Cl13 0.00004 -0.00016 0.00010
Cl14 0.00027 0.00012 -0.00026
Cl15 -0.00064 -0.00046 -0.00024
Cl16 -0.00065 -0.00014 -0.00011
Cl17 -0.00271 -0.00288 -0.00279
Cl18 -0.00158 -0.00523 -0.00037
Cl19 0.00492 0.00202 -0.00705
Cl20 0.00158 0.00519 0.00224
Cl21 0.00010 0.00020 0.00000
Cl22 0.00040 -0.00035 -0.00043
Cl23 0.00032 0.00005 0.00008
Cl24 0.00082 -0.00043 -0.00036
Cl25 -0.00044 -0.00037 0.00031
Cl26 0.01468 -0.00914 0.00802
Cl27 0.00055 0.00004 0.00027
Cl28 0.00014 0.00049 0.00002
Cl29 0.00382 0.00097 -0.00008
Cl30 0.00363 0.00252 -0.00060
Cl31 0.00101 0.00113 -0.00018
Cl32 -0.00064 0.00098 0.00031
In1 0.00432 0.00181 -0.00064
In2 0.00163 0.00296 -0.00023
In3 -0.00146 0.00026 0.00029
In4 -0.00122 -0.00039 0.00012
In5 0.04032 -0.03968 -0.01601
In6 0.03057 -0.00735 0.03500
In7 -0.00068 -0.00020 0.00030
In8 -0.00097 -0.00036 -0.00051
Te1 -0.00095 -0.00052 0.00079
Te2 -0.00264 -0.00381 -0.00093

Cl9 moved by 0.00110 0.00000 -0.01496; energy -93568.443722
Cl1 -0.00057 0.00020 -0.00037
Cl2 0.00098 -0.00048 0.00021
Cl3 0.00035 0.00013 -0.00023
Cl4 0.00010 0.00031 0.00001
Cl5 -0.00017 0.00019 -0.00054
Cl6 0.00001 0.00018 -0.00011
Cl7 0.00039 0.00017 0.00014
Cl8 0.00032 0.00015 0.00045
Cl9 -0.04604 0.04924 0.04800
Cl10 -0.00118 -0.00096 -0.00012
Cl11 0.00170 -0.00448 -0.00462
Cl12 0.00097 -0.00440 -0.00807
Cl13 0.00012 -0.00008 0.00016
Cl14 -0.00004 -0.00008 -0.00029
Cl15 0.00054 0.00038 -0.00017
Cl16 0.00053 0.00030 0.00005
Cl17 0.00011 -0.00029 0.00017
Cl18 0.00079 0.00077 -0.00044
Cl19 0.00021 0.00029 0.00003
Cl20 0.00050 -0.00009 0.00020
Cl21 0.00016 0.00020 0.00006
Cl22 -0.00003 0.00011 -0.00029
Cl23 0.00022 -0.00017 -0.00002
Cl24 0.00060 -0.00029 -0.00036
Cl25 0.00067 -0.00034 0.00027
Cl26 0.00033 -0.00008 0.00012
Cl27 0.00008 0.00012 0.00009
Cl28 0.00013 0.00020 -0.00004
Cl29 0.00098 -0.00054 -0.00058
Cl30 -0.00283 -0.00016 -0.00049
Cl31 -0.00240 0.00579 0.00313
Cl32 0.00579 -0.00059 -0.00220
In1 -0.00172 0.00076 -0.00071
In2 -0.00162 -0.00031 -0.00067
In3 -0.00038 0.00007 0.00025
In4 -0.00055 0.00001 0.00050
In5 -0.00034 -0.00101 0.00069
In6 -0.00066 -0.00039 -0.00006
In7 -0.00042 -0.00076 -0.00011
In8 -0.00100 -0.00017 -0.00037
Te1 0.04066 -0.04220 -0.03853
Te2 0.00271 -0.00171 0.00487

Cl9 moved by -0.00110 0.00000 0.01496; energy -93568.443698
Cl1 0.00073 0.00031 0.00047
Cl2 -0.00159 -0.00014 0.00063
Cl3 -0.00008 0.00026 -0.00018
Cl4 -0.00028 0.00021 -0.00010
Cl5 -0.00005 0.00018 -0.00022
Cl6 0.00021 0.00006 0.00001
Cl7 -0.00061 0.00007 -0.00005
Cl8 -0.00009 0.00022 0.00030
Cl9 0.04744 -0.04769 -0.04931
Cl10 -0.00207 0.00106 0.00171
Cl11 -0.00072 0.00388 0.00521
Cl12 -0.00211 0.00556 0.00826
Cl13 -0.00050 -0.00024 -0.00005
Cl14 -0.00050 -0.00023 -0.00037
Cl15 -0.00019 0.00002 0.00007
Cl16 -0.00023 0.00002 -0.00007
Cl17 -0.00038 0.00068 0.00023
Cl18 -0.00060 -0.00105 0.00016
Cl19 0.00002 0.00032 -0.00014
Cl20 0.00006 0.00035 0.00030
Cl21 -0.00039 0.00041 0.00004
Cl22 -0.00054 0.00014 -0.00022
Cl23 -0.00043 -0.00010 0.00031
Cl24 -0.00003 -0.00033 -0.00049
Cl25 -0.00013 0.00003 0.00040
Cl26 0.00004 -0.00024 -0.00023
Cl27 -0.00039 0.00020 -0.00008
Cl28 -0.00049 0.00019 0.00014
Cl29 0.00230 0.00065 -0.00101
Cl30 0.00186 -0.00049 -0.00001
Cl31 0.00372 -0.00432 -0.00342
Cl32 -0.00829 0.00057 0.00369
In1 0.00117 -0.00058 0.00002
In2 0.00116 0.00061 -0.00030
In3 0.00094 0.00010 0.00048
In4 0.00102 0.00028 0.00043
In5 0.00047 0.00065 0.00016
In6 -0.00012 -0.00129 -0.00024
In7 0.00122 -0.00091 0.00042
In8 0.00089 -0.00020 -0.00049
Te1 -0.03960 0.04424 0.03844
Te2 -0.00281 -0.00345 -0.00493

Cl9 moved by 0.00000 -0.01500 0.00000; energy -93568.443399
Cl1 0.00122 0.00010 0.00102
Cl2 0.00170 -0.00088 0.00067
Cl3 0.00047 -0.00007 -0.00024
Cl4 0.00017 0.00038 -0.00008
Cl5 -0.00023 0.00022 -0.00067
Cl6 -0.00005 0.00030 -0.00017
Cl7 0.00084 0.00024 0.00023
Cl8 0.00067 -0.00004 0.00053
Cl9 -0.07154 0.09391 0.04378
Cl10 -0.00155 -0.00072 -0.00021
Cl11 0.00385 -0.00965 -0.00976
Cl12 -0.00486 0.00154 -0.00466
Cl13 0.00038 0.00002 0.00017
Cl14 0.00005 -0.00007 -0.00022
Cl15 0.00075 0.00068 -0.00017
Cl16 0.00082 0.00042 0.00003
Cl17 0.00001 -0.00060 0.00019
Cl18 0.00006 0.00070 -0.00026
Cl19 0.00022 0.00028 0.00008
Cl20 0.00065 -0.00033 0.00021
Cl21 0.00045 0.00008 0.00009
Cl22 0.00013 0.00000 -0.00031
Cl23 0.00041 0.00015 0.00001
Cl24 0.00056 -0.00032 -0.00041
Cl25 0.00106 -0.00062 0.00026
Cl26 0.00037 -0.00002 0.00019
Cl27 0.00018 0.00014 0.00015
Cl28 0.00030 0.00028 -0.00008
Cl29 0.00020 -0.00119 -0.00032
Cl30 -0.00175 -0.00211 -0.00185
Cl31 0.00234 0.00165 0.00352
Cl32 -0.00217 0.01121 0.00130
In1 -0.00255 0.00151 -0.00100
In2 -0.00284 -0.00072 -0.00111
In3 -0.00064 0.00019 0.00035
In4 -0.00083 -0.00031 0.00052
In5 -0.00050 -0.00160 0.00088
In6 -0.00064 -0.00007 -0.00001
In7 -0.00120 -0.00040 -0.00026
In8 -0.00182 -0.00042 -0.00054
Te1 0.06798 -0.09221 -0.03836
Te2 0.00734 -0.00166 0.00653

Cl9 moved by 0.00000 0.01500 0.00000; energy -93568.443414
Cl1 -0.00102 0.00041 -0.00091
Cl2 -0.00232 0.00026 0.00018
Cl3 -0.00019 0.00045 -0.00017
Cl4 -0.00034 0.00014 -0.00001
Cl5 0.00000 0.00015 -0.00009
Cl6 0.00026 -0.00005 0.00008
Cl7 -0.00106 0.00001 -0.00014
Cl8 -0.00044 0.00041 0.00023
Cl9 0.07045 -0.09091 -0.04298
Cl10 -0.00172 0.00084 0.00180
Cl11 -0.00280 0.00889 0.01020
Cl12 0.00358 -0.00007 0.00492
Cl13 -0.00076 -0.00035 -0.00006
Cl14 -0.00059 -0.00024 -0.00044
Cl15 -0.00038 -0.00030 0.00007
Cl16 -0.00052 -0.00012 -0.00005
Cl17 -0.00029 0.00099 0.00022
Cl18 0.00016 -0.00096 -0.00004
Cl19 0.00001 0.00034 -0.00019
Cl20 -0.00009 0.00059 0.00030
Cl21 -0.00067 0.00053 0.00002
Cl22 -0.00069 0.00024 -0.00019
Cl23 -0.00062 -0.00042 0.00028
Cl24 0.00001 -0.00030 -0.00044
Cl25 -0.00052 0.00031 0.00041
Cl26 0.00001 -0.00030 -0.00030
Cl27 -0.00048 0.00018 -0.00013
Cl28 -0.00066 0.00011 0.00017
Cl29 0.00307 0.00131 -0.00127
Cl30 0.00080 0.00134 0.00133
Cl31 -0.00104 -0.00018 -0.00385
Cl32 -0.00054 -0.01102 0.00025
In1 0.00202 -0.00132 0.00030
In2 0.00237 0.00106 0.00018
In3 0.00119 -0.00001 0.00037
In4 0.00130 0.00060 0.00040
In5 0.00062 0.00120 -0.00002
In6 -0.00013 -0.00162 -0.00029
In7 0.00197 -0.00127 0.00057
In8 0.00168 0.00005 -0.00032
Te1 -0.06429 0.09263 0.03611
Te2 -0.00733 -0.00361 -0.00651

Cl9 moved by -0.01432 0.00445 -0.00001; energy -93568.443140
Cl1 -0.00254 0.00056 -0.00238
Cl2 -0.00229 0.00051 0.00037
Cl3 -0.00022 0.00035 -0.00018
Cl4 -0.00050 0.00007 -0.00008
Cl5 -0.00005 0.00013 -0.00002
Cl6 0.00028 -0.00006 0.00003
Cl7 -0.00107 0.00007 -0.00014
Cl8 -0.00051 0.00050 0.00030
Cl9 0.10294 -0.09241 -0.05055
Cl10 -0.00110 0.00034 0.00155
Cl11 -0.00217 0.00845 0.01038
Cl12 0.00666 -0.00296 0.00450
Cl13 -0.00084 -0.00032 -0.00011
Cl14 -0.00075 -0.00033 -0.00044
Cl15 -0.00069 -0.00030 0.00017
Cl16 -0.00053 -0.00007 -0.00006
Cl17 -0.00042 0.00095 0.00027
Cl18 -0.00115 -0.00184 0.00053
Cl19 -0.00011 0.00027 -0.00021
Cl20 -0.00014 0.00051 0.00036
Cl21 -0.00075 0.00056 -0.00002
Cl22 -0.00078 0.00019 -0.00018
Cl23 -0.00088 -0.00024 0.00037
Cl24 -0.00021 -0.00036 -0.00054
Cl25 -0.00074 0.00049 0.00034
Cl26 -0.00012 -0.00033 -0.00039
Cl27 -0.00063 0.00021 -0.00016
Cl28 -0.00083 0.00015 0.00023
Cl29 0.00335 0.00179 -0.00146
Cl30 0.00328 0.00036 0.00074
Cl31 -0.00263 0.00424 -0.00267
Cl32 -0.00941 -0.00251 0.00661
In1 0.00214 -0.00143 -0.00022
In2 0.00240 0.00058 0.00071
In3 0.00161 0.00025 0.00049
In4 0.00187 0.00063 0.00044
In5 0.00098 0.00157 0.00002
In6 0.00021 -0.00143 -0.00033
In7 0.00216 -0.00130 0.00055
In8 0.00202 -0.00029 -0.00037
Te1 -0.08805 0.08601 0.03862
Te2 -0.00976 -0.00356 -0.00707

Cl9 moved by 0.01432 -0.00445 0.00001; energy -93568.443149
Cl1 0.00265 -0.00004 0.00239
Cl2 0.00166 -0.00107 0.00049
Cl3 0.00049 0.00003 -0.00022
Cl4 0.00031 0.00045 -0.00002
Cl5 -0.00018 0.00023 -0.00073
Cl6 -0.00006 0.00030 -0.00013
Cl7 0.00085 0.00017 0.00023
Cl8 0.00074 -0.00014 0.00046
Cl9 -0.10471 0.09802 0.05252
Cl10 -0.00216 -0.00023 0.00004
Cl11 0.00322 -0.00922 -0.00995
Cl12 -0.00798 0.00451 -0.00419
Cl13 0.00047 -0.00001 0.00021
Cl14 0.00020 0.00002 -0.00022
Cl15 0.00104 0.00069 -0.00026
Cl16 0.00084 0.00039 0.00004
Cl17 0.00015 -0.00055 0.00014
Cl18 0.00132 0.00153 -0.00080
Cl19 0.00034 0.00034 0.00010
Cl20 0.00071 -0.00026 0.00014
Cl21 0.00052 0.00005 0.00013
Cl22 0.00021 0.00006 -0.00032
Cl23 0.00067 -0.00003 -0.00008
Cl24 0.00078 -0.00025 -0.00031
Cl25 0.00127 -0.00079 0.00033
Cl26 0.00050 0.00000 0.00028
Cl27 0.00032 0.00011 0.00017
Cl28 0.00046 0.00024 -0.00013
Cl29 -0.00008 -0.00168 -0.00013
Cl30 -0.00427 -0.00097 -0.00125
Cl31 0.00410 -0.00298 0.00238
Cl32 0.00701 0.00253 -0.00531
In1 -0.00269 0.00159 -0.00051
In2 -0.00286 -0.00030 -0.00162
In3 -0.00104 -0.00007 0.00024
In4 -0.00139 -0.00034 0.00049
In5 -0.00086 -0.00191 0.00082
In6 -0.00099 -0.00024 0.00003
In7 -0.00136 -0.00036 -0.00024
In8 -0.00213 -0.00008 -0.00048
Te1 0.09213 -0.08806 -0.04184
Te2 0.00980 -0.00167 0.00712

Cl10 moved by 0.00110 0.00000 -0.01496; energy -93568.443701
Cl1 0.00047 0.00006 0.00008
Cl2 -0.00006 -0.00029 0.00045
Cl3 0.00085 -0.00030 -0.00045
Cl4 -0.00012 0.00004 0.00000
Cl5 0.00035 0.00027 -0.00034
Cl6 0.00028 0.00008 0.00005
Cl7 -0.00072 0.00033 -0.00046
Cl8 0.00138 0.00063 0.00046
Cl9 0.00176 -0.00098 -0.00168
Cl10 -0.04817 0.04770 0.04882
Cl11 0.00198 -0.00521 -0.00785
Cl12 0.00061 -0.00338 -0.00470
Cl13 0.00019 0.00007 0.00002
Cl14 -0.00012 -0.00023 -0.00023
Cl15 0.00045 0.00017 -0.00009
Cl16 0.00041 0.00023 0.00001
Cl17 0.00009 0.00026 0.00015
Cl18 0.00034 -0.00009 -0.00016
Cl19 0.00038 0.00040 0.00003
Cl20 0.00052 0.00014 0.00019
Cl21 0.00022 0.00024 0.00012
Cl22 0.00015 0.00001 -0.00039
Cl23 -0.00021 0.00012 0.00021
Cl24 0.00047 -0.00056 -0.00052
Cl25 0.00057 -0.00025 0.00044
Cl26 0.00045 -0.00023 -0.00003
Cl27 0.00001 0.00004 0.00007
Cl28 -0.00005 0.00037 0.00007
Cl29 0.00883 -0.00045 -0.00376
Cl30 -0.00358 0.00472 0.00293
Cl31 -0.00169 0.00091 -0.00040
Cl32 -0.00198 -0.00055 0.00097
In1 -0.00108 0.00019 -0.00028
In2 -0.00104 0.00020 -0.00068
In3 -0.00044 0.00100 0.00031
In4 -0.00005 0.00041 0.00054
In5 -0.00074 -0.00022 0.00021
In6 -0.00119 -0.00101 -0.00010
In7 -0.00093 -0.00086 0.00001
In8 -0.00097 -0.00109 -0.00077
Te1 0.00277 0.00251 0.00486
Te2 0.03957 -0.04540 -0.03812

Cl10 moved by -0.00110 0.00000 0.01496; energy -93568.443727
Cl1 -0.00028 0.00046 0.00002
Cl2 -0.00051 -0.00033 0.00039
Cl3 -0.00055 0.00067 0.00002
Cl4 -0.00006 0.00047 -0.00010
Cl5 -0.00057 0.00009 -0.00042
Cl6 -0.00006 0.00016 -0.00014
Cl7 0.00052 -0.00009 0.00055
Cl8 -0.00114 -0.00026 0.00031
Cl9 0.00089 0.00104 0.00016
Cl10 0.04616 -0.04908 -0.04743
Cl11 -0.00112 0.00487 0.00847
Cl12 -0.00188 0.00480 0.00493
Cl13 -0.00056 -0.00039 0.00009
Cl14 -0.00042 -0.00008 -0.00043
Cl15 -0.00009 0.00023 -0.00001
Cl16 -0.00010 0.00008 -0.00003
Cl17 -0.00036 0.00013 0.00026
Cl18 -0.00013 -0.00018 -0.00013
Cl19 -0.00015 0.00021 -0.00014
Cl20 0.00004 0.00011 0.00031
Cl21 -0.00045 0.00037 -0.00001
Cl22 -0.00071 0.00024 -0.00012
Cl23 0.00000 -0.00039 0.00008
Cl24 0.00010 -0.00006 -0.00033
Cl25 -0.00003 -0.00006 0.00023
Cl26 -0.00008 -0.00009 -0.00007
Cl27 -0.00032 0.00028 -0.00006
Cl28 -0.00031 0.00002 0.00003
Cl29 -0.00572 0.00063 0.00221
Cl30 0.00255 -0.00536 -0.00344
Cl31 0.00294 0.00056 0.00008
Cl32 -0.00068 0.00061 0.00055
In1 0.00051 -0.00001 -0.00044
In2 0.00055 0.00009 -0.00026
In3 0.00098 -0.00080 0.00042
In4 0.00052 -0.00011 0.00038
In5 0.00085 -0.00015 0.00064
In6 0.00040 -0.00067 -0.00020
In7 0.00170 -0.00082 0.00032
In8 0.00086 0.00072 -0.00011
Te1 -0.00267 0.00069 -0.00481
Te2 -0.04060 0.04139 0.03820

Cl10 moved by 0.00000 -0.01500 0.00000; energy -93568.443412
Cl1 0.00082 -0.00021 0.00003
Cl2 0.00005 -0.00037 0.00053
Cl3 0.00144 -0.00097 -0.00066
Cl4 -0.00021 -0.00016 0.00003
Cl5 0.00035 0.00047 -0.00033
Cl6 0.00043 0.00019 0.00006
Cl7 0.00061 0.00084 0.00054
Cl8 0.00028 0.00025 0.00105
Cl9 0.00139 -0.00076 -0.00177
Cl10 -0.07063 0.09110 0.04294
Cl11 -0.00374 0.00043 -0.00470
Cl12 0.00275 -0.00837 -0.00974
Cl13 0.00054 0.00036 0.00006
Cl14 -0.00001 -0.00037 -0.00010
Cl15 0.00072 0.00021 -0.00018
Cl16 0.00063 0.00024 0.00005
Cl17 0.00009 0.00016 0.00017
Cl18 0.00075 -0.00013 -0.00030
Cl19 0.00054 0.00048 0.00006
Cl20 0.00063 0.00013 0.00018
Cl21 0.00046 0.00024 0.00012
Cl22 0.00048 -0.00017 -0.00048
Cl23 -0.00035 0.00038 0.00030
Cl24 0.00040 -0.00066 -0.00071
Cl25 0.00079 -0.00038 0.00050
Cl26 0.00060 -0.00021 0.00003
Cl27 0.00006 -0.00003 0.00011
Cl28 0.00000 0.00051 0.00008
Cl29 0.00090 0.01097 -0.00032
Cl30 0.00121 0.00051 0.00349
Cl31 -0.00070 -0.00093 -0.00168
Cl32 -0.00276 -0.00123 0.00125
In1 -0.00157 0.00061 -0.00024
In2 -0.00178 0.00052 -0.00082
In3 -0.00091 0.00199 0.00051
In4 -0.00004 0.00057 0.00058
In5 -0.00134 -0.00058 0.00024
In6 -0.00151 -0.00121 -0.00011
In7 -0.00211 -0.00109 -0.00036
In8 -0.00157 -0.00202 -0.00083
Te1 0.00738 0.00267 0.00645
Te2 0.06492 -0.09400 -0.03603

Cl10 moved by 0.00000 0.01500 0.00000; energy -93568.443399
Cl1 -0.00064 0.00073 0.00006
Cl2 -0.00062 -0.00025 0.00032
Cl3 -0.00114 0.00135 0.00024
Cl4 0.00003 0.00067 -0.00012
Cl5 -0.00058 -0.00011 -0.00043
Cl6 -0.00021 0.00005 -0.00015
Cl7 -0.00085 -0.00059 -0.00047
Cl8 -0.00008 0.00012 -0.00030
Cl9 0.00127 0.00080 0.00025
Cl10 0.07118 -0.09399 -0.04369
Cl11 0.00473 -0.00108 0.00525
Cl12 -0.00408 0.00995 0.01011
Cl13 -0.00092 -0.00068 0.00005
Cl14 -0.00052 0.00006 -0.00056
Cl15 -0.00036 0.00018 0.00008
Cl16 -0.00032 0.00007 -0.00006
Cl17 -0.00037 0.00023 0.00024
Cl18 -0.00055 -0.00014 0.00001
Cl19 -0.00031 0.00013 -0.00017
Cl20 -0.00006 0.00012 0.00032
Cl21 -0.00070 0.00038 -0.00001
Cl22 -0.00104 0.00042 -0.00003
Cl23 0.00014 -0.00066 -0.00001
Cl24 0.00017 0.00004 -0.00014
Cl25 -0.00025 0.00007 0.00016
Cl26 -0.00023 -0.00011 -0.00014
Cl27 -0.00037 0.00034 -0.00010
Cl28 -0.00037 -0.00012 0.00001
Cl29 0.00242 -0.01100 -0.00130
Cl30 -0.00221 -0.00116 -0.00398
Cl31 0.00193 0.00253 0.00139
Cl32 0.00009 0.00127 0.00027
In1 0.00101 -0.00044 -0.00047
In2 0.00130 -0.00023 -0.00012
In3 0.00144 -0.00180 0.00022
In4 0.00051 -0.00026 0.00034
In5 0.00146 0.00021 0.00061
In6 0.00074 -0.00047 -0.00019
In7 0.00290 -0.00063 0.00067
In8 0.00148 0.00164 0.00000
Te1 -0.00739 0.00064 -0.00647
Te2 -0.06865 0.09169 0.03829

Cl10 moved by -0.01432 0.00445 -0.00001; energy -93568.443146
Cl1 -0.00066 0.00071 0.00008
Cl2 -0.00063 -0.00028 0.00035
Cl3 -0.00109 0.00128 0.00012
Cl4 -0.00006 0.00060 -0.00010
Cl5 -0.00095 -0.00008 -0.00052
Cl6 -0.00034 0.00013 -0.00023
Cl7 -0.00228 -0.00061 -0.00199
Cl8 -0.00243 -0.00065 0.00049
Cl9 0.00187 0.00034 0.00001
Cl10 0.10542 -0.09793 -0.05279
Cl11 0.00786 -0.00401 0.00475
Cl12 -0.00347 0.00958 0.01034
Cl13 -0.00118 -0.00082 0.00011
Cl14 -0.00059 -0.00002 -0.00055
Cl15 -0.00046 0.00027 0.00009
Cl16 -0.00039 0.00006 -0.00011
Cl17 -0.00054 0.00004 0.00030
Cl18 -0.00060 0.00001 0.00002
Cl19 -0.00047 0.00007 -0.00019
Cl20 -0.00021 0.00004 0.00037
Cl21 -0.00080 0.00048 -0.00003
Cl22 -0.00112 0.00060 -0.00007
Cl23 0.00007 -0.00070 0.00007
Cl24 0.00008 0.00001 -0.00022
Cl25 -0.00033 0.00006 0.00012
Cl26 -0.00038 -0.00004 -0.00013
Cl27 -0.00047 0.00035 -0.00014
Cl28 -0.00049 -0.00019 0.00004
Cl29 -0.00706 -0.00247 0.00549
Cl30 -0.00397 0.00344 -0.00292
Cl31 0.00443 0.00138 0.00085
Cl32 0.00038 0.00177 0.00008
In1 0.00128 -0.00017 -0.00052
In2 0.00148 -0.00034 -0.00013
In3 0.00150 -0.00155 0.00040
In4 0.00083 -0.00008 0.00031
In5 0.00192 -0.00002 0.00078
In6 0.00130 -0.00033 -0.00015
In7 0.00306 -0.00113 0.00105
In8 0.00203 0.00171 0.00003
Te1 -0.00987 0.00060 -0.00709
Te2 -0.09266 0.08790 0.04166

Cl10 moved by 0.01432 -0.00445 0.00001; energy -93568.443129
Cl1 0.00084 -0.00019 0.00002
Cl2 0.00007 -0.00034 0.00050
Cl3 0.00140 -0.00092 -0.00054
Cl4 -0.00012 -0.00009 0.00001
Cl5 0.00072 0.00044 -0.00024
Cl6 0.00057 0.00011 0.00014
Cl7 0.00212 0.00086 0.00215
Cl8 0.00272 0.00106 0.00026
Cl9 0.00079 -0.00029 -0.00152
Cl10 -0.10423 0.09240 0.05090
Cl11 -0.00683 0.00329 -0.00425
Cl12 0.00213 -0.00799 -0.00996
Cl13 0.00082 0.00051 -0.00001
Cl14 0.00005 -0.00029 -0.00011
Cl15 0.00083 0.00012 -0.00019
Cl16 0.00070 0.00026 0.00009
Cl17 0.00027 0.00034 0.00011
Cl18 0.00081 -0.00028 -0.00031
Cl19 0.00070 0.00054 0.00008
Cl20 0.00078 0.00021 0.00014
Cl21 0.00058 0.00013 0.00014
Cl22 0.00057 -0.00036 -0.00043
Cl23 -0.00028 0.00043 0.00022
Cl24 0.00049 -0.00063 -0.00063
Cl25 0.00087 -0.00037 0.00055
Cl26 0.00076 -0.00029 0.00003
Cl27 0.00016 -0.00004 0.00016
Cl28 0.00013 0.00059 0.00006
Cl29 0.01005 0.00261 -0.00686
Cl30 0.00279 -0.00387 0.00239
Cl31 -0.00315 0.00006 -0.00115
Cl32 -0.00304 -0.00171 0.00144
In1 -0.00185 0.00034 -0.00020
In2 -0.00197 0.00063 -0.00081
In3 -0.00095 0.00175 0.00033
In4 -0.00035 0.00037 0.00061
In5 -0.00181 -0.00035 0.00007
In6 -0.00209 -0.00134 -0.00015
In7 -0.00230 -0.00052 -0.00076
In8 -0.00216 -0.00210 -0.00089
Te1 0.00984 0.00268 0.00704
Te2 0.08858 -0.08775 -0.03844

Cl11 moved by 0.00110 0.00000 -0.01496; energy -93568.443650
Cl1 0.00006 0.00029 0.00022
Cl2 0.00013 -0.00030 0.00054
Cl3 0.00017 0.00036 -0.00025
Cl4 -0.00021 0.00014 0.00006
Cl5 -0.00099 0.00000 -0.00106
Cl6 -0.00047 0.00030 -0.00031
Cl7 0.00069 -0.00036 0.00003
Cl8 -0.00120 0.00037 -0.00095
Cl9 0.00896 -0.01014 -0.00518
Cl10 0.00103 -0.00468 -0.00737
Cl11 0.02988 -0.00041 0.06254
Cl12 -0.00041 0.00555 0.00696
Cl13 -0.00049 -0.00017 -0.00002
Cl14 -0.00047 -0.00028 -0.00037
Cl15 -0.00015 0.00055 0.00000
Cl16 0.00004 0.00021 -0.00012
Cl17 -0.00049 -0.00038 0.00031
Cl18 -0.00007 0.00052 -0.00011
Cl19 -0.00044 0.00003 -0.00006
Cl20 -0.00003 -0.00021 0.00034
Cl21 -0.00062 0.00065 0.00008
Cl22 -0.00042 0.00026 -0.00023
Cl23 -0.00002 -0.00014 0.00013
Cl24 0.00019 -0.00043 -0.00051
Cl25 0.00016 -0.00019 0.00016
Cl26 -0.00026 0.00004 -0.00004
Cl27 -0.00038 0.00012 -0.00014
Cl28 -0.00068 -0.00008 0.00016
Cl29 0.00023 -0.00358 0.00256
Cl30 -0.01041 0.00403 -0.02789
Cl31 0.00186 0.00401 -0.00441
Cl32 -0.00102 0.00154 0.00069
In1 0.00005 0.00078 -0.00068
In2 0.00001 -0.00069 -0.00051
In3 0.00075 0.00022 0.00043
In4 0.00108 0.00101 0.00043
In5 0.00153 -0.00093 0.00101
In6 0.00122 -0.00005 0.00007
In7 0.00151 -0.00178 0.00021
In8 0.00126 -0.00027 0.00006
Te1 -0.01348 0.00490 0.00293
Te2 -0.01809 -0.00080 -0.02971

Cl11 moved by -0.00110 0.00000 0.01496; energy -93568.443667
Cl1 0.00012 0.00023 -0.00012
Cl2 -0.00070 -0.00032 0.00031
Cl3 0.00011 0.00003 -0.00016
Cl4 0.00003 0.00037 -0.00015
Cl5 0.00076 0.00036 0.00030
Cl6 0.00068 -0.00006 0.00021
Cl7 -0.00093 0.00059 0.00007
Cl8 0.00147 -0.00001 0.00174
Cl9 -0.00635 0.01025 0.00370
Cl10 -0.00435 0.00463 0.00878
Cl11 -0.02700 0.00002 -0.05965
Cl12 -0.00086 -0.00407 -0.00666
Cl13 0.00011 -0.00015 0.00012
Cl14 -0.00007 -0.00003 -0.00029
Cl15 0.00050 -0.00016 -0.00009
Cl16 0.00026 0.00010 0.00010
Cl17 0.00021 0.00077 0.00010
Cl18 0.00027 -0.00079 -0.00018
Cl19 0.00066 0.00058 -0.00005
Cl20 0.00058 0.00045 0.00016
Cl21 0.00039 -0.00004 0.00003
Cl22 -0.00015 0.00000 -0.00028
Cl23 -0.00020 -0.00014 0.00017
Cl24 0.00039 -0.00019 -0.00034
Cl25 0.00038 -0.00011 0.00050
Cl26 0.00063 -0.00037 -0.00007
Cl27 0.00006 0.00019 0.00015
Cl28 0.00032 0.00047 -0.00006
Cl29 0.00302 0.00362 -0.00405
Cl30 0.00923 -0.00459 0.02704
Cl31 -0.00069 -0.00247 0.00410
Cl32 -0.00159 -0.00144 0.00079
In1 -0.00059 -0.00060 -0.00004
In2 -0.00047 0.00098 -0.00042
In3 -0.00020 -0.00004 0.00029
In4 -0.00059 -0.00069 0.00049
In5 -0.00138 0.00056 -0.00014
In6 -0.00197 -0.00161 -0.00037
In7 -0.00072 0.00011 0.00012
In8 -0.00135 -0.00010 -0.00094
Te1 0.01345 -0.00179 -0.00271
Te2 0.01653 -0.00455 0.02751

Cl11 moved by 0.00000 -0.01500 0.00000; energy -93568.443904
Cl1 0.00041 0.00011 0.00019
Cl2 0.00040 -0.00030 0.00059
Cl3 0.00027 -0.00012 -0.00027
Cl4 -0.00014 0.00018 -0.00009
Cl5 -0.00023 0.00027 -0.00055
Cl6 -0.00002 0.00024 -0.00021
Cl7 0.00298 -0.00030 -0.00030
Cl8 0.00018 0.00027 0.00043
Cl9 0.00763 -0.00915 -0.00444
Cl10 -0.00523 0.00081 -0.00460
Cl11 -0.01662 0.02634 -0.00140
Cl12 -0.00100 0.00397 0.00485
Cl13 0.00015 0.00011 0.00011
Cl14 -0.00027 -0.00025 -0.00026
Cl15 0.00039 0.00036 -0.00012
Cl16 0.00044 0.00026 0.00002
Cl17 -0.00014 -0.00016 0.00024
Cl18 0.00039 0.00024 -0.00023
Cl19 0.00012 0.00029 0.00000
Cl20 0.00036 -0.00007 0.00026
Cl21 0.00018 0.00024 -0.00007
Cl22 -0.00006 -0.00016 -0.00025
Cl23 -0.00116 -0.00040 0.00050
Cl24 0.00021 -0.00040 -0.00054
Cl25 0.00055 -0.00032 0.00029
Cl26 0.00020 -0.00006 0.00003
Cl27 -0.00017 0.00011 0.00001
Cl28 -0.00021 0.00039 0.00010
Cl29 -0.00251 0.00089 -0.00619
Cl30 -0.00173 0.00314 -0.00451
Cl31 -0.00035 0.00394 -0.00344
Cl32 -0.00152 -0.00165 0.00060
In1 -0.00103 0.00073 -0.00068
In2 -0.00119 -0.00014 -0.00058
In3 0.00021 0.00081 0.00044
In4 0.00036 0.00019 0.00054
In5 -0.00008 -0.00085 0.00058
In6 -0.00031 -0.00066 0.00001
In7 -0.00057 -0.00072 -0.00058
In8 -0.00092 -0.00147 -0.00030
Te1 0.00489 -0.00665 0.00006
Te2 0.01516 -0.02005 0.01976

Cl11 moved by 0.00000 0.01500 0.00000; energy -93568.443893
Cl1 -0.00023 0.00041 -0.00010
Cl2 -0.00097 -0.00032 0.00026
Cl3 0.00001 0.00051 -0.00014
Cl4 -0.00004 0.00034 0.00000
Cl5 0.00001 0.00010 -0.00020
Cl6 0.00024 0.00000 0.00012
Cl7 -0.00315 0.00055 0.00038
Cl8 0.00005 0.00009 0.00033
Cl9 -0.00511 0.00939 0.00300
Cl10 0.00194 -0.00070 0.00604
Cl11 0.01790 -0.02726 0.00158
Cl12 -0.00031 -0.00252 -0.00461
Cl13 -0.00052 -0.00043 0.00000
Cl14 -0.00027 -0.00005 -0.00040
Cl15 -0.00003 0.00003 0.00002
Cl16 -0.00013 0.00006 -0.00004
Cl17 -0.00013 0.00055 0.00017
Cl18 -0.00019 -0.00052 -0.00006
Cl19 0.00011 0.00032 -0.00011
Cl20 0.00021 0.00032 0.00024
Cl21 -0.00040 0.00037 0.00018
Cl22 -0.00050 0.00040 -0.00025
Cl23 0.00097 0.00014 -0.00021
Cl24 0.00036 -0.00022 -0.00030
Cl25 -0.00001 0.00002 0.00037
Cl26 0.00018 -0.00026 -0.00013
Cl27 -0.00014 0.00021 0.00001
Cl28 -0.00015 0.00000 0.00000
Cl29 0.00565 -0.00078 0.00453
Cl30 0.00087 -0.00386 0.00432
Cl31 0.00162 -0.00249 0.00315
Cl32 -0.00119 0.00180 0.00096
In1 0.00047 -0.00056 -0.00004
In2 0.00072 0.00045 -0.00035
In3 0.00034 -0.00063 0.00028
In4 0.00012 0.00010 0.00039
In5 0.00019 0.00049 0.00027
In6 -0.00048 -0.00102 -0.00031
In7 0.00134 -0.00094 0.00088
In8 0.00079 0.00108 -0.00057
Te1 -0.00508 0.01026 0.00008
Te2 -0.01508 0.01460 -0.01970

Cl11 moved by -0.01432 0.00445 -0.00001; energy -93568.443593
Cl1 -0.00037 0.00044 -0.00003
Cl2 -0.00098 -0.00036 0.00030
Cl3 -0.00004 0.00066 -0.00021
Cl4 -0.00007 0.00024 0.00021
Cl5 -0.00067 -0.00002 -0.00065
Cl6 -0.00037 0.00019 -0.00021
Cl7 -0.00552 0.00194 0.00069
Cl8 -0.00111 0.00023 -0.00084
Cl9 -0.00231 0.00598 0.00139
Cl10 0.00553 -0.00425 0.00428
Cl11 0.06241 -0.02500 0.03256
Cl12 0.00028 -0.00047 -0.00093
Cl13 -0.00085 -0.00044 -0.00013
Cl14 -0.00046 -0.00018 -0.00045
Cl15 -0.00038 0.00025 0.00008
Cl16 -0.00036 0.00004 -0.00016
Cl17 -0.00050 0.00017 0.00025
Cl18 -0.00041 -0.00008 0.00001
Cl19 -0.00040 0.00010 -0.00014
Cl20 -0.00018 0.00009 0.00033
Cl21 -0.00085 0.00067 0.00023
Cl22 -0.00072 0.00055 -0.00025
Cl23 -0.00161 -0.00198 0.00089
Cl24 0.00038 -0.00044 -0.00043
Cl25 -0.00024 0.00004 0.00024
Cl26 -0.00030 -0.00005 -0.00017
Cl27 -0.00049 0.00004 -0.00032
Cl28 -0.00088 -0.00006 0.00030
Cl29 -0.00005 -0.00184 -0.00238
Cl30 -0.00555 -0.00012 -0.00874
Cl31 0.00612 0.00069 0.00235
Cl32 0.00212 0.00175 -0.00119
In1 0.00118 -0.00008 -0.00013
In2 0.00137 -0.00003 -0.00039
In3 0.00080 -0.00044 0.00041
In4 0.00119 0.00155 0.00000
In5 0.00164 -0.00008 0.00061
In6 0.00106 -0.00053 -0.00001
In7 0.00230 -0.00159 0.00120
In8 0.00233 0.00066 -0.00047
Te1 -0.02399 0.01415 0.00579
Te2 -0.03906 0.00761 -0.03391

Cl11 moved by 0.01432 -0.00445 0.00001; energy -93568.443614
Cl1 0.00055 0.00008 0.00013
Cl2 0.00041 -0.00026 0.00055
Cl3 0.00031 -0.00028 -0.00020
Cl4 -0.00012 0.00028 -0.00031
Cl5 0.00046 0.00038 -0.00010
Cl6 0.00060 0.00005 0.00012
Cl7 0.00553 -0.00180 -0.00065
Cl8 0.00138 0.00013 0.00164
Cl9 0.00490 -0.00586 -0.00288
Cl10 -0.00878 0.00429 -0.00274
Cl11 -0.06084 0.02388 -0.03115
Cl12 -0.00163 0.00200 0.00120
Cl13 0.00048 0.00012 0.00024
Cl14 -0.00008 -0.00013 -0.00021
Cl15 0.00075 0.00014 -0.00018
Cl16 0.00068 0.00028 0.00014
Cl17 0.00023 0.00022 0.00016
Cl18 0.00062 -0.00019 -0.00030
Cl19 0.00063 0.00051 0.00003
Cl20 0.00075 0.00016 0.00017
Cl21 0.00063 -0.00006 -0.00013
Cl22 0.00016 -0.00031 -0.00025
Cl23 0.00144 0.00176 -0.00061
Cl24 0.00018 -0.00018 -0.00042
Cl25 0.00079 -0.00035 0.00042
Cl26 0.00069 -0.00027 0.00007
Cl27 0.00018 0.00028 0.00034
Cl28 0.00053 0.00045 -0.00021
Cl29 0.00327 0.00192 0.00073
Cl30 0.00452 -0.00052 0.00828
Cl31 -0.00483 0.00076 -0.00261
Cl32 -0.00476 -0.00171 0.00269
In1 -0.00176 0.00025 -0.00059
In2 -0.00186 0.00033 -0.00054
In3 -0.00025 0.00063 0.00031
In4 -0.00072 -0.00128 0.00094
In5 -0.00155 -0.00028 0.00024
In6 -0.00186 -0.00114 -0.00029
In7 -0.00153 -0.00006 -0.00090
In8 -0.00247 -0.00106 -0.00039
Te1 0.02359 -0.01015 -0.00547
Te2 0.03877 -0.01301 0.03275

Cl12 moved by 0.00110 0.00000 -0.01496; energy -93568.443655
Cl1 0.00065 0.00006 0.00015
Cl2 -0.00012 -0.00014 0.00043
Cl3 0.00035 -0.00016 -0.00037
Cl4 -0.00059 -0.00016 -0.00009
Cl5 -0.00020 0.00001 -0.00037
Cl6 0.00009 -0.00001 -0.00014
Cl7 -0.00014 0.00040 0.00005
Cl8 -0.00004 0.00055 0.00057
Cl9 0.00395 -0.00437 -0.00876
Cl10 0.00605 -0.01012 -0.00357
Cl11 0.00078 0.00442 0.00707
Cl12 0.02876 0.00004 0.06096
Cl13 -0.00042 0.00001 -0.00010
Cl14 -0.00066 -0.00045 -0.00035
Cl15 -0.00023 0.00028 0.00010
Cl16 -0.00011 0.00030 -0.00013
Cl17 -0.00023 0.00003 0.00020
Cl18 -0.00290 0.00003 -0.00146
Cl19 -0.00023 0.00011 -0.00017
Cl20 0.00009 0.00006 0.00031
Cl21 -0.00034 0.00047 -0.00003
Cl22 -0.00037 0.00000 -0.00027
Cl23 -0.00152 0.00017 0.00016
Cl24 -0.00006 -0.00050 -0.00066
Cl25 0.00008 -0.00006 0.00022
Cl26 -0.00020 -0.00022 -0.00011
Cl27 -0.00056 0.00012 -0.00009
Cl28 -0.00067 0.00032 0.00022
Cl29 0.00191 0.00147 -0.00082
Cl30 0.00073 0.00285 -0.00451
Cl31 -0.00888 0.00496 -0.02714
Cl32 -0.00260 -0.00349 0.00412
In1 0.00027 -0.00025 -0.00053
In2 0.00085 -0.00101 -0.00054
In3 0.00114 0.00127 0.00050
In4 0.00183 0.00084 0.00059
In5 0.00157 0.00059 0.00059
In6 0.00053 -0.00004 -0.00025
In7 0.00069 -0.00136 0.00006
In8 0.00095 -0.00148 -0.00059
Te1 -0.01675 0.00340 -0.02814
Te2 -0.01346 0.00105 0.00286

Cl12 moved by -0.00110 0.00000 0.01496; energy -93568.443650
Cl1 -0.00045 0.00045 -0.00006
Cl2 -0.00045 -0.00048 0.00041
Cl3 -0.00008 0.00055 -0.00004
Cl4 0.00042 0.00068 -0.00001
Cl5 -0.00001 0.00037 -0.00039
Cl6 0.00012 0.00026 0.00004
Cl7 -0.00008 -0.00016 0.00004
Cl8 0.00027 -0.00019 0.00019
Cl9 -0.00123 0.00457 0.00742
Cl10 -0.00927 0.01017 0.00512
Cl11 0.00021 -0.00507 -0.00656
Cl12 -0.03190 0.00117 -0.06301
Cl13 0.00005 -0.00033 0.00021
Cl14 0.00013 0.00015 -0.00031
Cl15 0.00059 0.00011 -0.00019
Cl16 0.00042 0.00002 0.00011
Cl17 -0.00004 0.00035 0.00021
Cl18 0.00303 -0.00030 0.00114
Cl19 0.00047 0.00051 0.00006
Cl20 0.00048 0.00019 0.00019
Cl21 0.00012 0.00014 0.00014
Cl22 -0.00019 0.00025 -0.00024
Cl23 0.00132 -0.00044 0.00013
Cl24 0.00063 -0.00012 -0.00019
Cl25 0.00047 -0.00025 0.00044
Cl26 0.00058 -0.00011 0.00000
Cl27 0.00026 0.00020 0.00010
Cl28 0.00032 0.00008 -0.00013
Cl29 0.00130 -0.00140 -0.00073
Cl30 -0.00161 -0.00357 0.00401
Cl31 0.01034 -0.00357 0.02717
Cl32 -0.00005 0.00362 -0.00269
In1 -0.00085 0.00044 -0.00018
In2 -0.00134 0.00130 -0.00041
In3 -0.00060 -0.00110 0.00022
In4 -0.00138 -0.00055 0.00033
In5 -0.00146 -0.00095 0.00024
In6 -0.00133 -0.00165 -0.00003
In7 0.00007 -0.00030 0.00025
In8 -0.00110 0.00111 -0.00027
Te1 0.01832 -0.00001 0.03032
Te2 0.01349 -0.00611 -0.00307

Cl12 moved by 0.00000 -0.01500 0.00000; energy -93568.443891
Cl1 0.00233 -0.00126 -0.00046
Cl2 -0.00023 -0.00032 0.00048
Cl3 0.00061 -0.00019 -0.00039
Cl4 -0.00022 0.00013 -0.00019
Cl5 -0.00121 -0.00052 -0.00025
Cl6 0.00008 0.00027 -0.00010
Cl7 0.00023 0.00034 0.00018
Cl8 0.00043 0.00024 0.00058
Cl9 -0.00231 0.00084 -0.00594
Cl10 0.00480 -0.00920 -0.00288
Cl11 0.00023 0.00293 0.00508
Cl12 -0.01690 0.02714 -0.00144
Cl13 0.00007 0.00003 0.00004
Cl14 -0.00025 -0.00028 -0.00023
Cl15 0.00037 0.00045 -0.00008
Cl16 0.00047 0.00028 -0.00017
Cl17 -0.00020 -0.00029 0.00025
Cl18 0.00011 0.00034 -0.00028
Cl19 0.00006 0.00027 -0.00006
Cl20 0.00032 -0.00006 0.00025
Cl21 0.00014 0.00026 0.00008
Cl22 -0.00001 0.00000 -0.00034
Cl23 -0.00024 0.00019 0.00015
Cl24 0.00022 -0.00043 -0.00053
Cl25 0.00071 -0.00042 0.00051
Cl26 0.00016 -0.00006 0.00006
Cl27 -0.00013 0.00013 0.00005
Cl28 -0.00013 0.00033 0.00005
Cl29 0.00151 -0.00172 -0.00100
Cl30 -0.00145 0.00290 -0.00358
Cl31 -0.00061 0.00418 -0.00468
Cl32 -0.00533 0.00094 -0.00458
In1 -0.00109 0.00130 -0.00007
In2 -0.00113 -0.00008 -0.00107
In3 0.00005 0.00090 0.00050
In4 0.00032 0.00015 0.00061
In5 -0.00006 -0.00090 0.00056
In6 -0.00030 -0.00053 -0.00008
In7 -0.00053 -0.00091 -0.00002
In8 -0.00068 -0.00089 -0.00063
Te1 0.01517 -0.01580 0.01949
Te2 0.00465 -0.01066 0.00015

Cl12 moved by 0.00000 0.01500 0.00000; energy -93568.443914
Cl1 -0.00220 0.00180 0.00058
Cl2 -0.00034 -0.00030 0.00037
Cl3 -0.00034 0.00057 -0.00002
Cl4 0.00004 0.00039 0.00009
Cl5 0.00096 0.00087 -0.00050
Cl6 0.00014 -0.00003 0.00000
Cl7 -0.00045 -0.00009 -0.00009
Cl8 -0.00020 0.00013 0.00018
Cl9 0.00499 -0.00078 0.00458
Cl10 -0.00792 0.00912 0.00439
Cl11 0.00080 -0.00356 -0.00451
Cl12 0.01536 -0.02543 0.00207
Cl13 -0.00044 -0.00035 0.00007
Cl14 -0.00029 -0.00003 -0.00043
Cl15 -0.00001 -0.00006 -0.00001
Cl16 -0.00016 0.00003 0.00015
Cl17 -0.00007 0.00068 0.00016
Cl18 0.00008 -0.00060 0.00000
Cl19 0.00017 0.00034 -0.00005
Cl20 0.00024 0.00031 0.00026
Cl21 -0.00037 0.00035 0.00002
Cl22 -0.00055 0.00025 -0.00016
Cl23 0.00002 -0.00045 0.00014
Cl24 0.00035 -0.00019 -0.00032
Cl25 -0.00017 0.00011 0.00015
Cl26 0.00021 -0.00027 -0.00017
Cl27 -0.00018 0.00019 -0.00003
Cl28 -0.00023 0.00006 0.00004
Cl29 0.00181 0.00174 -0.00063
Cl30 0.00047 -0.00352 0.00306
Cl31 0.00176 -0.00263 0.00405
Cl32 0.00280 -0.00089 0.00617
In1 0.00054 -0.00113 -0.00065
In2 0.00067 0.00036 0.00013
In3 0.00051 -0.00071 0.00022
In4 0.00017 0.00015 0.00032
In5 0.00019 0.00054 0.00028
In6 -0.00048 -0.00114 -0.00022
In7 0.00131 -0.00076 0.00032
In8 0.00057 0.00050 -0.00022
Te1 -0.01525 0.01930 -0.01955
Te2 -0.00448 0.00511 -0.00027

Cl12 moved by -0.01432 0.00445 -0.00001; energy -93568.443624
Cl1 -0.00353 0.00300 0.00118
Cl2 -0.00027 -0.00019 0.00039
Cl3 -0.00043 0.00035 -0.00005
Cl4 -0.00053 0.00010 -0.00013
Cl5 -0.00185 -0.00144 0.00027
Cl6 0.00025 -0.00010 0.00003
Cl7 -0.00058 0.00003 -0.00011
Cl8 -0.00045 0.00040 0.00028
Cl9 0.00847 -0.00421 0.00274
Cl10 -0.00528 0.00600 0.00292
Cl11 0.00147 -0.00164 -0.00087
Cl12 0.06024 -0.02222 0.03345
Cl13 -0.00075 -0.00029 -0.00006
Cl14 -0.00076 -0.00029 -0.00049
Cl15 -0.00037 0.00008 0.00009
Cl16 -0.00046 0.00004 0.00013
Cl17 -0.00007 0.00048 0.00014
Cl18 -0.00261 -0.00047 -0.00182
Cl19 -0.00048 0.00003 -0.00041
Cl20 0.00005 0.00023 0.00033
Cl21 -0.00067 0.00049 -0.00008
Cl22 -0.00080 0.00016 -0.00012
Cl23 -0.00096 -0.00020 0.00017
Cl24 -0.00005 -0.00027 -0.00047
Cl25 -0.00053 0.00026 -0.00008
Cl26 -0.00027 -0.00019 -0.00004
Cl27 -0.00061 0.00023 -0.00011
Cl28 -0.00073 0.00017 0.00018
Cl29 0.00507 0.00184 -0.00270
Cl30 0.00496 -0.00033 0.00231
Cl31 -0.00420 0.00085 -0.00848
Cl32 -0.00296 -0.00185 -0.00075
In1 0.00126 -0.00154 -0.00099
In2 0.00154 -0.00034 0.00027
In3 0.00169 0.00006 0.00032
In4 0.00174 0.00051 0.00057
In5 0.00147 0.00084 0.00092
In6 0.00069 0.00011 -0.00083
In7 0.00201 -0.00102 0.00026
In8 0.00167 -0.00033 -0.00028
Te1 -0.03929 0.01218 -0.03325
Te2 -0.02308 0.00847 0.00517

Cl12 moved by 0.01432 -0.00445 0.00001; energy -93568.443595
Cl1 0.00356 -0.00236 -0.00103
Cl2 -0.00030 -0.00043 0.00046
Cl3 0.00070 0.00004 -0.00036
Cl4 0.00035 0.00042 0.00003
Cl5 0.00159 0.00177 -0.00101
Cl6 -0.00003 0.00034 -0.00012
Cl7 0.00036 0.00021 0.00020
Cl8 0.00067 -0.00003 0.00048
Cl9 -0.00583 0.00433 -0.00422
Cl10 0.00207 -0.00595 -0.00136
Cl11 -0.00040 0.00094 0.00141
Cl12 -0.06214 0.02418 -0.03403
Cl13 0.00037 -0.00003 0.00016
Cl14 0.00021 -0.00002 -0.00017
Cl15 0.00072 0.00031 -0.00018
Cl16 0.00076 0.00027 -0.00014
Cl17 -0.00020 -0.00009 0.00026
Cl18 0.00273 0.00019 0.00147
Cl19 0.00070 0.00058 0.00030
Cl20 0.00051 0.00002 0.00018
Cl21 0.00044 0.00012 0.00019
Cl22 0.00023 0.00009 -0.00038
Cl23 0.00074 -0.00006 0.00012
Cl24 0.00062 -0.00035 -0.00038
Cl25 0.00105 -0.00056 0.00073
Cl26 0.00063 -0.00014 -0.00007
Cl27 0.00030 0.00009 0.00013
Cl28 0.00036 0.00022 -0.00009
Cl29 -0.00182 -0.00171 0.00113
Cl30 -0.00597 -0.00030 -0.00286
Cl31 0.00553 0.00061 0.00814
Cl32 0.00035 0.00193 0.00233
In1 -0.00179 0.00168 0.00025
In2 -0.00200 0.00062 -0.00119
In3 -0.00112 0.00012 0.00040
In4 -0.00125 -0.00021 0.00036
In5 -0.00132 -0.00120 -0.00006
In6 -0.00145 -0.00177 0.00051
In7 -0.00122 -0.00065 0.00004
In8 -0.00179 -0.00005 -0.00058
Te1 0.03958 -0.00873 0.03442
Te2 0.02350 -0.01443 -0.00550

Cl13 moved by 0.00110 0.00000 -0.01496; energy -93568.443500
Cl1 0.00006 0.00024 0.00016
Cl2 -0.00044 -0.00048 0.00033
Cl3 0.00011 0.00027 -0.00005
Cl4 -0.00027 0.00070 -0.00046
Cl5 -0.00007 0.00025 -0.00040
Cl6 0.00007 0.00011 -0.00012
Cl7 -0.00577 -0.00557 0.00413
Cl8 0.00687 -0.00130 -0.00588
Cl9 0.00123 0.00010 -0.00068
Cl10 -0.00151 0.00000 0.00074
Cl11 0.00036 -0.00030 0.00020
Cl12 -0.00072 0.00070 0.00001
Cl13 0.01507 -0.01835 0.08160
Cl14 -0.00017 0.00066 -0.00068
Cl15 0.00012 0.00042 -0.00006
Cl16 -0.00150 0.00053 -0.00107
Cl17 -0.00015 0.00016 0.00024
Cl18 -0.00008 0.00008 -0.00018
Cl19 0.00024 0.00040 0.00002
Cl20 -0.00011 -0.00052 0.00029
Cl21 0.00034 -0.00292 -0.02441
Cl22 0.00010 0.00435 -0.00053
Cl23 -0.00430 0.00406 -0.00072
Cl24 0.00051 0.00023 -0.00005
Cl25 0.00190 -0.00044 -0.00051
Cl26 0.00021 -0.00013 -0.00002
Cl27 -0.00010 0.00104 0.00048
Cl28 0.00129 0.00800 -0.00866
Cl29 0.00161 0.00000 -0.00079
Cl30 -0.00056 -0.00040 -0.00021
Cl31 0.00072 0.00062 -0.00018
Cl32 -0.00159 -0.00020 0.00090
In1 0.00030 0.00071 -0.00076
In2 0.00010 0.00041 0.00038
In3 -0.00087 -0.00214 0.00091
In4 0.00051 -0.00309 0.00007
In5 -0.00001 -0.00060 0.00053
In6 -0.00043 -0.00073 -0.00042
In7 0.01002 0.00931 -0.00758
In8 -0.02363 0.00433 -0.03656
Te1 0.00048 0.00188 -0.00017
Te2 0.00002 -0.00238 0.00017

Cl13 moved by -0.00110 0.00000 0.01496; energy -93568.443515
Cl1 0.00012 0.00028 -0.00007
Cl2 -0.00012 -0.00014 0.00051
Cl3 0.00017 0.00013 -0.00037
Cl4 0.00009 -0.00018 0.00036
Cl5 -0.00015 0.00011 -0.00036
Cl6 0.00014 0.00013 0.00003
Cl7 0.00558 0.00581 -0.00392
Cl8 -0.00675 0.00169 0.00673
Cl9 0.00143 -0.00004 -0.00083
Cl10 -0.00175 0.00010 0.00085
Cl11 0.00062 -0.00035 0.00031
Cl12 -0.00055 0.00077 0.00030
Cl13 -0.01292 0.01853 -0.07880
Cl14 -0.00038 -0.00096 0.00001
Cl15 0.00024 -0.00003 -0.00004
Cl16 0.00182 -0.00022 0.00104
Cl17 -0.00013 0.00023 0.00017
Cl18 0.00029 -0.00035 -0.00010
Cl19 -0.00002 0.00022 -0.00012
Cl20 0.00067 0.00077 0.00021
Cl21 -0.00054 0.00324 0.02452
Cl22 -0.00065 -0.00405 -0.00001
Cl23 0.00407 -0.00432 0.00105
Cl24 0.00005 -0.00084 -0.00079
Cl25 -0.00132 0.00013 0.00116
Cl26 0.00017 -0.00020 -0.00009
Cl27 -0.00021 -0.00072 -0.00046
Cl28 -0.00162 -0.00735 0.00861
Cl29 0.00166 0.00011 -0.00079
Cl30 -0.00043 -0.00025 -0.00029
Cl31 0.00055 0.00086 -0.00013
Cl32 -0.00108 0.00026 0.00062
In1 -0.00085 -0.00054 0.00004
In2 -0.00058 -0.00012 -0.00130
In3 0.00141 0.00230 -0.00017
In4 0.00001 0.00335 0.00084
In5 0.00013 0.00023 0.00033
In6 -0.00035 -0.00093 0.00011
In7 -0.00977 -0.01169 0.00807
In8 0.02146 -0.00452 0.03281
Te1 -0.00048 0.00137 0.00017
Te2 -0.00003 -0.00282 -0.00017

Cl13 moved by 0.00000 -0.01500 0.00000; energy -93568.443638
Cl1 -0.00011 0.00046 -0.00003
Cl2 -0.00044 -0.00024 0.00051
Cl3 -0.00014 -0.00017 0.00003
Cl4 -0.00001 -0.00052 0.00040
Cl5 -0.00017 0.00007 -0.00041
Cl6 0.00005 -0.00006 -0.00014
Cl7 -0.00926 -0.00126 -0.00639
Cl8 -0.00082 0.00261 0.00180
Cl9 0.00122 0.00021 -0.00069
Cl10 -0.00216 0.00057 0.00098
Cl11 0.00028 -0.00006 0.00023
Cl12 -0.00071 0.00092 0.00032
Cl13 0.03947 0.06199 -0.01625
Cl14 -0.00046 -0.00136 0.00046
Cl15 0.00036 0.00036 -0.00014
Cl16 0.00121 -0.00007 0.00046
Cl17 -0.00038 0.00009 0.00029
Cl18 0.00017 -0.00006 -0.00017
Cl19 0.00002 0.00011 0.00003
Cl20 -0.00118 -0.00086 0.00002
Cl21 -0.00019 0.00007 0.00338
Cl22 -0.00151 -0.01379 0.00110
Cl23 0.00532 -0.00399 0.00263
Cl24 0.00028 -0.00134 -0.00098
Cl25 -0.00040 0.00060 0.00060
Cl26 0.00035 -0.00041 -0.00007
Cl27 0.00048 -0.00345 -0.00087
Cl28 -0.00027 -0.00515 0.00559
Cl29 0.00152 0.00000 -0.00073
Cl30 -0.00064 -0.00023 -0.00047
Cl31 0.00063 0.00084 -0.00010
Cl32 -0.00120 0.00017 0.00068
In1 0.00070 -0.00036 0.00002
In2 -0.00001 -0.00098 -0.00071
In3 0.00232 0.00540 -0.00079
In4 -0.00054 0.00524 0.00040
In5 0.00000 0.00026 0.00031
In6 -0.00003 0.00010 -0.00017
In7 -0.02779 -0.03488 0.01636
In8 -0.00691 -0.00849 -0.00722
Te1 0.00001 0.00105 -0.00018
Te2 0.00095 -0.00341 -0.00009

Cl13 moved by 0.00000 0.01500 0.00000; energy -93568.443639
Cl1 0.00029 0.00006 0.00012
Cl2 -0.00013 -0.00038 0.00034
Cl3 0.00042 0.00060 -0.00044
Cl4 -0.00018 0.00104 -0.00049
Cl5 -0.00005 0.00030 -0.00035
Cl6 0.00017 0.00030 0.00005
Cl7 0.00895 0.00155 0.00639
Cl8 0.00107 -0.00225 -0.00108
Cl9 0.00143 -0.00016 -0.00083
Cl10 -0.00110 -0.00047 0.00060
Cl11 0.00071 -0.00060 0.00028
Cl12 -0.00056 0.00055 -0.00001
Cl13 -0.03826 -0.06096 0.01502
Cl14 -0.00008 0.00105 -0.00111
Cl15 0.00000 0.00003 0.00005
Cl16 -0.00088 0.00038 -0.00047
Cl17 0.00011 0.00029 0.00012
Cl18 0.00003 -0.00021 -0.00012
Cl19 0.00021 0.00051 -0.00014
Cl20 0.00178 0.00112 0.00049
Cl21 -0.00004 0.00057 -0.00318
Cl22 0.00093 0.01368 -0.00157
Cl23 -0.00559 0.00371 -0.00237
Cl24 0.00028 0.00072 0.00013
Cl25 0.00093 -0.00091 0.00007
Cl26 0.00003 0.00009 -0.00003
Cl27 -0.00080 0.00385 0.00088
Cl28 -0.00009 0.00556 -0.00559
Cl29 0.00175 0.00011 -0.00086
Cl30 -0.00035 -0.00042 -0.00003
Cl31 0.00065 0.00063 -0.00021
Cl32 -0.00146 -0.00011 0.00083
In1 -0.00127 0.00055 -0.00073
In2 -0.00047 0.00127 -0.00022
In3 -0.00170 -0.00524 0.00149
In4 0.00105 -0.00495 0.00054
In5 0.00011 -0.00064 0.00054
In6 -0.00076 -0.00178 -0.00013
In7 0.02686 0.03192 -0.01488
In8 0.00697 0.00821 0.00663
Te1 -0.00001 0.00221 0.00018
Te2 -0.00096 -0.00179 0.00008

Cl13 moved by -0.01432 0.00445 -0.00001; energy -93568.443631
Cl1 -0.00030 0.00048 -0.00001
Cl2 -0.00090 -0.00054 0.00053
Cl3 0.00119 -0.00025 -0.00015
Cl4 0.00055 0.00053 -0.00030
Cl5 -0.00031 0.00012 -0.00048
Cl6 -0.00014 0.00003 -0.00025
Cl7 -0.00942 -0.00841 -0.00448
Cl8 -0.00389 0.00045 0.00636
Cl9 0.00088 0.00052 -0.00052
Cl10 -0.00226 0.00059 0.00104
Cl11 0.00000 -0.00008 -0.00007
Cl12 -0.00109 0.00092 -0.00016
Cl13 0.07147 0.01904 0.02469
Cl14 0.00022 0.00001 -0.00043
Cl15 0.00013 0.00056 -0.00012
Cl16 -0.00247 0.00118 -0.00192
Cl17 -0.00049 -0.00001 0.00032
Cl18 -0.00032 0.00025 -0.00015
Cl19 0.00005 0.00025 0.00004
Cl20 -0.00123 -0.00120 0.00007
Cl21 0.00322 0.00050 -0.00018
Cl22 0.00203 0.00335 -0.00077
Cl23 -0.00505 0.00738 -0.00329
Cl24 0.00111 -0.00001 0.00001
Cl25 -0.00240 0.00022 0.00153
Cl26 0.00016 -0.00024 -0.00003
Cl27 0.00082 0.00072 0.00042
Cl28 0.00236 0.00049 -0.00041
Cl29 0.00122 -0.00032 -0.00059
Cl30 -0.00094 -0.00036 -0.00065
Cl31 0.00019 0.00073 -0.00058
Cl32 -0.00163 -0.00018 0.00090
In1 0.00136 0.00046 -0.00021
In2 0.00105 -0.00081 0.00017
In3 -0.00280 -0.00041 0.00074
In4 -0.00380 -0.00142 0.00089
In5 0.00055 -0.00046 0.00048
In6 0.00031 0.00000 -0.00039
In7 -0.02585 -0.02151 0.00874
In8 -0.02723 -0.00082 -0.03139
Te1 0.00163 0.00112 0.00033
Te2 0.00200 -0.00285 0.00027

Cl13 moved by 0.01432 -0.00445 0.00001; energy -93568.443628
Cl1 0.00049 0.00004 0.00011
Cl2 0.00034 -0.00007 0.00032
Cl3 -0.00091 0.00065 -0.00026
Cl4 -0.00073 -0.00001 0.00021
Cl5 0.00009 0.00024 -0.00027
Cl6 0.00036 0.00021 0.00016
Cl7 0.00908 0.00848 0.00450
Cl8 0.00401 -0.00008 -0.00548
Cl9 0.00179 -0.00046 -0.00100
Cl10 -0.00100 -0.00049 0.00055
Cl11 0.00100 -0.00057 0.00057
Cl12 -0.00018 0.00055 0.00047
Cl13 -0.07147 -0.01867 -0.02368
Cl14 -0.00076 -0.00031 -0.00023
Cl15 0.00022 -0.00017 0.00003
Cl16 0.00289 -0.00093 0.00198
Cl17 0.00022 0.00041 0.00008
Cl18 0.00053 -0.00053 -0.00013
Cl19 0.00018 0.00036 -0.00015
Cl20 0.00184 0.00149 0.00044
Cl21 -0.00348 0.00015 0.00027
Cl22 -0.00262 -0.00306 0.00027
Cl23 0.00468 -0.00749 0.00348
Cl24 -0.00054 -0.00061 -0.00085
Cl25 0.00303 -0.00053 -0.00093
Cl26 0.00021 -0.00008 -0.00008
Cl27 -0.00113 -0.00040 -0.00040
Cl28 -0.00274 -0.00014 0.00053
Cl29 0.00205 0.00044 -0.00100
Cl30 -0.00004 -0.00029 0.00015
Cl31 0.00109 0.00075 0.00027
Cl32 -0.00103 0.00024 0.00062
In1 -0.00194 -0.00029 -0.00051
In2 -0.00154 0.00112 -0.00112
In3 0.00335 0.00057 -0.00002
In4 0.00425 0.00173 0.00004
In5 -0.00042 0.00009 0.00037
In6 -0.00110 -0.00170 0.00010
In7 0.02666 0.01924 -0.00819
In8 0.02694 0.00034 0.02939
Te1 -0.00165 0.00213 -0.00033
Te2 -0.00202 -0.00236 -0.00027

Cl14 moved by 0.00110 0.00000 -0.01496; energy -93568.443508
Cl1 0.00005 0.00027 -0.00001
Cl2 -0.00025 -0.00024 0.00041
Cl3 -0.00402 0.00435 -0.00128
Cl4 -0.00575 -0.00542 0.00410
Cl5 -0.00028 0.00000 -0.00048
Cl6 0.00007 0.00010 0.00007
Cl7 -0.00028 0.00059 -0.00038
Cl8 0.00034 0.00076 0.00076
Cl9 0.00128 0.00011 -0.00074
Cl10 -0.00177 0.00026 0.00087
Cl11 0.00041 -0.00025 0.00022
Cl12 -0.00074 0.00083 0.00015
Cl13 -0.00008 0.00064 -0.00030
Cl14 0.01521 -0.01762 0.08095
Cl15 -0.00013 -0.00036 -0.00001
Cl16 0.00027 0.00026 0.00005
Cl17 -0.00032 0.00039 0.00017
Cl18 0.00008 -0.00017 -0.00011
Cl19 -0.00151 0.00066 -0.00109
Cl20 0.00022 0.00034 0.00023
Cl21 -0.00006 0.00122 0.00053
Cl22 0.00153 0.00765 -0.00959
Cl23 -0.00019 -0.00011 0.00028
Cl24 0.00716 -0.00169 -0.00652
Cl25 0.00028 -0.00011 0.00036
Cl26 0.00180 -0.00047 -0.00090
Cl27 0.00031 -0.00293 -0.02369
Cl28 0.00009 0.00447 -0.00005
Cl29 0.00150 -0.00007 -0.00072
Cl30 -0.00056 -0.00026 -0.00042
Cl31 0.00032 0.00059 -0.00028
Cl32 -0.00129 0.00017 0.00066
In1 -0.00032 -0.00033 -0.00026
In2 -0.00024 0.00019 -0.00072
In3 -0.02307 0.00416 -0.03603
In4 0.00916 0.01017 -0.00718
In5 0.00071 0.00046 0.00003
In6 -0.00002 -0.00055 0.00070
In7 0.00056 -0.00410 -0.00020
In8 -0.00119 -0.00250 0.00009
Te1 0.00017 0.00125 0.00035
Te2 0.00056 -0.00272 -0.00006

Cl14 moved by -0.00110 0.00000 0.01496; energy -93568.443512
Cl1 0.00013 0.00025 0.00011
Cl2 -0.00032 -0.00038 0.00044
Cl3 0.00425 -0.00395 0.00091
Cl4 0.00560 0.00594 -0.00407
Cl5 0.00005 0.00037 -0.00028
Cl6 0.00015 0.00014 -0.00016
Cl7 0.00006 -0.00034 0.00046
Cl8 -0.00012 -0.00039 0.00000
Cl9 0.00138 -0.00005 -0.00078
Cl10 -0.00149 -0.00016 0.00071
Cl11 0.00058 -0.00040 0.00028
Cl12 -0.00054 0.00064 0.00016
Cl13 -0.00030 -0.00095 0.00040
Cl14 -0.01326 0.01781 -0.07887
Cl15 0.00048 0.00075 -0.00009
Cl16 0.00004 0.00006 -0.00007
Cl17 0.00005 -0.00001 0.00024
Cl18 0.00012 -0.00010 -0.00018
Cl19 0.00175 -0.00005 0.00097
Cl20 0.00034 -0.00009 0.00027
Cl21 -0.00017 -0.00061 -0.00041
Cl22 -0.00206 -0.00713 0.00894
Cl23 -0.00001 -0.00014 0.00000
Cl24 -0.00670 0.00110 0.00576
Cl25 0.00026 -0.00020 0.00030
Cl26 -0.00138 0.00015 0.00078
Cl27 -0.00059 0.00297 0.02371
Cl28 -0.00043 -0.00402 0.00011
Cl29 0.00177 0.00018 -0.00087
Cl30 -0.00042 -0.00039 -0.00008
Cl31 0.00096 0.00088 -0.00003
Cl32 -0.00137 -0.00010 0.00085
In1 -0.00024 0.00051 -0.00046
In2 -0.00024 0.00010 -0.00021
In3 0.02159 -0.00384 0.03381
In4 -0.00919 -0.01058 0.00828
In5 -0.00058 -0.00084 0.00082
In6 -0.00077 -0.00112 -0.00100
In7 0.00027 0.00240 0.00048
In8 0.00106 0.00210 -0.00093
Te1 -0.00018 0.00199 -0.00035
Te2 -0.00056 -0.00250 0.00006

Cl14 moved by 0.00000 -0.01500 0.00000; energy -93568.443625
Cl1 0.00002 0.00011 -0.00003
Cl2 -0.00035 -0.00041 0.00040
Cl3 0.00539 -0.00357 0.00238
Cl4 -0.00929 -0.00087 -0.00642
Cl5 -0.00028 0.00023 -0.00030
Cl6 -0.00012 0.00031 -0.00013
Cl7 -0.00009 -0.00067 0.00051
Cl8 0.00007 -0.00086 -0.00021
Cl9 0.00117 0.00011 -0.00070
Cl10 -0.00155 -0.00016 0.00072
Cl11 0.00043 -0.00042 0.00013
Cl12 -0.00082 0.00061 -0.00016
Cl13 -0.00040 -0.00137 0.00085
Cl14 0.03991 0.06369 -0.01588
Cl15 -0.00115 -0.00069 -0.00018
Cl16 0.00004 -0.00004 0.00008
Cl17 -0.00007 0.00026 0.00018
Cl18 -0.00017 -0.00022 -0.00005
Cl19 0.00109 0.00009 0.00037
Cl20 0.00046 0.00028 0.00015
Cl21 0.00042 -0.00341 -0.00078
Cl22 -0.00054 -0.00508 0.00516
Cl23 -0.00040 -0.00046 0.00038
Cl24 -0.00080 0.00210 0.00103
Cl25 0.00041 -0.00040 0.00030
Cl26 -0.00045 0.00059 0.00019
Cl27 -0.00022 -0.00012 0.00333
Cl28 -0.00112 -0.01444 0.00119
Cl29 0.00148 -0.00017 -0.00071
Cl30 -0.00064 -0.00049 -0.00022
Cl31 0.00029 0.00047 -0.00028
Cl32 -0.00185 -0.00044 0.00091
In1 -0.00032 0.00051 -0.00048
In2 0.00019 0.00102 -0.00050
In3 -0.00704 -0.00843 -0.00719
In4 -0.02793 -0.03514 0.01681
In5 0.00112 -0.00063 0.00081
In6 -0.00008 -0.00191 -0.00040
In7 -0.00025 0.00429 0.00005
In8 0.00209 0.00529 -0.00158
Te1 0.00114 0.00227 0.00018
Te2 0.00021 -0.00182 0.00009

Cl14 moved by 0.00000 0.01500 0.00000; energy -93568.443628
Cl1 0.00017 0.00042 0.00013
Cl2 -0.00022 -0.00021 0.00045
Cl3 -0.00519 0.00395 -0.00282
Cl4 0.00903 0.00144 0.00623
Cl5 0.00005 0.00013 -0.00046
Cl6 0.00034 -0.00007 0.00004
Cl7 -0.00013 0.00091 -0.00042
Cl8 0.00015 0.00123 0.00096
Cl9 0.00148 -0.00006 -0.00082
Cl10 -0.00171 0.00026 0.00086
Cl11 0.00055 -0.00022 0.00038
Cl12 -0.00045 0.00086 0.00047
Cl13 0.00002 0.00105 -0.00074
Cl14 -0.03883 -0.06253 0.01386
Cl15 0.00154 0.00109 0.00009
Cl16 0.00027 0.00036 -0.00010
Cl17 -0.00020 0.00013 0.00023
Cl18 0.00038 -0.00005 -0.00024
Cl19 -0.00084 0.00052 -0.00047
Cl20 0.00010 -0.00003 0.00036
Cl21 -0.00066 0.00411 0.00089
Cl22 -0.00003 0.00534 -0.00574
Cl23 0.00021 0.00024 -0.00010
Cl24 0.00139 -0.00272 -0.00191
Cl25 0.00013 0.00010 0.00036
Cl26 0.00081 -0.00092 -0.00029
Cl27 -0.00008 0.00046 -0.00323
Cl28 0.00076 0.01446 -0.00107
Cl29 0.00179 0.00028 -0.00088
Cl30 -0.00034 -0.00015 -0.00028
Cl31 0.00098 0.00100 -0.00003
Cl32 -0.00080 0.00050 0.00061
In1 -0.00024 -0.00035 -0.00024
In2 -0.00067 -0.00074 -0.00042
In3 0.00776 0.00872 0.00817
In4 0.02664 0.03402 -0.01468
In5 -0.00100 0.00027 0.00005
In6 -0.00069 0.00024 0.00010
In7 0.00106 -0.00595 0.00027
In8 -0.00215 -0.00567 0.00069
Te1 -0.00115 0.00097 -0.00018
Te2 -0.00021 -0.00339 -0.00009

Cl14 moved by -0.01432 0.00445 -0.00001; energy -93568.443649
Cl1 -0.00014 0.00023 -0.00010
Cl2 -0.00046 -0.00031 0.00034
Cl3 -0.00427 0.00741 -0.00369
Cl4 -0.00952 -0.00831 -0.00455
Cl5 -0.00070 -0.00011 -0.00028
Cl6 -0.00028 0.00030 -0.00013
Cl7 0.00057 0.00042 -0.00023
Cl8 0.00090 0.00055 0.00083
Cl9 0.00100 0.00031 -0.00059
Cl10 -0.00189 0.00036 0.00094
Cl11 0.00032 -0.00030 0.00009
Cl12 -0.00106 0.00079 -0.00016
Cl13 0.00031 0.00001 -0.00005
Cl14 0.06904 0.01903 0.02414
Cl15 -0.00114 -0.00094 -0.00016
Cl16 0.00010 0.00014 0.00007
Cl17 -0.00049 0.00051 0.00020
Cl18 -0.00028 -0.00030 -0.00003
Cl19 -0.00239 0.00127 -0.00184
Cl20 0.00025 0.00047 0.00017
Cl21 0.00088 0.00083 0.00043
Cl22 0.00229 0.00034 -0.00060
Cl23 0.00089 -0.00057 0.00018
Cl24 -0.00365 -0.00021 0.00535
Cl25 0.00024 -0.00021 0.00035
Cl26 -0.00249 0.00025 0.00118
Cl27 0.00303 0.00034 -0.00026
Cl28 0.00213 0.00375 -0.00046
Cl29 0.00124 -0.00037 -0.00057
Cl30 -0.00088 -0.00054 -0.00040
Cl31 0.00008 0.00040 -0.00035
Cl32 -0.00194 -0.00058 0.00104
In1 0.00014 -0.00024 -0.00033
In2 0.00044 0.00075 -0.00070
In3 -0.02622 -0.00086 -0.02988
In4 -0.02493 -0.01990 0.00845
In5 0.00172 0.00026 0.00061
In6 0.00087 -0.00163 0.00045
In7 -0.00369 -0.00240 0.00053
In8 -0.00315 -0.00082 0.00001
Te1 0.00182 0.00224 0.00013
Te2 0.00133 -0.00235 -0.00013

Cl14 moved by 0.01432 -0.00445 0.00001; energy -93568.443643
Cl1 0.00032 0.00030 0.00020
Cl2 -0.00011 -0.00030 0.00051
Cl3 0.00440 -0.00688 0.00319
Cl4 0.00922 0.00867 0.00437
Cl5 0.00049 0.00048 -0.00049
Cl6 0.00050 -0.00006 0.00004
Cl7 -0.00079 -0.00018 0.00032
Cl8 -0.00068 -0.00018 -0.00007
Cl9 0.00166 -0.00026 -0.00093
Cl10 -0.00137 -0.00025 0.00064
Cl11 0.00067 -0.00035 0.00042
Cl12 -0.00021 0.00068 0.00048
Cl13 -0.00069 -0.00034 0.00016
Cl14 -0.06928 -0.01867 -0.02391
Cl15 0.00154 0.00137 0.00007
Cl16 0.00021 0.00018 -0.00009
Cl17 0.00022 -0.00013 0.00021
Cl18 0.00049 0.00003 -0.00026
Cl19 0.00272 -0.00071 0.00180
Cl20 0.00031 -0.00023 0.00034
Cl21 -0.00111 -0.00022 -0.00033
Cl22 -0.00287 -0.00013 0.00012
Cl23 -0.00109 0.00031 0.00011
Cl24 0.00412 -0.00041 -0.00608
Cl25 0.00030 -0.00009 0.00031
Cl26 0.00296 -0.00057 -0.00134
Cl27 -0.00338 0.00001 0.00027
Cl28 -0.00251 -0.00332 0.00056
Cl29 0.00203 0.00049 -0.00102
Cl30 -0.00010 -0.00010 -0.00010
Cl31 0.00119 0.00108 0.00004
Cl32 -0.00071 0.00065 0.00048
In1 -0.00069 0.00041 -0.00039
In2 -0.00092 -0.00048 -0.00022
In3 0.02664 0.00093 0.02952
In4 0.02547 0.01964 -0.00731
In5 -0.00161 -0.00064 0.00025
In6 -0.00166 -0.00002 -0.00077
In7 0.00446 0.00075 -0.00022
In8 0.00302 0.00043 -0.00087
Te1 -0.00184 0.00100 -0.00013
Te2 -0.00134 -0.00285 0.00013

Cl15 moved by 0.00110 0.00000 -0.01496; energy -93568.443730
Cl1 -0.00228 -0.00176 -0.00072
Cl2 -0.00023 -0.00005 0.00056
Cl3 0.00040 0.00018 -0.00024
Cl4 0.00011 0.00041 0.00001
Cl5 -0.00268 0.00242 -0.00135
Cl6 0.00017 -0.00013 0.00012
Cl7 -0.00005 0.00008 0.00004
Cl8 0.00033 0.00003 0.00044
Cl9 0.00157 -0.00013 -0.00089
Cl10 -0.00149 -0.00012 0.00074
Cl11 0.00065 -0.00041 0.00033
Cl12 -0.00047 0.00069 0.00034
Cl13 -0.00030 -0.00027 0.00004
Cl14 -0.00030 -0.00019 -0.00027
Cl15 -0.04543 0.00069 0.04608
Cl16 0.00128 0.00547 -0.00903
Cl17 -0.00015 0.00023 0.00005
Cl18 0.01103 -0.00034 -0.00386
Cl19 -0.00017 0.00174 -0.00035
Cl20 0.00030 0.00016 0.00017
Cl21 -0.00021 0.00042 0.00012
Cl22 0.00030 0.00015 -0.00045
Cl23 -0.00006 -0.00013 0.00010
Cl24 0.00036 -0.00026 -0.00043
Cl25 -0.00006 -0.00137 0.00019
Cl26 0.00126 -0.00582 -0.00877
Cl27 -0.00026 0.00028 -0.00002
Cl28 -0.00017 0.00020 0.00002
Cl29 0.00165 0.00003 -0.00078
Cl30 -0.00016 -0.00038 -0.00008
Cl31 0.00082 0.00074 0.00007
Cl32 -0.00114 0.00019 0.00066
In1 -0.00189 -0.00055 0.00146
In2 0.02072 0.01876 -0.01366
In3 -0.00004 -0.00025 -0.00007
In4 -0.00012 -0.00030 0.00078
In5 0.02052 -0.01921 -0.01228
In6 -0.00205 -0.00031 0.00177
In7 0.00007 -0.00049 -0.00030
In8 -0.00044 0.00024 -0.00012
Te1 -0.00083 0.00167 -0.00012
Te2 -0.00054 -0.00229 -0.00031

Cl15 moved by -0.00110 0.00000 0.01496; energy -93568.443728
Cl1 0.00247 0.00227 0.00078
Cl2 -0.00033 -0.00058 0.00029
Cl3 -0.00013 0.00021 -0.00017
Cl4 -0.00029 0.00011 -0.00011
Cl5 0.00246 -0.00204 0.00055
Cl6 0.00005 0.00038 -0.00020
Cl7 -0.00017 0.00016 0.00005
Cl8 -0.00010 0.00034 0.00032
Cl9 0.00109 0.00019 -0.00063
Cl10 -0.00178 0.00023 0.00085
Cl11 0.00033 -0.00024 0.00017
Cl12 -0.00081 0.00079 -0.00003
Cl13 -0.00007 -0.00005 0.00007
Cl14 -0.00024 -0.00012 -0.00039
Cl15 0.04497 -0.00034 -0.04630
Cl16 -0.00094 -0.00499 0.00892
Cl17 -0.00013 0.00016 0.00036
Cl18 -0.01069 0.00007 0.00358
Cl19 0.00041 -0.00110 0.00020
Cl20 0.00027 0.00009 0.00033
Cl21 -0.00001 0.00019 0.00000
Cl22 -0.00089 0.00010 -0.00004
Cl23 -0.00015 -0.00014 0.00018
Cl24 0.00021 -0.00035 -0.00042
Cl25 0.00061 0.00102 0.00044
Cl26 -0.00085 0.00534 0.00856
Cl27 -0.00004 0.00004 0.00003
Cl28 -0.00019 0.00019 0.00007
Cl29 0.00162 0.00008 -0.00081
Cl30 -0.00083 -0.00027 -0.00042
Cl31 0.00045 0.00074 -0.00038
Cl32 -0.00152 -0.00013 0.00086
In1 0.00130 0.00072 -0.00218
In2 -0.02085 -0.01798 0.01292
In3 0.00060 0.00044 0.00079
In4 0.00060 0.00059 0.00015
In5 -0.02009 0.01840 0.01336
In6 0.00125 -0.00136 -0.00206
In7 0.00073 -0.00119 0.00060
In8 0.00031 -0.00062 -0.00073
Te1 0.00084 0.00158 0.00012
Te2 0.00055 -0.00291 0.00031

Cl15 moved by 0.00000 -0.01500 0.00000; energy -93568.443404
Cl1 -0.00610 -0.00356 -0.00435
Cl2 -0.00087 -0.00067 0.00046
Cl3 0.00015 0.00066 -0.00021
Cl4 -0.00046 0.00001 -0.00003
Cl5 0.00633 -0.00377 0.00445
Cl6 0.00065 -0.00024 -0.00005
Cl7 0.00013 0.00032 -0.00010
Cl8 0.00053 -0.00010 0.00038
Cl9 0.00096 0.00052 -0.00061
Cl10 -0.00155 0.00007 0.00077
Cl11 0.00060 -0.00016 0.00061
Cl12 -0.00068 0.00100 0.00024
Cl13 0.00025 0.00000 0.00031
Cl14 -0.00177 -0.00105 -0.00100
Cl15 -0.00278 0.09256 0.00137
Cl16 -0.00127 -0.00494 0.00699
Cl17 -0.00011 -0.00315 0.00016
Cl18 0.00038 0.01003 -0.00033
Cl19 -0.00081 -0.01384 0.00420
Cl20 0.00033 -0.00387 0.00025
Cl21 0.00157 -0.00067 0.00083
Cl22 -0.00029 0.00103 -0.00024
Cl23 -0.00010 -0.00052 0.00014
Cl24 0.00005 -0.00014 -0.00030
Cl25 0.00105 -0.01441 -0.00383
Cl26 0.00152 -0.00553 -0.00770
Cl27 -0.00058 0.00033 -0.00023
Cl28 -0.00018 -0.00071 0.00004
Cl29 0.00195 0.00037 -0.00095
Cl30 -0.00029 -0.00013 0.00004
Cl31 0.00062 0.00087 -0.00028
Cl32 -0.00131 0.00011 0.00075
In1 0.00251 0.00775 0.00308
In2 -0.01731 -0.02888 0.00970
In3 0.00106 -0.00089 0.00094
In4 0.00108 0.00124 0.00058
In5 0.01991 -0.03315 -0.01106
In6 -0.00341 0.00693 -0.00345
In7 -0.00047 -0.00186 -0.00047
In8 -0.00099 0.00095 -0.00052
Te1 0.00046 0.00067 -0.00022
Te2 -0.00079 -0.00316 -0.00037

Cl15 moved by 0.00000 0.01500 0.00000; energy -93568.443411
Cl1 0.00638 0.00408 0.00451
Cl2 0.00029 0.00002 0.00041
Cl3 0.00013 -0.00027 -0.00020
Cl4 0.00027 0.00052 -0.00006
Cl5 -0.00646 0.00413 -0.00514
Cl6 -0.00045 0.00052 -0.00002
Cl7 -0.00035 -0.00008 0.00019
Cl8 -0.00031 0.00046 0.00038
Cl9 0.00169 -0.00046 -0.00091
Cl10 -0.00171 0.00004 0.00082
Cl11 0.00038 -0.00049 -0.00011
Cl12 -0.00060 0.00048 0.00007
Cl13 -0.00062 -0.00033 -0.00020
Cl14 0.00120 0.00073 0.00032
Cl15 -0.00041 -0.09200 0.00051
Cl16 0.00156 0.00527 -0.00711
Cl17 -0.00015 0.00354 0.00025
Cl18 -0.00029 -0.01029 0.00011
Cl19 0.00100 0.01407 -0.00423
Cl20 0.00023 0.00411 0.00027
Cl21 -0.00182 0.00129 -0.00074
Cl22 -0.00026 -0.00078 -0.00027
Cl23 -0.00011 0.00025 0.00015
Cl24 0.00052 -0.00048 -0.00055
Cl25 -0.00053 0.01450 0.00457
Cl26 -0.00116 0.00518 0.00749
Cl27 0.00027 -0.00001 0.00025
Cl28 -0.00018 0.00110 0.00006
Cl29 0.00132 -0.00026 -0.00064
Cl30 -0.00070 -0.00052 -0.00054
Cl31 0.00065 0.00061 -0.00003
Cl32 -0.00135 -0.00006 0.00077
In1 -0.00311 -0.00756 -0.00385
In2 0.01864 0.03088 -0.01165
In3 -0.00051 0.00106 -0.00022
In4 -0.00060 -0.00096 0.00035
In5 -0.01790 0.03088 0.01087
In6 0.00258 -0.00862 0.00310
In7 0.00125 0.00021 0.00078
In8 0.00088 -0.00131 -0.00034
Te1 -0.00045 0.00258 0.00022
Te2 0.00079 -0.00205 0.00038

Cl15 moved by -0.01432 0.00445 -0.00001; energy -93568.443398
Cl1 -0.00101 -0.00364 -0.00267
Cl2 0.00083 -0.00049 0.00044
Cl3 -0.00046 0.00009 -0.00006
Cl4 -0.00055 -0.00002 -0.00025
Cl5 -0.00482 0.00638 -0.00591
Cl6 0.00084 0.00048 -0.00003
Cl7 -0.00051 0.00008 0.00005
Cl8 -0.00064 0.00064 0.00016
Cl9 0.00074 0.00043 -0.00050
Cl10 -0.00214 0.00057 0.00103
Cl11 -0.00005 -0.00017 -0.00021
Cl12 -0.00112 0.00084 -0.00030
Cl13 -0.00030 -0.00003 -0.00008
Cl14 -0.00159 -0.00119 -0.00056
Cl15 0.08893 -0.02733 -0.03603
Cl16 0.00304 0.00147 -0.00029
Cl17 0.00053 0.00116 0.00024
Cl18 -0.01391 -0.00284 0.00920
Cl19 0.00234 0.00334 -0.00083
Cl20 0.00075 0.00127 0.00030
Cl21 -0.00263 0.00205 -0.00073
Cl22 -0.00134 -0.00017 0.00024
Cl23 -0.00036 -0.00003 0.00022
Cl24 0.00001 -0.00040 -0.00048
Cl25 0.00210 0.00501 0.00197
Cl26 0.00230 0.00153 0.00378
Cl27 -0.00001 -0.00009 0.00002
Cl28 -0.00019 0.00046 0.00006
Cl29 0.00129 -0.00022 -0.00064
Cl30 -0.00127 -0.00035 -0.00087
Cl31 0.00011 0.00065 -0.00063
Cl32 -0.00184 -0.00046 0.00102
In1 -0.00515 -0.00137 -0.00151
In2 -0.03028 -0.01846 0.01243
In3 0.00118 0.00108 0.00080
In4 0.00099 0.00078 -0.00005
In5 -0.03960 0.03675 0.01880
In6 -0.00354 -0.00386 0.00064
In7 0.00181 -0.00125 0.00101
In8 0.00128 -0.00145 -0.00090
Te1 0.00220 0.00177 0.00039
Te2 0.00206 -0.00302 0.00073

Cl15 moved by 0.01432 -0.00445 0.00001; energy -93568.443389
Cl1 0.00120 0.00419 0.00277
Cl2 -0.00140 -0.00013 0.00041
Cl3 0.00072 0.00029 -0.00034
Cl4 0.00036 0.00053 0.00015
Cl5 0.00474 -0.00616 0.00530
Cl6 -0.00064 -0.00022 -0.00004
Cl7 0.00029 0.00016 0.00004
Cl8 0.00086 -0.00026 0.00060
Cl9 0.00191 -0.00036 -0.00101
Cl10 -0.00112 -0.00046 0.00056
Cl11 0.00103 -0.00047 0.00071
Cl12 -0.00016 0.00064 0.00061
Cl13 -0.00006 -0.00028 0.00019
Cl14 0.00102 0.00085 -0.00011
Cl15 -0.09061 0.02973 0.03760
Cl16 -0.00272 -0.00120 0.00034
Cl17 -0.00080 -0.00078 0.00017
Cl18 0.01448 0.00267 -0.00975
Cl19 -0.00213 -0.00271 0.00072
Cl20 -0.00018 -0.00103 0.00020
Cl21 0.00231 -0.00137 0.00080
Cl22 0.00074 0.00042 -0.00072
Cl23 0.00015 -0.00024 0.00007
Cl24 0.00056 -0.00022 -0.00037
Cl25 -0.00151 -0.00535 -0.00132
Cl26 -0.00195 -0.00182 -0.00388
Cl27 -0.00029 0.00040 -0.00001
Cl28 -0.00016 -0.00007 0.00003
Cl29 0.00198 0.00032 -0.00094
Cl30 0.00028 -0.00030 0.00037
Cl31 0.00116 0.00083 0.00032
Cl32 -0.00082 0.00051 0.00050
In1 0.00460 0.00158 0.00081
In2 0.02984 0.01937 -0.01366
In3 -0.00062 -0.00088 -0.00007
In4 -0.00051 -0.00047 0.00096
In5 0.04132 -0.03978 -0.01927
In6 0.00279 0.00220 -0.00095
In7 -0.00102 -0.00043 -0.00069
In8 -0.00140 0.00105 0.00002
Te1 -0.00218 0.00147 -0.00039
Te2 -0.00204 -0.00219 -0.00073

Cl16 moved by 0.00110 0.00000 -0.01496; energy -93568.443512
Cl1 0.00700 -0.00114 -0.00631
Cl2 -0.00595 -0.00575 0.00434
Cl3 0.00013 0.00016 -0.00017
Cl4 -0.00006 0.00033 -0.00007
Cl5 -0.00028 0.00064 -0.00080
Cl6 0.00033 0.00069 0.00034
Cl7 -0.00027 -0.00006 -0.00006
Cl8 0.00007 0.00016 0.00049
Cl9 0.00133 0.00002 -0.00072
Cl10 -0.00169 0.00007 0.00079
Cl11 0.00038 -0.00031 0.00014
Cl12 -0.00050 0.00055 0.00007
Cl13 -0.00190 0.00023 -0.00100
Cl14 -0.00016 -0.00006 -0.00027
Cl15 0.00184 0.00720 -0.00891
Cl16 0.01328 -0.01810 0.07907
Cl17 -0.00018 0.00022 0.00035
Cl18 -0.00409 0.00432 -0.00125
Cl19 0.00022 0.00109 -0.00041
Cl20 0.00050 0.00451 0.00016
Cl21 0.00152 0.00000 -0.00079
Cl22 -0.00056 -0.00040 -0.00021
Cl23 -0.00030 0.00008 0.00011
Cl24 0.00024 -0.00031 -0.00048
Cl25 0.00077 -0.00329 -0.02336
Cl26 0.00026 0.00076 0.00041
Cl27 -0.00015 0.00020 0.00004
Cl28 -0.00024 0.00041 0.00003
Cl29 0.00153 -0.00003 -0.00075
Cl30 -0.00081 -0.00033 -0.00040
Cl31 0.00056 0.00070 -0.00023
Cl32 -0.00143 -0.00008 0.00082
In1 0.00935 0.01065 -0.00808
In2 -0.02181 0.00429 -0.03456
In3 0.00027 0.00015 0.00011
In4 0.00020 -0.00026 0.00057
In5 0.00012 -0.00343 0.00015
In6 -0.00154 -0.00313 0.00037
In7 0.00102 -0.00019 -0.00026
In8 0.00031 0.00008 0.00044
Te1 0.00026 0.00182 -0.00007
Te2 0.00045 -0.00246 0.00036

Cl16 moved by -0.00110 0.00000 0.01496; energy -93568.443499
Cl1 -0.00671 0.00164 0.00632
Cl2 0.00535 0.00514 -0.00361
Cl3 0.00015 0.00022 -0.00024
Cl4 -0.00012 0.00020 -0.00003
Cl5 0.00006 -0.00027 0.00004
Cl6 -0.00011 -0.00046 -0.00044
Cl7 0.00005 0.00030 0.00015
Cl8 0.00016 0.00020 0.00027
Cl9 0.00133 0.00004 -0.00079
Cl10 -0.00158 0.00003 0.00080
Cl11 0.00061 -0.00034 0.00036
Cl12 -0.00077 0.00092 0.00024
Cl13 0.00151 -0.00055 0.00111
Cl14 -0.00039 -0.00025 -0.00039
Cl15 -0.00151 -0.00707 0.00896
Cl16 -0.01550 0.01794 -0.08186
Cl17 -0.00010 0.00015 0.00007
Cl18 0.00433 -0.00460 0.00092
Cl19 0.00001 -0.00049 0.00030
Cl20 0.00004 -0.00432 0.00038
Cl21 -0.00179 0.00061 0.00091
Cl22 0.00000 0.00066 -0.00029
Cl23 0.00009 -0.00035 0.00018
Cl24 0.00033 -0.00031 -0.00036
Cl25 -0.00025 0.00326 0.02403
Cl26 0.00012 -0.00108 -0.00053
Cl27 -0.00016 0.00012 -0.00002
Cl28 -0.00012 -0.00001 0.00007
Cl29 0.00174 0.00014 -0.00084
Cl30 -0.00017 -0.00032 -0.00010
Cl31 0.00072 0.00077 -0.00008
Cl32 -0.00123 0.00014 0.00070
In1 -0.00940 -0.00978 0.00718
In2 0.02339 -0.00417 0.03660
In3 0.00029 0.00003 0.00062
In4 0.00028 0.00055 0.00036
In5 -0.00005 0.00310 0.00073
In6 0.00077 0.00148 -0.00069
In7 -0.00023 -0.00147 0.00056
In8 -0.00042 -0.00046 -0.00130
Te1 -0.00025 0.00142 0.00007
Te2 -0.00045 -0.00275 -0.00036

Cl16 moved by 0.00000 -0.01500 0.00000; energy -93568.443632
Cl1 -0.00090 0.00269 0.00160
Cl2 -0.00925 -0.00136 -0.00560
Cl3 -0.00009 0.00012 -0.00012
Cl4 -0.00012 0.00015 -0.00007
Cl5 -0.00008 -0.00062 0.00009
Cl6 0.00010 -0.00096 -0.00066
Cl7 -0.00025 0.00018 0.00013
Cl8 -0.00010 0.00038 0.00030
Cl9 0.00117 0.00030 -0.00063
Cl10 -0.00171 0.00014 0.00086
Cl11 0.00040 -0.00022 0.00030
Cl12 -0.00072 0.00086 0.00029
Cl13 0.00084 -0.00038 0.00050
Cl14 -0.00036 -0.00035 -0.00024
Cl15 -0.00001 -0.00492 0.00522
Cl16 0.03770 0.06191 -0.01458
Cl17 -0.00044 -0.00023 0.00044
Cl18 0.00561 -0.00421 0.00261
Cl19 -0.00007 -0.00092 0.00078
Cl20 -0.00064 -0.01461 0.00145
Cl21 -0.00074 0.00108 0.00030
Cl22 -0.00157 -0.00077 -0.00039
Cl23 -0.00003 -0.00006 0.00011
Cl24 0.00023 -0.00048 -0.00050
Cl25 0.00018 -0.00045 0.00324
Cl26 0.00074 -0.00385 -0.00089
Cl27 0.00001 -0.00011 -0.00002
Cl28 0.00002 0.00036 -0.00006
Cl29 0.00149 -0.00013 -0.00069
Cl30 -0.00035 -0.00037 -0.00020
Cl31 0.00057 0.00071 -0.00012
Cl32 -0.00137 0.00001 0.00079
In1 -0.02668 -0.03303 0.01466
In2 -0.00761 -0.00824 -0.00782
In3 0.00061 0.00100 0.00032
In4 0.00013 0.00060 0.00034
In5 -0.00058 0.00498 0.00030
In6 0.00170 0.00471 -0.00128
In7 0.00137 -0.00130 0.00055
In8 0.00019 -0.00131 -0.00068
Te1 0.00033 0.00115 -0.00027
Te2 0.00025 -0.00243 -0.00035

Cl16 moved by 0.00000 0.01500 0.00000; energy -93568.443630
Cl1 0.00105 -0.00217 -0.00147
Cl2 0.00876 0.00069 0.00653
Cl3 0.00037 0.00027 -0.00028
Cl4 -0.00006 0.00037 -0.00003
Cl5 -0.00015 0.00098 -0.00085
Cl6 0.00013 0.00120 0.00058
Cl7 0.00004 0.00006 -0.00004
Cl8 0.00032 -0.00001 0.00046
Cl9 0.00148 -0.00024 -0.00089
Cl10 -0.00156 -0.00003 0.00072
Cl11 0.00059 -0.00042 0.00020
Cl12 -0.00056 0.00061 0.00002
Cl13 -0.00123 0.00007 -0.00040
Cl14 -0.00019 0.00005 -0.00042
Cl15 0.00037 0.00529 -0.00524
Cl16 -0.03899 -0.06303 0.01592
Cl17 0.00015 0.00057 -0.00003
Cl18 -0.00534 0.00395 -0.00286
Cl19 0.00030 0.00153 -0.00089
Cl20 0.00120 0.01526 -0.00097
Cl21 0.00054 -0.00046 -0.00020
Cl22 0.00098 0.00101 -0.00012
Cl23 -0.00018 -0.00020 0.00017
Cl24 0.00033 -0.00014 -0.00035
Cl25 0.00036 0.00012 -0.00266
Cl26 -0.00036 0.00345 0.00079
Cl27 -0.00032 0.00042 0.00003
Cl28 -0.00038 0.00003 0.00015
Cl29 0.00178 0.00024 -0.00090
Cl30 -0.00063 -0.00027 -0.00030
Cl31 0.00070 0.00077 -0.00019
Cl32 -0.00129 0.00005 0.00072
In1 0.02786 0.03456 -0.01657
In2 0.00695 0.00842 0.00662
In3 -0.00005 -0.00082 0.00040
In4 0.00034 -0.00031 0.00059
In5 0.00068 -0.00535 0.00054
In6 -0.00254 -0.00637 0.00100
In7 -0.00058 -0.00038 -0.00025
In8 -0.00032 0.00094 -0.00018
Te1 -0.00033 0.00210 0.00027
Te2 -0.00024 -0.00278 0.00035

Cl16 moved by -0.01432 0.00445 -0.00001; energy -93568.443635
Cl1 -0.00370 0.00044 0.00588
Cl2 -0.00978 -0.00836 -0.00386
Cl3 -0.00020 0.00005 -0.00009
Cl4 -0.00025 0.00021 -0.00013
Cl5 0.00054 0.00043 -0.00064
Cl6 0.00091 0.00043 0.00040
Cl7 -0.00070 -0.00014 0.00015
Cl8 -0.00030 0.00040 0.00030
Cl9 0.00089 0.00059 -0.00047
Cl10 -0.00202 0.00049 0.00099
Cl11 0.00008 -0.00008 0.00010
Cl12 -0.00113 0.00100 -0.00018
Cl13 -0.00292 0.00094 -0.00189
Cl14 -0.00034 -0.00020 -0.00025
Cl15 0.00270 0.00038 -0.00037
Cl16 0.07033 0.01788 0.02389
Cl17 0.00094 -0.00030 0.00026
Cl18 -0.00446 0.00735 -0.00372
Cl19 0.00060 0.00046 -0.00017
Cl20 0.00268 0.00365 -0.00028
Cl21 -0.00296 0.00073 0.00137
Cl22 -0.00159 -0.00103 -0.00036
Cl23 -0.00052 0.00022 0.00014
Cl24 0.00003 -0.00039 -0.00058
Cl25 0.00350 -0.00002 0.00011
Cl26 0.00119 0.00032 0.00034
Cl27 -0.00017 0.00007 0.00003
Cl28 -0.00022 0.00055 -0.00003
Cl29 0.00142 -0.00010 -0.00068
Cl30 -0.00087 -0.00030 -0.00050
Cl31 0.00020 0.00072 -0.00059
Cl32 -0.00170 -0.00028 0.00094
In1 -0.02585 -0.01959 0.00758
In2 -0.02692 -0.00069 -0.03036
In3 0.00092 0.00083 0.00011
In4 0.00068 -0.00008 0.00050
In5 -0.00402 -0.00166 0.00087
In6 -0.00349 -0.00133 0.00026
In7 0.00201 -0.00050 0.00033
In8 0.00124 -0.00112 0.00020
Te1 0.00190 0.00113 0.00025
Te2 0.00135 -0.00309 0.00018

Cl16 moved by 0.01432 -0.00445 0.00001; energy -93568.443637
Cl1 0.00398 0.00008 -0.00590
Cl2 0.00934 0.00790 0.00479
Cl3 0.00047 0.00034 -0.00031
Cl4 0.00007 0.00031 0.00003
Cl5 -0.00076 -0.00007 -0.00012
Cl6 -0.00069 -0.00019 -0.00049
Cl7 0.00047 0.00038 -0.00005
Cl8 0.00052 -0.00004 0.00046
Cl9 0.00176 -0.00053 -0.00105
Cl10 -0.00125 -0.00037 0.00060
Cl11 0.00090 -0.00056 0.00040
Cl12 -0.00015 0.00048 0.00048
Cl13 0.00243 -0.00120 0.00191
Cl14 -0.00020 -0.00011 -0.00041
Cl15 -0.00232 0.00005 0.00026
Cl16 -0.07035 -0.01825 -0.02481
Cl17 -0.00121 0.00068 0.00015
Cl18 0.00481 -0.00777 0.00352
Cl19 -0.00038 0.00015 0.00006
Cl20 -0.00209 -0.00345 0.00078
Cl21 0.00263 -0.00011 -0.00120
Cl22 0.00099 0.00124 -0.00014
Cl23 0.00031 -0.00048 0.00015
Cl24 0.00053 -0.00023 -0.00027
Cl25 -0.00292 -0.00032 0.00056
Cl26 -0.00081 -0.00063 -0.00044
Cl27 -0.00013 0.00024 -0.00001
Cl28 -0.00013 -0.00015 0.00012
Cl29 0.00184 0.00020 -0.00090
Cl30 -0.00011 -0.00035 0.00000
Cl31 0.00106 0.00075 0.00028
Cl32 -0.00097 0.00034 0.00058
In1 0.02525 0.02034 -0.00853
In2 0.02659 0.00109 0.03053
In3 -0.00037 -0.00063 0.00060
In4 -0.00022 0.00036 0.00042
In5 0.00416 0.00128 -0.00002
In6 0.00273 -0.00032 -0.00056
In7 -0.00121 -0.00117 -0.00002
In8 -0.00136 0.00072 -0.00104
Te1 -0.00188 0.00212 -0.00025
Te2 -0.00134 -0.00212 -0.00018

Cl18 moved by 0.00110 0.00000 -0.01496; energy -93568.443715
Cl1 0.00099 -0.00508 -0.00829
Cl2 -0.00054 0.00118 0.00015
Cl3 0.00032 0.00018 -0.00024
Cl4 0.00006 0.00034 -0.00001
Cl5 0.00085 0.00521 -0.00937
Cl6 -0.00015 -0.00100 -0.00016
Cl7 -0.00001 0.00011 0.00007
Cl8 0.00028 0.00010 0.00043
Cl9 0.00210 -0.00008 -0.00106
Cl10 -0.00146 -0.00015 0.00077
Cl11 0.00067 -0.00043 0.00031
Cl12 -0.00218 0.00060 -0.00104
Cl13 -0.00017 -0.00019 0.00003
Cl14 -0.00008 -0.00004 -0.00028
Cl15 0.01102 -0.00004 -0.00376
Cl16 -0.00255 0.00248 -0.00096
Cl17 -0.00011 0.00022 0.00012
Cl18 -0.04458 0.00050 0.04824
Cl19 0.00015 0.00056 0.00010
Cl20 0.00028 0.00018 0.00009
Cl21 0.00008 0.00019 0.00011
Cl22 -0.00008 0.00012 -0.00029
Cl23 -0.00001 -0.00013 0.00011
Cl24 0.00039 -0.00029 -0.00040
Cl25 0.00031 -0.00042 0.00048
Cl26 -0.00233 -0.00225 -0.00080
Cl27 -0.00014 0.00019 -0.00001
Cl28 -0.00008 0.00020 0.00001
Cl29 0.00159 -0.00012 -0.00072
Cl30 0.00056 -0.00076 -0.00019
Cl31 0.00073 0.00072 -0.00003
Cl32 -0.00109 0.00020 0.00058
In1 -0.00191 0.00054 0.00156
In2 0.02031 -0.01898 -0.01389
In3 -0.00008 -0.00011 0.00021
In4 -0.00013 -0.00004 0.00058
In5 0.02118 0.01861 -0.01340
In6 -0.00202 -0.00143 0.00163
In7 0.00003 -0.00062 -0.00001
In8 -0.00044 -0.00002 -0.00031
Te1 -0.00110 0.00184 0.00026
Te2 -0.00067 -0.00208 -0.00062

Cl18 moved by -0.00110 0.00000 0.01496; energy -93568.443711
Cl1 -0.00083 0.00575 0.00848
Cl2 -0.00004 -0.00183 0.00073
Cl3 -0.00004 0.00021 -0.00017
Cl4 -0.00024 0.00018 -0.00009
Cl5 -0.00111 -0.00501 0.00870
Cl6 0.00035 0.00127 0.00010
Cl7 -0.00021 0.00013 0.00002
Cl8 -0.00005 0.00026 0.00033
Cl9 0.00059 0.00013 -0.00047
Cl10 -0.00180 0.00025 0.00082
Cl11 0.00032 -0.00022 0.00020
Cl12 0.00094 0.00088 0.00136
Cl13 -0.00020 -0.00013 0.00008
Cl14 -0.00045 -0.00026 -0.00038
Cl15 -0.01080 0.00044 0.00367
Cl16 0.00285 -0.00217 0.00099
Cl17 -0.00017 0.00017 0.00029
Cl18 0.04558 -0.00072 -0.04842
Cl19 0.00007 0.00006 -0.00021
Cl20 0.00028 0.00007 0.00041
Cl21 -0.00030 0.00042 0.00000
Cl22 -0.00048 0.00012 -0.00021
Cl23 -0.00020 -0.00014 0.00018
Cl24 0.00018 -0.00032 -0.00044
Cl25 0.00022 0.00010 0.00018
Cl26 0.00269 0.00193 0.00073
Cl27 -0.00017 0.00012 0.00003
Cl28 -0.00027 0.00019 0.00008
Cl29 0.00168 0.00022 -0.00086
Cl30 -0.00152 0.00011 -0.00030
Cl31 0.00054 0.00075 -0.00028
Cl32 -0.00157 -0.00014 0.00093
In1 0.00139 -0.00037 -0.00228
In2 -0.02109 0.01974 0.01274
In3 0.00062 0.00028 0.00051
In4 0.00059 0.00033 0.00035
In5 -0.02142 -0.01950 0.01405
In6 0.00127 -0.00022 -0.00194
In7 0.00073 -0.00104 0.00031
In8 0.00030 -0.00036 -0.00055
Te1 0.00108 0.00142 -0.00023
Te2 0.00066 -0.00313 0.00059

Cl18 moved by 0.00000 -0.01500 0.00000; energy -93568.443403
Cl1 0.00144 -0.00511 -0.00735
Cl2 -0.00140 -0.01418 0.00464
Cl3 0.00016 0.00034 -0.00021
Cl4 -0.00018 0.00019 0.00000
Cl5 -0.00147 -0.00497 0.00674
Cl6 0.00102 -0.01434 -0.00432
Cl7 0.00004 0.00024 0.00001
Cl8 0.00025 0.00010 0.00035
Cl9 -0.00017 0.00086 0.00004
Cl10 -0.00148 0.00006 0.00085
Cl11 0.00067 0.00006 0.00092
Cl12 -0.00084 0.00121 0.00030
Cl13 0.00024 -0.00009 0.00030
Cl14 -0.00047 -0.00024 -0.00038
Cl15 0.00051 0.01035 -0.00026
Cl16 0.00675 -0.00392 0.00492
Cl17 -0.00008 -0.00383 0.00018
Cl18 0.00097 0.09301 -0.00058
Cl19 -0.00039 -0.00001 -0.00007
Cl20 0.00030 -0.00323 0.00021
Cl21 0.00013 0.00021 0.00011
Cl22 -0.00026 0.00060 -0.00026
Cl23 -0.00010 -0.00035 0.00014
Cl24 0.00015 -0.00021 -0.00038
Cl25 0.00085 -0.00053 0.00034
Cl26 -0.00645 -0.00401 -0.00477
Cl27 -0.00054 0.00023 -0.00024
Cl28 -0.00017 -0.00019 0.00005
Cl29 0.00207 0.00058 -0.00102
Cl30 0.00157 -0.00060 -0.00011
Cl31 0.00061 0.00106 -0.00047
Cl32 -0.00131 0.00032 0.00079
In1 -0.00331 0.00792 -0.00363
In2 0.01789 -0.03145 -0.01144
In3 0.00074 -0.00038 0.00048
In4 0.00061 0.00056 0.00074
In5 -0.01929 -0.03148 0.01231
In6 0.00241 0.00684 0.00336
In7 -0.00018 -0.00131 0.00003
In8 -0.00054 0.00023 -0.00071
Te1 0.00089 -0.00089 -0.00041
Te2 -0.00163 -0.00365 -0.00120

Cl18 moved by 0.00000 0.01500 0.00000; energy -93568.443398
Cl1 -0.00125 0.00565 0.00756
Cl2 0.00087 0.01395 -0.00388
Cl3 0.00012 0.00005 -0.00020
Cl4 0.00000 0.00033 -0.00009
Cl5 0.00126 0.00532 -0.00740
Cl6 -0.00077 0.01418 0.00415
Cl7 -0.00026 0.00000 0.00008
Cl8 -0.00002 0.00026 0.00041
Cl9 0.00284 -0.00080 -0.00156
Cl10 -0.00179 0.00005 0.00074
Cl11 0.00032 -0.00070 -0.00042
Cl12 -0.00045 0.00027 -0.00001
Cl13 -0.00062 -0.00023 -0.00020
Cl14 -0.00007 -0.00007 -0.00028
Cl15 -0.00004 -0.00996 0.00010
Cl16 -0.00654 0.00424 -0.00501
Cl17 -0.00020 0.00422 0.00022
Cl18 0.00281 -0.09346 -0.00167
Cl19 0.00064 0.00066 -0.00007
Cl20 0.00025 0.00348 0.00029
Cl21 -0.00035 0.00040 0.00000
Cl22 -0.00030 -0.00035 -0.00025
Cl23 -0.00011 0.00009 0.00015
Cl24 0.00041 -0.00041 -0.00046
Cl25 -0.00029 0.00018 0.00029
Cl26 0.00672 0.00369 0.00460
Cl27 0.00023 0.00009 0.00025
Cl28 -0.00019 0.00058 0.00005
Cl29 0.00120 -0.00046 -0.00058
Cl30 -0.00252 -0.00006 -0.00041
Cl31 0.00066 0.00042 0.00015
Cl32 -0.00135 -0.00026 0.00072
In1 0.00280 -0.00773 0.00296
In2 -0.02026 0.03366 0.01157
In3 -0.00019 0.00055 0.00024
In4 -0.00014 -0.00027 0.00019
In5 0.01759 0.02938 -0.01040
In6 -0.00314 -0.00853 -0.00361
In7 0.00097 -0.00034 0.00028
In8 0.00042 -0.00060 -0.00014
Te1 -0.00087 0.00414 0.00043
Te2 0.00163 -0.00158 0.00121

Cl18 moved by -0.01432 0.00445 -0.00001; energy -93568.443379
Cl1 0.00209 0.00201 0.00375
Cl2 0.00206 0.00257 -0.00027
Cl3 -0.00038 0.00018 -0.00007
Cl4 -0.00049 0.00007 -0.00014
Cl5 0.00274 0.00155 -0.00076
Cl6 0.00178 0.00519 0.00166
Cl7 -0.00056 0.00006 -0.00006
Cl8 -0.00038 0.00042 0.00029
Cl9 0.00054 -0.00026 -0.00043
Cl10 -0.00219 0.00067 0.00097
Cl11 0.00001 -0.00017 -0.00014
Cl12 -0.00321 0.00062 -0.00289
Cl13 -0.00071 -0.00012 -0.00023
Cl14 -0.00067 -0.00039 -0.00037
Cl15 -0.01419 -0.00255 0.00950
Cl16 -0.00491 0.00667 -0.00581
Cl17 0.00031 0.00136 0.00026
Cl18 0.09172 -0.02970 -0.03764
Cl19 0.00117 0.00012 -0.00008
Cl20 0.00091 0.00112 0.00031
Cl21 -0.00066 0.00060 -0.00002
Cl22 -0.00089 -0.00001 -0.00004
Cl23 -0.00055 -0.00007 0.00020
Cl24 -0.00011 -0.00033 -0.00053
Cl25 0.00101 0.00023 0.00029
Cl26 -0.00111 -0.00424 -0.00291
Cl27 -0.00043 0.00007 -0.00014
Cl28 -0.00043 0.00030 0.00007
Cl29 0.00161 0.00013 -0.00082
Cl30 -0.00289 0.00074 -0.00036
Cl31 -0.00023 0.00077 -0.00147
Cl32 -0.00195 -0.00055 0.00101
In1 -0.00337 -0.00303 0.00036
In2 -0.04126 0.03997 0.01978
In3 0.00154 0.00065 0.00045
In4 0.00131 0.00048 0.00046
In5 -0.02969 -0.01950 0.01388
In6 -0.00515 -0.00230 -0.00132
In7 0.00198 -0.00115 0.00034
In8 0.00130 -0.00074 -0.00027
Te1 0.00246 0.00241 0.00201
Te2 0.00189 -0.00384 0.00115

Cl18 moved by 0.01432 -0.00445 0.00001; energy -93568.443395
Cl1 -0.00189 -0.00151 -0.00366
Cl2 -0.00262 -0.00321 0.00111
Cl3 0.00065 0.00020 -0.00034
Cl4 0.00031 0.00045 0.00005
Cl5 -0.00298 -0.00114 -0.00007
Cl6 -0.00160 -0.00492 -0.00173
Cl7 0.00035 0.00018 0.00015
Cl8 0.00062 -0.00006 0.00047
Cl9 0.00215 0.00033 -0.00110
Cl10 -0.00107 -0.00057 0.00062
Cl11 0.00098 -0.00049 0.00064
Cl12 0.00200 0.00087 0.00328
Cl13 0.00035 -0.00020 0.00034
Cl14 0.00014 0.00009 -0.00029
Cl15 0.01417 0.00285 -0.00933
Cl16 0.00506 -0.00621 0.00565
Cl17 -0.00058 -0.00097 0.00015
Cl18 -0.08954 0.02742 0.03568
Cl19 -0.00094 0.00049 -0.00003
Cl20 -0.00034 -0.00086 0.00020
Cl21 0.00044 0.00001 0.00013
Cl22 0.00033 0.00026 -0.00046
Cl23 0.00035 -0.00019 0.00008
Cl24 0.00069 -0.00029 -0.00032
Cl25 -0.00045 -0.00056 0.00034
Cl26 0.00148 0.00390 0.00280
Cl27 0.00013 0.00025 0.00015
Cl28 0.00008 0.00009 0.00002
Cl29 0.00165 -0.00003 -0.00076
Cl30 0.00201 -0.00145 -0.00017
Cl31 0.00153 0.00070 0.00119
Cl32 -0.00070 0.00061 0.00050
In1 0.00279 0.00320 -0.00108
In2 0.03921 -0.03703 -0.01937
In3 -0.00101 -0.00047 0.00027
In4 -0.00085 -0.00019 0.00046
In5 0.02979 0.01852 -0.01273
In6 0.00437 0.00059 0.00100
In7 -0.00122 -0.00052 -0.00004
In8 -0.00144 0.00037 -0.00059
Te1 -0.00249 0.00084 -0.00204
Te2 -0.00189 -0.00133 -0.00117

Cl19 moved by 0.00110 0.00000 -0.01496; energy -93568.443509
Cl1 0.00033 0.00081 0.00042
Cl2 -0.00047 0.00013 0.00002
Cl3 -0.00003 0.00041 -0.00024
Cl4 -0.00024 0.00008 -0.00014
Cl5 -0.00566 -0.00534 0.00357
Cl6 0.00740 -0.00159 -0.00665
Cl7 -0.00006 0.00020 0.00003
Cl8 0.00008 0.00018 0.00031
Cl9 0.00122 0.00015 -0.00069
Cl10 -0.00171 0.00014 0.00085
Cl11 0.00046 -0.00027 0.00028
Cl12 -0.00096 0.00074 0.00004
Cl13 -0.00006 -0.00007 0.00012
Cl14 -0.00187 0.00020 -0.00135
Cl15 0.00052 0.00444 -0.00026
Cl16 0.00027 0.00100 -0.00036
Cl17 -0.00418 0.00403 -0.00073
Cl18 0.00001 -0.00010 0.00001
Cl19 0.01233 -0.01841 0.07953
Cl20 0.00177 0.00800 -0.00843
Cl21 -0.00009 0.00034 0.00009
Cl22 -0.00034 0.00034 -0.00027
Cl23 -0.00012 -0.00017 0.00018
Cl24 0.00025 -0.00034 -0.00031
Cl25 0.00032 0.00072 0.00080
Cl26 0.00071 -0.00329 -0.02451
Cl27 0.00147 -0.00013 -0.00083
Cl28 -0.00058 -0.00046 0.00009
Cl29 0.00161 0.00003 -0.00075
Cl30 -0.00029 -0.00018 -0.00018
Cl31 0.00054 0.00073 -0.00023
Cl32 -0.00136 0.00003 0.00075
In1 0.00004 -0.00314 -0.00081
In2 -0.00137 -0.00210 0.00010
In3 0.00061 0.00037 0.00119
In4 0.00084 0.00079 0.00008
In5 0.01027 0.01105 -0.00753
In6 -0.02238 0.00341 -0.03371
In7 0.00031 -0.00127 0.00026
In8 -0.00009 -0.00010 -0.00070
Te1 0.00037 0.00134 0.00027
Te2 0.00014 -0.00271 -0.00030

Cl19 moved by -0.00110 0.00000 0.01496; energy -93568.443494
Cl1 -0.00015 -0.00029 -0.00033
Cl2 -0.00009 -0.00075 0.00083
Cl3 0.00031 -0.00002 -0.00016
Cl4 0.00006 0.00044 0.00004
Cl5 0.00539 0.00571 -0.00444
Cl6 -0.00706 0.00180 0.00647
Cl7 -0.00016 0.00004 0.00006
Cl8 0.00015 0.00018 0.00045
Cl9 0.00144 -0.00010 -0.00083
Cl10 -0.00156 -0.00003 0.00074
Cl11 0.00052 -0.00038 0.00022
Cl12 -0.00031 0.00073 0.00027
Cl13 -0.00032 -0.00026 -0.00002
Cl14 0.00132 -0.00050 0.00070
Cl15 -0.00017 -0.00410 0.00020
Cl16 0.00005 -0.00069 0.00035
Cl17 0.00394 -0.00365 0.00110
Cl18 0.00019 -0.00018 -0.00028
Cl19 -0.01466 0.01851 -0.08236
Cl20 -0.00123 -0.00801 0.00909
Cl21 -0.00013 0.00027 0.00002
Cl22 -0.00023 -0.00010 -0.00024
Cl23 -0.00008 -0.00010 0.00010
Cl24 0.00032 -0.00028 -0.00053
Cl25 0.00022 -0.00103 -0.00014
Cl26 -0.00037 0.00326 0.02441
Cl27 -0.00183 0.00045 0.00086
Cl28 0.00023 0.00085 0.00001
Cl29 0.00166 0.00008 -0.00083
Cl30 -0.00070 -0.00047 -0.00033
Cl31 0.00073 0.00075 -0.00008
Cl32 -0.00130 0.00002 0.00077
In1 -0.00063 0.00334 0.00011
In2 0.00091 0.00241 -0.00104
In3 -0.00006 -0.00019 -0.00047
In4 -0.00037 -0.00050 0.00085
In5 -0.00961 -0.01071 0.00820
In6 0.02367 -0.00525 0.03631
In7 0.00047 -0.00040 0.00004
In8 -0.00004 -0.00027 -0.00015
Te1 -0.00037 0.00191 -0.00027
Te2 -0.00014 -0.00250 0.00030

Cl19 moved by 0.00000 -0.01500 0.00000; energy -93568.443637
Cl1 0.00005 -0.00076 -0.00050
Cl2 -0.00021 -0.00108 0.00086
Cl3 0.00020 0.00027 -0.00023
Cl4 -0.00026 0.00031 0.00004
Cl5 -0.00910 -0.00098 -0.00660
Cl6 -0.00092 0.00270 0.00141
Cl7 -0.00018 0.00001 0.00001
Cl8 0.00002 0.00003 0.00028
Cl9 0.00128 0.00000 -0.00078
Cl10 -0.00182 0.00023 0.00087
Cl11 0.00027 -0.00034 -0.00004
Cl12 -0.00094 0.00070 -0.00007
Cl13 -0.00031 -0.00036 0.00014
Cl14 0.00069 -0.00036 0.00009
Cl15 -0.00098 -0.01358 0.00127
Cl16 -0.00006 -0.00106 0.00076
Cl17 0.00510 -0.00331 0.00257
Cl18 -0.00020 -0.00049 0.00009
Cl19 0.03839 0.06111 -0.01502
Cl20 0.00015 -0.00543 0.00614
Cl21 0.00002 0.00007 0.00003
Cl22 -0.00011 0.00030 -0.00035
Cl23 -0.00038 -0.00023 0.00023
Cl24 0.00005 -0.00013 -0.00050
Cl25 0.00090 -0.00395 -0.00054
Cl26 0.00008 -0.00043 0.00299
Cl27 -0.00082 0.00093 0.00026
Cl28 -0.00169 -0.00079 -0.00019
Cl29 0.00147 -0.00002 -0.00074
Cl30 -0.00086 -0.00039 -0.00063
Cl31 0.00046 0.00069 -0.00033
Cl32 -0.00153 -0.00020 0.00085
In1 -0.00110 0.00515 -0.00041
In2 0.00184 0.00549 -0.00161
In3 0.00057 -0.00101 0.00011
In4 0.00130 -0.00029 0.00085
In5 -0.02630 -0.03323 0.01565
In6 -0.00741 -0.00916 -0.00740
In7 0.00039 -0.00041 0.00003
In8 0.00039 0.00072 -0.00044
Te1 0.00073 0.00210 0.00038
Te2 0.00085 -0.00279 0.00048

Cl19 moved by 0.00000 0.01500 0.00000; energy -93568.443640
Cl1 0.00014 0.00128 0.00060
Cl2 -0.00036 0.00046 -0.00002
Cl3 0.00008 0.00012 -0.00018
Cl4 0.00008 0.00021 -0.00013
Cl5 0.00895 0.00130 0.00593
Cl6 0.00111 -0.00245 -0.00146
Cl7 -0.00004 0.00023 0.00008
Cl8 0.00020 0.00034 0.00047
Cl9 0.00138 0.00006 -0.00074
Cl10 -0.00144 -0.00012 0.00072
Cl11 0.00071 -0.00031 0.00054
Cl12 -0.00034 0.00077 0.00037
Cl13 -0.00007 0.00004 -0.00003
Cl14 -0.00125 0.00007 -0.00076
Cl15 0.00135 0.01433 -0.00140
Cl16 0.00038 0.00138 -0.00078
Cl17 -0.00531 0.00371 -0.00213
Cl18 0.00039 0.00018 -0.00037
Cl19 -0.03974 -0.06186 0.01626
Cl20 0.00043 0.00565 -0.00554
Cl21 -0.00025 0.00054 0.00008
Cl22 -0.00045 -0.00005 -0.00016
Cl23 0.00017 -0.00004 0.00005
Cl24 0.00052 -0.00049 -0.00034
Cl25 -0.00034 0.00356 0.00120
Cl26 0.00029 0.00008 -0.00318
Cl27 0.00053 -0.00061 -0.00025
Cl28 0.00129 0.00117 0.00027
Cl29 0.00179 0.00013 -0.00084
Cl30 -0.00013 -0.00026 0.00012
Cl31 0.00081 0.00079 0.00002
Cl32 -0.00113 0.00025 0.00067
In1 0.00051 -0.00497 -0.00033
In2 -0.00238 -0.00519 0.00071
In3 -0.00002 0.00118 0.00061
In4 -0.00082 0.00056 0.00007
In5 0.02814 0.03417 -0.01598
In6 0.00645 0.00739 0.00683
In7 0.00039 -0.00125 0.00028
In8 -0.00050 -0.00108 -0.00042
Te1 -0.00072 0.00116 -0.00037
Te2 -0.00083 -0.00241 -0.00048

Cl19 moved by -0.01432 0.00445 -0.00001; energy -93568.443631
Cl1 0.00089 0.00062 0.00049
Cl2 0.00040 0.00003 0.00016
Cl3 -0.00023 0.00058 -0.00022
Cl4 -0.00067 -0.00003 0.00007
Cl5 -0.00940 -0.00806 -0.00474
Cl6 -0.00408 0.00042 0.00617
Cl7 -0.00028 0.00011 -0.00007
Cl8 -0.00016 0.00013 0.00018
Cl9 0.00114 0.00014 -0.00068
Cl10 -0.00204 0.00041 0.00099
Cl11 0.00004 -0.00031 -0.00023
Cl12 -0.00116 0.00070 -0.00016
Cl13 -0.00024 -0.00020 0.00015
Cl14 -0.00288 0.00086 -0.00222
Cl15 0.00251 0.00345 -0.00058
Cl16 0.00066 0.00034 -0.00011
Cl17 -0.00454 0.00710 -0.00290
Cl18 0.00109 -0.00053 -0.00011
Cl19 0.07130 0.01900 0.02319
Cl20 0.00292 0.00056 -0.00031
Cl21 -0.00014 0.00024 0.00008
Cl22 -0.00030 0.00050 -0.00035
Cl23 -0.00050 -0.00033 0.00027
Cl24 -0.00013 -0.00014 -0.00049
Cl25 0.00124 0.00045 0.00073
Cl26 0.00357 -0.00004 -0.00031
Cl27 -0.00299 0.00054 0.00133
Cl28 -0.00173 -0.00115 -0.00013
Cl29 0.00116 -0.00048 -0.00052
Cl30 -0.00104 -0.00058 -0.00068
Cl31 0.00021 0.00051 -0.00036
Cl32 -0.00175 -0.00044 0.00097
In1 -0.00429 -0.00161 -0.00001
In2 -0.00329 -0.00046 -0.00004
In3 0.00152 -0.00078 0.00097
In4 0.00191 0.00063 0.00062
In5 -0.02605 -0.02027 0.00880
In6 -0.02766 -0.00122 -0.03020
In7 0.00082 -0.00122 0.00020
In8 0.00066 0.00056 -0.00068
Te1 0.00148 0.00226 0.00034
Te2 0.00200 -0.00227 0.00035

Cl19 moved by 0.01432 -0.00445 0.00001; energy -93568.443630
Cl1 -0.00071 -0.00010 -0.00040
Cl2 -0.00097 -0.00065 0.00069
Cl3 0.00050 -0.00019 -0.00019
Cl4 0.00048 0.00054 -0.00017
Cl5 0.00930 0.00859 0.00405
Cl6 0.00440 -0.00018 -0.00639
Cl7 0.00006 0.00013 0.00016
Cl8 0.00039 0.00023 0.00057
Cl9 0.00151 -0.00008 -0.00084
Cl10 -0.00123 -0.00030 0.00060
Cl11 0.00094 -0.00033 0.00073
Cl12 -0.00012 0.00078 0.00047
Cl13 -0.00013 -0.00013 -0.00004
Cl14 0.00223 -0.00111 0.00149
Cl15 -0.00212 -0.00311 0.00048
Cl16 -0.00035 -0.00003 0.00009
Cl17 0.00441 -0.00685 0.00339
Cl18 -0.00089 0.00025 -0.00018
Cl19 -0.07146 -0.01909 -0.02421
Cl20 -0.00234 -0.00028 0.00079
Cl21 -0.00009 0.00036 0.00003
Cl22 -0.00026 -0.00024 -0.00016
Cl23 0.00029 0.00006 0.00002
Cl24 0.00070 -0.00047 -0.00036
Cl25 -0.00070 -0.00075 -0.00007
Cl26 -0.00315 -0.00033 0.00021
Cl27 0.00258 -0.00022 -0.00125
Cl28 0.00133 0.00150 0.00022
Cl29 0.00210 0.00058 -0.00106
Cl30 0.00005 -0.00007 0.00017
Cl31 0.00106 0.00097 0.00004
Cl32 -0.00092 0.00050 0.00055
In1 0.00375 0.00177 -0.00071
In2 0.00283 0.00077 -0.00089
In3 -0.00096 0.00094 -0.00024
In4 -0.00142 -0.00034 0.00030
In5 0.02615 0.02049 -0.00818
In6 0.02706 -0.00034 0.03104
In7 -0.00006 -0.00045 0.00010
In8 -0.00079 -0.00091 -0.00019
Te1 -0.00146 0.00099 -0.00034
Te2 -0.00198 -0.00293 -0.00035

Cl20 moved by 0.00110 0.00000 -0.01496; energy -93568.443728
Cl1 0.00012 0.00001 0.00022
Cl2 -0.00262 0.00162 -0.00037
Cl3 0.00015 0.00019 -0.00024
Cl4 -0.00004 0.00023 -0.00007
Cl5 -0.00005 0.00045 -0.00023
Cl6 -0.00261 -0.00228 -0.00111
Cl7 0.00008 0.00026 0.00011
Cl8 0.00017 0.00021 0.00037
Cl9 0.00145 -0.00004 -0.00081
Cl10 -0.00151 -0.00004 0.00073
Cl11 0.00061 -0.00032 0.00037
Cl12 -0.00054 0.00073 0.00024
Cl13 -0.00030 -0.00029 0.00012
Cl14 -0.00039 -0.00027 -0.00036
Cl15 0.00019 0.00018 -0.00013
Cl16 -0.00018 0.00145 -0.00018
Cl17 0.01063 0.00047 -0.00321
Cl18 0.00010 -0.00018 -0.00030
Cl19 0.00117 0.00622 -0.00890
Cl20 -0.04483 0.00029 0.04615
Cl21 -0.00024 0.00041 0.00003
Cl22 -0.00029 0.00011 -0.00027
Cl23 0.00016 -0.00013 0.00011
Cl24 0.00048 -0.00043 -0.00037
Cl25 0.00141 -0.00569 -0.00904
Cl26 -0.00008 -0.00160 -0.00037
Cl27 -0.00018 0.00020 0.00007
Cl28 0.00039 0.00018 -0.00015
Cl29 0.00180 0.00034 -0.00094
Cl30 -0.00046 -0.00031 -0.00022
Cl31 0.00078 0.00085 -0.00015
Cl32 -0.00125 0.00012 0.00071
In1 0.02098 -0.01875 -0.01343
In2 -0.00188 0.00088 0.00137
In3 -0.00002 0.00049 0.00068
In4 -0.00003 0.00044 0.00003
In5 -0.00167 -0.00076 0.00237
In6 0.01976 0.01780 -0.01249
In7 0.00007 -0.00122 0.00047
In8 -0.00035 -0.00049 -0.00088
Te1 -0.00037 0.00160 -0.00004
Te2 -0.00058 -0.00292 0.00013

Cl20 moved by -0.00110 0.00000 0.01496; energy -93568.443734
Cl1 0.00007 0.00052 -0.00012
Cl2 0.00206 -0.00222 0.00118
Cl3 0.00012 0.00020 -0.00017
Cl4 -0.00014 0.00029 -0.00003
Cl5 -0.00018 -0.00009 -0.00052
Cl6 0.00284 0.00252 0.00098
Cl7 -0.00030 -0.00002 -0.00002
Cl8 0.00005 0.00015 0.00039
Cl9 0.00120 0.00010 -0.00070
Cl10 -0.00176 0.00015 0.00086
Cl11 0.00037 -0.00033 0.00013
Cl12 -0.00073 0.00075 0.00007
Cl13 -0.00007 -0.00003 -0.00001
Cl14 -0.00015 -0.00004 -0.00031
Cl15 0.00017 0.00021 0.00003
Cl16 0.00051 -0.00110 0.00013
Cl17 -0.01078 -0.00008 0.00362
Cl18 0.00011 -0.00009 0.00001
Cl19 -0.00091 -0.00545 0.00868
Cl20 0.04460 0.00000 -0.04578
Cl21 0.00001 0.00020 0.00007
Cl22 -0.00027 0.00013 -0.00024
Cl23 -0.00037 -0.00014 0.00018
Cl24 0.00009 -0.00018 -0.00048
Cl25 -0.00084 0.00522 0.00960
Cl26 0.00047 0.00124 0.00023
Cl27 -0.00012 0.00011 -0.00005
Cl28 -0.00078 0.00022 0.00026
Cl29 0.00146 -0.00023 -0.00064
Cl30 -0.00052 -0.00034 -0.00029
Cl31 0.00049 0.00063 -0.00016
Cl32 -0.00141 -0.00006 0.00081
In1 -0.02120 0.01845 0.01292
In2 0.00137 -0.00058 -0.00229
In3 0.00057 -0.00032 0.00004
In4 0.00052 -0.00016 0.00089
In5 0.00176 0.00038 -0.00150
In6 -0.02025 -0.01904 0.01243
In7 0.00071 -0.00045 -0.00016
In8 0.00023 0.00013 0.00002
Te1 0.00038 0.00166 0.00004
Te2 0.00059 -0.00228 -0.00013

Cl20 moved by 0.00000 -0.01500 0.00000; energy -93568.443397
Cl1 0.00056 -0.00001 0.00008
Cl2 0.00605 -0.00392 0.00477
Cl3 0.00012 -0.00018 -0.00020
Cl4 0.00013 0.00043 -0.00018
Cl5 -0.00067 -0.00018 -0.00041
Cl6 -0.00642 -0.00396 -0.00507
Cl7 -0.00052 -0.00017 0.00005
Cl8 -0.00013 0.00037 0.00051
Cl9 0.00159 -0.00043 -0.00096
Cl10 -0.00172 0.00006 0.00080
Cl11 0.00040 -0.00052 -0.00009
Cl12 -0.00058 0.00055 0.00009
Cl13 -0.00191 -0.00115 -0.00073
Cl14 0.00015 0.00000 -0.00008
Cl15 0.00015 -0.00379 -0.00001
Cl16 -0.00078 -0.01498 0.00439
Cl17 -0.00048 0.01025 0.00041
Cl18 0.00010 -0.00349 -0.00009
Cl19 -0.00118 -0.00522 0.00782
Cl20 -0.00051 0.09352 0.00145
Cl21 -0.00055 0.00048 -0.00020
Cl22 -0.00029 -0.00079 -0.00024
Cl23 -0.00010 0.00034 0.00014
Cl24 0.00066 -0.00056 -0.00044
Cl25 0.00164 -0.00537 -0.00703
Cl26 0.00109 -0.01371 -0.00415
Cl27 0.00130 -0.00073 0.00064
Cl28 -0.00015 0.00110 0.00002
Cl29 0.00122 -0.00024 -0.00071
Cl30 -0.00086 -0.00061 -0.00041
Cl31 0.00064 0.00061 -0.00003
Cl32 -0.00136 -0.00009 0.00077
In1 0.01946 -0.03135 -0.01182
In2 -0.00318 0.00782 -0.00397
In3 -0.00056 0.00119 0.00025
In4 -0.00055 -0.00082 -0.00011
In5 0.00299 0.00771 0.00360
In6 -0.01831 -0.03185 0.01017
In7 0.00133 0.00028 0.00024
In8 0.00079 -0.00124 0.00020
Te1 -0.00042 0.00268 0.00014
Te2 0.00089 -0.00203 0.00038

Cl20 moved by 0.00000 0.01500 0.00000; energy -93568.443400
Cl1 -0.00039 0.00057 0.00004
Cl2 -0.00653 0.00330 -0.00387
Cl3 0.00015 0.00057 -0.00021
Cl4 -0.00031 0.00009 0.00008
Cl5 0.00043 0.00051 -0.00032
Cl6 0.00674 0.00421 0.00505
Cl7 0.00030 0.00041 0.00004
Cl8 0.00036 0.00000 0.00025
Cl9 0.00107 0.00049 -0.00056
Cl10 -0.00155 0.00005 0.00078
Cl11 0.00059 -0.00013 0.00059
Cl12 -0.00069 0.00092 0.00022
Cl13 0.00151 0.00082 0.00082
Cl14 -0.00069 -0.00031 -0.00058
Cl15 0.00021 0.00419 -0.00007
Cl16 0.00106 0.01489 -0.00433
Cl17 0.00010 -0.00987 0.00006
Cl18 0.00011 0.00322 -0.00019
Cl19 0.00139 0.00586 -0.00804
Cl20 -0.00251 -0.09341 0.00102
Cl21 0.00033 0.00013 0.00031
Cl22 -0.00027 0.00103 -0.00026
Cl23 -0.00010 -0.00061 0.00014
Cl24 -0.00010 -0.00006 -0.00041
Cl25 -0.00111 0.00504 0.00759
Cl26 -0.00074 0.01376 0.00413
Cl27 -0.00163 0.00105 -0.00064
Cl28 -0.00020 -0.00071 0.00006
Cl29 0.00204 0.00035 -0.00087
Cl30 -0.00013 -0.00004 -0.00009
Cl31 0.00064 0.00086 -0.00028
Cl32 -0.00130 0.00015 0.00074
In1 -0.01817 0.02979 0.01008
In2 0.00266 -0.00755 0.00299
In3 0.00112 -0.00101 0.00048
In4 0.00103 0.00113 0.00104
In5 -0.00291 -0.00807 -0.00279
In6 0.01943 0.03209 -0.01150
In7 -0.00054 -0.00196 0.00007
In8 -0.00092 0.00085 -0.00105
Te1 0.00042 0.00056 -0.00014
Te2 -0.00088 -0.00317 -0.00038

Cl20 moved by -0.01432 0.00445 -0.00001; energy -93568.443401
Cl1 0.00094 0.00065 0.00005
Cl2 -0.00492 0.00561 -0.00474
Cl3 -0.00002 0.00033 -0.00014
Cl4 -0.00044 0.00020 -0.00001
Cl5 0.00097 -0.00004 -0.00037
Cl6 -0.00092 -0.00406 -0.00300
Cl7 -0.00057 -0.00012 -0.00019
Cl8 -0.00014 0.00014 0.00032
Cl9 0.00093 0.00052 -0.00051
Cl10 -0.00200 0.00038 0.00099
Cl11 0.00008 -0.00019 0.00002
Cl12 -0.00088 0.00083 -0.00003
Cl13 -0.00167 -0.00130 -0.00024
Cl14 -0.00036 -0.00002 -0.00046
Cl15 0.00067 0.00143 -0.00001
Cl16 0.00253 0.00372 -0.00093
Cl17 -0.01414 -0.00318 0.00909
Cl18 0.00073 0.00088 -0.00011
Cl19 0.00309 0.00180 -0.00075
Cl20 0.08890 -0.02564 -0.03515
Cl21 0.00005 0.00009 0.00008
Cl22 -0.00025 0.00040 -0.00026
Cl23 -0.00072 -0.00029 0.00029
Cl24 -0.00040 0.00005 -0.00061
Cl25 0.00235 0.00164 0.00440
Cl26 0.00190 0.00507 0.00167
Cl27 -0.00230 0.00167 -0.00059
Cl28 -0.00125 -0.00006 0.00056
Cl29 0.00113 -0.00058 -0.00045
Cl30 -0.00076 -0.00045 -0.00037
Cl31 0.00020 0.00051 -0.00031
Cl32 -0.00170 -0.00033 0.00097
In1 -0.04112 0.03619 0.01849
In2 -0.00338 -0.00303 0.00044
In3 0.00141 -0.00106 -0.00010
In4 0.00157 -0.00015 0.00124
In5 -0.00490 -0.00165 -0.00071
In6 -0.02972 -0.01965 0.01207
In7 0.00106 -0.00037 -0.00038
In8 0.00082 0.00073 0.00006
Te1 0.00154 0.00139 -0.00012
Te2 0.00167 -0.00204 -0.00021

Cl20 moved by 0.01432 -0.00445 0.00001; energy -93568.443395
Cl1 -0.00078 -0.00010 0.00007
Cl2 0.00450 -0.00636 0.00572
Cl3 0.00030 0.00006 -0.00027
Cl4 0.00026 0.00032 -0.00008
Cl5 -0.00120 0.00040 -0.00039
Cl6 0.00114 0.00432 0.00291
Cl7 0.00034 0.00035 0.00027
Cl8 0.00036 0.00022 0.00044
Cl9 0.00172 -0.00046 -0.00101
Cl10 -0.00127 -0.00027 0.00059
Cl11 0.00090 -0.00045 0.00047
Cl12 -0.00040 0.00065 0.00034
Cl13 0.00126 0.00094 0.00034
Cl14 -0.00017 -0.00028 -0.00020
Cl15 -0.00031 -0.00104 -0.00009
Cl16 -0.00224 -0.00339 0.00091
Cl17 0.01423 0.00367 -0.00894
Cl18 -0.00053 -0.00115 -0.00017
Cl19 -0.00285 -0.00123 0.00071
Cl20 -0.09044 0.02794 0.03734
Cl21 -0.00027 0.00051 0.00003
Cl22 -0.00031 -0.00016 -0.00024
Cl23 0.00050 0.00002 0.00000
Cl24 0.00096 -0.00066 -0.00024
Cl25 -0.00184 -0.00192 -0.00374
Cl26 -0.00148 -0.00541 -0.00179
Cl27 0.00191 -0.00129 0.00057
Cl28 0.00086 0.00045 -0.00044
Cl29 0.00213 0.00069 -0.00113
Cl30 -0.00023 -0.00020 -0.00014
Cl31 0.00107 0.00096 0.00000
Cl32 -0.00097 0.00038 0.00054
In1 0.04230 -0.03868 -0.02061
In2 0.00293 0.00332 -0.00136
In3 -0.00086 0.00122 0.00080
In4 -0.00109 0.00042 -0.00030
In5 0.00503 0.00131 0.00158
In6 0.02894 0.01855 -0.01263
In7 -0.00028 -0.00128 0.00068
In8 -0.00094 -0.00108 -0.00090
Te1 -0.00152 0.00186 0.00012
Te2 -0.00165 -0.00316 0.00022

In1 moved by 0.00110 0.00000 -0.01496; energy -93568.442992
Cl1 0.01722 -0.01804 -0.00756
Cl2 -0.03005 -0.00665 -0.03234
Cl3 0.00011 0.00044 -0.00006
Cl4 -0.00006 0.00013 0.00011
Cl5 0.00019 -0.00109 0.00028
Cl6 0.00080 0.00023 -0.00028
Cl7 -0.00019 0.00016 -0.00002
Cl8 0.00032 0.00011 0.00035
Cl9 0.00114 -0.00044 -0.00103
Cl10 -0.00185 0.00026 0.00091
Cl11 0.00054 -0.00059 -0.00009
Cl12 -0.00129 0.00108 -0.00011
Cl13 -0.00006 0.00014 -0.00038
Cl14 -0.00031 -0.00027 -0.00023
Cl15 0.00035 0.00345 0.00191
Cl16 0.01578 0.01744 -0.00712
Cl17 0.01843 0.01214 -0.01215
Cl18 0.00014 -0.00319 0.00189
Cl19 0.00079 0.00033 -0.00050
Cl20 0.01995 -0.01199 -0.01309
Cl21 0.00034 0.00058 0.00090
Cl22 -0.00086 0.00018 0.00005
Cl23 -0.00008 -0.00022 0.00002
Cl24 0.00003 -0.00029 -0.00054
Cl25 -0.03193 0.00692 -0.03672
Cl26 0.00042 0.00113 0.00059
Cl27 -0.00048 0.00022 -0.00027
Cl28 0.00037 -0.00033 -0.00032
Cl29 0.00165 -0.00018 -0.00080
Cl30 -0.00046 -0.00041 -0.00022
Cl31 0.00053 0.00059 -0.00008
Cl32 -0.00128 -0.00003 0.00069
In1 -0.01533 0.00135 0.14738
In2 0.01473 -0.00057 -0.04813
In3 0.00092 0.00011 -0.00018
In4 0.00013 0.00090 0.00122
In5 0.00140 -0.00036 -0.00399
In6 -0.01232 -0.00144 0.00970
In7 0.00076 -0.00156 -0.00063
In8 -0.00111 -0.00022 0.00006
Te1 0.00002 0.00262 0.00098
Te2 0.00060 -0.00266 -0.00022

In1 moved by -0.00110 0.00000 0.01496; energy -93568.442982
Cl1 -0.01657 0.01795 0.00757
Cl2 0.03149 0.00589 0.03600
Cl3 0.00017 -0.00005 -0.00035
Cl4 -0.00012 0.00039 -0.00021
Cl5 -0.00042 0.00146 -0.00105
Cl6 -0.00057 0.00000 0.00020
Cl7 -0.00003 0.00008 0.00011
Cl8 -0.00009 0.00025 0.00040
Cl9 0.00150 0.00051 -0.00048
Cl10 -0.00141 -0.00016 0.00067
Cl11 0.00045 -0.00006 0.00060
Cl12 0.00002 0.00039 0.00042
Cl13 -0.00030 -0.00046 0.00048
Cl14 -0.00024 -0.00004 -0.00043
Cl15 0.00000 -0.00304 -0.00199
Cl16 -0.01591 -0.01770 0.00718
Cl17 -0.01850 -0.01147 0.01273
Cl18 0.00007 0.00293 -0.00220
Cl19 -0.00057 0.00028 0.00037
Cl20 -0.01965 0.01259 0.01345
Cl21 -0.00056 0.00003 -0.00078
Cl22 0.00029 0.00007 -0.00055
Cl23 -0.00013 -0.00005 0.00026
Cl24 0.00054 -0.00033 -0.00031
Cl25 0.03044 -0.00731 0.03442
Cl26 -0.00005 -0.00144 -0.00069
Cl27 0.00017 0.00009 0.00028
Cl28 -0.00073 0.00071 0.00042
Cl29 0.00162 0.00029 -0.00079
Cl30 -0.00053 -0.00024 -0.00029
Cl31 0.00074 0.00089 -0.00023
Cl32 -0.00138 0.00009 0.00082
In1 0.01483 0.00018 -0.14797
In2 -0.01521 0.00035 0.04720
In3 -0.00037 0.00007 0.00090
In4 0.00034 -0.00061 -0.00029
In5 -0.00127 -0.00003 0.00485
In6 0.01155 -0.00032 -0.01000
In7 0.00001 -0.00012 0.00093
In8 0.00097 -0.00015 -0.00092
Te1 -0.00001 0.00062 -0.00099
Te2 -0.00061 -0.00255 0.00022

In1 moved by 0.00000 -0.01500 0.00000; energy -93568.442864
Cl1 0.03317 -0.03435 -0.00907
Cl2 -0.00327 -0.00870 0.00492
Cl3 0.00049 0.00059 -0.00033
Cl4 -0.00035 0.00031 0.00006
Cl5 0.00089 0.00566 -0.00263
Cl6 -0.00006 0.00540 0.00330
Cl7 0.00009 0.00006 -0.00018
Cl8 0.00042 -0.00025 0.00036
Cl9 0.00018 0.00144 -0.00017
Cl10 -0.00173 0.00058 0.00089
Cl11 0.00052 0.00032 0.00094
Cl12 -0.00195 0.00195 -0.00029
Cl13 0.00006 -0.00062 0.00070
Cl14 -0.00047 0.00028 -0.00077
Cl15 0.00101 0.00784 -0.00061
Cl16 -0.03212 -0.03434 0.00848
Cl17 -0.02873 -0.03038 0.01576
Cl18 -0.00073 0.00768 0.00024
Cl19 -0.00009 0.00535 -0.00331
Cl20 0.02908 -0.02962 -0.01572
Cl21 0.00113 -0.00079 -0.00014
Cl22 0.00057 0.00122 -0.00059
Cl23 -0.00055 -0.00060 0.00031
Cl24 -0.00014 0.00021 -0.00038
Cl25 0.00401 -0.00873 -0.00322
Cl26 -0.00095 0.00517 0.00209
Cl27 -0.00120 0.00106 -0.00013
Cl28 -0.00090 -0.00078 0.00034
Cl29 0.00277 0.00195 -0.00161
Cl30 -0.00016 0.00039 -0.00036
Cl31 0.00042 0.00154 -0.00136
Cl32 -0.00153 0.00013 0.00076
In1 -0.00189 0.16444 0.00010
In2 -0.00051 -0.00038 -0.00031
In3 0.00076 -0.00254 0.00038
In4 0.00174 -0.00031 0.00132
In5 0.00020 -0.01790 0.00056
In6 0.00058 -0.03743 -0.00053
In7 -0.00134 -0.00032 -0.00071
In8 -0.00051 0.00250 -0.00042
Te1 0.00296 -0.00107 0.00114
Te2 -0.00188 -0.00694 0.00021

In1 moved by 0.00000 0.01500 0.00000; energy -93568.442860
Cl1 -0.03131 0.03352 0.00806
Cl2 0.00244 0.00812 -0.00446
Cl3 -0.00021 -0.00020 -0.00008
Cl4 0.00017 0.00021 -0.00016
Cl5 -0.00113 -0.00528 0.00187
Cl6 0.00029 -0.00518 -0.00340
Cl7 -0.00031 0.00018 0.00027
Cl8 -0.00020 0.00062 0.00040
Cl9 0.00247 -0.00139 -0.00135
Cl10 -0.00153 -0.00047 0.00070
Cl11 0.00047 -0.00097 -0.00044
Cl12 0.00067 -0.00048 0.00060
Cl13 -0.00043 0.00030 -0.00060
Cl14 -0.00006 -0.00058 0.00011
Cl15 -0.00066 -0.00747 0.00054
Cl16 0.03074 0.03325 -0.00740
Cl17 0.03032 0.03256 -0.01634
Cl18 0.00094 -0.00798 -0.00055
Cl19 0.00031 -0.00476 0.00321
Cl20 -0.03033 0.03152 0.01722
Cl21 -0.00135 0.00140 0.00024
Cl22 -0.00113 -0.00098 0.00009
Cl23 0.00034 0.00033 -0.00002
Cl24 0.00071 -0.00082 -0.00047
Cl25 -0.00320 0.00843 0.00428
Cl26 0.00133 -0.00548 -0.00220
Cl27 0.00089 -0.00075 0.00015
Cl28 0.00055 0.00118 -0.00025
Cl29 0.00049 -0.00184 0.00003
Cl30 -0.00083 -0.00104 -0.00014
Cl31 0.00086 -0.00006 0.00105
Cl32 -0.00113 -0.00008 0.00076
In1 0.00129 -0.16555 -0.00084
In2 0.00004 0.00086 -0.00062
In3 -0.00021 0.00272 0.00035
In4 -0.00128 0.00060 -0.00039
In5 -0.00008 0.01755 0.00029
In6 -0.00137 0.03619 0.00024
In7 0.00213 -0.00133 0.00102
In8 0.00039 -0.00288 -0.00044
Te1 -0.00296 0.00432 -0.00114
Te2 0.00189 0.00175 -0.00020

In1 moved by -0.01432 0.00445 -0.00001; energy -93568.442993
Cl1 -0.04374 0.03531 0.00911
Cl2 -0.02894 -0.00433 -0.02392
Cl3 0.00100 0.00038 -0.00040
Cl4 0.00078 0.00035 0.00017
Cl5 -0.00283 0.00073 -0.00103
Cl6 -0.00419 -0.00070 -0.00119
Cl7 0.00137 0.00077 0.00042
Cl8 0.00138 -0.00014 0.00045
Cl9 0.00339 -0.00256 -0.00218
Cl10 -0.00042 -0.00133 0.00009
Cl11 0.00174 -0.00123 0.00045
Cl12 0.00103 -0.00039 0.00092
Cl13 0.00170 0.00092 0.00056
Cl14 0.00019 -0.00032 -0.00021
Cl15 -0.00411 0.00060 -0.00169
Cl16 -0.02413 -0.01603 0.00421
Cl17 -0.02658 -0.00782 0.01178
Cl18 -0.00363 -0.00537 -0.00213
Cl19 -0.00409 -0.00197 0.00092
Cl20 -0.04554 0.02842 0.02333
Cl21 0.00084 0.00035 0.00052
Cl22 0.00035 0.00060 -0.00037
Cl23 0.00145 -0.00044 -0.00014
Cl24 0.00140 -0.00062 -0.00009
Cl25 -0.02949 0.00940 -0.02247
Cl26 -0.00195 -0.00366 -0.00197
Cl27 0.00090 -0.00043 0.00009
Cl28 0.00117 -0.00027 -0.00026
Cl29 0.00217 0.00061 -0.00116
Cl30 -0.00008 -0.00047 0.00027
Cl31 0.00204 0.00072 0.00113
Cl32 -0.00021 0.00087 0.00020
In1 0.13915 -0.05048 -0.00466
In2 0.04233 0.00071 0.01685
In3 -0.00236 0.00041 0.00079
In4 -0.00288 0.00138 -0.00011
In5 0.01078 0.00498 0.00232
In6 0.02791 0.01036 -0.00940
In7 -0.00341 -0.00255 0.00044
In8 -0.00432 -0.00036 -0.00185
Te1 -0.00655 0.00464 -0.00032
Te2 -0.00361 -0.00103 0.00050

In1 moved by 0.01432 -0.00445 0.00001; energy -93568.442984
Cl1 0.04560 -0.03718 -0.01045
Cl2 0.02860 0.00380 0.02577
Cl3 -0.00073 0.00001 -0.00001
Cl4 -0.00096 0.00017 -0.00027
Cl5 0.00260 -0.00035 0.00027
Cl6 0.00440 0.00094 0.00111
Cl7 -0.00158 -0.00053 -0.00032
Cl8 -0.00115 0.00050 0.00030
Cl9 -0.00076 0.00264 0.00068
Cl10 -0.00284 0.00144 0.00149
Cl11 -0.00075 0.00059 0.00006
Cl12 -0.00230 0.00187 -0.00060
Cl13 -0.00205 -0.00123 -0.00045
Cl14 -0.00073 0.00001 -0.00045
Cl15 0.00447 -0.00023 0.00161
Cl16 0.02450 0.01595 -0.00406
Cl17 0.02624 0.00854 -0.01149
Cl18 0.00385 0.00510 0.00184
Cl19 0.00430 0.00257 -0.00103
Cl20 0.04434 -0.02564 -0.02152
Cl21 -0.00108 0.00027 -0.00042
Cl22 -0.00092 -0.00035 -0.00013
Cl23 -0.00165 0.00017 0.00042
Cl24 -0.00084 0.00000 -0.00076
Cl25 0.02990 -0.00982 0.02229
Cl26 0.00233 0.00333 0.00186
Cl27 -0.00121 0.00074 -0.00008
Cl28 -0.00153 0.00065 0.00036
Cl29 0.00110 -0.00050 -0.00043
Cl30 -0.00090 -0.00017 -0.00078
Cl31 -0.00076 0.00076 -0.00144
Cl32 -0.00245 -0.00081 0.00131
In1 -0.13972 0.05054 0.00398
In2 -0.04291 -0.00036 -0.01790
In3 0.00291 -0.00023 -0.00006
In4 0.00335 -0.00108 0.00103
In5 -0.01065 -0.00534 -0.00146
In6 -0.02857 -0.01201 0.00907
In7 0.00420 0.00086 -0.00011
In8 0.00419 -0.00002 0.00097
Te1 0.00656 -0.00142 0.00030
Te2 0.00360 -0.00418 -0.00050

In2 moved by 0.00110 0.00000 -0.01496; energy -93568.442976
Cl1 -0.03130 0.00671 -0.03436
Cl2 0.01558 0.01673 -0.00657
Cl3 0.00017 0.00027 -0.00032
Cl4 -0.00034 0.00024 -0.00016
Cl5 0.00060 0.00009 -0.00065
Cl6 0.00040 0.00138 0.00058
Cl7 0.00012 0.00020 0.00002
Cl8 0.00005 0.00014 0.00031
Cl9 0.00220 -0.00042 -0.00078
Cl10 -0.00149 -0.00018 0.00065
Cl11 0.00043 -0.00037 0.00018
Cl12 -0.00018 0.00021 0.00004
Cl13 0.00030 -0.00042 0.00091
Cl14 -0.00060 -0.00022 -0.00061
Cl15 0.01970 0.01197 -0.01349
Cl16 -0.03269 -0.00645 -0.03776
Cl17 0.00001 0.00325 0.00225
Cl18 0.01976 -0.01317 -0.01347
Cl19 0.00039 -0.00101 0.00063
Cl20 0.00045 -0.00314 0.00222
Cl21 0.00003 0.00000 -0.00037
Cl22 0.00027 0.00064 -0.00062
Cl23 -0.00011 -0.00038 0.00029
Cl24 0.00032 -0.00018 -0.00027
Cl25 0.01573 -0.01756 -0.00688
Cl26 0.00093 -0.00015 -0.00041
Cl27 -0.00018 0.00027 0.00011
Cl28 -0.00075 0.00014 0.00034
Cl29 0.00147 -0.00009 -0.00070
Cl30 -0.00103 -0.00039 -0.00038
Cl31 0.00067 0.00060 -0.00014
Cl32 -0.00143 -0.00011 0.00084
In1 0.01468 0.00052 -0.04803
In2 -0.01328 0.00132 0.14973
In3 0.00015 -0.00065 0.00111
In4 0.00085 0.00013 -0.00007
In5 -0.01207 0.00040 0.01054
In6 0.00087 -0.00071 -0.00456
In7 -0.00069 -0.00082 0.00063
In8 0.00026 0.00054 -0.00123
Te1 -0.00059 0.00251 -0.00028
Te2 0.00031 -0.00183 0.00071

In2 moved by -0.00110 0.00000 0.01496; energy -93568.442963
Cl1 0.03355 -0.00605 0.03737
Cl2 -0.01570 -0.01678 0.00734
Cl3 0.00010 0.00011 -0.00009
Cl4 0.00015 0.00028 0.00007
Cl5 -0.00082 0.00027 -0.00009
Cl6 -0.00018 -0.00115 -0.00068
Cl7 -0.00033 0.00004 0.00007
Cl8 0.00018 0.00023 0.00044
Cl9 0.00045 0.00048 -0.00074
Cl10 -0.00178 0.00029 0.00094
Cl11 0.00055 -0.00028 0.00032
Cl12 -0.00110 0.00127 0.00027
Cl13 -0.00067 0.00010 -0.00080
Cl14 0.00006 -0.00008 -0.00005
Cl15 -0.01961 -0.01193 0.01326
Cl16 0.03093 0.00687 0.03476
Cl17 -0.00028 -0.00288 -0.00185
Cl18 -0.01931 0.01257 0.01334
Cl19 -0.00016 0.00161 -0.00073
Cl20 0.00011 0.00338 -0.00170
Cl21 -0.00024 0.00061 0.00047
Cl22 -0.00083 -0.00039 0.00012
Cl23 -0.00010 0.00011 0.00000
Cl24 0.00025 -0.00043 -0.00058
Cl25 -0.01562 0.01783 0.00761
Cl26 -0.00057 -0.00017 0.00029
Cl27 -0.00013 0.00004 -0.00010
Cl28 0.00039 0.00025 -0.00025
Cl29 0.00179 0.00020 -0.00088
Cl30 0.00005 -0.00026 -0.00012
Cl31 0.00060 0.00088 -0.00017
Cl32 -0.00122 0.00017 0.00067
In1 -0.01522 0.00017 0.04731
In2 0.01280 -0.00232 -0.15059
In3 0.00040 0.00083 -0.00039
In4 -0.00038 0.00016 0.00100
In5 0.01220 -0.00068 -0.00969
In6 -0.00164 -0.00095 0.00426
In7 0.00145 -0.00085 -0.00033
In8 -0.00040 -0.00091 0.00037
Te1 0.00059 0.00074 0.00029
Te2 -0.00032 -0.00338 -0.00072

In2 moved by 0.00000 -0.01500 0.00000; energy -93568.442864
Cl1 0.00245 -0.00808 -0.00477
Cl2 -0.02969 -0.03159 0.00738
Cl3 0.00045 -0.00028 -0.00034
Cl4 0.00019 0.00077 -0.00012
Cl5 -0.00011 0.00539 -0.00368
Cl6 -0.00111 0.00564 0.00225
Cl7 -0.00052 -0.00037 0.00005
Cl8 -0.00022 0.00014 0.00056
Cl9 0.00151 -0.00086 -0.00120
Cl10 -0.00203 0.00043 0.00082
Cl11 0.00021 -0.00062 -0.00061
Cl12 -0.00121 0.00051 -0.00105
Cl13 -0.00155 -0.00129 0.00022
Cl14 0.00065 0.00073 -0.00021
Cl15 -0.02983 -0.03050 0.01674
Cl16 -0.00323 -0.00818 0.00417
Cl17 0.00057 0.00808 -0.00023
Cl18 0.03125 -0.03360 -0.01787
Cl19 0.00113 0.00564 -0.00224
Cl20 -0.00066 0.00782 0.00093
Cl21 -0.00049 -0.00012 -0.00062
Cl22 0.00032 -0.00086 -0.00051
Cl23 -0.00058 0.00028 0.00029
Cl24 0.00044 -0.00024 -0.00055
Cl25 0.03088 -0.03401 -0.00720
Cl26 0.00025 0.00494 0.00318
Cl27 -0.00006 0.00061 0.00042
Cl28 -0.00117 0.00130 0.00042
Cl29 0.00174 0.00047 -0.00104
Cl30 -0.00199 -0.00028 -0.00121
Cl31 0.00026 0.00074 -0.00088
Cl32 -0.00170 -0.00043 0.00086
In1 0.00010 -0.00062 -0.00079
In2 -0.00099 0.16478 0.00129
In3 -0.00088 -0.00036 -0.00049
In4 0.00012 -0.00253 0.00047
In5 -0.00043 -0.03729 0.00086
In6 -0.00015 -0.01860 -0.00029
In7 0.00122 0.00188 0.00015
In8 0.00206 0.00031 0.00047
Te1 0.00101 0.00417 0.00212
Te2 0.00177 -0.00392 0.00228

In2 moved by 0.00000 0.01500 0.00000; energy -93568.442875
Cl1 -0.00254 0.00857 0.00447
Cl2 0.03074 0.03224 -0.00756
Cl3 -0.00017 0.00066 -0.00007
Cl4 -0.00037 -0.00024 0.00003
Cl5 -0.00012 -0.00501 0.00291
Cl6 0.00133 -0.00541 -0.00234
Cl7 0.00030 0.00061 0.00004
Cl8 0.00044 0.00022 0.00020
Cl9 0.00114 0.00092 -0.00031
Cl10 -0.00124 -0.00032 0.00077
Cl11 0.00077 -0.00003 0.00111
Cl12 -0.00007 0.00096 0.00135
Cl13 0.00118 0.00096 -0.00012
Cl14 -0.00119 -0.00103 -0.00044
Cl15 0.02840 0.02927 -0.01584
Cl16 0.00381 0.00848 -0.00379
Cl17 -0.00084 -0.00766 0.00062
Cl18 -0.02916 0.03150 0.01653
Cl19 -0.00090 -0.00504 0.00213
Cl20 0.00121 -0.00755 -0.00040
Cl21 0.00027 0.00073 0.00073
Cl22 -0.00088 0.00110 0.00001
Cl23 0.00038 -0.00055 -0.00001
Cl24 0.00013 -0.00038 -0.00029
Cl25 -0.03206 0.03516 0.00898
Cl26 0.00012 -0.00524 -0.00328
Cl27 -0.00024 -0.00030 -0.00040
Cl28 0.00082 -0.00090 -0.00033
Cl29 0.00152 -0.00036 -0.00054
Cl30 0.00100 -0.00037 0.00071
Cl31 0.00101 0.00074 0.00057
Cl32 -0.00096 0.00048 0.00065
In1 -0.00065 0.00061 0.00008
In2 0.00053 -0.16316 -0.00225
In3 0.00142 0.00055 0.00120
In4 0.00035 0.00281 0.00046
In5 0.00055 0.03648 0.00001
In6 -0.00062 0.01691 -0.00002
In7 -0.00043 -0.00354 0.00016
In8 -0.00219 -0.00069 -0.00133
Te1 -0.00101 -0.00091 -0.00212
Te2 -0.00176 -0.00128 -0.00228

In2 moved by -0.01432 0.00445 -0.00001; energy -93568.443008
Cl1 -0.03051 0.00912 -0.02265
Cl2 -0.02548 -0.01559 0.00448
Cl3 0.00133 0.00072 -0.00038
Cl4 0.00079 0.00044 0.00032
Cl5 -0.00430 -0.00186 0.00037
Cl6 -0.00197 -0.00338 -0.00193
Cl7 0.00135 0.00060 0.00014
Cl8 0.00184 -0.00057 0.00061
Cl9 0.00313 -0.00219 -0.00182
Cl10 -0.00025 -0.00153 0.00012
Cl11 0.00191 -0.00115 0.00083
Cl12 0.00103 -0.00005 0.00166
Cl13 0.00158 0.00039 0.00043
Cl14 0.00026 0.00000 -0.00031
Cl15 -0.02656 -0.00828 0.01248
Cl16 -0.02781 -0.00438 -0.02544
Cl17 -0.00456 0.00097 -0.00155
Cl18 -0.04263 0.02648 0.02161
Cl19 -0.00262 0.00072 -0.00067
Cl20 -0.00347 -0.00494 -0.00179
Cl21 0.00199 -0.00059 0.00098
Cl22 0.00063 0.00117 -0.00036
Cl23 0.00123 -0.00062 -0.00016
Cl24 0.00114 -0.00029 -0.00010
Cl25 -0.04315 0.03734 0.00975
Cl26 -0.00409 -0.00091 -0.00109
Cl27 0.00024 0.00012 -0.00012
Cl28 0.00112 -0.00094 -0.00033
Cl29 0.00211 0.00020 -0.00095
Cl30 0.00094 -0.00045 0.00091
Cl31 0.00227 0.00066 0.00171
Cl32 0.00009 0.00118 0.00007
In1 0.04221 -0.00003 0.01727
In2 0.13738 -0.04921 -0.00339
In3 -0.00205 -0.00122 0.00031
In4 -0.00248 0.00105 0.00085
In5 0.02819 0.00997 -0.00923
In6 0.01037 0.00417 0.00187
In7 -0.00423 -0.00191 -0.00127
In8 -0.00528 0.00159 -0.00069
Te1 -0.00718 0.00324 -0.00143
Te2 -0.00455 -0.00006 -0.00111

In2 moved by 0.01432 -0.00445 0.00001; energy -93568.443000
Cl1 0.03084 -0.00846 0.02362
Cl2 0.02491 0.01540 -0.00382
Cl3 -0.00106 -0.00033 -0.00002
Cl4 -0.00098 0.00008 -0.00041
Cl5 0.00409 0.00224 -0.00112
Cl6 0.00219 0.00363 0.00184
Cl7 -0.00157 -0.00036 -0.00005
Cl8 -0.00161 0.00093 0.00015
Cl9 -0.00048 0.00226 0.00030
Cl10 -0.00301 0.00164 0.00147
Cl11 -0.00092 0.00051 -0.00033
Cl12 -0.00232 0.00153 -0.00137
Cl13 -0.00196 -0.00072 -0.00033
Cl14 -0.00081 -0.00031 -0.00036
Cl15 0.02695 0.00828 -0.01243
Cl16 0.02795 0.00459 0.02447
Cl17 0.00428 -0.00056 0.00194
Cl18 0.04445 -0.02925 -0.02314
Cl19 0.00285 -0.00013 0.00057
Cl20 0.00402 0.00519 0.00230
Cl21 -0.00219 0.00119 -0.00086
Cl22 -0.00120 -0.00092 -0.00014
Cl23 -0.00144 0.00035 0.00045
Cl24 -0.00058 -0.00033 -0.00074
Cl25 0.04211 -0.03528 -0.00772
Cl26 0.00447 0.00059 0.00097
Cl27 -0.00055 0.00019 0.00013
Cl28 -0.00148 0.00132 0.00043
Cl29 0.00116 -0.00008 -0.00064
Cl30 -0.00192 -0.00019 -0.00141
Cl31 -0.00099 0.00081 -0.00202
Cl32 -0.00275 -0.00112 0.00145
In1 -0.04266 0.00013 -0.01788
In2 -0.13789 0.04961 0.00234
In3 0.00260 0.00140 0.00041
In4 0.00295 -0.00075 0.00008
In5 -0.02816 -0.01035 0.01011
In6 -0.01114 -0.00585 -0.00217
In7 0.00499 0.00023 0.00154
In8 0.00513 -0.00195 -0.00015
Te1 0.00719 0.00000 0.00146
Te2 0.00455 -0.00517 0.00110

In5 moved by 0.00110 0.00000 -0.01496; energy -93568.442971
Cl1 0.00081 0.00028 -0.00033
Cl2 0.00002 -0.00161 0.00114
Cl3 0.00021 0.00010 -0.00033
Cl4 -0.00015 0.00031 -0.00011
Cl5 -0.03042 -0.00688 -0.03391
Cl6 0.01593 -0.01779 -0.00721
Cl7 -0.00005 -0.00002 0.00023
Cl8 -0.00011 0.00019 0.00027
Cl9 0.00100 0.00051 -0.00049
Cl10 -0.00143 -0.00003 0.00065
Cl11 0.00061 -0.00016 0.00073
Cl12 -0.00019 0.00089 0.00025
Cl13 -0.00020 -0.00028 0.00016
Cl14 -0.00012 0.00015 -0.00076
Cl15 0.01923 -0.01196 -0.01304
Cl16 0.00091 0.00008 -0.00025
Cl17 0.00008 -0.00306 0.00213
Cl18 0.02038 0.01272 -0.01389
Cl19 0.01628 0.01777 -0.00740
Cl20 0.00038 0.00310 0.00233
Cl21 -0.00044 0.00035 -0.00024
Cl22 0.00033 -0.00044 -0.00064
Cl23 -0.00012 0.00012 0.00029
Cl24 0.00052 -0.00038 -0.00044
Cl25 0.00057 0.00114 0.00095
Cl26 -0.03247 0.00617 -0.03686
Cl27 0.00030 0.00043 0.00089
Cl28 -0.00077 0.00022 0.00034
Cl29 0.00185 0.00036 -0.00104
Cl30 -0.00066 -0.00052 0.00014
Cl31 0.00061 0.00090 -0.00040
Cl32 -0.00143 0.00001 0.00088
In1 0.00092 0.00021 -0.00479
In2 -0.01237 0.00056 0.00966
In3 -0.00086 0.00004 0.00085
In4 0.00059 -0.00060 -0.00033
In5 -0.01461 0.00002 0.14936
In6 0.01458 -0.00077 -0.04800
In7 0.00020 0.00000 0.00090
In8 0.00051 -0.00013 -0.00098
Te1 0.00025 0.00090 -0.00074
Te2 -0.00067 -0.00290 0.00005

In5 moved by -0.00110 0.00000 0.01496; energy -93568.442984
Cl1 -0.00062 0.00023 0.00044
Cl2 -0.00059 0.00100 -0.00030
Cl3 0.00007 0.00029 -0.00008
Cl4 -0.00003 0.00021 0.00001
Cl5 0.03223 0.00715 0.03607
Cl6 -0.01530 0.01747 0.00706
Cl7 -0.00017 0.00026 -0.00014
Cl8 0.00034 0.00017 0.00049
Cl9 0.00167 -0.00046 -0.00103
Cl10 -0.00184 0.00014 0.00094
Cl11 0.00037 -0.00049 -0.00023
Cl12 -0.00109 0.00059 0.00006
Cl13 -0.00018 -0.00005 -0.00005
Cl14 -0.00042 -0.00046 0.00010
Cl15 -0.01909 0.01266 0.01278
Cl16 -0.00061 0.00023 0.00022
Cl17 -0.00035 0.00346 -0.00174
Cl18 -0.01988 -0.01261 0.01373
Cl19 -0.01651 -0.01776 0.00737
Cl20 0.00017 -0.00284 -0.00181
Cl21 0.00021 0.00026 0.00035
Cl22 -0.00089 0.00068 0.00013
Cl23 -0.00009 -0.00038 0.00000
Cl24 0.00005 -0.00024 -0.00041
Cl25 -0.00002 -0.00143 -0.00028
Cl26 0.03080 -0.00661 0.03385
Cl27 -0.00061 -0.00011 -0.00087
Cl28 0.00041 0.00018 -0.00024
Cl29 0.00140 -0.00025 -0.00055
Cl30 -0.00032 -0.00013 -0.00065
Cl31 0.00066 0.00058 0.00009
Cl32 -0.00123 0.00005 0.00064
In1 -0.00147 -0.00004 0.00407
In2 0.01189 -0.00036 -0.01058
In3 0.00140 0.00013 -0.00013
In4 -0.00011 0.00088 0.00126
In5 0.01472 0.00087 -0.14851
In6 -0.01535 -0.00142 0.04770
In7 0.00058 -0.00166 -0.00059
In8 -0.00064 -0.00024 0.00012
Te1 -0.00025 0.00236 0.00075
Te2 0.00068 -0.00230 -0.00006

In5 moved by 0.00000 -0.01500 0.00000; energy -93568.442859
Cl1 0.00025 0.00539 0.00329
Cl2 0.00091 0.00508 -0.00179
Cl3 -0.00023 -0.00026 -0.00006
Cl4 0.00019 0.00020 -0.00024
Cl5 -0.00366 -0.00834 0.00332
Cl6 0.03282 -0.03548 -0.00854
Cl7 -0.00030 0.00016 0.00019
Cl8 -0.00026 0.00072 0.00043
Cl9 0.00271 -0.00137 -0.00149
Cl10 -0.00159 -0.00034 0.00076
Cl11 0.00040 -0.00099 -0.00050
Cl12 0.00021 0.00001 0.00099
Cl13 -0.00033 0.00029 -0.00037
Cl14 0.00006 -0.00060 0.00035
Cl15 0.02937 -0.03091 -0.01619
Cl16 0.00022 0.00531 -0.00327
Cl17 -0.00095 0.00784 0.00084
Cl18 -0.02838 -0.02974 0.01630
Cl19 -0.03256 -0.03408 0.00907
Cl20 0.00118 0.00800 -0.00024
Cl21 -0.00116 0.00120 -0.00011
Cl22 -0.00090 -0.00092 0.00001
Cl23 0.00035 0.00028 0.00001
Cl24 0.00066 -0.00075 -0.00044
Cl25 -0.00077 0.00533 0.00256
Cl26 0.00353 -0.00850 -0.00406
Cl27 0.00116 -0.00096 -0.00017
Cl28 0.00078 0.00132 -0.00031
Cl29 0.00020 -0.00177 0.00001
Cl30 -0.00100 -0.00160 -0.00020
Cl31 0.00100 0.00004 0.00117
Cl32 -0.00115 -0.00020 0.00076
In1 -0.00039 -0.01762 -0.00053
In2 -0.00106 -0.03652 0.00001
In3 -0.00037 0.00277 0.00035
In4 -0.00177 0.00065 -0.00041
In5 0.00026 0.16541 0.00004
In6 -0.00051 -0.00084 -0.00065
In7 0.00171 -0.00124 0.00108
In8 0.00027 -0.00292 -0.00046
Te1 -0.00296 0.00462 -0.00134
Te2 0.00205 0.00134 -0.00015

In5 moved by 0.00000 0.01500 0.00000; energy -93568.442847
Cl1 -0.00007 -0.00489 -0.00321
Cl2 -0.00148 -0.00568 0.00264
Cl3 0.00051 0.00065 -0.00035
Cl4 -0.00037 0.00032 0.00015
Cl5 0.00316 0.00872 -0.00447
Cl6 -0.03087 0.03424 0.00733
Cl7 0.00009 0.00008 -0.00010
Cl8 0.00049 -0.00035 0.00032
Cl9 -0.00006 0.00143 -0.00003
Cl10 -0.00168 0.00045 0.00083
Cl11 0.00059 0.00034 0.00101
Cl12 -0.00149 0.00147 -0.00068
Cl13 -0.00004 -0.00061 0.00048
Cl14 -0.00060 0.00029 -0.00100
Cl15 -0.03089 0.03312 0.01711
Cl16 0.00008 -0.00502 0.00326
Cl17 0.00069 -0.00748 -0.00046
Cl18 0.03039 0.03112 -0.01761
Cl19 0.03110 0.03332 -0.00808
Cl20 -0.00062 -0.00778 0.00077
Cl21 0.00094 -0.00060 0.00022
Cl22 0.00034 0.00117 -0.00051
Cl23 -0.00055 -0.00055 0.00028
Cl24 -0.00010 0.00013 -0.00041
Cl25 0.00132 -0.00563 -0.00190
Cl26 -0.00288 0.00820 0.00435
Cl27 -0.00147 0.00128 0.00018
Cl28 -0.00114 -0.00093 0.00040
Cl29 0.00306 0.00188 -0.00160
Cl30 0.00000 0.00095 -0.00030
Cl31 0.00028 0.00143 -0.00148
Cl32 -0.00151 0.00026 0.00076
In1 -0.00018 0.01782 -0.00018
In2 0.00059 0.03724 -0.00095
In3 0.00094 -0.00260 0.00038
In4 0.00225 -0.00035 0.00134
In5 -0.00011 -0.16699 0.00086
In6 -0.00028 -0.00065 0.00034
In7 -0.00092 -0.00043 -0.00077
In8 -0.00039 0.00254 -0.00040
Te1 0.00296 -0.00138 0.00134
Te2 -0.00205 -0.00655 0.00014

In5 moved by -0.01432 0.00445 -0.00001; energy -93568.443010
Cl1 -0.00411 -0.00064 -0.00097
Cl2 -0.00313 0.00003 -0.00017
Cl3 0.00157 -0.00026 -0.00047
Cl4 0.00138 0.00103 0.00024
Cl5 -0.02787 -0.00420 -0.02443
Cl6 -0.04143 0.03556 0.00785
Cl7 0.00084 0.00010 0.00037
Cl8 0.00134 -0.00032 0.00080
Cl9 0.00167 -0.00010 -0.00087
Cl10 -0.00020 -0.00117 0.00015
Cl11 0.00208 -0.00026 0.00198
Cl12 0.00047 0.00083 0.00145
Cl13 0.00033 -0.00035 0.00015
Cl14 0.00162 0.00100 0.00024
Cl15 -0.04444 0.02900 0.02238
Cl16 -0.00415 -0.00198 0.00073
Cl17 -0.00397 -0.00494 -0.00183
Cl18 -0.02641 -0.00850 0.01255
Cl19 -0.02459 -0.01587 0.00449
Cl20 -0.00407 0.00059 -0.00153
Cl21 0.00106 -0.00039 0.00014
Cl22 0.00104 -0.00039 -0.00053
Cl23 0.00098 0.00020 -0.00008
Cl24 0.00160 -0.00047 -0.00037
Cl25 -0.00187 -0.00381 -0.00159
Cl26 -0.02998 0.00888 -0.02297
Cl27 0.00083 0.00026 0.00052
Cl28 0.00060 0.00076 -0.00013
Cl29 0.00369 0.00205 -0.00179
Cl30 0.00179 0.00087 0.00114
Cl31 0.00207 0.00154 0.00055
Cl32 0.00017 0.00177 -0.00003
In1 0.01051 0.00548 0.00176
In2 0.02810 0.01062 -0.01017
In3 -0.00392 -0.00028 -0.00097
In4 -0.00374 -0.00205 0.00071
In5 0.13670 -0.04943 -0.00334
In6 0.04165 -0.00098 0.01730
In7 -0.00286 0.00091 -0.00049
In8 -0.00311 0.00031 -0.00008
Te1 -0.00460 -0.00135 -0.00094
Te2 -0.00763 -0.00404 -0.00173

In5 moved by 0.01432 -0.00445 0.00001; energy -93568.443014
Cl1 0.00428 0.00116 0.00108
Cl2 0.00256 -0.00063 0.00102
Cl3 -0.00130 0.00064 0.00006
Cl4 -0.00156 -0.00050 -0.00033
Cl5 0.02784 0.00468 0.02463
Cl6 0.04321 -0.03768 -0.00930
Cl7 -0.00106 0.00014 -0.00028
Cl8 -0.00112 0.00068 -0.00004
Cl9 0.00099 0.00014 -0.00065
Cl10 -0.00307 0.00127 0.00144
Cl11 -0.00109 -0.00040 -0.00148
Cl12 -0.00174 0.00064 -0.00115
Cl13 -0.00070 0.00003 -0.00005
Cl14 -0.00214 -0.00129 -0.00089
Cl15 0.04315 -0.02610 -0.02125
Cl16 0.00444 0.00228 -0.00075
Cl17 0.00371 0.00532 0.00223
Cl18 0.02657 0.00861 -0.01298
Cl19 0.02486 0.01608 -0.00442
Cl20 0.00464 -0.00036 0.00205
Cl21 -0.00128 0.00100 -0.00003
Cl22 -0.00160 0.00063 0.00002
Cl23 -0.00119 -0.00047 0.00037
Cl24 -0.00103 -0.00015 -0.00048
Cl25 0.00241 0.00349 0.00225
Cl26 0.03021 -0.00933 0.02202
Cl27 -0.00115 0.00007 -0.00050
Cl28 -0.00096 -0.00036 0.00022
Cl29 -0.00045 -0.00195 0.00020
Cl30 -0.00279 -0.00152 -0.00164
Cl31 -0.00080 -0.00007 -0.00086
Cl32 -0.00283 -0.00171 0.00155
In1 -0.01106 -0.00530 -0.00248
In2 -0.02846 -0.01033 0.00922
In3 0.00447 0.00045 0.00166
In4 0.00421 0.00231 0.00023
In5 -0.13653 0.04890 0.00431
In6 -0.04251 -0.00061 -0.01771
In7 0.00363 -0.00257 0.00079
In8 0.00299 -0.00068 -0.00077
Te1 0.00459 0.00461 0.00095
Te2 0.00766 -0.00114 0.00173

In6 moved by 0.00110 0.00000 -0.01496; energy -93568.442964
Cl1 0.00041 0.00156 0.00074
Cl2 0.00045 -0.00029 0.00001
Cl3 0.00011 -0.00003 -0.00006
Cl4 0.00014 0.00033 -0.00007
Cl5 0.01633 0.01830 -0.00782
Cl6 -0.03142 0.00768 -0.03624
Cl7 -0.00035 0.00011 -0.00008
Cl8 0.00016 0.00032 0.00055
Cl9 0.00115 0.00019 -0.00066
Cl10 -0.00173 0.00017 0.00090
Cl11 0.00058 -0.00017 0.00036
Cl12 -0.00140 0.00080 -0.00008
Cl13 -0.00052 -0.00021 -0.00023
Cl14 0.00018 -0.00043 0.00053
Cl15 0.00030 -0.00285 0.00200
Cl16 0.00042 -0.00114 0.00063
Cl17 0.01890 -0.01147 -0.01252
Cl18 0.00028 0.00313 0.00177
Cl19 -0.03284 -0.00623 -0.03718
Cl20 0.01913 0.01216 -0.01237
Cl21 -0.00013 0.00043 0.00017
Cl22 -0.00088 0.00011 0.00004
Cl23 -0.00005 -0.00005 0.00001
Cl24 0.00023 -0.00036 -0.00048
Cl25 0.00095 -0.00009 0.00003
Cl26 0.01628 -0.01745 -0.00737
Cl27 0.00001 -0.00017 -0.00044
Cl28 0.00043 0.00076 -0.00033
Cl29 0.00227 0.00038 -0.00081
Cl30 0.00025 0.00033 -0.00023
Cl31 0.00059 0.00084 -0.00028
Cl32 -0.00115 0.00033 0.00057
In1 -0.01224 -0.00032 0.00949
In2 0.00100 0.00000 -0.00487
In3 0.00062 0.00083 -0.00042
In4 -0.00090 0.00021 0.00094
In5 0.01499 -0.00042 -0.04743
In6 -0.01310 -0.00253 0.15093
In7 0.00098 -0.00091 -0.00038
In8 -0.00023 -0.00101 0.00032
Te1 0.00039 0.00065 0.00098
Te2 -0.00062 -0.00346 -0.00062

In6 moved by -0.00110 0.00000 0.01496; energy -93568.442960
Cl1 -0.00023 -0.00105 -0.00065
Cl2 -0.00101 -0.00032 0.00084
Cl3 0.00016 0.00042 -0.00035
Cl4 -0.00032 0.00019 -0.00003
Cl5 -0.01612 -0.01735 0.00699
Cl6 0.03374 -0.00737 0.03925
Cl7 0.00013 0.00013 0.00017
Cl8 0.00006 0.00004 0.00020
Cl9 0.00151 -0.00013 -0.00085
Cl10 -0.00154 -0.00006 0.00069
Cl11 0.00041 -0.00048 0.00014
Cl12 0.00013 0.00068 0.00039
Cl13 0.00014 -0.00011 0.00034
Cl14 -0.00072 0.00012 -0.00119
Cl15 0.00005 0.00323 -0.00208
Cl16 -0.00011 0.00144 -0.00064
Cl17 -0.01892 0.01153 0.01307
Cl18 -0.00006 -0.00341 -0.00207
Cl19 0.03100 0.00695 0.03416
Cl20 -0.01877 -0.01220 0.01271
Cl21 -0.00009 0.00018 -0.00006
Cl22 0.00032 0.00014 -0.00055
Cl23 -0.00015 -0.00022 0.00027
Cl24 0.00034 -0.00026 -0.00037
Cl25 -0.00042 -0.00022 0.00062
Cl26 -0.01637 0.01771 0.00734
Cl27 -0.00031 0.00048 0.00045
Cl28 -0.00079 -0.00036 0.00043
Cl29 0.00099 -0.00027 -0.00078
Cl30 -0.00125 -0.00098 -0.00027
Cl31 0.00068 0.00063 -0.00003
Cl32 -0.00151 -0.00027 0.00095
In1 0.01168 0.00059 -0.01021
In2 -0.00148 0.00030 0.00394
In3 -0.00007 -0.00065 0.00114
In4 0.00137 0.00008 -0.00001
In5 -0.01486 0.00056 0.04828
In6 0.01226 -0.00045 -0.15141
In7 -0.00020 -0.00075 0.00069
In8 0.00011 0.00063 -0.00117
Te1 -0.00039 0.00261 -0.00098
Te2 0.00062 -0.00174 0.00063

In6 moved by 0.00000 -0.01500 0.00000; energy -93568.442881
Cl1 -0.00075 0.00560 0.00229
Cl2 -0.00038 0.00489 -0.00282
Cl3 -0.00016 0.00062 -0.00010
Cl4 -0.00033 -0.00017 0.00000
Cl5 -0.03100 -0.03333 0.00715
Cl6 0.00401 -0.00858 -0.00371
Cl7 0.00037 0.00071 0.00000
Cl8 0.00044 0.00020 0.00027
Cl9 0.00094 0.00080 -0.00033
Cl10 -0.00122 -0.00032 0.00065
Cl11 0.00087 -0.00014 0.00106
Cl12 0.00044 0.00104 0.00104
Cl13 0.00100 0.00078 0.00024
Cl14 -0.00145 -0.00123 -0.00013
Cl15 -0.00058 0.00799 0.00043
Cl16 0.00135 0.00569 -0.00223
Cl17 0.02910 -0.03001 -0.01594
Cl18 0.00098 0.00756 -0.00070
Cl19 -0.00278 -0.00798 0.00426
Cl20 -0.03062 -0.03276 0.01703
Cl21 0.00016 0.00072 0.00051
Cl22 -0.00111 0.00125 0.00007
Cl23 0.00038 -0.00062 -0.00003
Cl24 0.00011 -0.00039 -0.00021
Cl25 0.00032 0.00497 0.00361
Cl26 0.03108 -0.03289 -0.00771
Cl27 -0.00036 -0.00030 -0.00065
Cl28 0.00057 -0.00084 -0.00025
Cl29 0.00202 -0.00017 -0.00074
Cl30 0.00028 -0.00021 0.00075
Cl31 0.00086 0.00066 0.00039
Cl32 -0.00097 0.00047 0.00071
In1 0.00000 -0.03694 -0.00091
In2 -0.00051 -0.01762 -0.00037
In3 0.00190 0.00059 0.00121
In4 0.00052 0.00286 0.00047
In5 -0.00017 -0.00037 0.00074
In6 -0.00055 0.16348 -0.00121
In7 -0.00033 -0.00359 0.00018
In8 -0.00176 -0.00059 -0.00139
Te1 -0.00095 -0.00044 -0.00193
Te2 -0.00175 -0.00138 -0.00172

In6 moved by 0.00000 0.01500 0.00000; energy -93568.442863
Cl1 0.00093 -0.00509 -0.00219
Cl2 -0.00019 -0.00548 0.00366
Cl3 0.00044 -0.00023 -0.00031
Cl4 0.00015 0.00069 -0.00009
Cl5 0.03247 0.03510 -0.00901
Cl6 -0.00407 0.00882 0.00321
Cl7 -0.00059 -0.00047 0.00009
Cl8 -0.00021 0.00016 0.00048
Cl9 0.00171 -0.00074 -0.00118
Cl10 -0.00205 0.00042 0.00093
Cl11 0.00012 -0.00051 -0.00056
Cl12 -0.00172 0.00044 -0.00073
Cl13 -0.00137 -0.00110 -0.00013
Cl14 0.00091 0.00092 -0.00054
Cl15 0.00093 -0.00756 -0.00051
Cl16 -0.00104 -0.00539 0.00221
Cl17 -0.02761 0.02880 0.01539
Cl18 -0.00077 -0.00780 0.00039
Cl19 0.00328 0.00857 -0.00397
Cl20 0.02930 0.03118 -0.01552
Cl21 -0.00038 -0.00011 -0.00040
Cl22 0.00055 -0.00100 -0.00058
Cl23 -0.00059 0.00035 0.00032
Cl24 0.00046 -0.00023 -0.00064
Cl25 0.00021 -0.00526 -0.00293
Cl26 -0.03238 0.03391 0.00868
Cl27 0.00006 0.00062 0.00067
Cl28 -0.00093 0.00123 0.00034
Cl29 0.00124 0.00028 -0.00084
Cl30 -0.00126 -0.00043 -0.00125
Cl31 0.00042 0.00081 -0.00070
Cl32 -0.00169 -0.00041 0.00081
In1 -0.00056 0.03668 0.00018
In2 0.00003 0.01789 -0.00057
In3 -0.00135 -0.00042 -0.00048
In4 -0.00004 -0.00256 0.00045
In5 0.00028 -0.00018 0.00012
In6 -0.00015 -0.16390 0.00090
In7 0.00111 0.00193 0.00013
In8 0.00163 0.00022 0.00053
Te1 0.00095 0.00367 0.00193
Te2 0.00174 -0.00383 0.00172

In6 moved by -0.01432 0.00445 -0.00001; energy -93568.443006
Cl1 -0.00213 -0.00345 -0.00194
Cl2 -0.00463 -0.00275 0.00142
Cl3 0.00124 -0.00043 -0.00048
Cl4 0.00127 0.00083 -0.00005
Cl5 -0.02458 -0.01546 0.00371
Cl6 -0.02975 0.01028 -0.02287
Cl7 0.00074 0.00014 0.00051
Cl8 0.00095 0.00006 0.00075
Cl9 0.00197 -0.00044 -0.00110
Cl10 -0.00039 -0.00091 0.00017
Cl11 0.00187 -0.00030 0.00164
Cl12 0.00014 0.00074 0.00087
Cl13 0.00027 -0.00009 0.00002
Cl14 0.00143 0.00045 0.00007
Cl15 -0.00366 -0.00497 -0.00207
Cl16 -0.00268 0.00054 -0.00064
Cl17 -0.04317 0.02439 0.02104
Cl18 -0.00410 0.00025 -0.00185
Cl19 -0.02851 -0.00392 -0.02599
Cl20 -0.02571 -0.00855 0.01206
Cl21 0.00024 0.00018 -0.00012
Cl22 0.00091 -0.00111 -0.00058
Cl23 0.00118 0.00056 -0.00003
Cl24 0.00194 -0.00085 -0.00025
Cl25 -0.00401 -0.00104 -0.00083
Cl26 -0.04443 0.03703 0.01003
Cl27 0.00182 -0.00064 0.00095
Cl28 0.00076 0.00133 -0.00009
Cl29 0.00345 0.00251 -0.00192
Cl30 0.00091 0.00055 0.00064
Cl31 0.00191 0.00164 0.00009
Cl32 -0.00014 0.00141 0.00008
In1 0.02811 0.01193 -0.00951
In2 0.01066 0.00563 0.00150
In3 -0.00453 0.00161 0.00016
In4 -0.00421 -0.00146 -0.00090
In5 0.04222 -0.00030 0.01779
In6 0.13741 -0.04959 -0.00185
In7 -0.00210 0.00068 0.00052
In8 -0.00240 -0.00133 -0.00053
Te1 -0.00390 -0.00006 -0.00001
Te2 -0.00640 -0.00508 -0.00040

In6 moved by 0.01432 -0.00445 0.00001; energy -93568.443002
Cl1 0.00231 0.00398 0.00204
Cl2 0.00408 0.00214 -0.00057
Cl3 -0.00097 0.00082 0.00007
Cl4 -0.00145 -0.00031 -0.00005
Cl5 0.02430 0.01622 -0.00463
Cl6 0.03007 -0.00993 0.02362
Cl7 -0.00096 0.00010 -0.00042
Cl8 -0.00073 0.00031 0.00000
Cl9 0.00069 0.00050 -0.00042
Cl10 -0.00287 0.00102 0.00142
Cl11 -0.00088 -0.00035 -0.00114
Cl12 -0.00141 0.00074 -0.00055
Cl13 -0.00065 -0.00023 0.00008
Cl14 -0.00197 -0.00076 -0.00073
Cl15 0.00400 0.00536 0.00197
Cl16 0.00299 -0.00024 0.00062
Cl17 0.04464 -0.02645 -0.02189
Cl18 0.00429 -0.00050 0.00155
Cl19 0.02853 0.00442 0.02488
Cl20 0.02636 0.00847 -0.01144
Cl21 -0.00047 0.00043 0.00023
Cl22 -0.00148 0.00135 0.00008
Cl23 -0.00138 -0.00082 0.00032
Cl24 -0.00137 0.00023 -0.00059
Cl25 0.00456 0.00074 0.00148
Cl26 0.04313 -0.03498 -0.00872
Cl27 -0.00210 0.00094 -0.00092
Cl28 -0.00112 -0.00093 0.00019
Cl29 -0.00019 -0.00241 0.00034
Cl30 -0.00190 -0.00120 -0.00115
Cl31 -0.00064 -0.00017 -0.00039
Cl32 -0.00251 -0.00135 0.00144
In1 -0.02878 -0.01177 0.00882
In2 -0.01114 -0.00535 -0.00243
In3 0.00507 -0.00141 0.00058
In4 0.00468 0.00174 0.00180
In5 -0.04199 -0.00014 -0.01682
In6 -0.13820 0.04800 0.00147
In7 0.00288 -0.00234 -0.00021
In8 0.00229 0.00095 -0.00032
Te1 0.00389 0.00332 0.00000
Te2 0.00640 -0.00011 0.00041

Te1 moved by -0.01432 0.00445 -0.00001; energy -93568.442424
Cl1 0.00282 -0.00097 0.00113
Cl2 0.00202 -0.00024 0.00152
Cl3 0.00106 0.00037 -0.00023
Cl4 0.00188 0.00138 0.00022
Cl5 0.00096 0.00120 -0.00088
Cl6 0.00051 0.00051 0.00001
Cl7 0.00153 0.00001 0.00047
Cl8 0.00185 -0.00095 0.00046
Cl9 -0.08977 0.09340 0.04561
Cl10 -0.00904 0.00676 0.00254
Cl11 -0.02450 0.00662 -0.01557
Cl12 -0.03737 0.02038 -0.02035
Cl13 0.00167 0.00002 0.00058
Cl14 0.00165 0.00075 0.00009
Cl15 0.00255 0.00092 -0.00068
Cl16 0.00234 0.00061 0.00033
Cl17 0.00067 -0.00116 0.00023
Cl18 0.00283 0.00146 -0.00105
Cl19 0.00156 0.00086 0.00049
Cl20 0.00166 -0.00059 0.00000
Cl21 0.00181 -0.00052 0.00047
Cl22 0.00115 0.00021 -0.00052
Cl23 0.00265 -0.00023 -0.00063
Cl24 0.00148 -0.00028 0.00020
Cl25 0.00269 -0.00144 0.00057
Cl26 0.00162 0.00000 0.00059
Cl27 0.00163 -0.00002 0.00045
Cl28 0.00211 0.00004 -0.00057
Cl29 -0.00628 -0.00734 0.00153
Cl30 -0.01981 -0.00265 -0.01350
Cl31 -0.03244 -0.00863 -0.01837
Cl32 -0.05308 -0.03505 0.02219
In1 -0.00665 0.00373 -0.00110
In2 -0.00786 0.00036 -0.00187
In3 -0.00471 -0.00194 0.00030
In4 -0.00592 -0.00157 -0.00029
In5 -0.00476 -0.00391 0.00052
In6 -0.00385 -0.00113 0.00026
In7 -0.00450 0.00068 -0.00013
In8 -0.00618 0.00175 -0.00086
Te1 0.21345 -0.07025 -0.02721
Te2 0.06058 -0.00312 0.02303

Te1 moved by 0.01432 -0.00445 0.00001; energy -93568.442435
Cl1 -0.00260 0.00148 -0.00102
Cl2 -0.00260 -0.00038 -0.00067
Cl3 -0.00078 0.00002 -0.00018
Cl4 -0.00207 -0.00087 -0.00032
Cl5 -0.00118 -0.00083 0.00013
Cl6 -0.00030 -0.00027 -0.00010
Cl7 -0.00174 0.00023 -0.00038
Cl8 -0.00164 0.00133 0.00029
Cl9 0.08822 -0.08776 -0.04387
Cl10 0.00584 -0.00675 -0.00103
Cl11 0.02610 -0.00792 0.01592
Cl12 0.03575 -0.01911 0.01965
Cl13 -0.00204 -0.00034 -0.00047
Cl14 -0.00218 -0.00105 -0.00075
Cl15 -0.00219 -0.00052 0.00059
Cl16 -0.00203 -0.00030 -0.00036
Cl17 -0.00094 0.00154 0.00018
Cl18 -0.00262 -0.00172 0.00075
Cl19 -0.00133 -0.00025 -0.00060
Cl20 -0.00110 0.00084 0.00051
Cl21 -0.00204 0.00114 -0.00036
Cl22 -0.00171 0.00004 0.00001
Cl23 -0.00285 -0.00004 0.00092
Cl24 -0.00089 -0.00034 -0.00104
Cl25 -0.00215 0.00113 0.00010
Cl26 -0.00125 -0.00032 -0.00070
Cl27 -0.00194 0.00033 -0.00043
Cl28 -0.00246 0.00035 0.00066
Cl29 0.00952 0.00737 -0.00306
Cl30 0.01880 0.00185 0.01313
Cl31 0.03416 0.01003 0.01911
Cl32 0.05078 0.03633 -0.02125
In1 0.00608 -0.00353 0.00040
In2 0.00737 -0.00007 0.00092
In3 0.00525 0.00212 0.00040
In4 0.00638 0.00188 0.00122
In5 0.00489 0.00352 0.00033
In6 0.00308 -0.00054 -0.00056
In7 0.00528 -0.00236 0.00043
In8 0.00606 -0.00212 0.00001
Te1 -0.21010 0.06764 0.02477
Te2 -0.06083 -0.00177 -0.02328

Te1 moved by 0.00110 0.00000 -0.01496; energy -93568.442764
Cl1 0.00030 -0.00063 -0.00091
Cl2 -0.00139 -0.00083 0.00041
Cl3 -0.00030 -0.00006 -0.00009
Cl4 0.00010 0.00114 -0.00100
Cl5 0.00078 0.00128 -0.00058
Cl6 -0.00064 0.00058 0.00000
Cl7 -0.00086 -0.00034 0.00009
Cl8 0.00099 -0.00090 0.00018
Cl9 0.03663 -0.04127 -0.03943
Cl10 -0.00641 0.00594 0.00507
Cl11 0.00814 -0.00080 0.00452
Cl12 -0.02798 0.01903 -0.03100
Cl13 -0.00002 -0.00034 -0.00014
Cl14 -0.00025 -0.00006 0.00000
Cl15 0.00034 -0.00006 -0.00009
Cl16 0.00018 -0.00014 -0.00010
Cl17 -0.00058 0.00045 0.00032
Cl18 0.00188 -0.00062 0.00031
Cl19 0.00045 0.00063 0.00022
Cl20 0.00009 0.00029 0.00023
Cl21 0.00022 -0.00001 0.00032
Cl22 -0.00047 -0.00004 -0.00027
Cl23 0.00168 0.00034 0.00060
Cl24 -0.00080 0.00021 -0.00043
Cl25 0.00030 -0.00025 0.00067
Cl26 0.00035 0.00002 -0.00025
Cl27 -0.00013 0.00045 -0.00008
Cl28 -0.00002 0.00045 0.00000
Cl29 -0.00317 -0.00586 0.00350
Cl30 0.00704 -0.00005 0.00422
Cl31 -0.02520 -0.01767 -0.02879
Cl32 0.03514 0.04269 -0.03817
In1 0.00018 0.00101 0.00067
In2 -0.00056 0.00219 -0.00074
In3 0.00073 -0.00082 0.00137
In4 -0.00009 -0.00189 0.00020
In5 -0.00092 -0.00130 -0.00042
In6 -0.00067 -0.00270 0.00079
In7 0.00011 0.00101 0.00108
In8 -0.00104 0.00093 -0.00126
Te1 -0.04348 0.00072 0.17540
Te2 0.01933 -0.00270 -0.05641

Te2 moved by -0.01432 0.00445 -0.00001; energy -93568.442435
Cl1 0.00157 -0.00049 -0.00011
Cl2 0.00044 -0.00031 0.00055
Cl3 0.00232 -0.00157 -0.00077
Cl4 0.00050 0.00006 -0.00014
Cl5 0.00239 0.00134 0.00037
Cl6 0.00220 -0.00040 0.00100
Cl7 0.00246 0.00142 0.00154
Cl8 0.00310 -0.00029 0.00146
Cl9 -0.00611 0.00680 0.00112
Cl10 -0.08905 0.08856 0.04388
Cl11 -0.03538 0.01936 -0.01904
Cl12 -0.02570 0.00776 -0.01555
Cl13 0.00226 0.00099 0.00020
Cl14 0.00098 -0.00018 0.00033
Cl15 0.00217 -0.00039 -0.00051
Cl16 0.00170 0.00034 0.00049
Cl17 0.00116 0.00111 0.00000
Cl18 0.00200 -0.00139 -0.00080
Cl19 0.00227 0.00117 0.00027
Cl20 0.00197 0.00080 -0.00009
Cl21 0.00221 -0.00044 0.00033
Cl22 0.00187 -0.00088 -0.00075
Cl23 0.00081 0.00172 -0.00027
Cl24 0.00087 -0.00079 -0.00065
Cl25 0.00181 -0.00059 0.00094
Cl26 0.00233 -0.00083 0.00020
Cl27 0.00113 -0.00013 0.00058
Cl28 0.00146 0.00111 -0.00026
Cl29 -0.05061 -0.03674 0.02110
Cl30 -0.03354 -0.00959 -0.01921
Cl31 -0.01845 -0.00121 -0.01346
Cl32 -0.00913 -0.00723 0.00306
In1 -0.00453 -0.00042 -0.00008
In2 -0.00494 0.00224 -0.00074
In3 -0.00380 0.00317 0.00062
In4 -0.00312 -0.00115 0.00074
In5 -0.00690 0.00060 -0.00064
In6 -0.00664 -0.00288 -0.00095
In7 -0.00717 0.00046 -0.00124
In8 -0.00717 -0.00330 -0.00169
Te1 0.06083 0.00078 0.02307
Te2 0.20942 -0.06858 -0.02490

Te2 moved by 0.01432 -0.00445 0.00001; energy -93568.442433
Cl1 -0.00139 0.00101 0.00020
Cl2 -0.00102 -0.00032 0.00030
Cl3 -0.00205 0.00197 0.00035
Cl4 -0.00067 0.00046 0.00005
Cl5 -0.00261 -0.00096 -0.00114
Cl6 -0.00198 0.00065 -0.00108
Cl7 -0.00272 -0.00119 -0.00148
Cl8 -0.00289 0.00065 -0.00069
Cl9 0.00870 -0.00664 -0.00256
Cl10 0.09003 -0.09409 -0.04554
Cl11 0.03670 -0.01981 0.02054
Cl12 0.02381 -0.00565 0.01602
Cl13 -0.00264 -0.00131 -0.00009
Cl14 -0.00151 -0.00012 -0.00099
Cl15 -0.00182 0.00078 0.00042
Cl16 -0.00140 -0.00002 -0.00051
Cl17 -0.00145 -0.00072 0.00042
Cl18 -0.00178 0.00111 0.00050
Cl19 -0.00204 -0.00055 -0.00038
Cl20 -0.00142 -0.00055 0.00060
Cl21 -0.00244 0.00105 -0.00022
Cl22 -0.00243 0.00114 0.00025
Cl23 -0.00103 -0.00201 0.00055
Cl24 -0.00030 0.00018 -0.00020
Cl25 -0.00128 0.00028 -0.00028
Cl26 -0.00196 0.00051 -0.00030
Cl27 -0.00143 0.00044 -0.00056
Cl28 -0.00181 -0.00073 0.00036
Cl29 0.05352 0.03563 -0.02212
Cl30 0.03212 0.00902 0.01767
Cl31 0.01975 0.00284 0.01302
Cl32 0.00650 0.00737 -0.00160
In1 0.00399 0.00061 -0.00064
In2 0.00446 -0.00193 -0.00019
In3 0.00435 -0.00301 0.00010
In4 0.00359 0.00145 0.00017
In5 0.00701 -0.00098 0.00150
In6 0.00587 0.00118 0.00065
In7 0.00797 -0.00214 0.00157
In8 0.00707 0.00295 0.00083
Te1 -0.06058 0.00214 -0.02282
Te2 -0.21281 0.06931 0.02735

Te2 moved by 0.00110 0.00000 -0.01496; energy -93568.442777
Cl1 -0.00035 0.00024 -0.00027
Cl2 -0.00076 -0.00074 0.00055
Cl3 -0.00037 -0.00013 0.00010
Cl4 -0.00052 0.00028 -0.00036
Cl5 0.00005 0.00048 0.00049
Cl6 0.00099 0.00043 -0.00018
Cl7 0.00074 -0.00019 -0.00010
Cl8 0.00028 -0.00011 0.00125
Cl9 -0.00349 0.00601 0.00359
Cl10 0.03470 -0.04257 -0.03781
Cl11 -0.02479 0.01830 -0.02774
Cl12 0.00663 0.00071 0.00476
Cl13 -0.00011 -0.00032 0.00023
Cl14 -0.00049 -0.00008 -0.00045
Cl15 0.00069 -0.00012 -0.00028
Cl16 0.00012 -0.00021 0.00032
Cl17 -0.00065 0.00052 0.00052
Cl18 0.00084 -0.00122 -0.00065
Cl19 0.00046 0.00072 -0.00035
Cl20 0.00003 0.00044 0.00041
Cl21 0.00023 -0.00011 -0.00023
Cl22 -0.00054 -0.00019 -0.00010
Cl23 0.00062 0.00094 -0.00035
Cl24 -0.00019 0.00011 -0.00030
Cl25 0.00006 -0.00023 0.00021
Cl26 0.00027 -0.00001 0.00013
Cl27 -0.00019 0.00052 0.00033
Cl28 0.00032 0.00051 -0.00018
Cl29 0.03680 0.04133 -0.03916
Cl30 -0.02729 -0.01884 -0.03076
Cl31 0.00801 0.00097 0.00424
Cl32 -0.00613 -0.00592 0.00509
In1 0.00063 0.00044 -0.00056
In2 -0.00038 0.00229 0.00022
In3 0.00118 -0.00025 0.00017
In4 0.00010 -0.00199 0.00114
In5 -0.00125 -0.00048 0.00044
In6 -0.00081 -0.00243 -0.00077
In7 -0.00004 0.00074 -0.00045
In8 -0.00137 0.00011 -0.00043
Te1 0.01955 0.00173 -0.05640
Te2 -0.04357 -0.00171 0.17368
```

The force constants are Φ(iα, jβ) = −ΔF(jβ)/Δu(iα), with the forces at rest taken off. In the first cell the force on Cl1 changes by -0.08100 eV/Å along its shift, so its spring that way is 0.08100/0.015 = 5.400 eV/Å² from this one sense. The two senses are averaged, and symmetry supplies the other atoms.

An exact Φ is symmetric, and each row sums to zero over the atoms, since moving the whole crystal costs nothing. The raw one is asymmetric by 0.00027 eV/Å² in root mean square and 0.0048 at most, and its sums miss zero by up to 0.00069. Both faults were taken out. That repair, weighted by the masses and applied to a mode's eigenvector, measures the mode's noise, which is taken as no less than the root-mean-square asymmetry divided by the mode's mean mass, weighted by the squared displacements. For the lowest mode its size is 4.08e-05 eV/Å²/amu, which is worth 521.47 × √4.08e-05 = 3.3 cm⁻¹. A mode whose frequency is under its own noise can't be told from zero.

Each site's own block of Φ gives the springs that hold it when all other atoms stand still, and the frequencies at which it would rattle alone:

| Site | Atoms | Principal springs (eV/Å²) | Lone frequencies (cm⁻¹) |
| --- | --- | --- | --- |
| Cl1 | 2 | 1.42 6.09 7.88 | 104 216 246 |
| Cl2 | 2 | 1.51 5.83 7.38 | 108 211 238 |
| Cl3 | 2 | 1.44 6.04 7.41 | 105 215 238 |
| Cl5 | 2 | 1.57 5.91 7.74 | 110 213 244 |
| Cl6 | 2 | 1.67 6.02 7.76 | 113 215 244 |
| Cl9 | 2 | 1.22 1.39 12.38 | 97 103 308 |
| Cl10 | 2 | 1.26 1.36 12.42 | 98 102 309 |
| Cl11 | 2 | 0.99 2.53 6.45 | 87 139 222 |
| Cl12 | 2 | 1.00 2.41 6.59 | 88 136 225 |
| Cl13 | 2 | 1.53 6.02 7.80 | 108 215 245 |
| Cl14 | 2 | 1.53 5.99 7.77 | 108 214 244 |
| Cl15 | 2 | 1.51 6.15 7.64 | 108 217 242 |
| Cl16 | 2 | 1.57 6.03 7.75 | 110 215 244 |
| Cl18 | 2 | 1.65 6.21 7.71 | 112 218 243 |
| Cl19 | 2 | 1.54 6.06 7.80 | 109 216 245 |
| Cl20 | 2 | 1.54 6.23 7.63 | 109 219 242 |
| In1 | 2 | 9.47 10.07 11.01 | 150 154 161 |
| In2 | 2 | 9.54 10.06 10.95 | 150 154 161 |
| In5 | 2 | 9.40 10.08 11.08 | 149 155 162 |
| In6 | 2 | 9.58 10.13 10.92 | 151 155 161 |
| Te1 | 1 | 10.77 15.49 15.61 | 151 182 182 |
| Te2 | 1 | 10.66 15.49 15.56 | 151 182 182 |

### The modes

Dividing Φ by the square roots of the two masses gives the dynamical matrix, whose eigenvalues are the squared frequencies. Three are the crystal's rigid translations, which leaves 123 optical modes. The matrix was first split by the point group's representations, so that each mode has a label however close two frequencies lie. By symmetry the optical modes are 61A + 62B, allowed in both Raman and infrared spectra.

For the highest mode the eigenvalue is 0.4642 eV/Å²/amu, and 521.47 × √0.4642 = 355.3 cm⁻¹. These are transverse frequencies, without the field of a long polar wave. The number of atoms that take part is the inverse of the sum of the squares of their shares of the kinetic energy.

| Mode | cm⁻¹ | THz | Symmetry | Allowed in | Atoms taking part | Kinetic energy and motion |
| --- | --- | --- | --- | --- | --- | --- |
| 1 | 16.7 | 0.50 | A | Raman and infrared | 12.9 | Cl 51%, Te 34%, In 15% |
| 2 | 17.8 | 0.53 | B | Raman and infrared | 23.9 | In 52%, Cl 48% |
| 3 | 18.6 | 0.56 | B | Raman and infrared | 10.4 | Cl 48%, Te 39% |
| 4 | 18.8 | 0.56 | A | Raman and infrared | 22.7 | In 53%, Cl 46% |
| 5 | 31.8 | 0.95 | A | Raman and infrared | 25.8 | Cl 52%, In 45% |
| 6 | 33.4 | 1.00 | B | Raman and infrared | 8.9 | Cl 79%, Te 16% |
| 7 | 36.5 | 1.09 | B | Raman and infrared | 28.5 | Cl 62%, In 33% |
| 8 | 37.1 | 1.11 | B | Raman and infrared | 13.7 | Cl 50%, Te 31%, In 19% |
| 9 | 37.7 | 1.13 | A | Raman and infrared | 20.7 | In 55%, Cl 45% |
| 10 | 42.9 | 1.29 | B | Raman and infrared | 15.8 | Cl 69%, In 16% |
| 11 | 44.3 | 1.33 | A | Raman and infrared | 16.5 | In 63%, Cl 37% |
| 12 | 47.2 | 1.41 | B | Raman and infrared | 19.4 | Cl 57%, In 38% |
| 13 | 49.0 | 1.47 | B | Raman and infrared | 13.2 | In 53%, Cl 46% |
| 14 | 51.4 | 1.54 | A | Raman and infrared | 20.0 | In 57%, Cl 43% |
| 15 | 52.9 | 1.58 | B | Raman and infrared | 7.6 | Cl 85% |
| 16 | 54.0 | 1.62 | B | Raman and infrared | 8.9 | Cl 91% |
| 17 | 59.8 | 1.79 | A | Raman and infrared | 10.4 | Cl 75%, Te 23% |
| 18 | 66.1 | 1.98 | A | Raman and infrared | 8.8 | Cl 97% |
| 19 | 68.2 | 2.04 | B | Raman and infrared | 10.9 | In 85% |
| 20 | 68.2 | 2.04 | A | Raman and infrared | 10.7 | In 86% |
| 21 | 73.6 | 2.21 | B | Raman and infrared | 6.7 | Cl 67%, Te 33% |
| 22 | 77.3 | 2.32 | A | Raman and infrared | 9.5 | Cl 72%, Te 27% |
| 23 | 82.4 | 2.47 | A | Raman and infrared | 18.5 | Cl 80%, In 19% |
| 24 | 83.0 | 2.49 | B | Raman and infrared | 16.0 | Cl 81%, In 18% |
| 25 | 84.0 | 2.52 | B | Raman and infrared | 19.3 | Cl 88% |
| 26 | 84.1 | 2.52 | A | Raman and infrared | 18.7 | In 61%, Cl 39% |
| 27 | 85.0 | 2.55 | B | Raman and infrared | 21.5 | Cl 79%, In 16% |
| 28 | 85.9 | 2.58 | A | Raman and infrared | 16.6 | Cl 94% |
| 29 | 86.0 | 2.58 | B | Raman and infrared | 21.8 | Cl 50%, In 50% |
| 30 | 87.5 | 2.62 | A | Raman and infrared | 15.0 | Cl 99% |
| 31 | 89.3 | 2.68 | B | Raman and infrared | 7.5 | Cl 52%, Te 47% |
| 32 | 91.4 | 2.74 | A | Raman and infrared | 16.5 | Cl 92% |
| 33 | 91.6 | 2.74 | B | Raman and infrared | 14.3 | Cl 96% |
| 34 | 95.7 | 2.87 | A | Raman and infrared | 25.0 | Cl 68%, In 32% |
| 35 | 97.8 | 2.93 | B | Raman and infrared | 23.9 | Cl 54%, In 45% |
| 36 | 97.9 | 2.94 | A | Raman and infrared | 23.7 | Cl 55%, In 45% |
| 37 | 98.5 | 2.95 | B | Raman and infrared | 16.4 | Cl 74%, In 26% |
| 38 | 98.9 | 2.97 | B | Raman and infrared | 23.4 | Cl 88% |
| 39 | 100.1 | 3.00 | A | Raman and infrared | 9.3 | Cl 95% |
| 40 | 101.3 | 3.04 | A | Raman and infrared | 20.4 | Cl 95% |
| 41 | 102.6 | 3.08 | B | Raman and infrared | 12.4 | Cl 84% |
| 42 | 107.9 | 3.23 | A | Raman and infrared | 23.4 | Cl 87% |
| 43 | 109.0 | 3.27 | A | Raman and infrared | 19.4 | Cl 90% |
| 44 | 110.1 | 3.30 | B | Raman and infrared | 25.1 | Cl 88% |
| 45 | 114.1 | 3.42 | B | Raman and infrared | 17.5 | Cl 90% |
| 46 | 117.1 | 3.51 | B | Raman and infrared | 20.9 | Cl 80%, In 19% |
| 47 | 117.8 | 3.53 | A | Raman and infrared | 25.2 | Cl 81%, In 19% |
| 48 | 118.1 | 3.54 | A | Raman and infrared | 22.3 | Cl 81%, In 18% |
| 49 | 118.1 | 3.54 | B | Raman and infrared | 24.8 | Cl 80%, In 20% |
| 50 | 119.8 | 3.59 | A | Raman and infrared | 10.0 | Cl 96% |
| 51 | 122.5 | 3.67 | B | Raman and infrared | 29.1 | Cl 92% |
| 52 | 125.1 | 3.75 | A | Raman and infrared | 21.3 | Cl 97% |
| 53 | 126.2 | 3.78 | B | Raman and infrared | 12.6 | Cl 75%, Te 24% |
| 54 | 131.3 | 3.94 | A | Raman and infrared | 12.1 | In 80%, Cl 20% |
| 55 | 131.3 | 3.94 | B | Raman and infrared | 11.9 | In 81%, Cl 19% |
| 56 | 131.5 | 3.94 | A | Raman and infrared | 11.8 | In 81%, Cl 19% |
| 57 | 131.5 | 3.94 | B | Raman and infrared | 12.1 | In 80%, Cl 20% |
| 58 | 133.7 | 4.01 | B | Raman and infrared | 8.7 | Cl 90% |
| 59 | 135.5 | 4.06 | B | Raman and infrared | 20.6 | Cl 70%, In 29% |
| 60 | 136.4 | 4.09 | A | Raman and infrared | 6.6 | Cl 92% |
| 61 | 137.9 | 4.13 | B | Raman and infrared | 15.0 | Cl 70%, In 28% |
| 62 | 138.1 | 4.14 | A | Raman and infrared | 19.4 | In 58%, Cl 42% |
| 63 | 142.3 | 4.27 | A | Raman and infrared | 18.4 | Cl 93% |
| 64 | 144.5 | 4.33 | A | Raman and infrared | 27.9 | Cl 90% |
| 65 | 146.5 | 4.39 | B | Raman and infrared | 27.7 | Cl 84%, In 16% |
| 66 | 146.8 | 4.40 | A | Raman and infrared | 9.4 | Cl 77%, Te 22% |
| 67 | 177.7 | 5.33 | B | Raman and infrared | 17.3 | Cl 100% |
| 68 | 178.6 | 5.35 | B | Raman and infrared | 17.7 | Cl 100% |
| 69 | 178.7 | 5.36 | A | Raman and infrared | 16.3 | Cl 100% |
| 70 | 179.1 | 5.37 | A | Raman and infrared | 19.0 | Cl 99% |
| 71 | 181.3 | 5.43 | A | Raman and infrared | 18.2 | Cl 99% |
| 72 | 184.3 | 5.53 | B | Raman and infrared | 16.4 | Cl 99% |
| 73 | 185.6 | 5.56 | A | Raman and infrared | 22.4 | Cl 88% |
| 74 | 189.4 | 5.68 | A | Raman and infrared | 22.1 | Cl 87% |
| 75 | 190.6 | 5.71 | B | Raman and infrared | 23.4 | Cl 95% |
| 76 | 211.2 | 6.33 | B | Raman and infrared | 24.6 | Cl 96% |
| 77 | 212.0 | 6.35 | A | Raman and infrared | 24.7 | Cl 97% |
| 78 | 214.6 | 6.43 | B | Raman and infrared | 24.7 | Cl 96% |
| 79 | 216.3 | 6.48 | A | Raman and infrared | 24.4 | Cl 97% |
| 80 | 222.7 | 6.68 | B | Raman and infrared | 27.0 | Cl 90% |
| 81 | 222.8 | 6.68 | A | Raman and infrared | 23.9 | Cl 97% |
| 82 | 227.4 | 6.82 | B | Raman and infrared | 24.8 | Cl 86% |
| 83 | 229.4 | 6.88 | B | Raman and infrared | 22.7 | Cl 84% |
| 84 | 230.2 | 6.90 | A | Raman and infrared | 21.0 | Cl 97% |
| 85 | 234.1 | 7.02 | A | Raman and infrared | 27.7 | Cl 77%, In 23% |
| 86 | 234.2 | 7.02 | B | Raman and infrared | 27.9 | Cl 78%, In 20% |
| 87 | 234.6 | 7.03 | A | Raman and infrared | 25.2 | Cl 82%, In 18% |
| 88 | 235.9 | 7.07 | B | Raman and infrared | 27.4 | Cl 81%, In 19% |
| 89 | 237.2 | 7.11 | A | Raman and infrared | 25.3 | Cl 78%, In 22% |
| 90 | 237.9 | 7.13 | B | Raman and infrared | 28.3 | Cl 79%, In 19% |
| 91 | 244.0 | 7.32 | B | Raman and infrared | 9.6 | Cl 72%, Te 25%; stretches Te–Cl |
| 92 | 250.0 | 7.49 | A | Raman and infrared | 3.1 | Cl 98%; stretches Te–Cl |
| 93 | 252.4 | 7.57 | A | Raman and infrared | 4.2 | Cl 96%; stretches Te–Cl |
| 94 | 253.0 | 7.58 | A | Raman and infrared | 29.7 | Cl 87% |
| 95 | 253.2 | 7.59 | B | Raman and infrared | 29.6 | Cl 86% |
| 96 | 254.6 | 7.63 | A | Raman and infrared | 24.4 | Cl 74%, In 26% |
| 97 | 256.5 | 7.69 | A | Raman and infrared | 29.0 | Cl 78%, In 22% |
| 98 | 256.7 | 7.70 | B | Raman and infrared | 24.4 | Cl 76%, In 24% |
| 99 | 261.9 | 7.85 | B | Raman and infrared | 24.4 | Cl 75%, In 24% |
| 100 | 262.6 | 7.87 | A | Raman and infrared | 28.5 | Cl 75%, In 25% |
| 101 | 267.1 | 8.01 | B | Raman and infrared | 24.1 | Cl 78%, In 22% |
| 102 | 268.5 | 8.05 | B | Raman and infrared | 22.7 | Cl 99% |
| 103 | 271.0 | 8.13 | A | Raman and infrared | 20.0 | Cl 99% |
| 104 | 273.2 | 8.19 | A | Raman and infrared | 19.9 | Cl 98% |
| 105 | 273.6 | 8.20 | A | Raman and infrared | 15.5 | Cl 98% |
| 106 | 273.7 | 8.20 | B | Raman and infrared | 19.2 | Cl 100% |
| 107 | 274.0 | 8.21 | B | Raman and infrared | 18.6 | Cl 100% |
| 108 | 274.1 | 8.22 | A | Raman and infrared | 21.1 | Cl 99% |
| 109 | 276.5 | 8.29 | B | Raman and infrared | 16.9 | Cl 90% |
| 110 | 282.8 | 8.48 | A | Raman and infrared | 24.5 | Cl 71%, In 29% |
| 111 | 282.9 | 8.48 | B | Raman and infrared | 29.0 | Cl 62%, In 37% |
| 112 | 286.7 | 8.59 | B | Raman and infrared | 22.1 | Cl 80%, In 20% |
| 113 | 286.9 | 8.60 | A | Raman and infrared | 22.7 | Cl 82%, In 18% |
| 114 | 288.3 | 8.64 | B | Raman and infrared | 14.5 | Cl 78%, In 22% |
| 115 | 288.5 | 8.65 | B | Raman and infrared | 13.4 | Cl 79%, In 21% |
| 116 | 288.6 | 8.65 | A | Raman and infrared | 20.2 | Cl 82%, In 18% |
| 117 | 290.7 | 8.72 | B | Raman and infrared | 22.7 | Cl 72%, In 27% |
| 118 | 290.8 | 8.72 | A | Raman and infrared | 22.7 | Cl 77%, In 23% |
| 119 | 303.2 | 9.09 | A | Raman and infrared | 28.0 | Cl 59%, In 41% |
| 120 | 337.7 | 10.12 | B | Raman and infrared | 5.9 | Cl 76%, Te 24%; stretches Te–Cl |
| 121 | 352.0 | 10.55 | A | Raman and infrared | 5.8 | Cl 81%, Te 19%; stretches Te–Cl |
| 122 | 352.1 | 10.55 | B | Raman and infrared | 7.0 | Cl 72%, Te 27%; stretches Te–Cl |
| 123 | 355.3 | 10.65 | A | Raman and infrared | 5.4 | Cl 81%, Te 19%; stretches Te–Cl |

The eigenvectors of the lowest and highest modes follow, weighted by mass and of unit length, with one partner of any degenerate set:

| Atom | 17 cm⁻¹ (A) | 18 cm⁻¹ (B) | 19 cm⁻¹ (B) | 352 cm⁻¹ (B) | 355 cm⁻¹ (A) |
| --- | --- | --- | --- | --- | --- |
| Cl1 | -0.045 -0.078 0.045 | -0.020 -0.148 0.002 | -0.012 -0.022 0.070 | -0.028 0.013 -0.010 | 0.001 0.004 0.007 |
| Cl2 | -0.043 -0.051 0.045 | -0.015 -0.138 0.003 | 0.004 -0.020 0.071 | -0.022 -0.005 -0.005 | 0.007 0.003 -0.002 |
| Cl3 | 0.002 -0.089 -0.014 | 0.003 0.148 -0.004 | 0.004 0.013 0.072 | -0.022 0.004 0.008 | -0.007 0.000 0.003 |
| Cl4 | 0.045 -0.078 -0.045 | -0.020 0.148 0.002 | -0.012 0.022 0.070 | -0.028 -0.013 -0.010 | -0.001 0.004 -0.007 |
| Cl5 | 0.016 -0.062 -0.009 | 0.010 -0.141 -0.010 | 0.001 -0.009 0.052 | -0.030 -0.012 -0.006 | 0.000 -0.006 0.000 |
| Cl6 | 0.041 -0.042 -0.017 | 0.019 -0.131 -0.010 | 0.003 0.002 0.059 | -0.026 0.009 -0.012 | 0.002 -0.003 0.002 |
| Cl7 | -0.041 -0.042 0.017 | 0.019 0.131 -0.010 | 0.003 -0.002 0.059 | -0.026 -0.009 -0.012 | -0.002 -0.003 -0.002 |
| Cl8 | -0.016 -0.062 0.009 | 0.010 0.141 -0.010 | 0.001 0.009 0.052 | -0.030 0.012 -0.006 | 0.000 -0.006 0.000 |
| Cl9 | 0.000 0.214 0.002 | -0.055 -0.029 0.006 | 0.047 0.010 -0.188 | 0.261 -0.262 -0.148 | -0.245 0.274 0.151 |
| Cl10 | -0.010 0.214 -0.009 | 0.064 0.028 0.018 | 0.009 0.006 -0.215 | 0.267 -0.268 -0.151 | 0.304 -0.337 -0.186 |
| Cl11 | 0.007 0.217 -0.005 | 0.024 0.037 0.019 | 0.001 0.023 -0.230 | 0.081 -0.006 0.075 | 0.045 -0.036 0.024 |
| Cl12 | -0.002 0.209 0.002 | -0.016 -0.046 0.010 | 0.023 0.057 -0.210 | 0.082 -0.005 0.077 | -0.038 0.038 -0.004 |
| Cl13 | -0.024 -0.061 0.011 | 0.011 0.136 -0.008 | -0.008 0.014 0.061 | -0.023 -0.009 -0.007 | -0.001 -0.002 0.001 |
| Cl14 | 0.038 -0.076 -0.041 | -0.007 0.130 -0.001 | -0.001 0.005 0.076 | -0.023 -0.011 -0.006 | 0.000 0.002 -0.001 |
| Cl15 | -0.012 -0.093 0.011 | -0.007 -0.142 -0.008 | -0.010 -0.012 0.068 | -0.024 0.001 0.009 | 0.000 0.001 0.000 |
| Cl16 | -0.039 -0.055 0.039 | -0.018 -0.129 -0.002 | -0.012 0.001 0.075 | -0.022 -0.008 -0.008 | 0.002 0.003 -0.001 |
| Cl17 | -0.002 -0.089 0.014 | 0.003 -0.148 -0.004 | 0.004 -0.013 0.072 | -0.022 -0.004 0.008 | 0.007 0.000 -0.003 |
| Cl18 | -0.009 -0.035 0.015 | -0.006 -0.131 -0.005 | -0.021 -0.009 0.044 | -0.029 0.000 0.010 | -0.006 0.004 0.002 |
| Cl19 | 0.032 -0.085 -0.015 | 0.007 -0.136 -0.007 | 0.000 -0.016 0.067 | -0.024 -0.011 -0.006 | -0.002 -0.003 0.001 |
| Cl20 | -0.003 -0.042 0.019 | 0.004 -0.125 0.000 | 0.005 -0.007 0.075 | -0.025 -0.001 0.009 | 0.001 -0.001 0.000 |
| Cl21 | -0.032 -0.085 0.015 | 0.007 0.136 -0.007 | 0.000 0.016 0.067 | -0.024 0.011 -0.006 | 0.002 -0.003 -0.001 |
| Cl22 | 0.003 -0.042 -0.019 | 0.004 0.125 0.000 | 0.005 0.007 0.075 | -0.025 0.001 0.009 | -0.001 -0.001 0.000 |
| Cl23 | 0.009 -0.035 -0.015 | -0.006 0.131 -0.005 | -0.021 0.009 0.044 | -0.029 0.000 0.010 | 0.006 0.004 -0.002 |
| Cl24 | 0.043 -0.051 -0.045 | -0.015 0.138 0.003 | 0.004 0.020 0.071 | -0.022 0.005 -0.005 | -0.007 0.003 0.002 |
| Cl25 | -0.038 -0.076 0.041 | -0.007 -0.130 -0.001 | -0.001 -0.005 0.076 | -0.023 0.011 -0.006 | 0.000 0.002 0.001 |
| Cl26 | 0.024 -0.061 -0.011 | 0.011 -0.136 -0.008 | -0.008 -0.014 0.061 | -0.023 0.009 -0.007 | 0.001 -0.002 -0.001 |
| Cl27 | 0.039 -0.055 -0.039 | -0.018 0.129 -0.002 | -0.012 -0.001 0.075 | -0.022 0.008 -0.008 | -0.002 0.003 0.001 |
| Cl28 | 0.012 -0.093 -0.011 | -0.007 0.142 -0.008 | -0.010 0.012 0.068 | -0.024 -0.001 0.009 | 0.000 0.001 0.000 |
| Cl29 | 0.010 0.214 0.009 | 0.064 -0.028 0.018 | 0.009 -0.006 -0.215 | 0.267 0.268 -0.151 | -0.304 -0.337 0.186 |
| Cl30 | -0.007 0.217 0.005 | 0.024 -0.037 0.019 | 0.001 -0.023 -0.230 | 0.081 0.006 0.075 | -0.045 -0.036 -0.024 |
| Cl31 | 0.002 0.209 -0.002 | -0.016 0.046 0.010 | 0.023 -0.057 -0.210 | 0.082 0.005 0.077 | 0.038 0.038 0.004 |
| Cl32 | 0.000 0.214 -0.002 | -0.055 0.029 0.006 | 0.047 -0.010 -0.188 | 0.261 0.262 -0.148 | 0.245 0.274 -0.151 |
| In1 | -0.052 -0.119 0.067 | -0.017 -0.251 -0.002 | 0.002 -0.018 0.137 | 0.039 -0.003 0.001 | -0.004 -0.005 -0.001 |
| In2 | -0.062 -0.120 0.065 | -0.028 -0.253 -0.003 | -0.018 -0.017 0.130 | 0.040 -0.004 0.004 | 0.000 -0.008 -0.001 |
| In3 | 0.052 -0.119 -0.067 | -0.017 0.251 -0.002 | 0.002 0.018 0.137 | 0.039 0.003 0.001 | 0.004 -0.005 0.001 |
| In4 | 0.062 -0.120 -0.065 | -0.028 0.253 -0.003 | -0.018 0.017 0.130 | 0.040 0.004 0.004 | 0.000 -0.008 0.001 |
| In5 | 0.030 -0.120 -0.014 | 0.012 -0.254 -0.014 | -0.020 -0.017 0.111 | 0.042 0.001 0.003 | 0.002 0.004 0.000 |
| In6 | 0.038 -0.122 -0.012 | 0.023 -0.253 -0.012 | 0.005 -0.017 0.116 | 0.041 0.005 0.004 | -0.002 0.006 0.000 |
| In7 | -0.038 -0.122 0.012 | 0.023 0.253 -0.012 | 0.005 0.017 0.116 | 0.041 -0.005 0.004 | 0.002 0.006 0.000 |
| In8 | -0.030 -0.120 0.014 | 0.012 0.254 -0.014 | -0.020 0.017 0.111 | 0.042 -0.001 0.003 | -0.002 0.004 0.000 |
| Te1 | 0.000 0.409 0.000 | -0.035 0.000 0.027 | 0.033 0.000 -0.431 | -0.357 0.000 0.076 | 0.000 -0.272 0.000 |
| Te2 | 0.000 0.413 0.000 | 0.057 0.000 0.029 | -0.009 0.000 -0.451 | -0.362 0.000 0.080 | 0.000 0.338 0.000 |

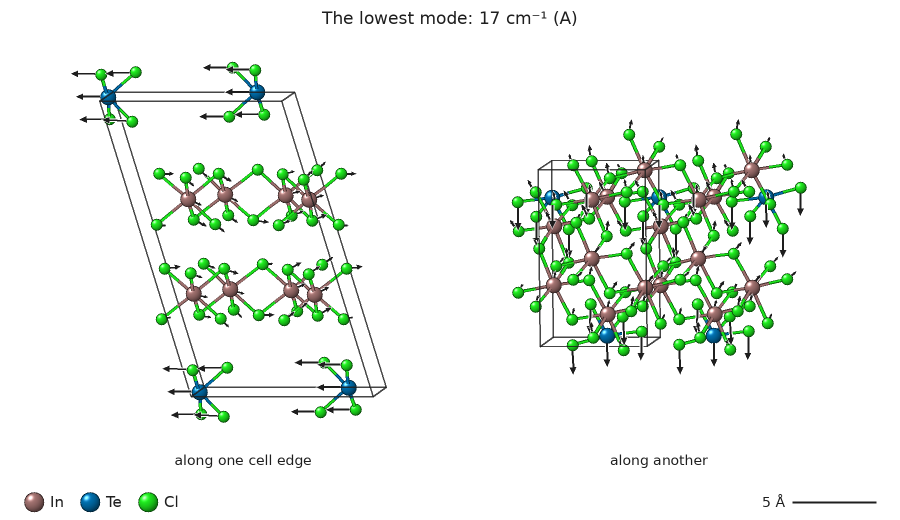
The lowest mode of polymorph S8 of In4TeCl16, at 17 cm⁻¹ (A). Its kinetic energy and motion: Cl 51%, Te 34%, In 15%. The arrows give the atoms' displacements, much enlarged and seen along two edges of the cell. Those under 15% of the largest are left out.

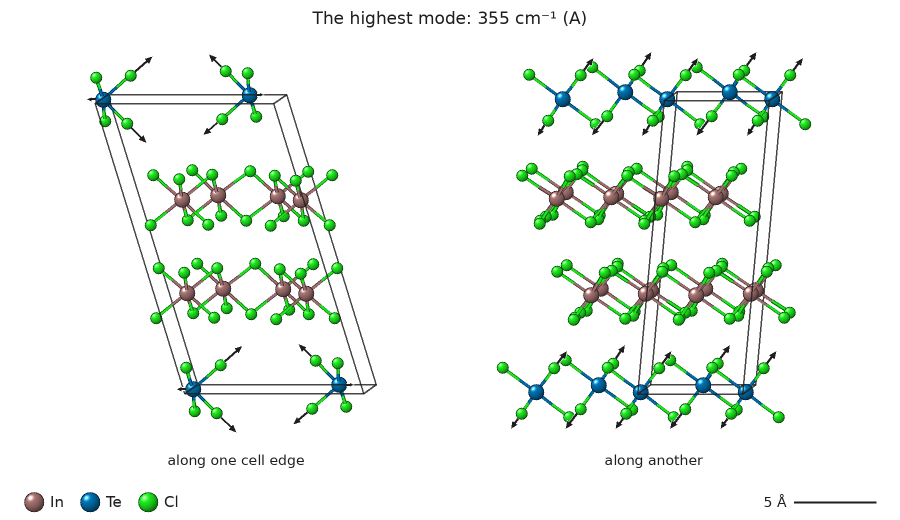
The highest mode of polymorph S8 of In4TeCl16, at 355 cm⁻¹ (A). Its kinetic energy and motion: Cl 81%, Te 19%; stretches Te–Cl. The arrows give the atoms' displacements, much enlarged and seen along two edges of the cell. Those under 15% of the largest are left out.

### Convergence and error bars

To test the settings, a mode was frozen in, by 0.03 Å for the atom that moves most, in both senses. The table has its normal coordinate Q in Å √amu, and the returned forces projected on it, in eV/(Å √amu). The frequency is 521.47 times the root of (F₋ − F₊)/2Q.

| Mode | k-mesh | Cutoff (eV) | Q | F₊ | F₋ | cm⁻¹ |
| --- | --- | --- | --- | --- | --- | --- |
| 117 cm⁻¹ (B) | 4×2×2 | 500 | 0.56906 | -0.028704 | 0.028704 | 117.12 |
| 117 cm⁻¹ (B) | 6×4×2 | 500 | 0.56906 | -0.028705 | 0.028705 | 117.12 |
| 117 cm⁻¹ (B) | 4×2×2 | 650 | 0.56906 | -0.028717 | 0.028717 | 117.14 |
| 355 cm⁻¹ (A) | 4×2×2 | 500 | 0.36408 | -0.181810 | 0.157219 | 355.82 |
| 355 cm⁻¹ (A) | 6×4×2 | 500 | 0.36408 | -0.181810 | 0.157219 | 355.82 |
| 355 cm⁻¹ (A) | 4×2×2 | 650 | 0.36408 | -0.181638 | 0.157385 | 355.82 |

So the mode at 117 cm⁻¹ (B) moves by 0.00 for the finer mesh, 0.03 for the higher cutoff, 0.05 for freezing the mode in place of single atoms and 0.03 for the noise in the force constants, which add in quadrature to ±0.1 cm⁻¹.

So the mode at 355 cm⁻¹ (A) moves by 0.00 for the finer mesh, 0.00 for the higher cutoff, 0.54 for freezing the mode in place of single atoms and 0.03 for the noise in the force constants, which add in quadrature to ±0.6 cm⁻¹.

The error bars are numerical, and rounded up. They leave out the functional's own error, which is usually the larger, and all effects of temperature.

### Against the learned potential

The search for structures calculated the same modes in its learned interatomic potential, which is neither PET-MAD nor PET-OMat, and returned the frequencies in the last column.

| Place | DFT (cm⁻¹) | Potential (cm⁻¹) |
| --- | --- | --- |
| 1 | 17 | 16 |
| 2 | 18 | 17 |
| 3 | 19 | 18 |
| 4 | 19 | 18 |
| 5 | 32 | 28 |
| 6 | 33 | 31 |
| 7 | 37 | 33 |
| 8 | 37 | 37 |
| 9 | 38 | 37 |
| 10 | 43 | 38 |
| 11 | 44 | 41 |
| 12 | 47 | 44 |
| 13 | 49 | 49 |
| 14 | 51 | 50 |
| 15 | 53 | 51 |
| 16 | 54 | 51 |
| 17 | 60 | 55 |
| 18 | 66 | 65 |
| 19 | 68 | 67 |
| 20 | 68 | 67 |
| 21 | 74 | 67 |
| 22 | 77 | 80 |
| 23 | 82 | 82 |
| 24 | 83 | 82 |
| 25 | 84 | 84 |
| 26 | 84 | 85 |
| 27 | 85 | 86 |
| 28 | 86 | 86 |
| 29 | 86 | 87 |
| 30 | 88 | 88 |
| 31 | 89 | 88 |
| 32 | 91 | 92 |
| 33 | 92 | 92 |
| 34 | 96 | 96 |
| 35 | 98 | 98 |
| 36 | 98 | 98 |
| 37 | 98 | 99 |
| 38 | 99 | 99 |
| 39 | 100 | 100 |
| 40 | 101 | 101 |
| 41 | 103 | 103 |
| 42 | 108 | 109 |
| 43 | 109 | 110 |
| 44 | 110 | 111 |
| 45 | 114 | 115 |
| 46 | 117 | 118 |
| 47 | 118 | 119 |
| 48 | 118 | 119 |
| 49 | 118 | 119 |
| 50 | 120 | 123 |
| 51 | 122 | 125 |
| 52 | 125 | 125 |
| 53 | 126 | 130 |
| 54 | 131 | 134 |
| 55 | 131 | 134 |
| 56 | 132 | 134 |
| 57 | 132 | 134 |
| 58 | 134 | 139 |
| 59 | 135 | 140 |
| 60 | 136 | 142 |
| 61 | 138 | 145 |
| 62 | 138 | 147 |
| 63 | 142 | 149 |
| 64 | 145 | 149 |
| 65 | 146 | 150 |
| 66 | 147 | 153 |
| 67 | 178 | 181 |
| 68 | 179 | 182 |
| 69 | 179 | 182 |
| 70 | 179 | 182 |
| 71 | 181 | 185 |
| 72 | 184 | 187 |
| 73 | 186 | 188 |
| 74 | 189 | 194 |
| 75 | 191 | 196 |
| 76 | 211 | 216 |
| 77 | 212 | 217 |
| 78 | 215 | 220 |
| 79 | 216 | 222 |
| 80 | 223 | 228 |
| 81 | 223 | 228 |
| 82 | 227 | 233 |
| 83 | 229 | 236 |
| 84 | 230 | 236 |
| 85 | 234 | 240 |
| 86 | 234 | 240 |
| 87 | 235 | 242 |
| 88 | 236 | 243 |
| 89 | 237 | 244 |
| 90 | 238 | 245 |
| 91 | 244 | 253 |
| 92 | 250 | 262 |
| 93 | 252 | 262 |
| 94 | 253 | 262 |
| 95 | 253 | 263 |
| 96 | 255 | 264 |
| 97 | 257 | 268 |
| 98 | 257 | 271 |
| 99 | 262 | 271 |
| 100 | 263 | 273 |
| 101 | 267 | 277 |
| 102 | 269 | 278 |
| 103 | 271 | 280 |
| 104 | 273 | 284 |
| 105 | 274 | 285 |
| 106 | 274 | 285 |
| 107 | 274 | 286 |
| 108 | 274 | 286 |
| 109 | 277 | 287 |
| 110 | 283 | 292 |
| 111 | 283 | 292 |
| 112 | 287 | 295 |
| 113 | 287 | 296 |
| 114 | 288 | 298 |
| 115 | 288 | 298 |
| 116 | 289 | 298 |
| 117 | 291 | 300 |
| 118 | 291 | 300 |
| 119 | 303 | 312 |
| 120 | 338 | 362 |
| 121 | 352 | 373 |
| 122 | 352 | 374 |
| 123 | 355 | 375 |

Paired in order of frequency, the learned potential's 123 optical modes differ from DFT's by 7 cm⁻¹ in root mean square, and by 24 at most. Above 100 cm⁻¹ the potential is 3.0% higher at the median. Its lowest is 16 cm⁻¹ and its highest 375. Each method is on its own relaxed cell.

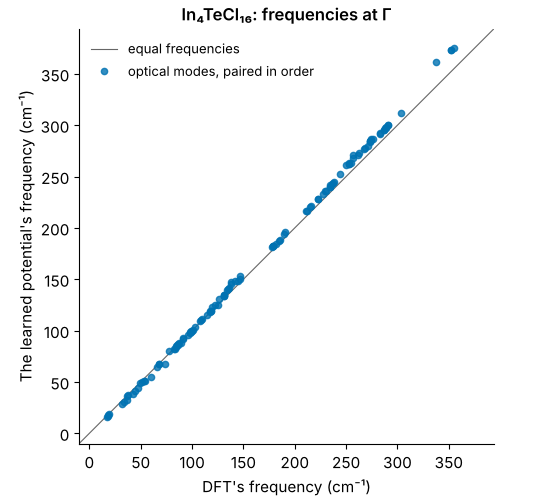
The optical frequencies at Γ of polymorph S8 of In4TeCl16, in the learned potential against DFT, paired in order of frequency and not by symmetry. An imaginary frequency is drawn as negative.


```
Our DFT code, r²SCAN+rVV10, a relaxation of the cell and the atoms: 42 atoms (C2 at rest), 4×2×2 k-points, 500 eV, 8 s on one NVIDIA H100 GPU
Our DFT code, r²SCAN+rVV10, the forces and stress at rest: 42 atoms (C2 at rest), 4×2×2 k-points, 500 eV, 4 s on one NVIDIA H100 GPU
Our DFT code, r²SCAN+rVV10, the forces of a displaced cell: 42 atoms (C2 at rest), 4×2×2 k-points, 500 eV, 4 s (median of 126 runs) on one NVIDIA H100 GPU
Our DFT code, r²SCAN+rVV10, the forces of a frozen mode: 42 atoms (C2 at rest), 4×2×2 k-points, 500 eV, 4 s (median of 4 runs) on one NVIDIA H100 GPU
Our DFT code, r²SCAN+rVV10, the forces of a frozen mode: 42 atoms (C2 at rest), 6×4×2 k-points, 500 eV, 6 s (median of 4 runs) on one NVIDIA H100 GPU
Our DFT code, r²SCAN+rVV10, the forces of a frozen mode: 42 atoms (C2 at rest), 4×2×2 k-points, 650 eV, 4 s (median of 4 runs) on one NVIDIA H100 GPU
```

### Limits

Only Γ was calculated, so these modes say nothing of distortions that enlarge the cell. They are harmonic, at 0 K.

## The vibrations under pressure: polymorph S8 of In4TeCl16

The modes are from r²SCAN+rVV10, in our DFT code.

Pressure shortens bonds and usually raises their frequencies, and a mode that falls instead may point to a coming distortion. The elastic constants and the atoms' shifts under strain, from strained cells, gave the cell and the atoms for a small pressure of each sign. Each of those cells then had its force constants calculated as the relaxed one had, by displacements of 0.015 Å in r²SCAN+rVV10, in our DFT code.

### The squeezed cell

Its vectors, as rows in Å, are:

```
  0.4695    0.0000   -6.4099
  0.0000  -11.0153    0.0000
-17.6479    5.5077   -0.0114
```

It returned this stress in GPa, positive in tension:

```
-0.1315   0.0000  -0.0007
 0.0000  -0.1303   0.0000
-0.0007   0.0000  -0.1296
```

So its pressure is +0.1309 GPa from the relaxed cell's -0.0005, at a volume -1.20% from it. The largest force left on an atom is 2.7 meV/Å. Its displaced cells returned these forces in eV/Å, with the shifts in Å:

```
at rest
Cl1 -0.00070 0.00070 -0.00027
Cl2 -0.00060 -0.00009 0.00060
Cl3 0.00056 -0.00012 -0.00050
Cl4 0.00070 0.00070 0.00027
Cl5 -0.00083 -0.00012 -0.00063
Cl6 -0.00082 0.00006 -0.00023
Cl7 0.00082 0.00006 0.00023
Cl8 0.00083 -0.00012 0.00063
Cl9 0.00245 0.00002 -0.00062
Cl10 -0.00260 0.00019 0.00077
Cl11 -0.00049 -0.00019 0.00008
Cl12 0.00053 0.00068 0.00037
Cl13 -0.00057 -0.00034 -0.00006
Cl14 -0.00062 -0.00031 -0.00043
Cl15 0.00065 0.00021 -0.00015
Cl16 0.00048 0.00027 0.00007
Cl17 -0.00056 -0.00012 0.00050
Cl18 -0.00071 -0.00027 -0.00011
Cl19 0.00049 0.00049 0.00006
Cl20 0.00063 0.00012 0.00019
Cl21 -0.00049 0.00049 -0.00006
Cl22 -0.00063 0.00012 -0.00019
Cl23 0.00071 -0.00027 0.00011
Cl24 0.00060 -0.00009 -0.00060
Cl25 0.00062 -0.00031 0.00043
Cl26 0.00057 -0.00034 0.00006
Cl27 -0.00048 0.00027 -0.00007
Cl28 -0.00065 0.00021 0.00015
Cl29 0.00260 0.00019 -0.00077
Cl30 0.00049 -0.00019 -0.00008
Cl31 -0.00053 0.00068 -0.00037
Cl32 -0.00245 0.00002 0.00062
In1 -0.00038 0.00006 -0.00042
In2 -0.00029 0.00009 -0.00040
In3 0.00038 0.00006 0.00042
In4 0.00029 0.00009 0.00040
In5 0.00015 -0.00017 0.00040
In6 -0.00032 -0.00072 -0.00008
In7 0.00032 -0.00072 0.00008
In8 -0.00015 -0.00017 -0.00040
Te1 0.00000 0.00139 0.00000
Te2 0.00000 -0.00251 0.00000

Cl1 moved by 0.00110 0.00000 -0.01496
Cl1 0.01538 0.01947 0.08309
Cl2 -0.00014 0.00345 -0.02470
Cl3 0.00051 -0.00007 -0.00050
Cl4 0.00058 0.00066 0.00023
Cl5 -0.00077 -0.00100 -0.00016
Cl6 -0.00069 -0.00074 -0.00060
Cl7 0.00083 0.00008 0.00018
Cl8 0.00080 -0.00012 0.00063
Cl9 0.00018 0.00095 -0.00131
Cl10 -0.00252 0.00012 0.00077
Cl11 -0.00050 -0.00007 0.00026
Cl12 0.00191 -0.00013 0.00052
Cl13 -0.00062 -0.00040 0.00006
Cl14 -0.00079 -0.00039 -0.00050
Cl15 -0.00340 -0.00378 -0.00098
Cl16 0.00747 0.00188 -0.00624
Cl17 -0.00018 -0.00449 0.00021
Cl18 0.00069 -0.00790 -0.00864
Cl19 0.00072 -0.00005 0.00042
Cl20 0.00054 0.00010 0.00035
Cl21 -0.00028 0.00039 -0.00012
Cl22 -0.00061 0.00027 -0.00021
Cl23 0.00066 -0.00032 0.00014
Cl24 0.00054 -0.00005 -0.00058
Cl25 -0.00499 0.00528 0.00450
Cl26 0.00038 -0.00077 -0.00035
Cl27 -0.00055 0.00029 -0.00009
Cl28 -0.00081 0.00017 0.00018
Cl29 0.00256 0.00010 -0.00072
Cl30 0.00076 -0.00016 0.00006
Cl31 -0.00062 0.00082 -0.00038
Cl32 -0.00246 0.00008 0.00066
In1 0.00988 -0.01077 -0.00842
In2 -0.02503 -0.00467 -0.03748
In3 0.00058 -0.00006 0.00059
In4 0.00058 0.00019 0.00032
In5 0.00042 0.00305 -0.00003
In6 -0.00151 0.00156 0.00050
In7 0.00023 -0.00079 0.00004
In8 -0.00004 0.00005 -0.00045
Te1 0.00054 0.00006 -0.00097
Te2 -0.00022 -0.00227 -0.00031

Cl1 moved by -0.00110 0.00000 0.01496
Cl1 -0.01418 -0.01858 -0.08100
Cl2 -0.00103 -0.00333 0.02590
Cl3 0.00061 -0.00017 -0.00050
Cl4 0.00081 0.00073 0.00030
Cl5 -0.00090 0.00077 -0.00109
Cl6 -0.00095 0.00085 0.00013
Cl7 0.00081 0.00004 0.00028
Cl8 0.00086 -0.00011 0.00063
Cl9 0.00477 -0.00092 0.00008
Cl10 -0.00267 0.00027 0.00076
Cl11 -0.00048 -0.00032 -0.00009
Cl12 -0.00085 0.00148 0.00022
Cl13 -0.00052 -0.00028 -0.00018
Cl14 -0.00045 -0.00023 -0.00036
Cl15 0.00467 0.00418 0.00072
Cl16 -0.00663 -0.00137 0.00646
Cl17 -0.00092 0.00420 0.00075
Cl18 -0.00210 0.00711 0.00827
Cl19 0.00025 0.00103 -0.00031
Cl20 0.00072 0.00013 0.00002
Cl21 -0.00070 0.00060 0.00002
Cl22 -0.00065 -0.00003 -0.00017
Cl23 0.00077 -0.00022 0.00009
Cl24 0.00066 -0.00012 -0.00062
Cl25 0.00626 -0.00590 -0.00353
Cl26 0.00075 0.00009 0.00046
Cl27 -0.00040 0.00025 -0.00004
Cl28 -0.00049 0.00024 0.00012
Cl29 0.00263 0.00028 -0.00082
Cl30 0.00022 -0.00023 -0.00022
Cl31 -0.00042 0.00054 -0.00035
Cl32 -0.00243 -0.00004 0.00058
In1 -0.01119 0.01164 0.00778
In2 0.02235 0.00465 0.03377
In3 0.00017 0.00019 0.00024
In4 0.00000 -0.00001 0.00048
In5 -0.00007 -0.00336 0.00080
In6 0.00087 -0.00299 -0.00065
In7 0.00040 -0.00066 0.00013
In8 -0.00028 -0.00039 -0.00035
Te1 -0.00055 0.00272 0.00098
Te2 0.00022 -0.00273 0.00030

Cl1 moved by 0.00000 -0.01500 0.00000
Cl1 -0.04097 0.06288 0.01515
Cl2 -0.00057 -0.00031 -0.00248
Cl3 0.00062 -0.00003 -0.00050
Cl4 0.00075 0.00063 0.00031
Cl5 -0.00144 -0.00397 0.00025
Cl6 -0.00055 -0.00117 -0.00102
Cl7 0.00100 0.00016 0.00024
Cl8 0.00101 -0.00015 0.00064
Cl9 0.00272 -0.00012 -0.00066
Cl10 -0.00226 -0.00030 0.00058
Cl11 -0.00035 -0.00035 0.00013
Cl12 0.00316 -0.00106 0.00027
Cl13 -0.00027 -0.00014 -0.00006
Cl14 -0.00071 -0.00047 -0.00043
Cl15 -0.00473 -0.00361 -0.00258
Cl16 0.00145 0.00272 -0.00128
Cl17 0.00056 -0.01412 -0.00089
Cl18 -0.00055 -0.00565 -0.00555
Cl19 0.00054 -0.00051 0.00061
Cl20 0.00093 -0.00019 -0.00004
Cl21 -0.00020 0.00055 0.00015
Cl22 -0.00061 0.00029 -0.00016
Cl23 0.00094 -0.00034 0.00005
Cl24 0.00068 -0.00012 -0.00055
Cl25 0.00976 -0.00154 0.00671
Cl26 0.00053 -0.00111 -0.00038
Cl27 -0.00038 0.00016 -0.00013
Cl28 -0.00027 -0.00005 0.00002
Cl29 0.00235 -0.00024 -0.00056
Cl30 0.00053 -0.00028 0.00003
Cl31 -0.00031 0.00054 0.00008
Cl32 -0.00228 0.00014 0.00059
In1 0.02662 -0.03368 -0.01612
In2 0.00644 -0.00820 0.00667
In3 0.00026 0.00012 0.00055
In4 -0.00006 0.00060 0.00040
In5 0.00082 0.00495 0.00049
In6 -0.00251 0.00461 0.00104
In7 -0.00016 -0.00116 -0.00002
In8 -0.00095 -0.00024 -0.00051
Te1 -0.00125 0.00156 -0.00101
Te2 -0.00029 -0.00082 -0.00003

Cl1 moved by 0.00000 0.01500 0.00000
Cl1 0.04115 -0.06284 -0.01701
Cl2 -0.00062 0.00011 0.00378
Cl3 0.00049 -0.00021 -0.00050
Cl4 0.00064 0.00077 0.00023
Cl5 -0.00024 0.00365 -0.00151
Cl6 -0.00109 0.00128 0.00057
Cl7 0.00064 -0.00005 0.00022
Cl8 0.00065 -0.00008 0.00062
Cl9 0.00217 0.00015 -0.00060
Cl10 -0.00292 0.00068 0.00095
Cl11 -0.00063 -0.00004 0.00004
Cl12 -0.00205 0.00239 0.00046
Cl13 -0.00086 -0.00054 -0.00006
Cl14 -0.00053 -0.00015 -0.00043
Cl15 0.00596 0.00403 0.00224
Cl16 -0.00047 -0.00218 0.00138
Cl17 -0.00167 0.01425 0.00192
Cl18 -0.00089 0.00510 0.00525
Cl19 0.00042 0.00150 -0.00050
Cl20 0.00034 0.00039 0.00042
Cl21 -0.00077 0.00044 -0.00026
Cl22 -0.00064 -0.00005 -0.00022
Cl23 0.00049 -0.00020 0.00017
Cl24 0.00052 -0.00006 -0.00065
Cl25 -0.00859 0.00086 -0.00595
Cl26 0.00061 0.00044 0.00050
Cl27 -0.00057 0.00038 -0.00001
Cl28 -0.00103 0.00047 0.00028
Cl29 0.00283 0.00063 -0.00097
Cl30 0.00044 -0.00011 -0.00020
Cl31 -0.00073 0.00082 -0.00081
Cl32 -0.00261 -0.00010 0.00066
In1 -0.02912 0.03512 0.01649
In2 -0.00684 0.00827 -0.00721
In3 0.00049 0.00001 0.00029
In4 0.00064 -0.00042 0.00040
In5 -0.00049 -0.00530 0.00032
In6 0.00194 -0.00605 -0.00123
In7 0.00079 -0.00029 0.00019
In8 0.00064 -0.00011 -0.00029
Te1 0.00123 0.00122 0.00100
Te2 0.00028 -0.00417 0.00004

Cl1 moved by -0.01432 0.00447 -0.00001
Cl1 0.09580 -0.05843 0.01506
Cl2 0.00305 -0.00021 0.00237
Cl3 0.00018 -0.00024 -0.00044
Cl4 0.00036 0.00067 0.00012
Cl5 0.00047 0.00147 -0.00072
Cl6 -0.00048 0.00059 0.00010
Cl7 0.00036 -0.00010 0.00018
Cl8 0.00031 0.00007 0.00055
Cl9 -0.00010 0.00116 -0.00159
Cl10 -0.00323 0.00105 0.00115
Cl11 -0.00089 0.00016 0.00001
Cl12 -0.00334 0.00356 0.00079
Cl13 -0.00111 -0.00059 -0.00012
Cl14 -0.00085 -0.00034 -0.00049
Cl15 -0.00084 -0.00469 -0.00195
Cl16 -0.00412 -0.00144 0.00687
Cl17 0.00125 0.00460 0.00080
Cl18 0.00160 0.00261 0.00253
Cl19 0.00126 0.00075 0.00018
Cl20 0.00155 0.00064 0.00035
Cl21 -0.00121 0.00064 -0.00030
Cl22 -0.00092 -0.00014 -0.00017
Cl23 0.00022 -0.00016 0.00024
Cl24 0.00028 -0.00006 -0.00070
Cl25 -0.01424 0.00886 -0.00784
Cl26 0.00125 -0.00019 0.00007
Cl27 -0.00068 0.00033 -0.00003
Cl28 -0.00134 0.00064 0.00035
Cl29 0.00266 0.00044 -0.00086
Cl30 0.00049 -0.00012 -0.00023
Cl31 -0.00107 0.00085 -0.00101
Cl32 -0.00282 -0.00026 0.00079
In1 -0.04486 0.04280 0.01903
In2 -0.03248 0.00488 -0.03666
In3 0.00121 0.00030 0.00047
In4 0.00138 -0.00033 0.00023
In5 -0.00420 -0.00154 0.00075
In6 -0.00214 -0.00310 -0.00030
In7 0.00176 -0.00036 0.00043
In8 0.00166 -0.00042 -0.00031
Te1 0.00271 0.00014 0.00065
Te2 0.00112 -0.00447 -0.00034

Cl1 moved by 0.01432 -0.00447 0.00001
Cl1 -0.09492 0.05740 -0.01589
Cl2 -0.00425 -0.00002 -0.00112
Cl3 0.00094 0.00000 -0.00056
Cl4 0.00104 0.00073 0.00042
Cl5 -0.00215 -0.00171 -0.00054
Cl6 -0.00115 -0.00047 -0.00056
Cl7 0.00129 0.00022 0.00028
Cl8 0.00135 -0.00030 0.00071
Cl9 0.00507 -0.00114 0.00040
Cl10 -0.00194 -0.00068 0.00038
Cl11 -0.00008 -0.00055 0.00015
Cl12 0.00456 -0.00233 -0.00010
Cl13 -0.00002 -0.00008 0.00000
Cl14 -0.00038 -0.00028 -0.00037
Cl15 0.00213 0.00508 0.00164
Cl16 0.00495 0.00193 -0.00659
Cl17 -0.00233 -0.00486 0.00019
Cl18 -0.00308 -0.00309 -0.00274
Cl19 -0.00028 0.00024 -0.00007
Cl20 -0.00027 -0.00043 0.00002
Cl21 0.00023 0.00034 0.00019
Cl22 -0.00033 0.00038 -0.00021
Cl23 0.00122 -0.00038 -0.00002
Cl24 0.00092 -0.00012 -0.00051
Cl25 0.01504 -0.00920 0.00841
Cl26 -0.00011 -0.00048 0.00005
Cl27 -0.00027 0.00020 -0.00010
Cl28 0.00004 -0.00022 -0.00004
Cl29 0.00252 -0.00006 -0.00068
Cl30 0.00048 -0.00027 0.00006
Cl31 0.00002 0.00050 0.00029
Cl32 -0.00207 0.00030 0.00045
In1 0.04241 -0.04011 -0.01830
In2 0.03165 -0.00487 0.03467
In3 -0.00047 -0.00017 0.00037
In4 -0.00080 0.00050 0.00057
In5 0.00451 0.00117 0.00005
In6 0.00150 0.00167 0.00012
In7 -0.00114 -0.00108 -0.00026
In8 -0.00196 0.00008 -0.00048
Te1 -0.00274 0.00266 -0.00066
Te2 -0.00112 -0.00049 0.00037

Cl2 moved by 0.00110 0.00000 -0.01496
Cl1 -0.00011 -0.00258 -0.02556
Cl2 0.01366 -0.01718 0.08050
Cl3 0.00051 -0.00007 -0.00048
Cl4 0.00064 0.00065 0.00029
Cl5 -0.00075 0.00072 -0.00099
Cl6 -0.00080 0.00093 0.00025
Cl7 0.00079 0.00007 0.00023
Cl8 0.00084 -0.00012 0.00058
Cl9 0.00265 0.00005 -0.00097
Cl10 -0.00262 0.00027 0.00078
Cl11 -0.00052 -0.00008 0.00017
Cl12 0.00052 0.00073 0.00037
Cl13 -0.00037 -0.00024 -0.00013
Cl14 -0.00070 -0.00033 -0.00045
Cl15 0.00060 0.00029 -0.00003
Cl16 -0.00489 -0.00506 0.00403
Cl17 0.00093 0.00790 -0.00832
Cl18 -0.00026 0.00404 -0.00035
Cl19 0.00029 0.00092 -0.00035
Cl20 -0.00334 0.00398 -0.00068
Cl21 -0.00055 0.00056 0.00006
Cl22 -0.00078 0.00016 -0.00016
Cl23 0.00065 -0.00032 0.00012
Cl24 0.00048 -0.00006 -0.00064
Cl25 0.00741 -0.00187 -0.00571
Cl26 0.00079 0.00021 0.00042
Cl27 -0.00065 0.00034 -0.00014
Cl28 -0.00064 0.00006 0.00014
Cl29 0.00274 0.00050 -0.00087
Cl30 0.00044 -0.00008 -0.00017
Cl31 -0.00058 0.00078 -0.00058
Cl32 -0.00253 0.00003 0.00066
In1 -0.02387 0.00491 -0.03561
In2 0.00884 0.00953 -0.00769
In3 0.00066 -0.00001 0.00034
In4 0.00052 0.00023 0.00057
In5 -0.00095 -0.00246 0.00102
In6 0.00008 -0.00394 -0.00053
In7 0.00044 -0.00095 0.00004
In8 -0.00021 -0.00013 -0.00044
Te1 0.00079 0.00069 0.00013
Te2 -0.00011 -0.00309 0.00016

Cl2 moved by -0.00110 0.00000 0.01496
Cl1 -0.00127 0.00367 0.02502
Cl2 -0.01231 0.01746 -0.07670
Cl3 0.00060 -0.00017 -0.00052
Cl4 0.00076 0.00074 0.00025
Cl5 -0.00092 -0.00093 -0.00027
Cl6 -0.00083 -0.00082 -0.00070
Cl7 0.00085 0.00004 0.00023
Cl8 0.00083 -0.00011 0.00068
Cl9 0.00225 -0.00001 -0.00027
Cl10 -0.00257 0.00011 0.00076
Cl11 -0.00045 -0.00030 0.00001
Cl12 0.00054 0.00063 0.00037
Cl13 -0.00077 -0.00044 0.00001
Cl14 -0.00054 -0.00029 -0.00040
Cl15 0.00071 0.00013 -0.00029
Cl16 0.00587 0.00559 -0.00377
Cl17 -0.00202 -0.00787 0.00917
Cl18 -0.00115 -0.00452 0.00009
Cl19 0.00068 0.00007 0.00046
Cl20 0.00456 -0.00373 0.00109
Cl21 -0.00043 0.00043 -0.00017
Cl22 -0.00047 0.00008 -0.00022
Cl23 0.00078 -0.00022 0.00011
Cl24 0.00072 -0.00012 -0.00057
Cl25 -0.00628 0.00127 0.00665
Cl26 0.00036 -0.00088 -0.00030
Cl27 -0.00031 0.00019 0.00000
Cl28 -0.00066 0.00035 0.00016
Cl29 0.00245 -0.00011 -0.00067
Cl30 0.00054 -0.00031 0.00000
Cl31 -0.00047 0.00057 -0.00015
Cl32 -0.00236 0.00001 0.00059
In1 0.02109 -0.00458 0.03196
In2 -0.00995 -0.01004 0.00708
In3 0.00009 0.00014 0.00049
In4 0.00007 -0.00006 0.00023
In5 0.00125 0.00209 -0.00020
In6 -0.00067 0.00247 0.00034
In7 0.00019 -0.00049 0.00013
In8 -0.00009 -0.00021 -0.00036
Te1 -0.00079 0.00207 -0.00014
Te2 0.00011 -0.00192 -0.00016

Cl2 moved by 0.00000 -0.01500 0.00000
Cl1 -0.00086 0.00050 0.00316
Cl2 0.03683 0.06072 -0.01470
Cl3 0.00041 -0.00018 -0.00045
Cl4 0.00068 0.00067 0.00023
Cl5 -0.00104 -0.00135 0.00014
Cl6 -0.00003 -0.00388 -0.00115
Cl7 0.00070 0.00004 0.00024
Cl8 0.00071 -0.00002 0.00063
Cl9 0.00328 -0.00068 -0.00081
Cl10 -0.00258 0.00013 0.00079
Cl11 -0.00053 -0.00019 0.00009
Cl12 0.00064 0.00067 0.00055
Cl13 -0.00080 -0.00026 -0.00025
Cl14 -0.00066 -0.00041 -0.00036
Cl15 0.00036 -0.00012 0.00009
Cl16 -0.00826 -0.00076 -0.00601
Cl17 -0.00059 -0.00573 0.00627
Cl18 -0.00208 -0.01456 0.00128
Cl19 0.00061 -0.00027 0.00050
Cl20 0.00579 -0.00347 0.00247
Cl21 -0.00072 0.00068 -0.00004
Cl22 -0.00093 -0.00013 -0.00008
Cl23 0.00070 -0.00017 0.00010
Cl24 0.00059 -0.00017 -0.00063
Cl25 -0.00023 0.00212 0.00175
Cl26 0.00057 -0.00136 -0.00047
Cl27 -0.00034 0.00009 -0.00006
Cl28 -0.00061 0.00038 0.00011
Cl29 0.00237 -0.00017 -0.00052
Cl30 0.00066 -0.00029 0.00005
Cl31 -0.00053 0.00055 -0.00017
Cl32 -0.00238 0.00001 0.00060
In1 -0.00718 -0.00823 -0.00714
In2 -0.02759 -0.03267 0.01511
In3 0.00055 0.00058 0.00041
In4 0.00025 0.00016 0.00027
In5 0.00217 0.00519 -0.00077
In6 -0.00128 0.00444 -0.00015
In7 0.00091 -0.00080 0.00018
In8 0.00015 -0.00061 -0.00031
Te1 0.00003 0.00123 -0.00053
Te2 0.00026 -0.00167 -0.00042

Cl2 moved by 0.00000 0.01500 0.00000
Cl1 -0.00053 0.00092 -0.00361
Cl2 -0.03651 -0.05961 0.01467
Cl3 0.00071 -0.00006 -0.00055
Cl4 0.00072 0.00072 0.00031
Cl5 -0.00062 0.00112 -0.00139
Cl6 -0.00163 0.00409 0.00069
Cl7 0.00094 0.00007 0.00023
Cl8 0.00096 -0.00021 0.00063
Cl9 0.00163 0.00072 -0.00044
Cl10 -0.00261 0.00026 0.00075
Cl11 -0.00044 -0.00019 0.00009
Cl12 0.00041 0.00069 0.00019
Cl13 -0.00034 -0.00041 0.00013
Cl14 -0.00058 -0.00021 -0.00050
Cl15 0.00095 0.00058 -0.00040
Cl16 0.00915 0.00135 0.00606
Cl17 -0.00053 0.00552 -0.00536
Cl18 0.00064 0.01365 -0.00148
Cl19 0.00036 0.00126 -0.00038
Cl20 -0.00459 0.00370 -0.00212
Cl21 -0.00025 0.00031 -0.00007
Cl22 -0.00033 0.00038 -0.00030
Cl23 0.00073 -0.00037 0.00013
Cl24 0.00061 -0.00001 -0.00057
Cl25 0.00149 -0.00275 -0.00093
Cl26 0.00055 0.00069 0.00058
Cl27 -0.00062 0.00044 -0.00008
Cl28 -0.00069 0.00003 0.00020
Cl29 0.00282 0.00056 -0.00102
Cl30 0.00032 -0.00010 -0.00022
Cl31 -0.00052 0.00080 -0.00057
Cl32 -0.00251 0.00003 0.00064
In1 0.00660 0.00845 0.00656
In2 0.02534 0.03162 -0.01478
In3 0.00021 -0.00046 0.00043
In4 0.00033 0.00002 0.00053
In5 -0.00180 -0.00555 0.00154
In6 0.00067 -0.00589 0.00000
In7 -0.00028 -0.00064 -0.00001
In8 -0.00046 0.00027 -0.00049
Te1 -0.00002 0.00153 0.00052
Te2 -0.00028 -0.00336 0.00041

Cl2 moved by -0.01432 0.00447 -0.00001
Cl1 0.00299 0.00080 -0.00061
Cl2 0.06702 0.01735 0.02366
Cl3 0.00020 -0.00018 -0.00040
Cl4 0.00041 0.00063 0.00020
Cl5 -0.00034 0.00002 -0.00070
Cl6 0.00022 0.00065 0.00018
Cl7 0.00036 -0.00008 0.00014
Cl8 0.00041 0.00004 0.00059
Cl9 0.00066 0.00231 0.00066
Cl10 -0.00285 0.00054 0.00096
Cl11 -0.00098 0.00050 0.00048
Cl12 0.00054 0.00072 0.00048
Cl13 -0.00118 -0.00051 -0.00020
Cl14 -0.00081 -0.00035 -0.00043
Cl15 0.00168 -0.00024 -0.00011
Cl16 -0.00902 -0.00799 -0.00440
Cl17 0.00231 0.00027 -0.00011
Cl18 0.00168 0.00282 -0.00061
Cl19 0.00117 0.00080 -0.00021
Cl20 -0.00395 0.00733 -0.00301
Cl21 -0.00091 0.00067 -0.00013
Cl22 -0.00112 -0.00017 -0.00007
Cl23 0.00027 -0.00017 0.00019
Cl24 0.00022 -0.00006 -0.00074
Cl25 -0.00353 0.00003 0.00650
Cl26 0.00139 -0.00003 0.00050
Cl27 -0.00079 0.00037 -0.00013
Cl28 -0.00101 0.00038 0.00021
Cl29 0.00250 0.00020 -0.00067
Cl30 0.00053 -0.00010 -0.00022
Cl31 -0.00088 0.00078 -0.00079
Cl32 -0.00289 -0.00025 0.00091
In1 -0.02809 -0.00030 -0.03074
In2 -0.02670 -0.01969 0.00777
In3 0.00135 0.00031 0.00025
In4 0.00124 -0.00009 0.00054
In5 -0.00294 -0.00061 0.00086
In6 -0.00444 -0.00237 0.00031
In7 0.00177 -0.00053 0.00012
In8 0.00121 -0.00040 -0.00009
Te1 0.00173 -0.00043 -0.00080
Te2 0.00056 -0.00299 -0.00031

Cl2 moved by 0.01432 -0.00447 0.00001
Cl1 -0.00443 0.00064 0.00006
Cl2 -0.06761 -0.01678 -0.02148
Cl3 0.00092 -0.00006 -0.00060
Cl4 0.00099 0.00077 0.00034
Cl5 -0.00133 -0.00025 -0.00056
Cl6 -0.00186 -0.00054 -0.00064
Cl7 0.00128 0.00019 0.00032
Cl8 0.00126 -0.00027 0.00067
Cl9 0.00430 -0.00234 -0.00194
Cl10 -0.00234 -0.00015 0.00057
Cl11 0.00001 -0.00091 -0.00033
Cl12 0.00050 0.00063 0.00024
Cl13 0.00004 -0.00016 0.00009
Cl14 -0.00043 -0.00028 -0.00042
Cl15 -0.00037 0.00067 -0.00020
Cl16 0.00985 0.00836 0.00445
Cl17 -0.00345 -0.00056 0.00114
Cl18 -0.00313 -0.00329 0.00040
Cl19 -0.00019 0.00019 0.00032
Cl20 0.00506 -0.00695 0.00330
Cl21 -0.00006 0.00032 0.00002
Cl22 -0.00014 0.00042 -0.00031
Cl23 0.00116 -0.00036 0.00003
Cl24 0.00099 -0.00012 -0.00046
Cl25 0.00466 -0.00066 -0.00553
Cl26 -0.00025 -0.00064 -0.00038
Cl27 -0.00016 0.00016 0.00000
Cl28 -0.00029 0.00003 0.00009
Cl29 0.00269 0.00019 -0.00087
Cl30 0.00044 -0.00030 0.00004
Cl31 -0.00017 0.00057 0.00006
Cl32 -0.00199 0.00029 0.00033
In1 0.02712 0.00033 0.02873
In2 0.02610 0.01923 -0.00832
In3 -0.00060 -0.00018 0.00059
In4 -0.00066 0.00026 0.00026
In5 0.00323 0.00025 -0.00006
In6 0.00379 0.00094 -0.00047
In7 -0.00115 -0.00092 0.00004
In8 -0.00153 0.00006 -0.00071
Te1 -0.00173 0.00324 0.00082
Te2 -0.00055 -0.00202 0.00032

Cl3 moved by 0.00110 0.00000 -0.01496
Cl1 -0.00061 0.00070 -0.00026
Cl2 -0.00045 -0.00003 0.00064
Cl3 -0.04438 0.00084 0.04494
Cl4 0.00043 0.00220 -0.00007
Cl5 -0.00073 -0.00012 -0.00061
Cl6 -0.00067 -0.00001 -0.00018
Cl7 0.00211 0.00562 -0.00948
Cl8 0.00051 -0.00137 0.00044
Cl9 0.00247 -0.00004 -0.00066
Cl10 -0.00225 -0.00043 0.00047
Cl11 -0.00051 -0.00027 0.00003
Cl12 0.00066 0.00044 0.00018
Cl13 -0.00052 -0.00008 0.00011
Cl14 -0.00322 0.00191 -0.00143
Cl15 0.00085 0.00020 -0.00019
Cl16 0.00065 0.00037 0.00012
Cl17 -0.00048 -0.00011 0.00046
Cl18 -0.00054 -0.00028 -0.00015
Cl19 0.00049 0.00047 0.00003
Cl20 0.00071 0.00013 0.00016
Cl21 -0.00281 -0.00146 -0.00085
Cl22 0.00981 -0.00008 -0.00358
Cl23 0.00073 -0.00024 0.00003
Cl24 0.00156 -0.00597 -0.00944
Cl25 0.00063 -0.00028 0.00041
Cl26 0.00076 -0.00044 0.00011
Cl27 -0.00043 0.00002 0.00008
Cl28 -0.00068 0.00026 0.00000
Cl29 0.00271 0.00024 -0.00084
Cl30 0.00057 -0.00024 0.00006
Cl31 -0.00059 0.00063 -0.00037
Cl32 -0.00236 0.00004 0.00058
In1 -0.00071 -0.00009 -0.00030
In2 -0.00063 -0.00007 -0.00055
In3 0.02052 -0.01849 -0.01181
In4 -0.00136 0.00057 0.00232
In5 -0.00019 0.00001 0.00024
In6 -0.00066 -0.00059 0.00004
In7 0.02093 0.01724 -0.01252
In8 -0.00177 -0.00092 0.00139
Te1 -0.00005 0.00149 0.00015
Te2 -0.00053 -0.00178 0.00031

Cl3 moved by -0.00110 0.00000 0.01496
Cl1 -0.00079 0.00070 -0.00028
Cl2 -0.00075 -0.00015 0.00057
Cl3 0.04470 -0.00113 -0.04604
Cl4 0.00099 -0.00077 0.00057
Cl5 -0.00094 -0.00011 -0.00065
Cl6 -0.00097 0.00013 -0.00028
Cl7 -0.00043 -0.00533 0.00984
Cl8 0.00117 0.00110 0.00079
Cl9 0.00242 0.00008 -0.00058
Cl10 -0.00295 0.00083 0.00107
Cl11 -0.00047 -0.00012 0.00014
Cl12 0.00039 0.00092 0.00056
Cl13 -0.00062 -0.00060 -0.00022
Cl14 0.00200 -0.00253 0.00054
Cl15 0.00045 0.00021 -0.00011
Cl16 0.00030 0.00017 0.00002
Cl17 -0.00064 -0.00013 0.00053
Cl18 -0.00090 -0.00026 -0.00007
Cl19 0.00048 0.00052 0.00008
Cl20 0.00054 0.00011 0.00022
Cl21 0.00184 0.00244 0.00070
Cl22 -0.01095 0.00033 0.00321
Cl23 0.00070 -0.00029 0.00019
Cl24 -0.00033 0.00563 0.00813
Cl25 0.00061 -0.00034 0.00044
Cl26 0.00038 -0.00023 0.00001
Cl27 -0.00052 0.00052 -0.00021
Cl28 -0.00063 0.00016 0.00030
Cl29 0.00248 0.00014 -0.00069
Cl30 0.00040 -0.00015 -0.00023
Cl31 -0.00046 0.00073 -0.00037
Cl32 -0.00253 0.00000 0.00066
In1 -0.00004 0.00022 -0.00054
In2 0.00005 0.00025 -0.00026
In3 -0.01949 0.01819 0.01288
In4 0.00191 -0.00039 -0.00151
In5 0.00050 -0.00035 0.00056
In6 0.00003 -0.00086 -0.00021
In7 -0.01996 -0.01822 0.01289
In8 0.00143 0.00056 -0.00218
Te1 0.00004 0.00128 -0.00015
Te2 0.00054 -0.00326 -0.00033

Cl3 moved by 0.00000 -0.01500 0.00000
Cl1 -0.00079 0.00079 -0.00022
Cl2 -0.00068 -0.00015 0.00065
Cl3 -0.00303 0.09143 0.00129
Cl4 0.00015 -0.01369 0.00463
Cl5 -0.00065 0.00000 -0.00065
Cl6 -0.00068 -0.00003 -0.00026
Cl7 -0.00082 -0.00517 0.00743
Cl8 0.00146 -0.01474 -0.00365
Cl9 0.00253 -0.00024 -0.00068
Cl10 -0.00167 -0.00107 0.00028
Cl11 -0.00010 -0.00051 0.00028
Cl12 0.00058 0.00028 0.00000
Cl13 -0.00116 -0.00074 -0.00001
Cl14 0.00580 -0.00407 0.00427
Cl15 0.00069 0.00068 -0.00016
Cl16 0.00030 0.00019 0.00003
Cl17 -0.00052 -0.00033 0.00049
Cl18 -0.00068 -0.00013 -0.00012
Cl19 0.00092 0.00057 0.00031
Cl20 0.00066 -0.00026 0.00018
Cl21 -0.00669 -0.00298 -0.00432
Cl22 -0.00019 0.01002 -0.00041
Cl23 0.00075 -0.00424 0.00009
Cl24 0.00192 -0.00573 -0.00847
Cl25 0.00026 -0.00025 0.00020
Cl26 0.00082 -0.00044 0.00011
Cl27 0.00015 -0.00011 -0.00005
Cl28 -0.00062 -0.00311 0.00012
Cl29 0.00277 0.00015 -0.00082
Cl30 0.00063 -0.00056 0.00052
Cl31 -0.00068 0.00016 -0.00021
Cl32 -0.00298 -0.00079 0.00107
In1 -0.00006 0.00045 -0.00015
In2 0.00011 -0.00038 -0.00029
In3 0.02010 -0.03260 -0.01081
In4 -0.00297 0.00791 -0.00292
In5 -0.00047 -0.00063 0.00026
In6 -0.00085 -0.00030 -0.00035
In7 -0.01648 -0.02920 0.00996
In8 0.00280 0.00744 0.00306
Te1 0.00083 0.00341 -0.00019
Te2 -0.00142 -0.00101 -0.00044

Cl3 moved by 0.00000 0.01500 0.00000
Cl1 -0.00060 0.00060 -0.00031
Cl2 -0.00052 -0.00003 0.00056
Cl3 0.00058 -0.09148 -0.00042
Cl4 0.00122 0.01469 -0.00400
Cl5 -0.00101 -0.00023 -0.00060
Cl6 -0.00096 0.00015 -0.00020
Cl7 0.00245 0.00530 -0.00706
Cl8 0.00018 0.01493 0.00499
Cl9 0.00235 0.00028 -0.00056
Cl10 -0.00353 0.00147 0.00126
Cl11 -0.00088 0.00012 -0.00012
Cl12 0.00047 0.00108 0.00073
Cl13 0.00001 0.00003 -0.00009
Cl14 -0.00694 0.00345 -0.00506
Cl15 0.00061 -0.00027 -0.00014
Cl16 0.00065 0.00035 0.00011
Cl17 -0.00059 0.00009 0.00051
Cl18 -0.00075 -0.00041 -0.00010
Cl19 0.00005 0.00042 -0.00019
Cl20 0.00060 0.00050 0.00019
Cl21 0.00580 0.00396 0.00427
Cl22 -0.00117 -0.00977 0.00009
Cl23 0.00068 0.00370 0.00014
Cl24 -0.00073 0.00552 0.00714
Cl25 0.00098 -0.00038 0.00066
Cl26 0.00032 -0.00023 0.00001
Cl27 -0.00112 0.00069 -0.00006
Cl28 -0.00067 0.00352 0.00019
Cl29 0.00242 0.00023 -0.00071
Cl30 0.00035 0.00017 -0.00069
Cl31 -0.00038 0.00119 -0.00052
Cl32 -0.00191 0.00083 0.00017
In1 -0.00069 -0.00032 -0.00069
In2 -0.00069 0.00056 -0.00051
In3 -0.01745 0.03085 0.01064
In4 0.00352 -0.00775 0.00367
In5 0.00078 0.00028 0.00054
In6 0.00021 -0.00115 0.00019
In7 0.01890 0.02941 -0.01077
In8 -0.00314 -0.00776 -0.00390
Te1 -0.00081 -0.00063 0.00020
Te2 0.00142 -0.00398 0.00044

Cl3 moved by -0.01432 0.00447 -0.00001
Cl1 -0.00103 0.00073 -0.00036
Cl2 -0.00098 -0.00021 0.00052
Cl3 0.08652 -0.02809 -0.03624
Cl4 0.00297 0.00387 -0.00051
Cl5 -0.00129 -0.00021 -0.00072
Cl6 -0.00126 0.00025 -0.00033
Cl7 0.00393 0.00138 0.00013
Cl8 0.00282 0.00508 0.00234
Cl9 0.00216 0.00042 -0.00041
Cl10 -0.00394 0.00201 0.00163
Cl11 -0.00073 0.00002 0.00006
Cl12 0.00008 0.00130 0.00069
Cl13 0.00056 -0.00049 -0.00003
Cl14 -0.00530 0.00585 -0.00598
Cl15 0.00003 0.00008 0.00008
Cl16 0.00011 0.00007 0.00004
Cl17 -0.00089 -0.00009 0.00055
Cl18 -0.00125 -0.00029 0.00003
Cl19 0.00000 0.00053 -0.00021
Cl20 0.00045 0.00022 0.00019
Cl21 -0.00165 -0.00346 -0.00292
Cl22 -0.01460 -0.00248 0.00881
Cl23 0.00117 0.00085 0.00018
Cl24 0.00306 0.00162 0.00334
Cl25 0.00037 -0.00039 0.00028
Cl26 0.00006 -0.00007 0.00000
Cl27 0.00031 0.00068 -0.00003
Cl28 0.00001 0.00117 0.00020
Cl29 0.00219 -0.00002 -0.00055
Cl30 0.00008 -0.00007 -0.00064
Cl31 -0.00041 0.00090 -0.00050
Cl32 -0.00252 0.00013 0.00071
In1 0.00053 0.00029 -0.00045
In2 0.00092 0.00053 -0.00031
In3 -0.03976 0.03662 0.01818
In4 -0.00296 -0.00293 0.00122
In5 0.00170 -0.00040 0.00061
In6 0.00089 -0.00114 0.00005
In7 -0.03003 -0.01876 0.01243
In8 -0.00512 -0.00161 -0.00150
Te1 0.00059 0.00058 -0.00033
Te2 0.00218 -0.00446 -0.00026

Cl3 moved by 0.01432 -0.00447 0.00001
Cl1 -0.00037 0.00066 -0.00018
Cl2 -0.00022 0.00004 0.00069
Cl3 -0.08764 0.02988 0.03683
Cl4 -0.00159 -0.00245 0.00104
Cl5 -0.00038 -0.00002 -0.00053
Cl6 -0.00038 -0.00014 -0.00014
Cl7 -0.00228 -0.00131 0.00041
Cl8 -0.00111 -0.00535 -0.00109
Cl9 0.00273 -0.00038 -0.00083
Cl10 -0.00130 -0.00157 -0.00007
Cl11 -0.00024 -0.00041 0.00012
Cl12 0.00097 0.00007 0.00006
Cl13 -0.00170 -0.00018 -0.00008
Cl14 0.00422 -0.00661 0.00526
Cl15 0.00127 0.00034 -0.00038
Cl16 0.00083 0.00047 0.00009
Cl17 -0.00023 -0.00015 0.00044
Cl18 -0.00019 -0.00025 -0.00025
Cl19 0.00097 0.00046 0.00033
Cl20 0.00080 0.00002 0.00019
Cl21 0.00068 0.00447 0.00281
Cl22 0.01371 0.00281 -0.00945
Cl23 0.00026 -0.00139 0.00004
Cl24 -0.00189 -0.00177 -0.00454
Cl25 0.00086 -0.00023 0.00057
Cl26 0.00108 -0.00060 0.00012
Cl27 -0.00128 -0.00012 -0.00008
Cl28 -0.00132 -0.00076 0.00010
Cl29 0.00299 0.00041 -0.00098
Cl30 0.00089 -0.00032 0.00047
Cl31 -0.00063 0.00045 -0.00023
Cl32 -0.00237 -0.00009 0.00054
In1 -0.00127 -0.00016 -0.00038
In2 -0.00149 -0.00036 -0.00050
In3 0.04217 -0.03918 -0.01866
In4 0.00357 0.00311 -0.00042
In5 -0.00139 0.00005 0.00019
In6 -0.00151 -0.00031 -0.00022
In7 0.03074 0.01796 -0.01258
In8 0.00482 0.00130 0.00072
Te1 -0.00060 0.00219 0.00032
Te2 -0.00217 -0.00060 0.00024

Cl5 moved by 0.00110 0.00000 -0.01496
Cl1 -0.00061 0.00162 0.00020
Cl2 -0.00047 0.00070 0.00025
Cl3 0.00048 -0.00016 -0.00049
Cl4 0.00065 0.00070 0.00027
Cl5 0.01393 -0.01720 0.08041
Cl6 -0.00036 -0.00342 -0.02365
Cl7 0.00073 0.00000 0.00025
Cl8 0.00067 -0.00007 0.00057
Cl9 0.00274 -0.00027 -0.00077
Cl10 -0.00267 0.00021 0.00076
Cl11 -0.00080 -0.00037 -0.00059
Cl12 0.00151 0.00095 0.00045
Cl13 -0.00068 -0.00036 -0.00009
Cl14 -0.00042 -0.00022 -0.00050
Cl15 -0.00359 0.00459 -0.00120
Cl16 0.00030 0.00073 -0.00035
Cl17 -0.00027 0.00427 0.00035
Cl18 0.00100 0.00693 -0.00937
Cl19 -0.00504 -0.00505 0.00404
Cl20 0.00055 0.00012 0.00032
Cl21 -0.00070 0.00059 -0.00014
Cl22 -0.00063 -0.00003 -0.00020
Cl23 0.00065 -0.00023 0.00014
Cl24 0.00059 -0.00010 -0.00065
Cl25 0.00085 0.00027 0.00081
Cl26 0.00758 -0.00184 -0.00624
Cl27 -0.00055 0.00033 0.00005
Cl28 -0.00084 0.00024 0.00018
Cl29 0.00318 -0.00051 -0.00075
Cl30 -0.00085 -0.00022 -0.00159
Cl31 -0.00053 0.00049 -0.00016
Cl32 -0.00244 -0.00009 0.00068
In1 -0.00156 -0.00225 0.00013
In2 -0.00022 -0.00320 -0.00073
In3 0.00034 0.00011 0.00037
In4 0.00047 -0.00012 0.00035
In5 -0.02333 0.00384 -0.03568
In6 0.00907 0.00956 -0.00794
In7 0.00061 -0.00059 0.00028
In8 0.00022 -0.00026 -0.00047
Te1 -0.00035 0.00234 -0.00029
Te2 0.00077 -0.00203 0.00097

Cl5 moved by -0.00110 0.00000 0.01496
Cl1 -0.00079 -0.00023 -0.00073
Cl2 -0.00073 -0.00086 0.00095
Cl3 0.00063 -0.00008 -0.00051
Cl4 0.00074 0.00069 0.00027
Cl5 -0.01306 0.01748 -0.07903
Cl6 -0.00126 0.00326 0.02317
Cl7 0.00091 0.00011 0.00022
Cl8 0.00099 -0.00016 0.00069
Cl9 0.00215 0.00030 -0.00048
Cl10 -0.00252 0.00017 0.00077
Cl11 -0.00017 -0.00002 0.00077
Cl12 -0.00046 0.00041 0.00029
Cl13 -0.00046 -0.00031 -0.00003
Cl14 -0.00081 -0.00041 -0.00035
Cl15 0.00485 -0.00417 0.00093
Cl16 0.00065 -0.00019 0.00048
Cl17 -0.00083 -0.00444 0.00061
Cl18 -0.00240 -0.00720 0.00902
Cl19 0.00605 0.00604 -0.00381
Cl20 0.00071 0.00013 0.00004
Cl21 -0.00027 0.00040 0.00003
Cl22 -0.00063 0.00028 -0.00018
Cl23 0.00078 -0.00031 0.00008
Cl24 0.00061 -0.00008 -0.00056
Cl25 0.00039 -0.00089 0.00005
Cl26 -0.00655 0.00119 0.00644
Cl27 -0.00040 0.00020 -0.00018
Cl28 -0.00046 0.00018 0.00012
Cl29 0.00200 0.00089 -0.00077
Cl30 0.00187 -0.00017 0.00146
Cl31 -0.00052 0.00086 -0.00057
Cl32 -0.00245 0.00013 0.00056
In1 0.00080 0.00235 -0.00095
In2 -0.00032 0.00335 -0.00010
In3 0.00041 0.00002 0.00046
In4 0.00011 0.00030 0.00045
In5 0.02159 -0.00404 0.03357
In6 -0.01023 -0.01173 0.00795
In7 0.00002 -0.00085 -0.00012
In8 -0.00053 -0.00009 -0.00033
Te1 0.00035 0.00043 0.00029
Te2 -0.00077 -0.00296 -0.00100

Cl5 moved by 0.00000 -0.01500 0.00000
Cl1 -0.00022 -0.00307 -0.00112
Cl2 -0.00084 -0.00133 0.00142
Cl3 0.00049 0.00000 -0.00051
Cl4 0.00052 0.00066 0.00026
Cl5 0.03949 0.06482 -0.01579
Cl6 -0.00106 -0.00024 0.00270
Cl7 0.00074 0.00003 0.00017
Cl8 0.00077 -0.00018 0.00058
Cl9 0.00240 0.00005 -0.00062
Cl10 -0.00277 0.00049 0.00084
Cl11 -0.00067 -0.00011 -0.00011
Cl12 -0.00157 -0.00013 0.00008
Cl13 -0.00067 -0.00045 0.00000
Cl14 -0.00091 -0.00026 -0.00063
Cl15 0.00603 -0.00378 0.00249
Cl16 0.00049 -0.00052 0.00052
Cl17 -0.00139 -0.01515 0.00169
Cl18 -0.00092 -0.00539 0.00490
Cl19 -0.00854 -0.00066 -0.00614
Cl20 0.00030 -0.00020 0.00043
Cl21 -0.00039 0.00034 -0.00005
Cl22 -0.00065 0.00031 -0.00022
Cl23 0.00048 -0.00034 0.00018
Cl24 0.00041 0.00000 -0.00061
Cl25 0.00055 -0.00135 -0.00015
Cl26 -0.00047 0.00211 0.00148
Cl27 -0.00077 0.00047 -0.00007
Cl28 -0.00105 -0.00008 0.00028
Cl29 0.00360 0.00023 -0.00120
Cl30 0.00043 -0.00008 -0.00027
Cl31 -0.00077 0.00074 -0.00076
Cl32 -0.00272 -0.00021 0.00063
In1 0.00192 0.00552 -0.00153
In2 -0.00080 0.00528 -0.00054
In3 0.00085 -0.00037 0.00052
In4 0.00110 0.00004 0.00051
In5 -0.00715 -0.00858 -0.00717
In6 -0.02890 -0.03618 0.01665
In7 0.00044 -0.00070 -0.00005
In8 0.00021 0.00037 -0.00038
Te1 0.00114 0.00161 0.00121
Te2 0.00085 -0.00371 0.00038

Cl5 moved by 0.00000 0.01500 0.00000
Cl1 -0.00118 0.00455 0.00058
Cl2 -0.00036 0.00115 -0.00020
Cl3 0.00062 -0.00023 -0.00049
Cl4 0.00088 0.00073 0.00027
Cl5 -0.03957 -0.06362 0.01321
Cl6 -0.00058 0.00038 -0.00308
Cl7 0.00090 0.00009 0.00030
Cl8 0.00090 -0.00005 0.00068
Cl9 0.00249 -0.00002 -0.00063
Cl10 -0.00242 -0.00011 0.00070
Cl11 -0.00030 -0.00028 0.00028
Cl12 0.00268 0.00150 0.00065
Cl13 -0.00047 -0.00022 -0.00012
Cl14 -0.00032 -0.00036 -0.00022
Cl15 -0.00480 0.00418 -0.00283
Cl16 0.00046 0.00106 -0.00039
Cl17 0.00028 0.01452 -0.00066
Cl18 -0.00052 0.00486 -0.00519
Cl19 0.00944 0.00170 0.00616
Cl20 0.00096 0.00049 -0.00006
Cl21 -0.00059 0.00065 -0.00007
Cl22 -0.00061 -0.00007 -0.00016
Cl23 0.00095 -0.00019 0.00005
Cl24 0.00079 -0.00018 -0.00060
Cl25 0.00067 0.00073 0.00100
Cl26 0.00164 -0.00279 -0.00140
Cl27 -0.00018 0.00006 -0.00007
Cl28 -0.00025 0.00049 0.00002
Cl29 0.00159 0.00014 -0.00034
Cl30 0.00055 -0.00031 0.00011
Cl31 -0.00028 0.00061 0.00004
Cl32 -0.00217 0.00025 0.00061
In1 -0.00261 -0.00540 0.00067
In2 0.00025 -0.00510 -0.00025
In3 -0.00010 0.00050 0.00031
In4 -0.00052 0.00013 0.00029
In5 0.00763 0.00835 0.00823
In6 0.02650 0.03336 -0.01561
In7 0.00018 -0.00075 0.00022
In8 -0.00052 -0.00072 -0.00041
Te1 -0.00116 0.00117 -0.00124
Te2 -0.00085 -0.00127 -0.00039

Cl5 moved by -0.01432 0.00447 -0.00001
Cl1 0.00029 0.00125 0.00013
Cl2 -0.00010 0.00008 0.00047
Cl3 0.00018 0.00002 -0.00043
Cl4 0.00029 0.00054 0.00021
Cl5 0.06904 0.01882 0.02307
Cl6 0.00233 0.00014 -0.00046
Cl7 0.00053 0.00002 0.00013
Cl8 0.00044 -0.00003 0.00046
Cl9 0.00249 -0.00010 -0.00068
Cl10 -0.00325 0.00056 0.00114
Cl11 -0.00104 -0.00034 -0.00077
Cl12 -0.00111 -0.00028 0.00027
Cl13 -0.00076 -0.00036 -0.00005
Cl14 -0.00118 -0.00049 -0.00057
Cl15 -0.00404 0.00766 -0.00372
Cl16 0.00114 0.00054 -0.00019
Cl17 0.00184 0.00371 -0.00001
Cl18 0.00180 -0.00004 -0.00050
Cl19 -0.00873 -0.00776 -0.00423
Cl20 0.00165 -0.00029 0.00025
Cl21 -0.00083 0.00063 -0.00012
Cl22 -0.00095 0.00030 -0.00015
Cl23 0.00032 -0.00037 0.00021
Cl24 0.00020 0.00000 -0.00063
Cl25 0.00142 0.00004 0.00088
Cl26 -0.00353 -0.00016 0.00597
Cl27 -0.00087 0.00041 -0.00014
Cl28 -0.00118 -0.00012 0.00027
Cl29 -0.00032 0.00011 0.00042
Cl30 -0.00084 -0.00026 -0.00156
Cl31 -0.00092 0.00036 -0.00043
Cl32 -0.00283 -0.00044 0.00078
In1 -0.00349 -0.00060 0.00003
In2 -0.00436 -0.00145 0.00001
In3 0.00161 -0.00010 0.00069
In4 0.00169 0.00042 0.00042
In5 -0.02662 -0.00109 -0.03019
In6 -0.02601 -0.02135 0.00841
In7 0.00123 -0.00104 0.00025
In8 0.00087 0.00002 -0.00054
Te1 0.00106 0.00242 0.00061
Te2 0.00251 -0.00137 0.00028

Cl5 moved by 0.01432 -0.00447 0.00001
Cl1 -0.00168 0.00013 -0.00067
Cl2 -0.00110 -0.00026 0.00073
Cl3 0.00094 -0.00026 -0.00057
Cl4 0.00111 0.00086 0.00033
Cl5 -0.07034 -0.01835 -0.02340
Cl6 -0.00401 0.00001 -0.00001
Cl7 0.00111 0.00009 0.00033
Cl8 0.00123 -0.00020 0.00080
Cl9 0.00239 0.00015 -0.00056
Cl10 -0.00193 -0.00018 0.00039
Cl11 0.00008 -0.00004 0.00096
Cl12 0.00221 0.00167 0.00046
Cl13 -0.00038 -0.00031 -0.00006
Cl14 -0.00005 -0.00013 -0.00028
Cl15 0.00519 -0.00711 0.00332
Cl16 -0.00018 0.00000 0.00032
Cl17 -0.00298 -0.00391 0.00101
Cl18 -0.00324 -0.00053 0.00030
Cl19 0.00958 0.00859 0.00427
Cl20 -0.00039 0.00055 0.00013
Cl21 -0.00014 0.00036 0.00001
Cl22 -0.00030 -0.00006 -0.00023
Cl23 0.00111 -0.00016 0.00001
Cl24 0.00100 -0.00018 -0.00057
Cl25 -0.00018 -0.00066 -0.00002
Cl26 0.00457 -0.00052 -0.00574
Cl27 -0.00008 0.00012 0.00001
Cl28 -0.00012 0.00053 0.00003
Cl29 0.00563 0.00024 -0.00200
Cl30 0.00187 -0.00013 0.00145
Cl31 -0.00012 0.00100 -0.00030
Cl32 -0.00206 0.00049 0.00047
In1 0.00273 0.00071 -0.00087
In2 0.00376 0.00164 -0.00081
In3 -0.00087 0.00023 0.00015
In4 -0.00112 -0.00024 0.00038
In5 0.02677 0.00062 0.02988
In6 0.02543 0.01933 -0.00836
In7 -0.00061 -0.00040 -0.00008
In8 -0.00119 -0.00037 -0.00026
Te1 -0.00106 0.00033 -0.00063
Te2 -0.00255 -0.00366 -0.00029

Cl6 moved by 0.00110 0.00000 -0.01496
Cl1 -0.00064 -0.00012 -0.00064
Cl2 -0.00056 -0.00106 0.00108
Cl3 0.00048 -0.00016 -0.00047
Cl4 0.00068 0.00070 0.00022
Cl5 -0.00037 0.00292 -0.02403
Cl6 0.01588 0.01604 0.08405
Cl7 0.00066 0.00001 0.00018
Cl8 0.00073 -0.00006 0.00064
Cl9 0.00248 -0.00010 -0.00067
Cl10 -0.00273 0.00028 0.00084
Cl11 -0.00068 -0.00036 -0.00016
Cl12 0.00059 0.00063 0.00028
Cl13 -0.00080 -0.00043 -0.00015
Cl14 -0.00070 -0.00038 -0.00031
Cl15 0.00058 0.00014 -0.00001
Cl16 0.00069 -0.00035 0.00046
Cl17 0.00138 -0.00760 -0.00919
Cl18 -0.00041 -0.00454 -0.00020
Cl19 0.00794 0.00200 -0.00652
Cl20 -0.00394 -0.00455 -0.00098
Cl21 -0.00060 0.00052 -0.00009
Cl22 -0.00083 0.00008 -0.00015
Cl23 0.00062 -0.00022 0.00012
Cl24 0.00054 -0.00010 -0.00061
Cl25 0.00042 -0.00077 0.00001
Cl26 -0.00511 0.00533 0.00406
Cl27 -0.00028 0.00016 -0.00015
Cl28 -0.00066 0.00037 0.00014
Cl29 0.00052 -0.00026 -0.00149
Cl30 0.00163 0.00048 -0.00009
Cl31 -0.00062 0.00057 -0.00037
Cl32 -0.00252 -0.00009 0.00068
In1 -0.00021 0.00343 -0.00069
In2 -0.00135 0.00246 0.00013
In3 0.00058 0.00030 0.00037
In4 0.00028 0.00005 0.00036
In5 0.00898 -0.01021 -0.00709
In6 -0.02489 -0.00425 -0.03938
In7 0.00072 -0.00064 0.00000
In8 0.00017 -0.00033 -0.00019
Te1 0.00017 0.00185 0.00012
Te2 0.00119 -0.00173 -0.00013

Cl6 moved by -0.00110 0.00000 0.01496
Cl1 -0.00076 0.00150 0.00010
Cl2 -0.00064 0.00088 0.00013
Cl3 0.00064 -0.00008 -0.00053
Cl4 0.00072 0.00070 0.00032
Cl5 -0.00126 -0.00288 0.02278
Cl6 -0.01492 -0.01643 -0.08166
Cl7 0.00098 0.00010 0.00028
Cl8 0.00093 -0.00017 0.00062
Cl9 0.00242 0.00014 -0.00058
Cl10 -0.00246 0.00011 0.00069
Cl11 -0.00030 -0.00003 0.00033
Cl12 0.00046 0.00072 0.00045
Cl13 -0.00034 -0.00024 0.00003
Cl14 -0.00053 -0.00024 -0.00054
Cl15 0.00073 0.00026 -0.00031
Cl16 0.00027 0.00088 -0.00032
Cl17 -0.00245 0.00709 0.01004
Cl18 -0.00101 0.00394 -0.00006
Cl19 -0.00709 -0.00104 0.00672
Cl20 0.00515 0.00478 0.00139
Cl21 -0.00037 0.00046 -0.00002
Cl22 -0.00043 0.00016 -0.00022
Cl23 0.00081 -0.00032 0.00010
Cl24 0.00066 -0.00007 -0.00060
Cl25 0.00081 0.00015 0.00084
Cl26 0.00628 -0.00600 -0.00382
Cl27 -0.00067 0.00037 0.00002
Cl28 -0.00064 0.00004 0.00016
Cl29 0.00472 0.00066 -0.00003
Cl30 -0.00066 -0.00088 -0.00007
Cl31 -0.00043 0.00079 -0.00037
Cl32 -0.00237 0.00012 0.00057
In1 -0.00050 -0.00326 -0.00018
In2 0.00075 -0.00226 -0.00091
In3 0.00017 -0.00018 0.00047
In4 0.00030 0.00012 0.00044
In5 -0.00916 0.01056 0.00805
In6 0.02213 0.00269 0.03610
In7 -0.00009 -0.00080 0.00016
In8 -0.00048 -0.00001 -0.00061
Te1 -0.00017 0.00093 -0.00013
Te2 -0.00120 -0.00329 0.00015

Cl6 moved by 0.00000 -0.01500 0.00000
Cl1 -0.00053 -0.00053 -0.00105
Cl2 -0.00123 -0.00412 0.00144
Cl3 0.00073 -0.00021 -0.00056
Cl4 0.00083 0.00080 0.00026
Cl5 -0.00085 -0.00043 -0.00394
Cl6 -0.03774 0.06364 0.01262
Cl7 0.00083 -0.00004 0.00028
Cl8 0.00088 -0.00014 0.00069
Cl9 0.00230 0.00020 -0.00057
Cl10 -0.00256 0.00026 0.00073
Cl11 -0.00037 -0.00007 0.00028
Cl12 0.00034 0.00083 0.00021
Cl13 -0.00073 -0.00052 -0.00008
Cl14 -0.00036 -0.00011 -0.00043
Cl15 0.00090 -0.00020 -0.00039
Cl16 0.00046 -0.00081 0.00064
Cl17 -0.00033 -0.00536 -0.00501
Cl18 0.00011 -0.01442 -0.00113
Cl19 0.00165 0.00312 -0.00162
Cl20 -0.00519 -0.00401 -0.00271
Cl21 -0.00044 0.00038 -0.00013
Cl22 -0.00028 -0.00018 -0.00030
Cl23 0.00074 -0.00014 0.00013
Cl24 0.00075 -0.00010 -0.00061
Cl25 0.00055 -0.00110 -0.00004
Cl26 0.00972 -0.00183 0.00635
Cl27 -0.00022 0.00033 0.00014
Cl28 -0.00067 0.00041 0.00019
Cl29 0.00319 0.00097 -0.00092
Cl30 -0.00160 -0.00070 0.00031
Cl31 -0.00050 0.00090 -0.00065
Cl32 -0.00243 0.00013 0.00057
In1 0.00042 0.00535 -0.00021
In2 -0.00219 0.00562 0.00070
In3 -0.00030 0.00000 0.00033
In4 -0.00007 -0.00041 0.00029
In5 0.02716 -0.03484 -0.01477
In6 0.00778 -0.00945 0.00840
In7 0.00010 -0.00012 0.00008
In8 -0.00015 -0.00013 -0.00025
Te1 0.00027 0.00091 0.00049
Te2 -0.00101 -0.00389 0.00027

Cl6 moved by 0.00000 0.01500 0.00000
Cl1 -0.00087 0.00192 0.00052
Cl2 0.00002 0.00385 -0.00023
Cl3 0.00038 -0.00003 -0.00044
Cl4 0.00057 0.00059 0.00028
Cl5 -0.00080 0.00018 0.00277
Cl6 0.03775 -0.06502 -0.01442
Cl7 0.00080 0.00016 0.00018
Cl8 0.00079 -0.00009 0.00057
Cl9 0.00259 -0.00016 -0.00068
Cl10 -0.00262 0.00012 0.00080
Cl11 -0.00061 -0.00032 -0.00011
Cl12 0.00071 0.00053 0.00052
Cl13 -0.00041 -0.00015 -0.00004
Cl14 -0.00087 -0.00051 -0.00042
Cl15 0.00042 0.00057 0.00008
Cl16 0.00049 0.00135 -0.00051
Cl17 -0.00079 0.00511 0.00593
Cl18 -0.00154 0.01426 0.00093
Cl19 -0.00066 -0.00213 0.00170
Cl20 0.00637 0.00426 0.00306
Cl21 -0.00054 0.00061 0.00002
Cl22 -0.00098 0.00042 -0.00007
Cl23 0.00069 -0.00039 0.00010
Cl24 0.00045 -0.00008 -0.00060
Cl25 0.00069 0.00047 0.00090
Cl26 -0.00867 0.00110 -0.00633
Cl27 -0.00074 0.00020 -0.00027
Cl28 -0.00063 0.00001 0.00011
Cl29 0.00201 -0.00056 -0.00062
Cl30 0.00259 0.00031 -0.00050
Cl31 -0.00055 0.00045 -0.00008
Cl32 -0.00246 -0.00010 0.00067
In1 -0.00115 -0.00522 -0.00061
In2 0.00166 -0.00543 -0.00153
In3 0.00105 0.00013 0.00051
In4 0.00065 0.00058 0.00051
In5 -0.02864 0.03595 0.01680
In6 -0.00824 0.00787 -0.00829
In7 0.00053 -0.00133 0.00009
In8 -0.00016 -0.00022 -0.00054
Te1 -0.00028 0.00188 -0.00049
Te2 0.00101 -0.00114 -0.00025

Cl6 moved by -0.01432 0.00447 -0.00001
Cl1 -0.00034 0.00132 0.00011
Cl2 0.00085 0.00186 0.00046
Cl3 0.00011 0.00004 -0.00037
Cl4 0.00025 0.00050 0.00025
Cl5 0.00228 -0.00027 0.00103
Cl6 0.09327 -0.05644 0.01637
Cl7 0.00047 0.00007 0.00004
Cl8 0.00051 -0.00003 0.00051
Cl9 0.00262 -0.00018 -0.00073
Cl10 -0.00296 0.00049 0.00092
Cl11 -0.00105 -0.00036 -0.00056
Cl12 0.00072 0.00061 0.00041
Cl13 -0.00080 -0.00034 -0.00011
Cl14 -0.00115 -0.00059 -0.00050
Cl15 0.00149 0.00083 0.00003
Cl16 0.00128 0.00057 0.00016
Cl17 0.00196 0.00302 0.00354
Cl18 0.00101 0.00487 0.00009
Cl19 -0.00464 -0.00129 0.00734
Cl20 -0.00078 -0.00506 -0.00186
Cl21 -0.00069 0.00060 0.00000
Cl22 -0.00133 0.00061 -0.00001
Cl23 0.00029 -0.00045 0.00017
Cl24 0.00006 0.00003 -0.00067
Cl25 0.00133 -0.00010 0.00045
Cl26 -0.01412 0.00884 -0.00820
Cl27 -0.00119 0.00039 -0.00032
Cl28 -0.00097 -0.00009 0.00018
Cl29 0.00026 -0.00071 -0.00163
Cl30 -0.00391 -0.00324 0.00035
Cl31 -0.00090 0.00028 -0.00034
Cl32 -0.00314 -0.00094 0.00108
In1 -0.00498 -0.00170 -0.00015
In2 -0.00217 -0.00273 -0.00064
In3 0.00213 -0.00011 0.00048
In4 0.00176 0.00062 0.00075
In5 -0.04177 0.04237 0.01839
In6 -0.03145 0.00581 -0.03676
In7 0.00139 -0.00136 -0.00008
In8 0.00075 0.00000 -0.00032
Te1 0.00095 0.00358 -0.00081
Te2 0.00263 -0.00131 0.00094

Cl6 moved by 0.01432 -0.00447 0.00001
Cl1 -0.00106 0.00008 -0.00065
Cl2 -0.00207 -0.00205 0.00075
Cl3 0.00100 -0.00028 -0.00063
Cl4 0.00115 0.00090 0.00029
Cl5 -0.00394 0.00000 -0.00226
Cl6 -0.09277 0.05394 -0.01708
Cl7 0.00117 0.00004 0.00042
Cl8 0.00116 -0.00020 0.00075
Cl9 0.00226 0.00023 -0.00051
Cl10 -0.00222 -0.00010 0.00062
Cl11 0.00008 -0.00002 0.00074
Cl12 0.00033 0.00075 0.00031
Cl13 -0.00033 -0.00033 -0.00001
Cl14 -0.00008 -0.00003 -0.00035
Cl15 -0.00016 -0.00045 -0.00034
Cl16 -0.00033 -0.00003 -0.00003
Cl17 -0.00313 -0.00322 -0.00253
Cl18 -0.00241 -0.00543 -0.00032
Cl19 0.00549 0.00224 -0.00708
Cl20 0.00203 0.00528 0.00223
Cl21 -0.00028 0.00039 -0.00011
Cl22 0.00007 -0.00036 -0.00037
Cl23 0.00114 -0.00008 0.00005
Cl24 0.00114 -0.00021 -0.00054
Cl25 -0.00010 -0.00052 0.00040
Cl26 0.01484 -0.00924 0.00805
Cl27 0.00024 0.00014 0.00019
Cl28 -0.00032 0.00050 0.00012
Cl29 0.00501 0.00112 0.00014
Cl30 0.00499 0.00294 -0.00055
Cl31 -0.00015 0.00108 -0.00039
Cl32 -0.00173 0.00100 0.00016
In1 0.00425 0.00180 -0.00068
In2 0.00159 0.00293 -0.00017
In3 -0.00139 0.00023 0.00035
In4 -0.00118 -0.00044 0.00005
In5 0.04051 -0.04015 -0.01611
In6 0.03065 -0.00741 0.03545
In7 -0.00077 -0.00009 0.00024
In8 -0.00107 -0.00035 -0.00048
Te1 -0.00095 -0.00085 0.00083
Te2 -0.00266 -0.00373 -0.00095

Cl9 moved by 0.00110 0.00000 -0.01496
Cl1 -0.00157 0.00064 -0.00086
Cl2 0.00080 -0.00033 0.00034
Cl3 0.00077 -0.00018 -0.00052
Cl4 0.00089 0.00074 0.00032
Cl5 -0.00089 -0.00011 -0.00080
Cl6 -0.00093 0.00012 -0.00029
Cl7 0.00133 0.00011 0.00033
Cl8 0.00103 -0.00014 0.00070
Cl9 -0.04485 0.04908 0.04831
Cl10 -0.00215 -0.00082 -0.00014
Cl11 0.00069 -0.00438 -0.00478
Cl12 0.00209 -0.00431 -0.00779
Cl13 -0.00026 -0.00026 0.00005
Cl14 -0.00039 -0.00024 -0.00039
Cl15 0.00102 0.00038 -0.00028
Cl16 0.00086 0.00041 0.00013
Cl17 -0.00031 -0.00061 0.00047
Cl18 0.00007 0.00071 -0.00044
Cl19 0.00058 0.00048 0.00014
Cl20 0.00085 -0.00010 0.00014
Cl21 -0.00021 0.00039 -0.00005
Cl22 -0.00037 0.00011 -0.00022
Cl23 0.00105 -0.00031 -0.00006
Cl24 0.00092 -0.00006 -0.00054
Cl25 0.00101 -0.00049 0.00036
Cl26 0.00072 -0.00025 0.00024
Cl27 -0.00024 0.00023 0.00002
Cl28 -0.00034 0.00022 0.00006
Cl29 0.00194 -0.00040 -0.00056
Cl30 -0.00183 -0.00008 -0.00032
Cl31 -0.00358 0.00576 0.00291
Cl32 0.00474 -0.00061 -0.00237
In1 -0.00185 0.00074 -0.00078
In2 -0.00170 -0.00035 -0.00058
In3 -0.00029 0.00005 0.00030
In4 -0.00050 -0.00004 0.00044
In5 -0.00026 -0.00102 0.00068
In6 -0.00058 -0.00028 0.00001
In7 -0.00051 -0.00065 -0.00019
In8 -0.00110 -0.00016 -0.00033
Te1 0.04061 -0.04236 -0.03848
Te2 0.00271 -0.00161 0.00483

Cl9 moved by -0.00110 0.00000 0.01496
Cl1 0.00015 0.00075 0.00032
Cl2 -0.00204 0.00016 0.00086
Cl3 0.00034 -0.00005 -0.00048
Cl4 0.00051 0.00065 0.00021
Cl5 -0.00077 -0.00012 -0.00046
Cl6 -0.00071 -0.00001 -0.00017
Cl7 0.00030 0.00000 0.00014
Cl8 0.00063 -0.00008 0.00055
Cl9 0.04850 -0.04755 -0.04936
Cl10 -0.00303 0.00120 0.00168
Cl11 -0.00168 0.00405 0.00503
Cl12 -0.00091 0.00535 0.00841
Cl13 -0.00089 -0.00042 -0.00017
Cl14 -0.00085 -0.00039 -0.00047
Cl15 0.00028 0.00004 -0.00002
Cl16 0.00009 0.00013 0.00000
Cl17 -0.00080 0.00037 0.00053
Cl18 -0.00152 -0.00126 0.00023
Cl19 0.00039 0.00051 -0.00003
Cl20 0.00040 0.00034 0.00024
Cl21 -0.00077 0.00060 -0.00006
Cl22 -0.00089 0.00014 -0.00015
Cl23 0.00038 -0.00023 0.00029
Cl24 0.00027 -0.00011 -0.00067
Cl25 0.00022 -0.00013 0.00050
Cl26 0.00042 -0.00043 -0.00012
Cl27 -0.00071 0.00031 -0.00015
Cl28 -0.00096 0.00020 0.00025
Cl29 0.00326 0.00079 -0.00098
Cl30 0.00282 -0.00030 0.00015
Cl31 0.00258 -0.00441 -0.00363
Cl32 -0.00947 0.00057 0.00358
In1 0.00110 -0.00061 -0.00002
In2 0.00113 0.00055 -0.00025
In3 0.00105 0.00007 0.00054
In4 0.00109 0.00022 0.00036
In5 0.00057 0.00069 0.00011
In6 -0.00005 -0.00117 -0.00017
In7 0.00115 -0.00079 0.00036
In8 0.00081 -0.00018 -0.00047
Te1 -0.03956 0.04393 0.03839
Te2 -0.00281 -0.00336 -0.00488

Cl9 moved by 0.00000 -0.01500 0.00000
Cl1 0.00047 0.00056 0.00076
Cl2 0.00159 -0.00078 0.00080
Cl3 0.00089 -0.00038 -0.00054
Cl4 0.00096 0.00081 0.00023
Cl5 -0.00095 -0.00008 -0.00093
Cl6 -0.00098 0.00024 -0.00036
Cl7 0.00180 0.00017 0.00041
Cl8 0.00139 -0.00035 0.00078
Cl9 -0.07051 0.09400 0.04380
Cl10 -0.00250 -0.00059 -0.00023
Cl11 0.00281 -0.00963 -0.00993
Cl12 -0.00371 0.00148 -0.00436
Cl13 0.00001 -0.00015 0.00006
Cl14 -0.00029 -0.00022 -0.00032
Cl15 0.00123 0.00071 -0.00028
Cl16 0.00115 0.00054 0.00010
Cl17 -0.00042 -0.00092 0.00049
Cl18 -0.00087 0.00053 -0.00020
Cl19 0.00059 0.00047 0.00019
Cl20 0.00100 -0.00034 0.00014
Cl21 0.00008 0.00027 -0.00002
Cl22 -0.00021 0.00000 -0.00025
Cl23 0.00124 0.00003 -0.00002
Cl24 0.00089 -0.00010 -0.00059
Cl25 0.00142 -0.00080 0.00034
Cl26 0.00075 -0.00019 0.00031
Cl27 -0.00014 0.00024 0.00007
Cl28 -0.00017 0.00029 0.00002
Cl29 0.00116 -0.00107 -0.00029
Cl30 -0.00078 -0.00185 -0.00170
Cl31 0.00120 0.00154 0.00336
Cl32 -0.00331 0.01125 0.00117
In1 -0.00270 0.00152 -0.00107
In2 -0.00297 -0.00078 -0.00107
In3 -0.00055 0.00017 0.00041
In4 -0.00079 -0.00037 0.00047
In5 -0.00043 -0.00160 0.00086
In6 -0.00057 0.00004 0.00006
In7 -0.00130 -0.00029 -0.00034
In8 -0.00193 -0.00042 -0.00051
Te1 0.06804 -0.09244 -0.03841
Te2 0.00736 -0.00150 0.00658

Cl9 moved by 0.00000 0.01500 0.00000
Cl1 -0.00185 0.00083 -0.00129
Cl2 -0.00285 0.00061 0.00041
Cl3 0.00022 0.00015 -0.00046
Cl4 0.00044 0.00058 0.00031
Cl5 -0.00071 -0.00015 -0.00034
Cl6 -0.00066 -0.00012 -0.00010
Cl7 -0.00017 -0.00006 0.00005
Cl8 0.00027 0.00012 0.00048
Cl9 0.07164 -0.09102 -0.04272
Cl10 -0.00269 0.00099 0.00177
Cl11 -0.00373 0.00913 0.01004
Cl12 0.00476 -0.00013 0.00505
Cl13 -0.00115 -0.00053 -0.00017
Cl14 -0.00094 -0.00040 -0.00054
Cl15 0.00008 -0.00030 -0.00003
Cl16 -0.00020 -0.00001 0.00003
Cl17 -0.00070 0.00069 0.00051
Cl18 -0.00055 -0.00105 -0.00004
Cl19 0.00038 0.00053 -0.00008
Cl20 0.00025 0.00059 0.00023
Cl21 -0.00106 0.00072 -0.00009
Cl22 -0.00104 0.00024 -0.00013
Cl23 0.00019 -0.00056 0.00025
Cl24 0.00031 -0.00008 -0.00062
Cl25 -0.00018 0.00017 0.00051
Cl26 0.00039 -0.00048 -0.00019
Cl27 -0.00081 0.00029 -0.00021
Cl28 -0.00114 0.00012 0.00028
Cl29 0.00404 0.00147 -0.00124
Cl30 0.00180 0.00135 0.00151
Cl31 -0.00223 -0.00019 -0.00411
Cl32 -0.00162 -0.01108 0.00010
In1 0.00196 -0.00138 0.00026
In2 0.00238 0.00101 0.00026
In3 0.00130 -0.00004 0.00043
In4 0.00137 0.00055 0.00033
In5 0.00071 0.00123 -0.00006
In6 -0.00007 -0.00151 -0.00022
In7 0.00193 -0.00116 0.00051
In8 0.00163 0.00007 -0.00029
Te1 -0.06435 0.09237 0.03615
Te2 -0.00734 -0.00357 -0.00656

Cl9 moved by -0.01432 0.00447 -0.00001
Cl1 -0.00359 0.00100 -0.00300
Cl2 -0.00286 0.00094 0.00064
Cl3 0.00020 0.00005 -0.00048
Cl4 0.00029 0.00050 0.00024
Cl5 -0.00076 -0.00017 -0.00025
Cl6 -0.00063 -0.00014 -0.00016
Cl7 -0.00018 0.00001 0.00006
Cl8 0.00020 0.00021 0.00055
Cl9 0.10469 -0.09260 -0.05033
Cl10 -0.00209 0.00049 0.00151
Cl11 -0.00310 0.00863 0.01015
Cl12 0.00777 -0.00299 0.00472
Cl13 -0.00124 -0.00050 -0.00022
Cl14 -0.00110 -0.00049 -0.00054
Cl15 -0.00025 -0.00030 0.00008
Cl16 -0.00020 0.00004 0.00002
Cl17 -0.00083 0.00064 0.00056
Cl18 -0.00211 -0.00211 0.00064
Cl19 0.00026 0.00045 -0.00010
Cl20 0.00020 0.00051 0.00030
Cl21 -0.00114 0.00076 -0.00013
Cl22 -0.00113 0.00019 -0.00012
Cl23 -0.00007 -0.00037 0.00034
Cl24 0.00008 -0.00015 -0.00072
Cl25 -0.00041 0.00036 0.00044
Cl26 0.00025 -0.00052 -0.00029
Cl27 -0.00096 0.00032 -0.00024
Cl28 -0.00131 0.00016 0.00034
Cl29 0.00431 0.00194 -0.00144
Cl30 0.00421 0.00051 0.00088
Cl31 -0.00382 0.00424 -0.00290
Cl32 -0.01058 -0.00251 0.00653
In1 0.00205 -0.00149 -0.00030
In2 0.00238 0.00049 0.00085
In3 0.00173 0.00023 0.00055
In4 0.00195 0.00058 0.00037
In5 0.00109 0.00164 -0.00003
In6 0.00027 -0.00130 -0.00026
In7 0.00211 -0.00120 0.00049
In8 0.00196 -0.00027 -0.00035
Te1 -0.08795 0.08573 0.03863
Te2 -0.00967 -0.00351 -0.00704

Cl9 moved by 0.01432 -0.00447 0.00001
Cl1 0.00212 0.00040 0.00237
Cl2 0.00160 -0.00105 0.00059
Cl3 0.00091 -0.00028 -0.00052
Cl4 0.00110 0.00089 0.00029
Cl5 -0.00090 -0.00006 -0.00100
Cl6 -0.00100 0.00025 -0.00031
Cl7 0.00181 0.00011 0.00041
Cl8 0.00146 -0.00045 0.00071
Cl9 -0.10421 0.09820 0.05258
Cl10 -0.00310 -0.00010 0.00002
Cl11 0.00219 -0.00915 -0.01006
Cl12 -0.00676 0.00441 -0.00400
Cl13 0.00009 -0.00018 0.00011
Cl14 -0.00014 -0.00014 -0.00032
Cl15 0.00154 0.00071 -0.00038
Cl16 0.00116 0.00049 0.00012
Cl17 -0.00028 -0.00087 0.00043
Cl18 0.00065 0.00154 -0.00085
Cl19 0.00071 0.00053 0.00022
Cl20 0.00105 -0.00026 0.00008
Cl21 0.00016 0.00023 0.00002
Cl22 -0.00013 0.00006 -0.00026
Cl23 0.00150 -0.00016 -0.00012
Cl24 0.00111 -0.00003 -0.00049
Cl25 0.00164 -0.00097 0.00042
Cl26 0.00089 -0.00016 0.00041
Cl27 0.00000 0.00022 0.00010
Cl28 0.00000 0.00025 -0.00003
Cl29 0.00089 -0.00155 -0.00010
Cl30 -0.00324 -0.00086 -0.00106
Cl31 0.00297 -0.00311 0.00220
Cl32 0.00595 0.00252 -0.00551
In1 -0.00280 0.00161 -0.00054
In2 -0.00295 -0.00032 -0.00163
In3 -0.00096 -0.00010 0.00029
In4 -0.00136 -0.00040 0.00043
In5 -0.00078 -0.00196 0.00082
In6 -0.00091 -0.00014 0.00010
In7 -0.00147 -0.00024 -0.00032
In8 -0.00226 -0.00007 -0.00045
Te1 0.09202 -0.08826 -0.04185
Te2 0.00971 -0.00153 0.00709

Cl10 moved by 0.00110 0.00000 -0.01496
Cl1 -0.00031 0.00049 -0.00024
Cl2 -0.00037 -0.00007 0.00063
Cl3 0.00139 -0.00068 -0.00077
Cl4 0.00067 0.00047 0.00032
Cl5 -0.00036 -0.00003 -0.00059
Cl6 -0.00065 0.00002 -0.00013
Cl7 0.00003 0.00025 -0.00040
Cl8 0.00218 0.00039 0.00070
Cl9 0.00287 -0.00098 -0.00153
Cl10 -0.04907 0.04769 0.04885
Cl11 0.00096 -0.00494 -0.00796
Cl12 0.00175 -0.00346 -0.00447
Cl13 -0.00020 -0.00011 -0.00010
Cl14 -0.00046 -0.00039 -0.00032
Cl15 0.00093 0.00018 -0.00020
Cl16 0.00074 0.00035 0.00008
Cl17 -0.00032 -0.00005 0.00044
Cl18 -0.00048 -0.00022 -0.00013
Cl19 0.00076 0.00059 0.00014
Cl20 0.00087 0.00014 0.00013
Cl21 -0.00015 0.00043 0.00002
Cl22 -0.00019 0.00002 -0.00033
Cl23 0.00060 -0.00002 0.00018
Cl24 0.00079 -0.00035 -0.00070
Cl25 0.00092 -0.00041 0.00054
Cl26 0.00084 -0.00041 0.00008
Cl27 -0.00031 0.00015 0.00000
Cl28 -0.00052 0.00038 0.00018
Cl29 0.00986 -0.00031 -0.00376
Cl30 -0.00260 0.00486 0.00309
Cl31 -0.00283 0.00079 -0.00060
Cl32 -0.00310 -0.00056 0.00084
In1 -0.00119 0.00016 -0.00033
In2 -0.00110 0.00014 -0.00062
In3 -0.00036 0.00100 0.00036
In4 0.00000 0.00036 0.00048
In5 -0.00065 -0.00021 0.00018
In6 -0.00113 -0.00089 -0.00003
In7 -0.00102 -0.00076 -0.00005
In8 -0.00107 -0.00108 -0.00075
Te1 0.00277 0.00228 0.00481
Te2 0.03950 -0.04519 -0.03803

Cl10 moved by -0.00110 0.00000 0.01496
Cl1 -0.00108 0.00090 -0.00029
Cl2 -0.00083 -0.00011 0.00058
Cl3 -0.00025 0.00043 -0.00024
Cl4 0.00073 0.00092 0.00022
Cl5 -0.00130 -0.00020 -0.00067
Cl6 -0.00099 0.00010 -0.00033
Cl7 0.00163 -0.00014 0.00086
Cl8 -0.00049 -0.00062 0.00057
Cl9 0.00201 0.00103 0.00029
Cl10 0.04513 -0.04879 -0.04751
Cl11 -0.00206 0.00486 0.00824
Cl12 -0.00069 0.00477 0.00513
Cl13 -0.00094 -0.00056 -0.00003
Cl14 -0.00077 -0.00023 -0.00053
Cl15 0.00038 0.00023 -0.00011
Cl16 0.00022 0.00019 0.00005
Cl17 -0.00079 -0.00019 0.00056
Cl18 -0.00095 -0.00031 -0.00010
Cl19 0.00022 0.00040 -0.00003
Cl20 0.00038 0.00011 0.00025
Cl21 -0.00082 0.00056 -0.00012
Cl22 -0.00106 0.00023 -0.00005
Cl23 0.00082 -0.00052 0.00005
Cl24 0.00041 0.00017 -0.00051
Cl25 0.00032 -0.00021 0.00032
Cl26 0.00030 -0.00027 0.00004
Cl27 -0.00065 0.00039 -0.00014
Cl28 -0.00078 0.00003 0.00013
Cl29 -0.00483 0.00078 0.00226
Cl30 0.00353 -0.00525 -0.00327
Cl31 0.00176 0.00056 -0.00013
Cl32 -0.00180 0.00060 0.00041
In1 0.00043 -0.00003 -0.00050
In2 0.00050 0.00004 -0.00019
In3 0.00109 -0.00085 0.00048
In4 0.00058 -0.00018 0.00032
In5 0.00095 -0.00014 0.00062
In6 0.00049 -0.00056 -0.00014
In7 0.00164 -0.00069 0.00024
In8 0.00077 0.00074 -0.00007
Te1 -0.00267 0.00045 -0.00476
Te2 -0.04053 0.04138 0.03811

Cl10 moved by 0.00000 -0.01500 0.00000
Cl1 0.00006 0.00020 -0.00029
Cl2 -0.00026 -0.00015 0.00071
Cl3 0.00205 -0.00139 -0.00103
Cl4 0.00057 0.00026 0.00035
Cl5 -0.00035 0.00018 -0.00058
Cl6 -0.00049 0.00013 -0.00012
Cl7 0.00153 0.00082 0.00073
Cl8 0.00087 -0.00006 0.00133
Cl9 0.00252 -0.00078 -0.00163
Cl10 -0.07160 0.09127 0.04279
Cl11 -0.00474 0.00055 -0.00481
Cl12 0.00387 -0.00853 -0.00954
Cl13 0.00016 0.00019 -0.00005
Cl14 -0.00035 -0.00053 -0.00018
Cl15 0.00120 0.00022 -0.00029
Cl16 0.00096 0.00035 0.00012
Cl17 -0.00032 -0.00016 0.00047
Cl18 -0.00006 -0.00026 -0.00027
Cl19 0.00092 0.00067 0.00018
Cl20 0.00098 0.00013 0.00012
Cl21 0.00009 0.00043 0.00001
Cl22 0.00016 -0.00016 -0.00043
Cl23 0.00046 0.00024 0.00026
Cl24 0.00071 -0.00046 -0.00091
Cl25 0.00115 -0.00054 0.00060
Cl26 0.00099 -0.00039 0.00014
Cl27 -0.00026 0.00007 0.00004
Cl28 -0.00047 0.00051 0.00018
Cl29 0.00184 0.01116 -0.00029
Cl30 0.00220 0.00059 0.00371
Cl31 -0.00188 -0.00088 -0.00190
Cl32 -0.00388 -0.00125 0.00111
In1 -0.00168 0.00060 -0.00029
In2 -0.00186 0.00047 -0.00076
In3 -0.00085 0.00204 0.00058
In4 0.00001 0.00055 0.00052
In5 -0.00127 -0.00057 0.00021
In6 -0.00146 -0.00110 -0.00005
In7 -0.00222 -0.00105 -0.00044
In8 -0.00167 -0.00203 -0.00078
Te1 0.00740 0.00250 0.00650
Te2 0.06498 -0.09385 -0.03602

Cl10 moved by 0.00000 0.01500 0.00000
Cl1 -0.00145 0.00119 -0.00025
Cl2 -0.00094 -0.00002 0.00050
Cl3 -0.00090 0.00115 0.00002
Cl4 0.00082 0.00113 0.00019
Cl5 -0.00131 -0.00041 -0.00068
Cl6 -0.00115 -0.00001 -0.00034
Cl7 0.00009 -0.00071 -0.00029
Cl8 0.00076 -0.00016 -0.00008
Cl9 0.00238 0.00080 0.00038
Cl10 0.07023 -0.09389 -0.04360
Cl11 0.00377 -0.00094 0.00502
Cl12 -0.00287 0.00999 0.01033
Cl13 -0.00131 -0.00087 -0.00006
Cl14 -0.00088 -0.00009 -0.00067
Cl15 0.00010 0.00019 -0.00002
Cl16 -0.00001 0.00018 0.00001
Cl17 -0.00079 -0.00008 0.00053
Cl18 -0.00137 -0.00027 0.00004
Cl19 0.00005 0.00032 -0.00007
Cl20 0.00028 0.00011 0.00026
Cl21 -0.00107 0.00056 -0.00012
Cl22 -0.00141 0.00042 0.00005
Cl23 0.00097 -0.00079 -0.00004
Cl24 0.00049 0.00027 -0.00030
Cl25 0.00009 -0.00008 0.00025
Cl26 0.00015 -0.00028 -0.00003
Cl27 -0.00069 0.00046 -0.00017
Cl28 -0.00084 -0.00011 0.00012
Cl29 0.00340 -0.01091 -0.00127
Cl30 -0.00125 -0.00097 -0.00386
Cl31 0.00078 0.00234 0.00119
Cl32 -0.00102 0.00128 0.00013
In1 0.00093 -0.00047 -0.00054
In2 0.00128 -0.00029 -0.00004
In3 0.00158 -0.00189 0.00026
In4 0.00057 -0.00035 0.00028
In5 0.00158 0.00023 0.00059
In6 0.00083 -0.00035 -0.00012
In7 0.00287 -0.00046 0.00061
In8 0.00139 0.00169 0.00001
Te1 -0.00741 0.00034 -0.00652
Te2 -0.06872 0.09174 0.03829

Cl10 moved by -0.01432 0.00447 -0.00001
Cl1 -0.00147 0.00116 -0.00023
Cl2 -0.00095 -0.00006 0.00053
Cl3 -0.00090 0.00113 -0.00009
Cl4 0.00074 0.00105 0.00021
Cl5 -0.00168 -0.00037 -0.00077
Cl6 -0.00127 0.00006 -0.00042
Cl7 -0.00156 -0.00073 -0.00205
Cl8 -0.00183 -0.00107 0.00078
Cl9 0.00296 0.00034 0.00014
Cl10 0.10499 -0.09790 -0.05275
Cl11 0.00683 -0.00385 0.00462
Cl12 -0.00226 0.00958 0.01050
Cl13 -0.00159 -0.00102 0.00000
Cl14 -0.00094 -0.00017 -0.00065
Cl15 0.00000 0.00028 -0.00001
Cl16 -0.00008 0.00017 -0.00003
Cl17 -0.00097 -0.00027 0.00060
Cl18 -0.00142 -0.00012 0.00006
Cl19 -0.00011 0.00026 -0.00009
Cl20 0.00013 0.00004 0.00031
Cl21 -0.00118 0.00066 -0.00013
Cl22 -0.00149 0.00061 0.00000
Cl23 0.00090 -0.00083 0.00003
Cl24 0.00041 0.00023 -0.00039
Cl25 0.00001 -0.00009 0.00021
Cl26 -0.00001 -0.00021 -0.00002
Cl27 -0.00080 0.00047 -0.00022
Cl28 -0.00096 -0.00018 0.00014
Cl29 -0.00617 -0.00234 0.00558
Cl30 -0.00300 0.00361 -0.00278
Cl31 0.00322 0.00134 0.00061
Cl32 -0.00074 0.00177 -0.00006
In1 0.00121 -0.00019 -0.00059
In2 0.00144 -0.00040 -0.00005
In3 0.00161 -0.00161 0.00045
In4 0.00088 -0.00016 0.00025
In5 0.00203 -0.00001 0.00076
In6 0.00140 -0.00022 -0.00009
In7 0.00302 -0.00101 0.00104
In8 0.00195 0.00176 0.00005
Te1 -0.00979 0.00031 -0.00706
Te2 -0.09259 0.08796 0.04162

Cl10 moved by 0.01432 -0.00447 0.00001
Cl1 0.00008 0.00023 -0.00030
Cl2 -0.00024 -0.00012 0.00068
Cl3 0.00206 -0.00141 -0.00092
Cl4 0.00066 0.00034 0.00033
Cl5 0.00002 0.00014 -0.00049
Cl6 -0.00036 0.00005 -0.00004
Cl7 0.00326 0.00085 0.00259
Cl8 0.00355 0.00088 0.00046
Cl9 0.00193 -0.00031 -0.00138
Cl10 -0.10575 0.09264 0.05080
Cl11 -0.00777 0.00338 -0.00445
Cl12 0.00325 -0.00811 -0.00970
Cl13 0.00046 0.00035 -0.00012
Cl14 -0.00029 -0.00046 -0.00020
Cl15 0.00131 0.00013 -0.00030
Cl16 0.00104 0.00037 0.00016
Cl17 -0.00013 0.00004 0.00040
Cl18 0.00000 -0.00042 -0.00028
Cl19 0.00108 0.00073 0.00020
Cl20 0.00113 0.00020 0.00007
Cl21 0.00020 0.00032 0.00002
Cl22 0.00025 -0.00037 -0.00038
Cl23 0.00052 0.00030 0.00019
Cl24 0.00079 -0.00041 -0.00082
Cl25 0.00123 -0.00053 0.00065
Cl26 0.00115 -0.00047 0.00014
Cl27 -0.00016 0.00007 0.00008
Cl28 -0.00034 0.00060 0.00016
Cl29 0.01109 0.00275 -0.00689
Cl30 0.00378 -0.00379 0.00258
Cl31 -0.00427 -0.00002 -0.00133
Cl32 -0.00415 -0.00173 0.00131
In1 -0.00198 0.00032 -0.00025
In2 -0.00204 0.00058 -0.00075
In3 -0.00086 0.00176 0.00038
In4 -0.00030 0.00034 0.00055
In5 -0.00174 -0.00033 0.00004
In6 -0.00205 -0.00123 -0.00008
In7 -0.00240 -0.00042 -0.00089
In8 -0.00227 -0.00212 -0.00085
Te1 0.00975 0.00249 0.00702
Te2 0.08851 -0.08761 -0.03841

Cl11 moved by 0.00110 0.00000 -0.01496
Cl1 -0.00073 0.00073 -0.00009
Cl2 -0.00014 -0.00009 0.00072
Cl3 0.00060 0.00005 -0.00055
Cl4 0.00058 0.00058 0.00038
Cl5 -0.00175 -0.00030 -0.00136
Cl6 -0.00140 0.00024 -0.00050
Cl7 0.00179 -0.00051 0.00021
Cl8 -0.00067 0.00007 -0.00088
Cl9 0.01001 -0.01016 -0.00504
Cl10 0.00013 -0.00448 -0.00732
Cl11 0.02880 -0.00030 0.06286
Cl12 0.00074 0.00552 0.00716
Cl13 -0.00088 -0.00035 -0.00013
Cl14 -0.00082 -0.00044 -0.00046
Cl15 0.00032 0.00057 -0.00011
Cl16 0.00036 0.00032 -0.00004
Cl17 -0.00092 -0.00071 0.00061
Cl18 -0.00088 0.00040 -0.00008
Cl19 -0.00008 0.00021 0.00005
Cl20 0.00031 -0.00022 0.00029
Cl21 -0.00101 0.00086 -0.00003
Cl22 -0.00077 0.00026 -0.00016
Cl23 0.00086 -0.00024 0.00009
Cl24 0.00050 -0.00022 -0.00069
Cl25 0.00050 -0.00035 0.00025
Cl26 0.00012 -0.00013 0.00007
Cl27 -0.00070 0.00023 -0.00022
Cl28 -0.00117 -0.00009 0.00026
Cl29 0.00118 -0.00349 0.00258
Cl30 -0.00931 0.00421 -0.02792
Cl31 0.00070 0.00394 -0.00456
Cl32 -0.00216 0.00154 0.00056
In1 -0.00005 0.00077 -0.00076
In2 -0.00006 -0.00077 -0.00044
In3 0.00085 0.00020 0.00049
In4 0.00114 0.00097 0.00036
In5 0.00164 -0.00094 0.00100
In6 0.00132 0.00007 0.00014
In7 0.00148 -0.00171 0.00014
In8 0.00121 -0.00026 0.00013
Te1 -0.01338 0.00471 0.00282
Te2 -0.01828 -0.00076 -0.02980

Cl11 moved by -0.00110 0.00000 0.01496
Cl1 -0.00067 0.00066 -0.00045
Cl2 -0.00106 -0.00009 0.00049
Cl3 0.00051 -0.00029 -0.00045
Cl4 0.00081 0.00081 0.00016
Cl5 0.00008 0.00007 0.00010
Cl6 -0.00024 -0.00013 0.00004
Cl7 -0.00018 0.00062 0.00026
Cl8 0.00238 -0.00030 0.00219
Cl9 -0.00515 0.01024 0.00383
Cl10 -0.00538 0.00471 0.00869
Cl11 -0.02788 0.00017 -0.06030
Cl12 0.00032 -0.00417 -0.00643
Cl13 -0.00027 -0.00033 0.00000
Cl14 -0.00042 -0.00019 -0.00039
Cl15 0.00098 -0.00016 -0.00019
Cl16 0.00059 0.00021 0.00018
Cl17 -0.00020 0.00047 0.00039
Cl18 -0.00056 -0.00093 -0.00014
Cl19 0.00105 0.00077 0.00006
Cl20 0.00094 0.00046 0.00009
Cl21 0.00004 0.00013 -0.00008
Cl22 -0.00049 -0.00001 -0.00021
Cl23 0.00055 -0.00031 0.00015
Cl24 0.00070 0.00004 -0.00052
Cl25 0.00073 -0.00027 0.00060
Cl26 0.00102 -0.00055 0.00004
Cl27 -0.00026 0.00030 0.00008
Cl28 -0.00014 0.00050 0.00004
Cl29 0.00399 0.00381 -0.00402
Cl30 0.01008 -0.00451 0.02739
Cl31 -0.00185 -0.00251 0.00383
Cl32 -0.00268 -0.00147 0.00065
In1 -0.00070 -0.00064 -0.00008
In2 -0.00052 0.00094 -0.00036
In3 -0.00009 -0.00007 0.00035
In4 -0.00054 -0.00077 0.00043
In5 -0.00132 0.00059 -0.00020
In6 -0.00194 -0.00151 -0.00030
In7 -0.00083 0.00026 0.00005
In8 -0.00147 -0.00009 -0.00096
Te1 0.01335 -0.00207 -0.00261
Te2 0.01672 -0.00440 0.02759

Cl11 moved by 0.00000 -0.01500 0.00000
Cl1 -0.00037 0.00054 -0.00012
Cl2 0.00013 -0.00009 0.00077
Cl3 0.00068 -0.00044 -0.00057
Cl4 0.00065 0.00061 0.00023
Cl5 -0.00096 -0.00003 -0.00081
Cl6 -0.00095 0.00019 -0.00040
Cl7 0.00424 -0.00044 -0.00021
Cl8 0.00087 0.00000 0.00066
Cl9 0.00876 -0.00927 -0.00434
Cl10 -0.00616 0.00094 -0.00448
Cl11 -0.01779 0.02668 -0.00159
Cl12 0.00019 0.00393 0.00511
Cl13 -0.00023 -0.00006 0.00000
Cl14 -0.00062 -0.00042 -0.00035
Cl15 0.00086 0.00037 -0.00022
Cl16 0.00077 0.00037 0.00010
Cl17 -0.00057 -0.00048 0.00054
Cl18 -0.00042 0.00012 -0.00020
Cl19 0.00049 0.00048 0.00011
Cl20 0.00070 -0.00008 0.00020
Cl21 -0.00018 0.00043 -0.00019
Cl22 -0.00040 -0.00017 -0.00019
Cl23 -0.00048 -0.00062 0.00052
Cl24 0.00053 -0.00019 -0.00073
Cl25 0.00091 -0.00049 0.00038
Cl26 0.00058 -0.00024 0.00014
Cl27 -0.00049 0.00021 -0.00007
Cl28 -0.00069 0.00041 0.00021
Cl29 -0.00158 0.00098 -0.00617
Cl30 -0.00083 0.00329 -0.00441
Cl31 -0.00152 0.00390 -0.00363
Cl32 -0.00269 -0.00154 0.00052
In1 -0.00115 0.00073 -0.00075
In2 -0.00128 -0.00022 -0.00052
In3 0.00031 0.00081 0.00050
In4 0.00043 0.00016 0.00047
In5 0.00001 -0.00085 0.00056
In6 -0.00023 -0.00055 0.00009
In7 -0.00066 -0.00062 -0.00067
In8 -0.00102 -0.00152 -0.00026
Te1 0.00505 -0.00697 -0.00002
Te2 0.01510 -0.01990 0.01983

Cl11 moved by 0.00000 0.01500 0.00000
Cl1 -0.00102 0.00085 -0.00042
Cl2 -0.00134 -0.00009 0.00044
Cl3 0.00043 0.00020 -0.00043
Cl4 0.00075 0.00078 0.00031
Cl5 -0.00070 -0.00020 -0.00044
Cl6 -0.00068 -0.00007 -0.00006
Cl7 -0.00255 0.00056 0.00066
Cl8 0.00080 -0.00023 0.00060
Cl9 -0.00401 0.00949 0.00318
Cl10 0.00094 -0.00056 0.00586
Cl11 0.01711 -0.02734 0.00144
Cl12 0.00083 -0.00260 -0.00444
Cl13 -0.00091 -0.00062 -0.00011
Cl14 -0.00061 -0.00021 -0.00050
Cl15 0.00044 0.00003 -0.00008
Cl16 0.00019 0.00016 0.00004
Cl17 -0.00054 0.00025 0.00045
Cl18 -0.00101 -0.00067 -0.00002
Cl19 0.00049 0.00051 0.00000
Cl20 0.00055 0.00033 0.00018
Cl21 -0.00079 0.00056 0.00008
Cl22 -0.00086 0.00041 -0.00019
Cl23 0.00193 0.00010 -0.00030
Cl24 0.00067 0.00001 -0.00048
Cl25 0.00033 -0.00013 0.00048
Cl26 0.00057 -0.00044 -0.00002
Cl27 -0.00046 0.00032 -0.00006
Cl28 -0.00061 0.00001 0.00010
Cl29 0.00665 -0.00058 0.00456
Cl30 0.00193 -0.00376 0.00455
Cl31 0.00046 -0.00258 0.00292
Cl32 -0.00225 0.00166 0.00077
In1 0.00039 -0.00061 -0.00008
In2 0.00070 0.00041 -0.00028
In3 0.00044 -0.00068 0.00033
In4 0.00016 0.00002 0.00033
In5 0.00028 0.00052 0.00023
In6 -0.00042 -0.00091 -0.00025
In7 0.00129 -0.00081 0.00084
In8 0.00071 0.00116 -0.00055
Te1 -0.00525 0.01011 0.00016
Te2 -0.01502 0.01463 -0.01977

Cl11 moved by -0.01432 0.00447 -0.00001
Cl1 -0.00116 0.00088 -0.00035
Cl2 -0.00133 -0.00013 0.00048
Cl3 0.00039 0.00034 -0.00051
Cl4 0.00073 0.00068 0.00053
Cl5 -0.00140 -0.00032 -0.00091
Cl6 -0.00130 0.00013 -0.00040
Cl7 -0.00514 0.00215 0.00105
Cl8 -0.00053 -0.00009 -0.00076
Cl9 -0.00116 0.00597 0.00152
Cl10 0.00451 -0.00413 0.00417
Cl11 0.06210 -0.02513 0.03231
Cl12 0.00139 -0.00051 -0.00074
Cl13 -0.00123 -0.00062 -0.00024
Cl14 -0.00081 -0.00034 -0.00054
Cl15 0.00008 0.00026 -0.00002
Cl16 -0.00005 0.00015 -0.00008
Cl17 -0.00091 -0.00014 0.00054
Cl18 -0.00123 -0.00022 0.00005
Cl19 -0.00003 0.00029 -0.00003
Cl20 0.00016 0.00009 0.00027
Cl21 -0.00124 0.00086 0.00014
Cl22 -0.00107 0.00056 -0.00019
Cl23 -0.00089 -0.00224 0.00091
Cl24 0.00071 -0.00022 -0.00061
Cl25 0.00010 -0.00012 0.00034
Cl26 0.00007 -0.00023 -0.00006
Cl27 -0.00081 0.00014 -0.00041
Cl28 -0.00136 -0.00005 0.00041
Cl29 0.00092 -0.00170 -0.00235
Cl30 -0.00464 0.00008 -0.00843
Cl31 0.00487 0.00063 0.00212
Cl32 0.00097 0.00171 -0.00133
In1 0.00111 -0.00011 -0.00018
In2 0.00134 -0.00008 -0.00033
In3 0.00090 -0.00047 0.00047
In4 0.00124 0.00152 -0.00008
In5 0.00175 -0.00006 0.00059
In6 0.00115 -0.00042 0.00006
In7 0.00223 -0.00148 0.00115
In8 0.00225 0.00071 -0.00044
Te1 -0.02392 0.01406 0.00577
Te2 -0.03876 0.00760 -0.03390

Cl11 moved by 0.01432 -0.00447 0.00001
Cl1 -0.00023 0.00052 -0.00019
Cl2 0.00013 -0.00005 0.00073
Cl3 0.00072 -0.00059 -0.00049
Cl4 0.00066 0.00072 0.00000
Cl5 -0.00025 0.00009 -0.00034
Cl6 -0.00032 -0.00002 -0.00006
Cl7 0.00703 -0.00216 -0.00065
Cl8 0.00224 -0.00014 0.00207
Cl9 0.00598 -0.00585 -0.00274
Cl10 -0.00967 0.00445 -0.00268
Cl11 -0.06254 0.02428 -0.03125
Cl12 -0.00042 0.00191 0.00144
Cl13 0.00010 -0.00005 0.00013
Cl14 -0.00043 -0.00029 -0.00031
Cl15 0.00123 0.00014 -0.00029
Cl16 0.00101 0.00039 0.00022
Cl17 -0.00019 -0.00009 0.00046
Cl18 -0.00019 -0.00032 -0.00027
Cl19 0.00101 0.00070 0.00014
Cl20 0.00110 0.00015 0.00011
Cl21 0.00027 0.00012 -0.00026
Cl22 -0.00018 -0.00032 -0.00018
Cl23 0.00235 0.00176 -0.00070
Cl24 0.00048 0.00005 -0.00060
Cl25 0.00114 -0.00051 0.00052
Cl26 0.00107 -0.00045 0.00018
Cl27 -0.00013 0.00039 0.00028
Cl28 0.00007 0.00047 -0.00011
Cl29 0.00422 0.00206 0.00075
Cl30 0.00557 -0.00045 0.00831
Cl31 -0.00590 0.00071 -0.00280
Cl32 -0.00584 -0.00170 0.00255
In1 -0.00187 0.00023 -0.00066
In2 -0.00194 0.00026 -0.00047
In3 -0.00014 0.00061 0.00037
In4 -0.00066 -0.00136 0.00089
In5 -0.00147 -0.00028 0.00021
In6 -0.00181 -0.00104 -0.00023
In7 -0.00162 0.00004 -0.00100
In8 -0.00258 -0.00107 -0.00036
Te1 0.02352 -0.01052 -0.00545
Te2 0.03850 -0.01280 0.03276

Cl12 moved by 0.00110 0.00000 -0.01496
Cl1 -0.00001 0.00040 -0.00018
Cl2 -0.00042 0.00008 0.00061
Cl3 0.00081 -0.00049 -0.00068
Cl4 0.00019 0.00027 0.00022
Cl5 -0.00083 -0.00024 -0.00063
Cl6 -0.00082 -0.00008 -0.00032
Cl7 0.00078 0.00035 0.00024
Cl8 0.00068 0.00026 0.00082
Cl9 0.00511 -0.00429 -0.00856
Cl10 0.00503 -0.00998 -0.00358
Cl11 -0.00021 0.00459 0.00689
Cl12 0.03002 -0.00011 0.06182
Cl13 -0.00081 -0.00016 -0.00022
Cl14 -0.00102 -0.00062 -0.00045
Cl15 0.00024 0.00030 -0.00001
Cl16 0.00021 0.00042 -0.00006
Cl17 -0.00065 -0.00028 0.00050
Cl18 -0.00402 -0.00009 -0.00164
Cl19 0.00014 0.00030 -0.00005
Cl20 0.00043 0.00006 0.00025
Cl21 -0.00072 0.00066 -0.00014
Cl22 -0.00071 0.00000 -0.00021
Cl23 -0.00077 0.00004 0.00010
Cl24 0.00025 -0.00029 -0.00084
Cl25 0.00044 -0.00022 0.00032
Cl26 0.00017 -0.00040 0.00000
Cl27 -0.00089 0.00022 -0.00017
Cl28 -0.00115 0.00033 0.00033
Cl29 0.00285 0.00162 -0.00079
Cl30 0.00171 0.00297 -0.00429
Cl31 -0.00990 0.00494 -0.02753
Cl32 -0.00372 -0.00354 0.00398
In1 0.00017 -0.00028 -0.00059
In2 0.00082 -0.00111 -0.00049
In3 0.00124 0.00129 0.00057
In4 0.00192 0.00082 0.00053
In5 0.00170 0.00063 0.00056
In6 0.00062 0.00009 -0.00018
In7 0.00062 -0.00128 -0.00001
In8 0.00090 -0.00150 -0.00057
Te1 -0.01701 0.00310 -0.02833
Te2 -0.01338 0.00123 0.00277

Cl12 moved by -0.00110 0.00000 0.01496
Cl1 -0.00137 0.00097 -0.00037
Cl2 -0.00078 -0.00026 0.00059
Cl3 0.00031 0.00025 -0.00032
Cl4 0.00121 0.00112 0.00031
Cl5 -0.00081 0.00003 -0.00064
Cl6 -0.00082 0.00020 -0.00014
Cl7 0.00086 -0.00023 0.00023
Cl8 0.00099 -0.00050 0.00044
Cl9 -0.00016 0.00448 0.00748
Cl10 -0.01017 0.01032 0.00508
Cl11 -0.00077 -0.00498 -0.00671
Cl12 -0.03085 0.00119 -0.06345
Cl13 -0.00032 -0.00051 0.00010
Cl14 -0.00022 0.00000 -0.00041
Cl15 0.00107 0.00011 -0.00029
Cl16 0.00075 0.00012 0.00019
Cl17 -0.00046 0.00005 0.00050
Cl18 0.00250 -0.00044 0.00138
Cl19 0.00085 0.00070 0.00017
Cl20 0.00083 0.00019 0.00013
Cl21 -0.00025 0.00032 0.00003
Cl22 -0.00054 0.00024 -0.00017
Cl23 0.00221 -0.00057 0.00012
Cl24 0.00096 0.00011 -0.00036
Cl25 0.00081 -0.00041 0.00054
Cl26 0.00097 -0.00028 0.00011
Cl27 -0.00005 0.00031 0.00003
Cl28 -0.00015 0.00009 -0.00003
Cl29 0.00229 -0.00127 -0.00071
Cl30 -0.00063 -0.00342 0.00412
Cl31 0.00904 -0.00368 0.02715
Cl32 -0.00116 0.00366 -0.00282
In1 -0.00095 0.00043 -0.00023
In2 -0.00141 0.00128 -0.00034
In3 -0.00050 -0.00116 0.00027
In4 -0.00136 -0.00064 0.00027
In5 -0.00140 -0.00097 0.00021
In6 -0.00127 -0.00156 0.00004
In7 0.00000 -0.00016 0.00018
In8 -0.00122 0.00116 -0.00023
Te1 0.01858 -0.00018 0.03053
Te2 0.01341 -0.00609 -0.00297

Cl12 moved by 0.00000 -0.01500 0.00000
Cl1 0.00182 -0.00102 -0.00088
Cl2 -0.00055 -0.00010 0.00066
Cl3 0.00107 -0.00052 -0.00071
Cl4 0.00056 0.00055 0.00012
Cl5 -0.00212 -0.00094 -0.00045
Cl6 -0.00084 0.00021 -0.00028
Cl7 0.00117 0.00029 0.00037
Cl8 0.00115 -0.00005 0.00084
Cl9 -0.00116 0.00083 -0.00565
Cl10 0.00386 -0.00916 -0.00293
Cl11 -0.00072 0.00308 0.00496
Cl12 -0.01579 0.02731 -0.00132
Cl13 -0.00031 -0.00014 -0.00008
Cl14 -0.00060 -0.00045 -0.00032
Cl15 0.00084 0.00047 -0.00019
Cl16 0.00080 0.00040 -0.00011
Cl17 -0.00063 -0.00063 0.00054
Cl18 -0.00073 0.00024 -0.00027
Cl19 0.00042 0.00045 0.00005
Cl20 0.00066 -0.00007 0.00019
Cl21 -0.00023 0.00045 -0.00002
Cl22 -0.00034 -0.00001 -0.00029
Cl23 0.00055 0.00006 0.00012
Cl24 0.00053 -0.00022 -0.00071
Cl25 0.00107 -0.00059 0.00062
Cl26 0.00054 -0.00023 0.00019
Cl27 -0.00045 0.00023 -0.00003
Cl28 -0.00060 0.00034 0.00016
Cl29 0.00241 -0.00146 -0.00092
Cl30 -0.00047 0.00306 -0.00340
Cl31 -0.00184 0.00412 -0.00494
Cl32 -0.00650 0.00088 -0.00474
In1 -0.00121 0.00133 -0.00011
In2 -0.00120 -0.00015 -0.00102
In3 0.00014 0.00091 0.00056
In4 0.00039 0.00011 0.00055
In5 0.00003 -0.00091 0.00054
In6 -0.00021 -0.00040 -0.00003
In7 -0.00064 -0.00083 -0.00009
In8 -0.00078 -0.00090 -0.00061
Te1 0.01513 -0.01599 0.01956
Te2 0.00480 -0.01061 0.00008

Cl12 moved by 0.00000 0.01500 0.00000
Cl1 -0.00327 0.00243 0.00036
Cl2 -0.00064 -0.00008 0.00055
Cl3 0.00004 0.00028 -0.00030
Cl4 0.00084 0.00083 0.00042
Cl5 0.00043 0.00069 -0.00080
Cl6 -0.00079 -0.00009 -0.00018
Cl7 0.00047 -0.00017 0.00010
Cl8 0.00051 -0.00018 0.00042
Cl9 0.00608 -0.00078 0.00456
Cl10 -0.00890 0.00936 0.00439
Cl11 -0.00022 -0.00345 -0.00472
Cl12 0.01658 -0.02572 0.00236
Cl13 -0.00083 -0.00053 -0.00004
Cl14 -0.00064 -0.00018 -0.00053
Cl15 0.00046 -0.00006 -0.00011
Cl16 0.00015 0.00013 0.00025
Cl17 -0.00048 0.00040 0.00045
Cl18 -0.00071 -0.00077 0.00005
Cl19 0.00055 0.00053 0.00006
Cl20 0.00059 0.00031 0.00019
Cl21 -0.00075 0.00054 -0.00009
Cl22 -0.00091 0.00025 -0.00009
Cl23 0.00086 -0.00059 0.00011
Cl24 0.00067 0.00004 -0.00050
Cl25 0.00016 -0.00003 0.00023
Cl26 0.00060 -0.00045 -0.00007
Cl27 -0.00051 0.00030 -0.00011
Cl28 -0.00071 0.00007 0.00015
Cl29 0.00284 0.00176 -0.00066
Cl30 0.00146 -0.00342 0.00321
Cl31 0.00066 -0.00270 0.00389
Cl32 0.00173 -0.00085 0.00606
In1 0.00045 -0.00122 -0.00073
In2 0.00062 0.00032 0.00022
In3 0.00062 -0.00077 0.00027
In4 0.00021 0.00008 0.00025
In5 0.00028 0.00058 0.00025
In6 -0.00042 -0.00105 -0.00014
In7 0.00127 -0.00063 0.00026
In8 0.00049 0.00054 -0.00019
Te1 -0.01521 0.01902 -0.01961
Te2 -0.00462 0.00524 -0.00020

Cl12 moved by -0.01432 0.00447 -0.00001
Cl1 -0.00471 0.00376 0.00103
Cl2 -0.00056 0.00003 0.00058
Cl3 -0.00003 0.00005 -0.00034
Cl4 0.00025 0.00054 0.00018
Cl5 -0.00277 -0.00192 0.00010
Cl6 -0.00067 -0.00016 -0.00014
Cl7 0.00034 -0.00004 0.00007
Cl8 0.00026 0.00010 0.00053
Cl9 0.00951 -0.00423 0.00279
Cl10 -0.00622 0.00613 0.00288
Cl11 0.00044 -0.00150 -0.00108
Cl12 0.06213 -0.02244 0.03381
Cl13 -0.00114 -0.00047 -0.00017
Cl14 -0.00111 -0.00045 -0.00059
Cl15 0.00011 0.00009 -0.00001
Cl16 -0.00016 0.00014 0.00023
Cl17 -0.00046 0.00018 0.00043
Cl18 -0.00365 -0.00061 -0.00204
Cl19 -0.00012 0.00021 -0.00032
Cl20 0.00040 0.00023 0.00026
Cl21 -0.00105 0.00068 -0.00019
Cl22 -0.00115 0.00016 -0.00005
Cl23 -0.00016 -0.00034 0.00012
Cl24 0.00026 -0.00004 -0.00065
Cl25 -0.00020 0.00011 -0.00001
Cl26 0.00010 -0.00035 0.00009
Cl27 -0.00094 0.00034 -0.00019
Cl28 -0.00121 0.00018 0.00029
Cl29 0.00600 0.00196 -0.00267
Cl30 0.00585 -0.00020 0.00247
Cl31 -0.00542 0.00085 -0.00854
Cl32 -0.00408 -0.00186 -0.00089
In1 0.00117 -0.00161 -0.00109
In2 0.00147 -0.00038 0.00034
In3 0.00181 0.00003 0.00037
In4 0.00182 0.00045 0.00051
In5 0.00155 0.00085 0.00091
In6 0.00077 0.00026 -0.00079
In7 0.00196 -0.00091 0.00019
In8 0.00161 -0.00031 -0.00025
Te1 -0.03905 0.01186 -0.03333
Te2 -0.02296 0.00864 0.00514

Cl12 moved by 0.01432 -0.00447 0.00001
Cl1 0.00315 -0.00224 -0.00151
Cl2 -0.00064 -0.00020 0.00063
Cl3 0.00114 -0.00029 -0.00066
Cl4 0.00114 0.00085 0.00035
Cl5 0.00106 0.00165 -0.00134
Cl6 -0.00097 0.00028 -0.00032
Cl7 0.00129 0.00015 0.00039
Cl8 0.00140 -0.00033 0.00073
Cl9 -0.00465 0.00434 -0.00399
Cl10 0.00109 -0.00581 -0.00137
Cl11 -0.00134 0.00105 0.00128
Cl12 -0.06167 0.02426 -0.03396
Cl13 -0.00001 -0.00021 0.00005
Cl14 -0.00013 -0.00017 -0.00026
Cl15 0.00119 0.00032 -0.00029
Cl16 0.00110 0.00039 -0.00009
Cl17 -0.00064 -0.00041 0.00056
Cl18 0.00213 0.00007 0.00174
Cl19 0.00109 0.00078 0.00043
Cl20 0.00085 0.00001 0.00011
Cl21 0.00007 0.00031 0.00008
Cl22 -0.00011 0.00008 -0.00032
Cl23 0.00158 -0.00019 0.00010
Cl24 0.00093 -0.00013 -0.00056
Cl25 0.00142 -0.00072 0.00085
Cl26 0.00103 -0.00032 0.00003
Cl27 -0.00002 0.00020 0.00005
Cl28 -0.00010 0.00024 0.00001
Cl29 -0.00083 -0.00155 0.00115
Cl30 -0.00490 -0.00017 -0.00268
Cl31 0.00443 0.00049 0.00777
Cl32 -0.00076 0.00193 0.00220
In1 -0.00191 0.00171 0.00023
In2 -0.00204 0.00055 -0.00114
In3 -0.00103 0.00011 0.00047
In4 -0.00121 -0.00027 0.00030
In5 -0.00123 -0.00117 -0.00010
In6 -0.00140 -0.00170 0.00061
In7 -0.00131 -0.00054 -0.00002
In8 -0.00189 -0.00004 -0.00054
Te1 0.03932 -0.00888 0.03448
Te2 0.02337 -0.01441 -0.00546

Cl13 moved by 0.00110 0.00000 -0.01496
Cl1 -0.00073 0.00067 -0.00015
Cl2 -0.00076 -0.00026 0.00051
Cl3 0.00052 -0.00003 -0.00035
Cl4 0.00051 0.00113 -0.00014
Cl5 -0.00079 -0.00005 -0.00065
Cl6 -0.00086 0.00005 -0.00031
Cl7 -0.00478 -0.00560 0.00423
Cl8 0.00768 -0.00161 -0.00568
Cl9 0.00235 0.00009 -0.00054
Cl10 -0.00246 0.00015 0.00071
Cl11 -0.00062 -0.00017 0.00003
Cl12 0.00044 0.00064 0.00022
Cl13 0.01483 -0.01865 0.08233
Cl14 -0.00052 0.00050 -0.00077
Cl15 0.00059 0.00043 -0.00016
Cl16 -0.00127 0.00068 -0.00104
Cl17 -0.00057 -0.00015 0.00054
Cl18 -0.00091 -0.00004 -0.00015
Cl19 0.00062 0.00059 0.00013
Cl20 0.00016 -0.00058 0.00023
Cl21 -0.00005 -0.00269 -0.02456
Cl22 -0.00025 0.00431 -0.00046
Cl23 -0.00356 0.00397 -0.00074
Cl24 0.00083 0.00044 -0.00024
Cl25 0.00240 -0.00060 -0.00049
Cl26 0.00059 -0.00030 0.00009
Cl27 -0.00042 0.00115 0.00040
Cl28 0.00084 0.00800 -0.00869
Cl29 0.00257 0.00014 -0.00077
Cl30 0.00042 -0.00028 -0.00004
Cl31 -0.00042 0.00055 -0.00039
Cl32 -0.00271 -0.00022 0.00077
In1 0.00022 0.00070 -0.00082
In2 0.00005 0.00037 0.00046
In3 -0.00075 -0.00215 0.00095
In4 0.00056 -0.00313 0.00001
In5 0.00008 -0.00059 0.00051
In6 -0.00035 -0.00062 -0.00036
In7 0.01011 0.00959 -0.00763
In8 -0.02410 0.00421 -0.03701
Te1 0.00049 0.00166 -0.00018
Te2 0.00002 -0.00229 0.00018

Cl13 moved by -0.00110 0.00000 0.01496
Cl1 -0.00067 0.00072 -0.00039
Cl2 -0.00044 0.00008 0.00070
Cl3 0.00059 -0.00019 -0.00066
Cl4 0.00088 0.00026 0.00067
Cl5 -0.00087 -0.00018 -0.00061
Cl6 -0.00078 0.00007 -0.00016
Cl7 0.00645 0.00571 -0.00365
Cl8 -0.00613 0.00141 0.00702
Cl9 0.00254 -0.00005 -0.00070
Cl10 -0.00272 0.00024 0.00082
Cl11 -0.00035 -0.00023 0.00014
Cl12 0.00061 0.00071 0.00051
Cl13 -0.01343 0.01847 -0.07972
Cl14 -0.00072 -0.00111 -0.00009
Cl15 0.00072 -0.00002 -0.00014
Cl16 0.00224 -0.00015 0.00117
Cl17 -0.00054 -0.00009 0.00046
Cl18 -0.00052 -0.00049 -0.00007
Cl19 0.00036 0.00040 -0.00002
Cl20 0.00108 0.00082 0.00015
Cl21 -0.00090 0.00339 0.02445
Cl22 -0.00099 -0.00401 0.00004
Cl23 0.00496 -0.00450 0.00100
Cl24 0.00037 -0.00061 -0.00097
Cl25 -0.00111 -0.00002 0.00133
Cl26 0.00055 -0.00037 0.00003
Cl27 -0.00053 -0.00061 -0.00053
Cl28 -0.00212 -0.00732 0.00884
Cl29 0.00262 0.00025 -0.00077
Cl30 0.00055 -0.00012 -0.00013
Cl31 -0.00063 0.00081 -0.00035
Cl32 -0.00218 0.00025 0.00047
In1 -0.00097 -0.00058 -0.00002
In2 -0.00064 -0.00020 -0.00126
In3 0.00150 0.00225 -0.00010
In4 0.00008 0.00328 0.00076
In5 0.00022 0.00025 0.00029
In6 -0.00028 -0.00083 0.00019
In7 -0.01001 -0.01174 0.00797
In8 0.02174 -0.00437 0.03330
Te1 -0.00050 0.00112 0.00019
Te2 -0.00003 -0.00272 -0.00018

Cl13 moved by 0.00000 -0.01500 0.00000
Cl1 -0.00090 0.00090 -0.00034
Cl2 -0.00076 -0.00002 0.00069
Cl3 0.00028 -0.00048 -0.00027
Cl4 0.00078 -0.00008 0.00071
Cl5 -0.00089 -0.00023 -0.00066
Cl6 -0.00088 -0.00013 -0.00033
Cl7 -0.00823 -0.00138 -0.00615
Cl8 -0.00011 0.00234 0.00206
Cl9 0.00234 0.00021 -0.00055
Cl10 -0.00314 0.00073 0.00095
Cl11 -0.00070 0.00008 0.00006
Cl12 0.00045 0.00087 0.00054
Cl13 0.03934 0.06246 -0.01648
Cl14 -0.00081 -0.00151 0.00035
Cl15 0.00084 0.00038 -0.00025
Cl16 0.00163 0.00000 0.00060
Cl17 -0.00080 -0.00022 0.00058
Cl18 -0.00064 -0.00020 -0.00014
Cl19 0.00039 0.00029 0.00015
Cl20 -0.00097 -0.00094 -0.00009
Cl21 -0.00055 0.00019 0.00326
Cl22 -0.00187 -0.01385 0.00114
Cl23 0.00623 -0.00414 0.00261
Cl24 0.00059 -0.00111 -0.00115
Cl25 -0.00008 0.00048 0.00071
Cl26 0.00074 -0.00059 0.00004
Cl27 0.00018 -0.00348 -0.00095
Cl28 -0.00074 -0.00514 0.00570
Cl29 0.00248 0.00014 -0.00071
Cl30 0.00034 -0.00009 -0.00030
Cl31 -0.00054 0.00079 -0.00031
Cl32 -0.00231 0.00016 0.00054
In1 0.00062 -0.00039 -0.00003
In2 -0.00006 -0.00106 -0.00065
In3 0.00240 0.00537 -0.00073
In4 -0.00050 0.00517 0.00032
In5 0.00009 0.00029 0.00028
In6 0.00004 0.00023 -0.00011
In7 -0.02823 -0.03508 0.01642
In8 -0.00702 -0.00838 -0.00724
Te1 0.00000 0.00079 -0.00018
Te2 0.00097 -0.00334 -0.00009

Cl13 moved by 0.00000 0.01500 0.00000
Cl1 -0.00049 0.00050 -0.00019
Cl2 -0.00044 -0.00016 0.00052
Cl3 0.00084 0.00029 -0.00074
Cl4 0.00061 0.00147 -0.00017
Cl5 -0.00077 0.00000 -0.00060
Cl6 -0.00075 0.00024 -0.00013
Cl7 0.00978 0.00154 0.00653
Cl8 0.00180 -0.00257 -0.00084
Cl9 0.00255 -0.00017 -0.00069
Cl10 -0.00204 -0.00034 0.00058
Cl11 -0.00027 -0.00047 0.00011
Cl12 0.00060 0.00048 0.00020
Cl13 -0.03889 -0.06178 0.01502
Cl14 -0.00043 0.00089 -0.00120
Cl15 0.00047 0.00004 -0.00005
Cl16 -0.00065 0.00053 -0.00045
Cl17 -0.00031 -0.00002 0.00041
Cl18 -0.00079 -0.00034 -0.00008
Cl19 0.00059 0.00070 -0.00003
Cl20 0.00227 0.00120 0.00048
Cl21 -0.00042 0.00083 -0.00328
Cl22 0.00060 0.01374 -0.00149
Cl23 -0.00487 0.00360 -0.00242
Cl24 0.00059 0.00093 -0.00006
Cl25 0.00130 -0.00111 0.00016
Cl26 0.00041 -0.00008 0.00008
Cl27 -0.00115 0.00411 0.00081
Cl28 -0.00057 0.00557 -0.00548
Cl29 0.00272 0.00025 -0.00083
Cl30 0.00064 -0.00030 0.00014
Cl31 -0.00051 0.00057 -0.00042
Cl32 -0.00259 -0.00012 0.00070
In1 -0.00139 0.00053 -0.00080
In2 -0.00053 0.00124 -0.00015
In3 -0.00158 -0.00525 0.00154
In4 0.00112 -0.00499 0.00049
In5 0.00021 -0.00064 0.00051
In6 -0.00070 -0.00168 -0.00005
In7 0.02714 0.03233 -0.01508
In8 0.00690 0.00814 0.00671
Te1 -0.00001 0.00199 0.00018
Te2 -0.00098 -0.00167 0.00009

Cl13 moved by -0.01432 0.00447 -0.00001
Cl1 -0.00109 0.00092 -0.00033
Cl2 -0.00123 -0.00033 0.00072
Cl3 0.00160 -0.00056 -0.00045
Cl4 0.00134 0.00097 0.00001
Cl5 -0.00103 -0.00017 -0.00074
Cl6 -0.00108 -0.00004 -0.00044
Cl7 -0.00830 -0.00837 -0.00423
Cl8 -0.00329 0.00016 0.00670
Cl9 0.00199 0.00051 -0.00038
Cl10 -0.00323 0.00073 0.00101
Cl11 -0.00098 0.00005 -0.00024
Cl12 0.00006 0.00086 0.00004
Cl13 0.07183 0.01883 0.02478
Cl14 -0.00013 -0.00015 -0.00052
Cl15 0.00061 0.00057 -0.00023
Cl16 -0.00232 0.00139 -0.00196
Cl17 -0.00092 -0.00033 0.00062
Cl18 -0.00115 0.00013 -0.00012
Cl19 0.00042 0.00044 0.00015
Cl20 -0.00102 -0.00131 -0.00004
Cl21 0.00283 0.00070 -0.00030
Cl22 0.00169 0.00335 -0.00070
Cl23 -0.00442 0.00736 -0.00338
Cl24 0.00142 0.00021 -0.00017
Cl25 -0.00223 0.00007 0.00174
Cl26 0.00054 -0.00042 0.00009
Cl27 0.00051 0.00086 0.00035
Cl28 0.00190 0.00052 -0.00031
Cl29 0.00218 -0.00019 -0.00057
Cl30 0.00004 -0.00023 -0.00048
Cl31 -0.00099 0.00067 -0.00080
Cl32 -0.00275 -0.00019 0.00077
In1 0.00127 0.00044 -0.00027
In2 0.00101 -0.00088 0.00025
In3 -0.00271 -0.00043 0.00080
In4 -0.00376 -0.00149 0.00083
In5 0.00065 -0.00044 0.00046
In6 0.00040 0.00013 -0.00034
In7 -0.02595 -0.02158 0.00872
In8 -0.02741 -0.00090 -0.03165
Te1 0.00166 0.00088 0.00035
Te2 0.00203 -0.00274 0.00027

Cl13 moved by 0.01432 -0.00447 0.00001
Cl1 -0.00030 0.00047 -0.00021
Cl2 0.00004 0.00016 0.00049
Cl3 -0.00049 0.00033 -0.00055
Cl4 0.00006 0.00042 0.00052
Cl5 -0.00063 -0.00006 -0.00052
Cl6 -0.00056 0.00016 -0.00002
Cl7 0.00982 0.00832 0.00461
Cl8 0.00486 -0.00039 -0.00531
Cl9 0.00291 -0.00048 -0.00087
Cl10 -0.00195 -0.00035 0.00053
Cl11 0.00001 -0.00044 0.00041
Cl12 0.00099 0.00049 0.00069
Cl13 -0.07261 -0.01881 -0.02400
Cl14 -0.00111 -0.00047 -0.00033
Cl15 0.00069 -0.00016 -0.00007
Cl16 0.00340 -0.00092 0.00218
Cl17 -0.00019 0.00009 0.00037
Cl18 -0.00028 -0.00067 -0.00010
Cl19 0.00055 0.00055 -0.00004
Cl20 0.00232 0.00160 0.00043
Cl21 -0.00385 0.00033 0.00017
Cl22 -0.00297 -0.00307 0.00033
Cl23 0.00568 -0.00774 0.00350
Cl24 -0.00023 -0.00038 -0.00103
Cl25 0.00357 -0.00069 -0.00095
Cl26 0.00059 -0.00026 0.00003
Cl27 -0.00146 -0.00033 -0.00048
Cl28 -0.00322 -0.00015 0.00064
Cl29 0.00302 0.00058 -0.00097
Cl30 0.00094 -0.00016 0.00032
Cl31 -0.00006 0.00068 0.00007
Cl32 -0.00213 0.00024 0.00048
In1 -0.00205 -0.00031 -0.00057
In2 -0.00161 0.00108 -0.00107
In3 0.00346 0.00054 0.00004
In4 0.00433 0.00168 -0.00003
In5 -0.00034 0.00010 0.00034
In6 -0.00104 -0.00160 0.00018
In7 0.02662 0.01953 -0.00831
In8 0.02693 0.00044 0.02972
Te1 -0.00168 0.00190 -0.00035
Te2 -0.00205 -0.00227 -0.00028

Cl14 moved by 0.00110 0.00000 -0.01496
Cl1 -0.00074 0.00070 -0.00033
Cl2 -0.00057 -0.00001 0.00059
Cl3 -0.00366 0.00408 -0.00159
Cl4 -0.00490 -0.00495 0.00434
Cl5 -0.00100 -0.00030 -0.00073
Cl6 -0.00086 0.00003 -0.00011
Cl7 0.00064 0.00052 -0.00019
Cl8 0.00106 0.00046 0.00101
Cl9 0.00239 0.00010 -0.00060
Cl10 -0.00274 0.00042 0.00085
Cl11 -0.00057 -0.00012 0.00006
Cl12 0.00042 0.00078 0.00037
Cl13 -0.00046 0.00046 -0.00040
Cl14 0.01480 -0.01786 0.08152
Cl15 0.00029 -0.00039 -0.00011
Cl16 0.00059 0.00037 0.00013
Cl17 -0.00075 0.00008 0.00047
Cl18 -0.00074 -0.00030 -0.00008
Cl19 -0.00121 0.00089 -0.00102
Cl20 0.00057 0.00034 0.00017
Cl21 -0.00044 0.00142 0.00042
Cl22 0.00126 0.00760 -0.00977
Cl23 0.00062 -0.00025 0.00025
Cl24 0.00758 -0.00147 -0.00673
Cl25 0.00063 -0.00027 0.00046
Cl26 0.00233 -0.00067 -0.00086
Cl27 -0.00002 -0.00278 -0.02371
Cl28 -0.00040 0.00445 0.00007
Cl29 0.00245 0.00006 -0.00069
Cl30 0.00042 -0.00013 -0.00026
Cl31 -0.00086 0.00052 -0.00049
Cl32 -0.00240 0.00016 0.00052
In1 -0.00041 -0.00036 -0.00032
In2 -0.00029 0.00014 -0.00066
In3 -0.02322 0.00392 -0.03624
In4 0.00936 0.01036 -0.00725
In5 0.00082 0.00048 0.00000
In6 0.00007 -0.00041 0.00079
In7 0.00046 -0.00398 -0.00025
In8 -0.00127 -0.00247 0.00011
Te1 0.00017 0.00099 0.00036
Te2 0.00057 -0.00263 -0.00006

Cl14 moved by -0.00110 0.00000 0.01496
Cl1 -0.00066 0.00069 -0.00021
Cl2 -0.00063 -0.00016 0.00062
Cl3 0.00474 -0.00430 0.00062
Cl4 0.00632 0.00634 -0.00369
Cl5 -0.00067 0.00007 -0.00052
Cl6 -0.00077 0.00008 -0.00035
Cl7 0.00099 -0.00041 0.00065
Cl8 0.00060 -0.00069 0.00025
Cl9 0.00250 -0.00007 -0.00064
Cl10 -0.00245 -0.00003 0.00068
Cl11 -0.00040 -0.00027 0.00011
Cl12 0.00063 0.00057 0.00037
Cl13 -0.00068 -0.00112 0.00028
Cl14 -0.01354 0.01774 -0.07962
Cl15 0.00100 0.00079 -0.00020
Cl16 0.00036 0.00017 0.00001
Cl17 -0.00036 -0.00032 0.00053
Cl18 -0.00069 -0.00024 -0.00015
Cl19 0.00221 0.00010 0.00112
Cl20 0.00069 -0.00010 0.00021
Cl21 -0.00054 -0.00042 -0.00052
Cl22 -0.00248 -0.00708 0.00925
Cl23 0.00081 -0.00028 -0.00003
Cl24 -0.00650 0.00133 0.00561
Cl25 0.00061 -0.00035 0.00040
Cl26 -0.00114 -0.00001 0.00096
Cl27 -0.00090 0.00303 0.02358
Cl28 -0.00089 -0.00397 0.00020
Cl29 0.00274 0.00033 -0.00084
Cl30 0.00056 -0.00026 0.00009
Cl31 -0.00019 0.00084 -0.00024
Cl32 -0.00249 -0.00012 0.00072
In1 -0.00035 0.00049 -0.00052
In2 -0.00030 0.00004 -0.00014
In3 0.02192 -0.00366 0.03413
In4 -0.00927 -0.01087 0.00822
In5 -0.00051 -0.00083 0.00080
In6 -0.00070 -0.00103 -0.00095
In7 0.00022 0.00250 0.00040
In8 0.00096 0.00210 -0.00089
Te1 -0.00018 0.00178 -0.00036
Te2 -0.00057 -0.00239 0.00006

Cl14 moved by 0.00000 -0.01500 0.00000
Cl1 -0.00077 0.00054 -0.00035
Cl2 -0.00067 -0.00019 0.00058
Cl3 0.00587 -0.00388 0.00210
Cl4 -0.00842 -0.00048 -0.00604
Cl5 -0.00101 -0.00007 -0.00055
Cl6 -0.00105 0.00025 -0.00032
Cl7 0.00084 -0.00073 0.00069
Cl8 0.00079 -0.00115 0.00004
Cl9 0.00229 0.00010 -0.00056
Cl10 -0.00251 -0.00003 0.00070
Cl11 -0.00055 -0.00030 -0.00004
Cl12 0.00034 0.00054 0.00004
Cl13 -0.00078 -0.00154 0.00073
Cl14 0.03997 0.06448 -0.01606
Cl15 -0.00078 -0.00074 -0.00031
Cl16 0.00037 0.00007 0.00016
Cl17 -0.00049 -0.00005 0.00047
Cl18 -0.00099 -0.00035 -0.00002
Cl19 0.00154 0.00024 0.00053
Cl20 0.00081 0.00028 0.00008
Cl21 0.00005 -0.00340 -0.00089
Cl22 -0.00090 -0.00507 0.00522
Cl23 0.00042 -0.00060 0.00035
Cl24 -0.00051 0.00234 0.00087
Cl25 0.00076 -0.00057 0.00040
Cl26 -0.00008 0.00045 0.00031
Cl27 -0.00054 -0.00008 0.00323
Cl28 -0.00156 -0.01455 0.00126
Cl29 0.00244 -0.00003 -0.00068
Cl30 0.00034 -0.00037 -0.00005
Cl31 -0.00087 0.00040 -0.00049
Cl32 -0.00299 -0.00046 0.00076
In1 -0.00042 0.00050 -0.00054
In2 0.00014 0.00098 -0.00044
In3 -0.00702 -0.00841 -0.00729
In4 -0.02830 -0.03576 0.01698
In5 0.00123 -0.00062 0.00079
In6 -0.00001 -0.00183 -0.00034
In7 -0.00033 0.00439 -0.00004
In8 0.00198 0.00531 -0.00154
Te1 0.00117 0.00206 0.00018
Te2 0.00020 -0.00170 0.00010

Cl14 moved by 0.00000 0.01500 0.00000
Cl1 -0.00062 0.00086 -0.00018
Cl2 -0.00053 0.00001 0.00063
Cl3 -0.00483 0.00364 -0.00313
Cl4 0.00973 0.00192 0.00649
Cl5 -0.00066 -0.00017 -0.00071
Cl6 -0.00059 -0.00014 -0.00014
Cl7 0.00080 0.00084 -0.00023
Cl8 0.00087 0.00093 0.00121
Cl9 0.00260 -0.00007 -0.00069
Cl10 -0.00267 0.00042 0.00084
Cl11 -0.00043 -0.00009 0.00021
Cl12 0.00071 0.00081 0.00069
Cl13 -0.00036 0.00086 -0.00085
Cl14 -0.03957 -0.06361 0.01383
Cl15 0.00212 0.00117 0.00002
Cl16 0.00059 0.00047 -0.00002
Cl17 -0.00062 -0.00018 0.00052
Cl18 -0.00043 -0.00019 -0.00021
Cl19 -0.00054 0.00074 -0.00041
Cl20 0.00044 -0.00003 0.00030
Cl21 -0.00104 0.00448 0.00077
Cl22 -0.00037 0.00533 -0.00567
Cl23 0.00102 0.00011 -0.00013
Cl24 0.00174 -0.00252 -0.00211
Cl25 0.00048 -0.00005 0.00046
Cl26 0.00120 -0.00113 -0.00018
Cl27 -0.00041 0.00064 -0.00328
Cl28 0.00026 0.01459 -0.00093
Cl29 0.00275 0.00042 -0.00085
Cl30 0.00064 -0.00002 -0.00012
Cl31 -0.00017 0.00095 -0.00024
Cl32 -0.00190 0.00050 0.00048
In1 -0.00034 -0.00038 -0.00030
In2 -0.00074 -0.00081 -0.00035
In3 0.00796 0.00865 0.00839
In4 0.02710 0.03451 -0.01496
In5 -0.00094 0.00029 0.00001
In6 -0.00062 0.00038 0.00018
In7 0.00100 -0.00583 0.00022
In8 -0.00222 -0.00567 0.00072
Te1 -0.00118 0.00071 -0.00018
Te2 -0.00021 -0.00332 -0.00009

Cl14 moved by -0.01432 0.00447 -0.00001
Cl1 -0.00094 0.00066 -0.00042
Cl2 -0.00078 -0.00009 0.00052
Cl3 -0.00398 0.00716 -0.00403
Cl4 -0.00856 -0.00779 -0.00416
Cl5 -0.00143 -0.00041 -0.00052
Cl6 -0.00121 0.00024 -0.00032
Cl7 0.00151 0.00036 -0.00005
Cl8 0.00163 0.00025 0.00108
Cl9 0.00211 0.00030 -0.00045
Cl10 -0.00286 0.00051 0.00092
Cl11 -0.00066 -0.00017 -0.00008
Cl12 0.00010 0.00073 0.00005
Cl13 -0.00007 -0.00016 -0.00016
Cl14 0.06908 0.01889 0.02403
Cl15 -0.00077 -0.00100 -0.00029
Cl16 0.00041 0.00025 0.00014
Cl17 -0.00092 0.00020 0.00049
Cl18 -0.00110 -0.00043 0.00000
Cl19 -0.00216 0.00154 -0.00182
Cl20 0.00060 0.00047 0.00010
Cl21 0.00053 0.00105 0.00032
Cl22 0.00196 0.00035 -0.00054
Cl23 0.00169 -0.00070 0.00014
Cl24 -0.00347 0.00000 0.00524
Cl25 0.00059 -0.00037 0.00044
Cl26 -0.00229 0.00008 0.00141
Cl27 0.00268 0.00046 -0.00035
Cl28 0.00165 0.00381 -0.00036
Cl29 0.00219 -0.00024 -0.00054
Cl30 0.00010 -0.00042 -0.00023
Cl31 -0.00109 0.00032 -0.00056
Cl32 -0.00306 -0.00060 0.00090
In1 0.00004 -0.00026 -0.00038
In2 0.00040 0.00070 -0.00064
In3 -0.02608 -0.00102 -0.02989
In4 -0.02478 -0.02012 0.00841
In5 0.00182 0.00029 0.00058
In6 0.00096 -0.00153 0.00053
In7 -0.00378 -0.00229 0.00046
In8 -0.00324 -0.00081 0.00005
Te1 0.00184 0.00202 0.00013
Te2 0.00134 -0.00226 -0.00014

Cl14 moved by 0.01432 -0.00447 0.00001
Cl1 -0.00046 0.00074 -0.00011
Cl2 -0.00042 -0.00008 0.00069
Cl3 0.00494 -0.00725 0.00294
Cl4 0.00984 0.00902 0.00462
Cl5 -0.00022 0.00019 -0.00074
Cl6 -0.00042 -0.00013 -0.00014
Cl7 0.00013 -0.00024 0.00051
Cl8 0.00004 -0.00048 0.00018
Cl9 0.00278 -0.00027 -0.00080
Cl10 -0.00233 -0.00013 0.00061
Cl11 -0.00031 -0.00022 0.00025
Cl12 0.00096 0.00062 0.00069
Cl13 -0.00107 -0.00051 0.00005
Cl14 -0.07004 -0.01884 -0.02399
Cl15 0.00211 0.00145 0.00000
Cl16 0.00054 0.00029 -0.00001
Cl17 -0.00018 -0.00045 0.00051
Cl18 -0.00033 -0.00010 -0.00023
Cl19 0.00324 -0.00061 0.00201
Cl20 0.00065 -0.00024 0.00028
Cl21 -0.00150 -0.00007 -0.00043
Cl22 -0.00324 -0.00015 0.00018
Cl23 -0.00026 0.00017 0.00008
Cl24 0.00457 -0.00019 -0.00633
Cl25 0.00065 -0.00025 0.00041
Cl26 0.00354 -0.00076 -0.00135
Cl27 -0.00368 0.00011 0.00021
Cl28 -0.00299 -0.00336 0.00067
Cl29 0.00300 0.00063 -0.00100
Cl30 0.00088 0.00003 0.00007
Cl31 0.00004 0.00103 -0.00017
Cl32 -0.00182 0.00064 0.00034
In1 -0.00079 0.00039 -0.00045
In2 -0.00099 -0.00054 -0.00015
In3 0.02670 0.00103 0.02965
In4 0.02545 0.01975 -0.00740
In5 -0.00153 -0.00063 0.00022
In6 -0.00161 0.00010 -0.00072
In7 0.00441 0.00085 -0.00029
In8 0.00294 0.00045 -0.00084
Te1 -0.00186 0.00075 -0.00013
Te2 -0.00136 -0.00275 0.00014

Cl15 moved by 0.00110 0.00000 -0.01496
Cl1 -0.00308 -0.00132 -0.00102
Cl2 -0.00055 0.00017 0.00074
Cl3 0.00083 -0.00013 -0.00054
Cl4 0.00091 0.00085 0.00033
Cl5 -0.00345 0.00214 -0.00160
Cl6 -0.00076 -0.00019 -0.00007
Cl7 0.00088 0.00001 0.00023
Cl8 0.00105 -0.00027 0.00069
Cl9 0.00270 -0.00014 -0.00076
Cl10 -0.00245 0.00002 0.00072
Cl11 -0.00033 -0.00028 0.00016
Cl12 0.00069 0.00063 0.00055
Cl13 -0.00069 -0.00045 -0.00007
Cl14 -0.00068 -0.00037 -0.00036
Cl15 -0.04520 0.00081 0.04658
Cl16 0.00161 0.00553 -0.00915
Cl17 -0.00057 -0.00008 0.00035
Cl18 0.01009 -0.00049 -0.00386
Cl19 0.00020 0.00191 -0.00023
Cl20 0.00064 0.00016 0.00011
Cl21 -0.00064 0.00066 0.00001
Cl22 0.00004 0.00015 -0.00044
Cl23 0.00076 -0.00027 0.00007
Cl24 0.00068 -0.00004 -0.00061
Cl25 0.00027 -0.00148 0.00031
Cl26 0.00164 -0.00600 -0.00879
Cl27 -0.00059 0.00039 -0.00009
Cl28 -0.00064 0.00021 0.00013
Cl29 0.00261 0.00017 -0.00075
Cl30 0.00083 -0.00025 0.00009
Cl31 -0.00034 0.00067 -0.00013
Cl32 -0.00225 0.00018 0.00052
In1 -0.00198 -0.00059 0.00139
In2 0.02090 0.01886 -0.01371
In3 0.00006 -0.00029 -0.00003
In4 -0.00007 -0.00037 0.00072
In5 0.02081 -0.01946 -0.01240
In6 -0.00199 -0.00019 0.00182
In7 -0.00002 -0.00036 -0.00038
In8 -0.00053 0.00027 -0.00009
Te1 -0.00085 0.00144 -0.00012
Te2 -0.00055 -0.00219 -0.00031

Cl15 moved by -0.00110 0.00000 0.01496
Cl1 0.00170 0.00270 0.00044
Cl2 -0.00065 -0.00035 0.00047
Cl3 0.00027 -0.00010 -0.00046
Cl4 0.00049 0.00054 0.00021
Cl5 0.00179 -0.00237 0.00030
Cl6 -0.00087 0.00031 -0.00039
Cl7 0.00075 0.00010 0.00023
Cl8 0.00061 0.00004 0.00057
Cl9 0.00219 0.00018 -0.00049
Cl10 -0.00274 0.00037 0.00082
Cl11 -0.00065 -0.00011 0.00001
Cl12 0.00036 0.00073 0.00018
Cl13 -0.00045 -0.00022 -0.00005
Cl14 -0.00056 -0.00025 -0.00049
Cl15 0.04567 -0.00044 -0.04701
Cl16 -0.00062 -0.00483 0.00919
Cl17 -0.00054 -0.00016 0.00065
Cl18 -0.01138 -0.00005 0.00364
Cl19 0.00079 -0.00089 0.00031
Cl20 0.00062 0.00009 0.00026
Cl21 -0.00033 0.00033 -0.00011
Cl22 -0.00133 0.00009 0.00008
Cl23 0.00066 -0.00027 0.00015
Cl24 0.00052 -0.00014 -0.00060
Cl25 0.00098 0.00083 0.00052
Cl26 -0.00047 0.00516 0.00880
Cl27 -0.00036 0.00014 -0.00005
Cl28 -0.00066 0.00020 0.00017
Cl29 0.00258 0.00021 -0.00078
Cl30 0.00014 -0.00014 -0.00026
Cl31 -0.00072 0.00068 -0.00060
Cl32 -0.00264 -0.00015 0.00072
In1 0.00119 0.00070 -0.00222
In2 -0.02113 -0.01818 0.01311
In3 0.00071 0.00043 0.00086
In4 0.00066 0.00055 0.00009
In5 -0.02020 0.01867 0.01343
In6 0.00132 -0.00125 -0.00198
In7 0.00066 -0.00109 0.00055
In8 0.00023 -0.00061 -0.00071
Te1 0.00086 0.00134 0.00012
Te2 0.00055 -0.00282 0.00032

Cl15 moved by 0.00000 -0.01500 0.00000
Cl1 -0.00696 -0.00313 -0.00469
Cl2 -0.00119 -0.00046 0.00065
Cl3 0.00057 0.00035 -0.00050
Cl4 0.00032 0.00044 0.00028
Cl5 0.00571 -0.00410 0.00427
Cl6 -0.00028 -0.00031 -0.00024
Cl7 0.00106 0.00026 0.00008
Cl8 0.00126 -0.00040 0.00063
Cl9 0.00207 0.00052 -0.00048
Cl10 -0.00251 0.00021 0.00074
Cl11 -0.00037 -0.00002 0.00046
Cl12 0.00049 0.00095 0.00045
Cl13 -0.00014 -0.00017 0.00020
Cl14 -0.00221 -0.00127 -0.00114
Cl15 -0.00253 0.09330 0.00137
Cl16 -0.00094 -0.00481 0.00698
Cl17 -0.00053 -0.00343 0.00045
Cl18 -0.00041 0.00975 -0.00032
Cl19 -0.00045 -0.01371 0.00427
Cl20 0.00068 -0.00383 0.00018
Cl21 0.00133 -0.00056 0.00079
Cl22 -0.00065 0.00105 -0.00017
Cl23 0.00072 -0.00065 0.00011
Cl24 0.00037 0.00008 -0.00047
Cl25 0.00140 -0.01468 -0.00370
Cl26 0.00189 -0.00570 -0.00758
Cl27 -0.00090 0.00044 -0.00031
Cl28 -0.00066 -0.00071 0.00014
Cl29 0.00291 0.00050 -0.00092
Cl30 0.00069 0.00001 0.00023
Cl31 -0.00054 0.00081 -0.00049
Cl32 -0.00243 0.00010 0.00061
In1 0.00239 0.00768 0.00302
In2 -0.01755 -0.02890 0.00995
In3 0.00117 -0.00092 0.00101
In4 0.00115 0.00119 0.00051
In5 0.02036 -0.03343 -0.01138
In6 -0.00332 0.00701 -0.00336
In7 -0.00055 -0.00176 -0.00056
In8 -0.00110 0.00097 -0.00048
Te1 0.00047 0.00041 -0.00023
Te2 -0.00080 -0.00307 -0.00039

Cl15 moved by 0.00000 0.01500 0.00000
Cl1 0.00565 0.00452 0.00421
Cl2 -0.00002 0.00025 0.00058
Cl3 0.00055 -0.00059 -0.00050
Cl4 0.00107 0.00096 0.00026
Cl5 -0.00727 0.00387 -0.00546
Cl6 -0.00138 0.00046 -0.00020
Cl7 0.00058 -0.00015 0.00038
Cl8 0.00040 0.00017 0.00063
Cl9 0.00282 -0.00048 -0.00076
Cl10 -0.00268 0.00018 0.00079
Cl11 -0.00060 -0.00036 -0.00029
Cl12 0.00056 0.00041 0.00028
Cl13 -0.00101 -0.00051 -0.00032
Cl14 0.00095 0.00064 0.00027
Cl15 0.00028 -0.09270 0.00032
Cl16 0.00189 0.00536 -0.00694
Cl17 -0.00057 0.00319 0.00055
Cl18 -0.00113 -0.01028 0.00016
Cl19 0.00139 0.01431 -0.00408
Cl20 0.00058 0.00407 0.00021
Cl21 -0.00234 0.00156 -0.00092
Cl22 -0.00060 -0.00080 -0.00022
Cl23 0.00071 0.00012 0.00012
Cl24 0.00083 -0.00026 -0.00073
Cl25 -0.00019 0.01446 0.00463
Cl26 -0.00076 0.00500 0.00758
Cl27 -0.00005 0.00010 0.00018
Cl28 -0.00066 0.00112 0.00016
Cl29 0.00228 -0.00011 -0.00061
Cl30 0.00028 -0.00039 -0.00040
Cl31 -0.00052 0.00054 -0.00024
Cl32 -0.00247 -0.00007 0.00063
In1 -0.00318 -0.00753 -0.00391
In2 0.01878 0.03078 -0.01177
In3 -0.00041 0.00103 -0.00017
In4 -0.00055 -0.00102 0.00029
In5 -0.01815 0.03118 0.01113
In6 0.00264 -0.00847 0.00315
In7 0.00119 0.00033 0.00073
In8 0.00080 -0.00131 -0.00032
Te1 -0.00046 0.00237 0.00023
Te2 0.00081 -0.00195 0.00040

Cl15 moved by -0.01432 0.00447 -0.00001
Cl1 -0.00189 -0.00326 -0.00302
Cl2 0.00051 -0.00026 0.00061
Cl3 -0.00006 -0.00022 -0.00035
Cl4 0.00023 0.00041 0.00006
Cl5 -0.00568 0.00617 -0.00627
Cl6 -0.00010 0.00041 -0.00022
Cl7 0.00041 0.00002 0.00024
Cl8 0.00005 0.00035 0.00040
Cl9 0.00183 0.00042 -0.00036
Cl10 -0.00311 0.00072 0.00100
Cl11 -0.00103 -0.00004 -0.00038
Cl12 0.00004 0.00078 -0.00009
Cl13 -0.00068 -0.00021 -0.00020
Cl14 -0.00203 -0.00143 -0.00070
Cl15 0.09007 -0.02784 -0.03634
Cl16 0.00337 0.00158 -0.00014
Cl17 0.00011 0.00084 0.00054
Cl18 -0.01449 -0.00292 0.00915
Cl19 0.00272 0.00356 -0.00072
Cl20 0.00109 0.00126 0.00023
Cl21 -0.00323 0.00240 -0.00095
Cl22 -0.00180 -0.00019 0.00038
Cl23 0.00046 -0.00016 0.00019
Cl24 0.00031 -0.00018 -0.00066
Cl25 0.00245 0.00488 0.00204
Cl26 0.00270 0.00135 0.00392
Cl27 -0.00033 0.00002 -0.00005
Cl28 -0.00066 0.00048 0.00016
Cl29 0.00224 -0.00008 -0.00061
Cl30 -0.00030 -0.00021 -0.00073
Cl31 -0.00106 0.00059 -0.00085
Cl32 -0.00296 -0.00047 0.00089
In1 -0.00526 -0.00138 -0.00156
In2 -0.03038 -0.01859 0.01263
In3 0.00129 0.00107 0.00087
In4 0.00106 0.00073 -0.00012
In5 -0.03971 0.03715 0.01906
In6 -0.00349 -0.00376 0.00072
In7 0.00176 -0.00114 0.00098
In8 0.00121 -0.00146 -0.00089
Te1 0.00224 0.00153 0.00039
Te2 0.00208 -0.00293 0.00075

Cl15 moved by 0.01432 -0.00447 0.00001
Cl1 0.00050 0.00467 0.00249
Cl2 -0.00171 0.00009 0.00060
Cl3 0.00116 -0.00002 -0.00064
Cl4 0.00116 0.00097 0.00047
Cl5 0.00418 -0.00655 0.00516
Cl6 -0.00156 -0.00028 -0.00022
Cl7 0.00122 0.00010 0.00022
Cl8 0.00160 -0.00057 0.00086
Cl9 0.00305 -0.00038 -0.00088
Cl10 -0.00208 -0.00032 0.00054
Cl11 0.00005 -0.00034 0.00055
Cl12 0.00100 0.00058 0.00082
Cl13 -0.00045 -0.00046 0.00008
Cl14 0.00076 0.00077 -0.00017
Cl15 -0.09080 0.03028 0.03772
Cl16 -0.00241 -0.00109 0.00035
Cl17 -0.00122 -0.00108 0.00046
Cl18 0.01342 0.00247 -0.00964
Cl19 -0.00176 -0.00256 0.00083
Cl20 0.00017 -0.00102 0.00014
Cl21 0.00216 -0.00134 0.00079
Cl22 0.00050 0.00043 -0.00073
Cl23 0.00097 -0.00037 0.00004
Cl24 0.00088 0.00000 -0.00055
Cl25 -0.00117 -0.00553 -0.00120
Cl26 -0.00158 -0.00200 -0.00379
Cl27 -0.00062 0.00051 -0.00009
Cl28 -0.00064 -0.00007 0.00014
Cl29 0.00294 0.00046 -0.00092
Cl30 0.00127 -0.00018 0.00055
Cl31 0.00000 0.00076 0.00012
Cl32 -0.00193 0.00051 0.00036
In1 0.00450 0.00154 0.00074
In2 0.02983 0.01938 -0.01374
In3 -0.00053 -0.00092 -0.00003
In4 -0.00047 -0.00054 0.00091
In5 0.04163 -0.04017 -0.01960
In6 0.00287 0.00231 -0.00088
In7 -0.00112 -0.00032 -0.00079
In8 -0.00151 0.00109 0.00008
Te1 -0.00222 0.00124 -0.00039
Te2 -0.00207 -0.00208 -0.00075

Cl16 moved by 0.00110 0.00000 -0.01496
Cl1 0.00631 -0.00071 -0.00667
Cl2 -0.00620 -0.00547 0.00443
Cl3 0.00055 -0.00015 -0.00047
Cl4 0.00073 0.00076 0.00025
Cl5 -0.00100 0.00034 -0.00104
Cl6 -0.00060 0.00063 0.00016
Cl7 0.00066 -0.00013 0.00012
Cl8 0.00079 -0.00014 0.00074
Cl9 0.00244 0.00001 -0.00059
Cl10 -0.00265 0.00021 0.00076
Cl11 -0.00060 -0.00018 -0.00002
Cl12 0.00068 0.00047 0.00027
Cl13 -0.00239 0.00010 -0.00116
Cl14 -0.00050 -0.00022 -0.00037
Cl15 0.00237 0.00712 -0.00921
Cl16 0.01370 -0.01809 0.07997
Cl17 -0.00060 -0.00009 0.00064
Cl18 -0.00500 0.00428 -0.00122
Cl19 0.00059 0.00126 -0.00029
Cl20 0.00083 0.00449 0.00011
Cl21 0.00129 0.00018 -0.00097
Cl22 -0.00094 -0.00044 -0.00015
Cl23 0.00051 -0.00005 0.00007
Cl24 0.00056 -0.00009 -0.00066
Cl25 0.00110 -0.00342 -0.02321
Cl26 0.00064 0.00058 0.00052
Cl27 -0.00047 0.00030 -0.00004
Cl28 -0.00071 0.00042 0.00013
Cl29 0.00249 0.00010 -0.00072
Cl30 0.00015 -0.00019 -0.00024
Cl31 -0.00061 0.00064 -0.00044
Cl32 -0.00255 -0.00010 0.00068
In1 0.00939 0.01080 -0.00810
In2 -0.02220 0.00405 -0.03500
In3 0.00037 0.00012 0.00016
In4 0.00026 -0.00032 0.00051
In5 0.00019 -0.00341 0.00014
In6 -0.00145 -0.00300 0.00043
In7 0.00096 -0.00007 -0.00034
In8 0.00022 0.00012 0.00049
Te1 0.00026 0.00160 -0.00008
Te2 0.00046 -0.00235 0.00038

Cl16 moved by -0.00110 0.00000 0.01496
Cl1 -0.00759 0.00208 0.00605
Cl2 0.00497 0.00530 -0.00334
Cl3 0.00056 -0.00009 -0.00053
Cl4 0.00067 0.00063 0.00029
Cl5 -0.00065 -0.00057 -0.00021
Cl6 -0.00104 -0.00052 -0.00062
Cl7 0.00097 0.00024 0.00034
Cl8 0.00087 -0.00009 0.00051
Cl9 0.00245 0.00003 -0.00066
Cl10 -0.00254 0.00018 0.00077
Cl11 -0.00037 -0.00021 0.00019
Cl12 0.00038 0.00088 0.00046
Cl13 0.00123 -0.00077 0.00105
Cl14 -0.00073 -0.00041 -0.00049
Cl15 -0.00109 -0.00698 0.00904
Cl16 -0.01529 0.01814 -0.08264
Cl17 -0.00051 -0.00016 0.00037
Cl18 0.00360 -0.00483 0.00096
Cl19 0.00039 -0.00029 0.00041
Cl20 0.00041 -0.00431 0.00030
Cl21 -0.00232 0.00081 0.00088
Cl22 -0.00030 0.00069 -0.00023
Cl23 0.00092 -0.00049 0.00015
Cl24 0.00064 -0.00009 -0.00054
Cl25 0.00011 0.00308 0.02407
Cl26 0.00050 -0.00126 -0.00041
Cl27 -0.00049 0.00023 -0.00010
Cl28 -0.00059 -0.00001 0.00017
Cl29 0.00270 0.00028 -0.00081
Cl30 0.00082 -0.00020 0.00007
Cl31 -0.00045 0.00071 -0.00029
Cl32 -0.00234 0.00013 0.00056
In1 -0.00963 -0.00998 0.00709
In2 0.02370 -0.00403 0.03719
In3 0.00039 0.00000 0.00068
In4 0.00033 0.00050 0.00029
In5 0.00008 0.00309 0.00068
In6 0.00083 0.00158 -0.00061
In7 -0.00033 -0.00137 0.00050
In8 -0.00052 -0.00046 -0.00129
Te1 -0.00026 0.00118 0.00008
Te2 -0.00045 -0.00266 -0.00038

Cl16 moved by 0.00000 -0.01500 0.00000
Cl1 -0.00171 0.00315 0.00131
Cl2 -0.00945 -0.00117 -0.00534
Cl3 0.00032 -0.00020 -0.00042
Cl4 0.00066 0.00059 0.00025
Cl5 -0.00080 -0.00091 -0.00017
Cl6 -0.00083 -0.00102 -0.00085
Cl7 0.00067 0.00012 0.00032
Cl8 0.00062 0.00009 0.00055
Cl9 0.00229 0.00029 -0.00049
Cl10 -0.00268 0.00028 0.00084
Cl11 -0.00058 -0.00009 0.00013
Cl12 0.00044 0.00081 0.00051
Cl13 0.00054 -0.00060 0.00044
Cl14 -0.00070 -0.00051 -0.00033
Cl15 0.00046 -0.00489 0.00507
Cl16 0.03824 0.06285 -0.01459
Cl17 -0.00085 -0.00054 0.00074
Cl18 0.00491 -0.00441 0.00268
Cl19 0.00030 -0.00072 0.00088
Cl20 -0.00027 -0.01480 0.00136
Cl21 -0.00114 0.00131 0.00020
Cl22 -0.00202 -0.00084 -0.00036
Cl23 0.00079 -0.00020 0.00008
Cl24 0.00054 -0.00026 -0.00068
Cl25 0.00054 -0.00068 0.00329
Cl26 0.00114 -0.00418 -0.00078
Cl27 -0.00030 0.00000 -0.00009
Cl28 -0.00045 0.00038 0.00004
Cl29 0.00244 0.00000 -0.00066
Cl30 0.00064 -0.00025 -0.00004
Cl31 -0.00059 0.00064 -0.00033
Cl32 -0.00249 0.00000 0.00066
In1 -0.02717 -0.03347 0.01476
In2 -0.00774 -0.00820 -0.00786
In3 0.00072 0.00099 0.00037
In4 0.00019 0.00055 0.00028
In5 -0.00048 0.00499 0.00025
In6 0.00177 0.00482 -0.00121
In7 0.00132 -0.00119 0.00048
In8 0.00010 -0.00132 -0.00066
Te1 0.00033 0.00090 -0.00028
Te2 0.00025 -0.00232 -0.00036

Cl16 moved by 0.00000 0.01500 0.00000
Cl1 0.00029 -0.00175 -0.00181
Cl2 0.00833 0.00094 0.00664
Cl3 0.00079 -0.00004 -0.00058
Cl4 0.00073 0.00080 0.00029
Cl5 -0.00086 0.00068 -0.00109
Cl6 -0.00079 0.00114 0.00039
Cl7 0.00097 -0.00001 0.00014
Cl8 0.00105 -0.00032 0.00071
Cl9 0.00259 -0.00025 -0.00075
Cl10 -0.00251 0.00011 0.00069
Cl11 -0.00039 -0.00030 0.00004
Cl12 0.00061 0.00054 0.00022
Cl13 -0.00171 -0.00007 -0.00057
Cl14 -0.00054 -0.00011 -0.00052
Cl15 0.00085 0.00528 -0.00530
Cl16 -0.03889 -0.06376 0.01609
Cl17 -0.00027 0.00026 0.00027
Cl18 -0.00626 0.00388 -0.00287
Cl19 0.00067 0.00171 -0.00078
Cl20 0.00152 0.01545 -0.00101
Cl21 0.00018 -0.00031 -0.00032
Cl22 0.00072 0.00107 -0.00003
Cl23 0.00064 -0.00034 0.00014
Cl24 0.00065 0.00008 -0.00053
Cl25 0.00069 0.00003 -0.00252
Cl26 0.00002 0.00341 0.00090
Cl27 -0.00065 0.00053 -0.00004
Cl28 -0.00085 0.00003 0.00026
Cl29 0.00274 0.00039 -0.00088
Cl30 0.00034 -0.00014 -0.00013
Cl31 -0.00046 0.00071 -0.00040
Cl32 -0.00240 0.00004 0.00059
In1 0.02817 0.03496 -0.01679
In2 0.00697 0.00827 0.00678
In3 0.00005 -0.00086 0.00046
In4 0.00040 -0.00037 0.00053
In5 0.00075 -0.00534 0.00053
In6 -0.00247 -0.00626 0.00107
In7 -0.00068 -0.00027 -0.00032
In8 -0.00041 0.00098 -0.00014
Te1 -0.00033 0.00187 0.00028
Te2 -0.00025 -0.00269 0.00036

Cl16 moved by -0.01432 0.00447 -0.00001
Cl1 -0.00460 0.00088 0.00564
Cl2 -0.00991 -0.00801 -0.00360
Cl3 0.00021 -0.00026 -0.00038
Cl4 0.00054 0.00064 0.00019
Cl5 -0.00018 0.00013 -0.00089
Cl6 -0.00001 0.00036 0.00021
Cl7 0.00022 -0.00021 0.00035
Cl8 0.00041 0.00011 0.00054
Cl9 0.00201 0.00059 -0.00033
Cl10 -0.00298 0.00063 0.00097
Cl11 -0.00090 0.00005 -0.00007
Cl12 0.00002 0.00095 0.00002
Cl13 -0.00348 0.00086 -0.00212
Cl14 -0.00069 -0.00036 -0.00035
Cl15 0.00318 0.00039 -0.00047
Cl16 0.07124 0.01787 0.02413
Cl17 0.00052 -0.00061 0.00055
Cl18 -0.00545 0.00736 -0.00377
Cl19 0.00098 0.00065 -0.00006
Cl20 0.00304 0.00370 -0.00036
Cl21 -0.00354 0.00092 0.00139
Cl22 -0.00203 -0.00110 -0.00033
Cl23 0.00028 0.00010 0.00010
Cl24 0.00034 -0.00017 -0.00076
Cl25 0.00382 -0.00017 0.00020
Cl26 0.00159 0.00016 0.00045
Cl27 -0.00050 0.00018 -0.00005
Cl28 -0.00069 0.00056 0.00007
Cl29 0.00238 0.00004 -0.00066
Cl30 0.00010 -0.00016 -0.00034
Cl31 -0.00096 0.00066 -0.00081
Cl32 -0.00282 -0.00030 0.00081
In1 -0.02592 -0.01979 0.00755
In2 -0.02700 -0.00088 -0.03055
In3 0.00104 0.00080 0.00016
In4 0.00075 -0.00013 0.00045
In5 -0.00396 -0.00164 0.00085
In6 -0.00344 -0.00122 0.00033
In7 0.00194 -0.00038 0.00026
In8 0.00117 -0.00111 0.00024
Te1 0.00192 0.00088 0.00026
Te2 0.00137 -0.00301 0.00018

Cl16 moved by 0.01432 -0.00447 0.00001
Cl1 0.00331 0.00052 -0.00630
Cl2 0.00884 0.00799 0.00489
Cl3 0.00090 0.00003 -0.00061
Cl4 0.00086 0.00075 0.00035
Cl5 -0.00149 -0.00036 -0.00037
Cl6 -0.00162 -0.00025 -0.00068
Cl7 0.00141 0.00032 0.00012
Cl8 0.00125 -0.00034 0.00071
Cl9 0.00288 -0.00054 -0.00091
Cl10 -0.00221 -0.00024 0.00057
Cl11 -0.00008 -0.00044 0.00024
Cl12 0.00102 0.00040 0.00070
Cl13 0.00223 -0.00147 0.00192
Cl14 -0.00055 -0.00026 -0.00050
Cl15 -0.00186 0.00006 0.00014
Cl16 -0.07060 -0.01801 -0.02490
Cl17 -0.00163 0.00036 0.00045
Cl18 0.00417 -0.00805 0.00364
Cl19 0.00000 0.00034 0.00017
Cl20 -0.00175 -0.00351 0.00073
Cl21 0.00246 0.00007 -0.00144
Cl22 0.00073 0.00130 -0.00005
Cl23 0.00114 -0.00062 0.00012
Cl24 0.00086 -0.00001 -0.00045
Cl25 -0.00255 -0.00049 0.00066
Cl26 -0.00045 -0.00083 -0.00033
Cl27 -0.00045 0.00035 -0.00008
Cl28 -0.00060 -0.00014 0.00023
Cl29 0.00280 0.00034 -0.00088
Cl30 0.00088 -0.00023 0.00017
Cl31 -0.00009 0.00069 0.00008
Cl32 -0.00208 0.00033 0.00044
In1 0.02511 0.02049 -0.00860
In2 0.02656 0.00117 0.03086
In3 -0.00028 -0.00065 0.00067
In4 -0.00017 0.00031 0.00036
In5 0.00428 0.00128 -0.00005
In6 0.00281 -0.00022 -0.00050
In7 -0.00129 -0.00106 -0.00009
In8 -0.00147 0.00075 -0.00102
Te1 -0.00190 0.00189 -0.00026
Te2 -0.00135 -0.00201 -0.00018

Cl18 moved by 0.00110 0.00000 -0.01496
Cl1 0.00019 -0.00462 -0.00871
Cl2 -0.00086 0.00137 0.00035
Cl3 0.00074 -0.00013 -0.00054
Cl4 0.00085 0.00078 0.00031
Cl5 0.00013 0.00485 -0.00983
Cl6 -0.00108 -0.00101 -0.00032
Cl7 0.00092 0.00004 0.00026
Cl8 0.00100 -0.00020 0.00068
Cl9 0.00333 -0.00005 -0.00096
Cl10 -0.00242 -0.00001 0.00075
Cl11 -0.00031 -0.00031 0.00014
Cl12 -0.00126 0.00052 -0.00103
Cl13 -0.00056 -0.00037 -0.00009
Cl14 -0.00043 -0.00020 -0.00038
Cl15 0.01139 -0.00005 -0.00390
Cl16 -0.00229 0.00263 -0.00089
Cl17 -0.00053 -0.00009 0.00042
Cl18 -0.04560 0.00044 0.04915
Cl19 0.00052 0.00075 0.00021
Cl20 0.00063 0.00018 0.00003
Cl21 -0.00029 0.00038 0.00000
Cl22 -0.00042 0.00012 -0.00023
Cl23 0.00081 -0.00026 0.00007
Cl24 0.00071 -0.00007 -0.00058
Cl25 0.00066 -0.00057 0.00058
Cl26 -0.00198 -0.00244 -0.00066
Cl27 -0.00046 0.00030 -0.00009
Cl28 -0.00055 0.00021 0.00012
Cl29 0.00255 0.00002 -0.00070
Cl30 0.00163 -0.00069 -0.00004
Cl31 -0.00044 0.00066 -0.00026
Cl32 -0.00219 0.00019 0.00044
In1 -0.00201 0.00051 0.00149
In2 0.02047 -0.01933 -0.01397
In3 0.00002 -0.00014 0.00027
In4 -0.00008 -0.00010 0.00052
In5 0.02159 0.01887 -0.01362
In6 -0.00194 -0.00133 0.00168
In7 -0.00004 -0.00051 -0.00008
In8 -0.00053 0.00000 -0.00028
Te1 -0.00112 0.00163 0.00032
Te2 -0.00068 -0.00198 -0.00064

Cl18 moved by -0.00110 0.00000 0.01496
Cl1 -0.00160 0.00617 0.00827
Cl2 -0.00036 -0.00158 0.00090
Cl3 0.00038 -0.00011 -0.00046
Cl4 0.00055 0.00062 0.00023
Cl5 -0.00182 -0.00524 0.00866
Cl6 -0.00057 0.00116 -0.00011
Cl7 0.00072 0.00007 0.00021
Cl8 0.00067 -0.00003 0.00058
Cl9 0.00159 0.00008 -0.00030
Cl10 -0.00276 0.00040 0.00079
Cl11 -0.00066 -0.00008 0.00003
Cl12 0.00235 0.00084 0.00177
Cl13 -0.00058 -0.00030 -0.00003
Cl14 -0.00080 -0.00042 -0.00048
Cl15 -0.01022 0.00047 0.00360
Cl16 0.00324 -0.00210 0.00106
Cl17 -0.00058 -0.00015 0.00058
Cl18 0.04498 -0.00092 -0.04929
Cl19 0.00045 0.00025 -0.00010
Cl20 0.00063 0.00007 0.00034
Cl21 -0.00068 0.00061 -0.00011
Cl22 -0.00083 0.00012 -0.00015
Cl23 0.00062 -0.00027 0.00015
Cl24 0.00049 -0.00010 -0.00062
Cl25 0.00058 -0.00006 0.00028
Cl26 0.00312 0.00177 0.00082
Cl27 -0.00049 0.00023 -0.00004
Cl28 -0.00075 0.00020 0.00019
Cl29 0.00264 0.00036 -0.00084
Cl30 -0.00062 0.00030 -0.00012
Cl31 -0.00061 0.00069 -0.00047
Cl32 -0.00269 -0.00015 0.00080
In1 0.00128 -0.00039 -0.00233
In2 -0.02138 0.01998 0.01294
In3 0.00073 0.00026 0.00057
In4 0.00066 0.00027 0.00028
In5 -0.02166 -0.01973 0.01421
In6 0.00133 -0.00010 -0.00185
In7 0.00067 -0.00094 0.00025
In8 0.00022 -0.00034 -0.00052
Te1 0.00110 0.00116 -0.00029
Te2 0.00068 -0.00304 0.00061

Cl18 moved by 0.00000 -0.01500 0.00000
Cl1 0.00062 -0.00467 -0.00764
Cl2 -0.00178 -0.01400 0.00477
Cl3 0.00058 0.00002 -0.00051
Cl4 0.00061 0.00063 0.00031
Cl5 -0.00217 -0.00525 0.00640
Cl6 0.00012 -0.01448 -0.00446
Cl7 0.00097 0.00018 0.00019
Cl8 0.00097 -0.00019 0.00060
Cl9 0.00079 0.00081 0.00024
Cl10 -0.00244 0.00020 0.00082
Cl11 -0.00031 0.00020 0.00077
Cl12 0.00032 0.00118 0.00051
Cl13 -0.00013 -0.00027 0.00020
Cl14 -0.00082 -0.00039 -0.00047
Cl15 0.00101 0.01022 -0.00038
Cl16 0.00720 -0.00388 0.00509
Cl17 -0.00049 -0.00409 0.00047
Cl18 0.00011 0.09370 -0.00049
Cl19 -0.00001 0.00018 0.00005
Cl20 0.00064 -0.00320 0.00014
Cl21 -0.00025 0.00040 -0.00001
Cl22 -0.00061 0.00060 -0.00019
Cl23 0.00072 -0.00049 0.00011
Cl24 0.00047 0.00001 -0.00056
Cl25 0.00119 -0.00068 0.00044
Cl26 -0.00617 -0.00421 -0.00471
Cl27 -0.00088 0.00034 -0.00032
Cl28 -0.00064 -0.00018 0.00015
Cl29 0.00303 0.00071 -0.00099
Cl30 0.00272 -0.00056 0.00004
Cl31 -0.00055 0.00101 -0.00068
Cl32 -0.00243 0.00031 0.00066
In1 -0.00337 0.00787 -0.00366
In2 0.01818 -0.03179 -0.01169
In3 0.00085 -0.00041 0.00054
In4 0.00068 0.00050 0.00068
In5 -0.01948 -0.03152 0.01257
In6 0.00243 0.00690 0.00342
In7 -0.00027 -0.00121 -0.00004
In8 -0.00063 0.00025 -0.00069
Te1 0.00090 -0.00120 -0.00044
Te2 -0.00166 -0.00356 -0.00125

Cl18 moved by 0.00000 0.01500 0.00000
Cl1 -0.00200 0.00609 0.00721
Cl2 0.00062 0.01421 -0.00364
Cl3 0.00053 -0.00026 -0.00049
Cl4 0.00079 0.00077 0.00022
Cl5 0.00052 0.00500 -0.00757
Cl6 -0.00173 0.01420 0.00392
Cl7 0.00067 -0.00007 0.00027
Cl8 0.00069 -0.00004 0.00066
Cl9 0.00412 -0.00077 -0.00149
Cl10 -0.00275 0.00019 0.00071
Cl11 -0.00067 -0.00059 -0.00060
Cl12 0.00071 0.00017 0.00019
Cl13 -0.00101 -0.00041 -0.00032
Cl14 -0.00042 -0.00023 -0.00038
Cl15 0.00040 -0.00982 0.00002
Cl16 -0.00635 0.00442 -0.00503
Cl17 -0.00063 0.00386 0.00051
Cl18 0.00205 -0.09444 -0.00171
Cl19 0.00100 0.00085 0.00004
Cl20 0.00060 0.00345 0.00023
Cl21 -0.00073 0.00059 -0.00011
Cl22 -0.00064 -0.00036 -0.00018
Cl23 0.00071 -0.00004 0.00012
Cl24 0.00073 -0.00019 -0.00064
Cl25 0.00006 0.00002 0.00039
Cl26 0.00722 0.00353 0.00476
Cl27 -0.00008 0.00020 0.00018
Cl28 -0.00066 0.00059 0.00015
Cl29 0.00216 -0.00031 -0.00055
Cl30 -0.00170 0.00016 -0.00022
Cl31 -0.00050 0.00035 -0.00006
Cl32 -0.00246 -0.00027 0.00058
In1 0.00266 -0.00773 0.00287
In2 -0.02067 0.03390 0.01198
In3 -0.00009 0.00053 0.00030
In4 -0.00009 -0.00033 0.00012
In5 0.01796 0.02946 -0.01071
In6 -0.00303 -0.00837 -0.00354
In7 0.00090 -0.00023 0.00021
In8 0.00033 -0.00059 -0.00011
Te1 -0.00089 0.00398 0.00046
Te2 0.00166 -0.00148 0.00125

Cl18 moved by -0.01432 0.00447 -0.00001
Cl1 0.00131 0.00245 0.00345
Cl2 0.00176 0.00281 -0.00008
Cl3 0.00003 -0.00013 -0.00036
Cl4 0.00030 0.00050 0.00017
Cl5 0.00202 0.00125 -0.00094
Cl6 0.00084 0.00513 0.00145
Cl7 0.00036 -0.00001 0.00012
Cl8 0.00033 0.00013 0.00054
Cl9 0.00153 -0.00036 -0.00023
Cl10 -0.00315 0.00081 0.00094
Cl11 -0.00097 -0.00003 -0.00030
Cl12 -0.00227 0.00052 -0.00297
Cl13 -0.00111 -0.00029 -0.00035
Cl14 -0.00102 -0.00055 -0.00047
Cl15 -0.01347 -0.00248 0.00930
Cl16 -0.00477 0.00691 -0.00587
Cl17 -0.00011 0.00104 0.00055
Cl18 0.09170 -0.03024 -0.03780
Cl19 0.00153 0.00032 0.00002
Cl20 0.00125 0.00111 0.00024
Cl21 -0.00104 0.00079 -0.00013
Cl22 -0.00125 -0.00002 0.00003
Cl23 0.00025 -0.00021 0.00017
Cl24 0.00019 -0.00011 -0.00071
Cl25 0.00135 0.00007 0.00038
Cl26 -0.00084 -0.00449 -0.00286
Cl27 -0.00076 0.00017 -0.00022
Cl28 -0.00091 0.00032 0.00018
Cl29 0.00258 0.00028 -0.00080
Cl30 -0.00210 0.00103 -0.00013
Cl31 -0.00143 0.00072 -0.00175
Cl32 -0.00308 -0.00056 0.00088
In1 -0.00349 -0.00307 0.00030
In2 -0.04144 0.04027 0.02018
In3 0.00167 0.00064 0.00051
In4 0.00139 0.00043 0.00040
In5 -0.02964 -0.01960 0.01405
In6 -0.00508 -0.00217 -0.00124
In7 0.00194 -0.00105 0.00027
In8 0.00123 -0.00074 -0.00023
Te1 0.00249 0.00219 0.00211
Te2 0.00187 -0.00378 0.00117

Cl18 moved by 0.01432 -0.00447 0.00001
Cl1 -0.00269 -0.00108 -0.00399
Cl2 -0.00295 -0.00300 0.00128
Cl3 0.00109 -0.00011 -0.00064
Cl4 0.00110 0.00089 0.00037
Cl5 -0.00370 -0.00143 -0.00039
Cl6 -0.00252 -0.00499 -0.00190
Cl7 0.00128 0.00012 0.00034
Cl8 0.00134 -0.00036 0.00072
Cl9 0.00339 0.00041 -0.00103
Cl10 -0.00203 -0.00043 0.00060
Cl11 0.00000 -0.00036 0.00047
Cl12 0.00339 0.00084 0.00379
Cl13 -0.00002 -0.00038 0.00023
Cl14 -0.00021 -0.00007 -0.00038
Cl15 0.01441 0.00280 -0.00934
Cl16 0.00556 -0.00622 0.00585
Cl17 -0.00100 -0.00127 0.00045
Cl18 -0.09116 0.02768 0.03589
Cl19 -0.00056 0.00067 0.00009
Cl20 0.00001 -0.00086 0.00013
Cl21 0.00007 0.00020 0.00002
Cl22 0.00000 0.00026 -0.00041
Cl23 0.00118 -0.00033 0.00005
Cl24 0.00101 -0.00007 -0.00049
Cl25 -0.00009 -0.00072 0.00045
Cl26 0.00197 0.00379 0.00297
Cl27 -0.00018 0.00036 0.00008
Cl28 -0.00039 0.00010 0.00012
Cl29 0.00260 0.00010 -0.00073
Cl30 0.00318 -0.00149 -0.00006
Cl31 0.00039 0.00063 0.00106
Cl32 -0.00180 0.00061 0.00036
In1 0.00271 0.00319 -0.00114
In2 0.03928 -0.03743 -0.01963
In3 -0.00094 -0.00051 0.00033
In4 -0.00082 -0.00025 0.00040
In5 0.02991 0.01864 -0.01295
In6 0.00443 0.00069 0.00106
In7 -0.00132 -0.00040 -0.00011
In8 -0.00155 0.00039 -0.00057
Te1 -0.00253 0.00059 -0.00215
Te2 -0.00188 -0.00119 -0.00120

Cl19 moved by 0.00110 0.00000 -0.01496
Cl1 -0.00046 0.00124 0.00010
Cl2 -0.00079 0.00034 0.00020
Cl3 0.00038 0.00010 -0.00054
Cl4 0.00056 0.00052 0.00017
Cl5 -0.00630 -0.00559 0.00324
Cl6 0.00662 -0.00169 -0.00691
Cl7 0.00086 0.00014 0.00021
Cl8 0.00079 -0.00012 0.00056
Cl9 0.00234 0.00015 -0.00055
Cl10 -0.00267 0.00028 0.00083
Cl11 -0.00052 -0.00014 0.00011
Cl12 0.00018 0.00067 0.00025
Cl13 -0.00044 -0.00024 0.00001
Cl14 -0.00230 0.00008 -0.00149
Cl15 0.00098 0.00441 -0.00035
Cl16 0.00059 0.00110 -0.00028
Cl17 -0.00464 0.00371 -0.00042
Cl18 -0.00082 -0.00023 0.00004
Cl19 0.01262 -0.01837 0.08045
Cl20 0.00215 0.00803 -0.00866
Cl21 -0.00047 0.00053 -0.00002
Cl22 -0.00068 0.00035 -0.00020
Cl23 0.00069 -0.00030 0.00015
Cl24 0.00056 -0.00012 -0.00049
Cl25 0.00066 0.00056 0.00089
Cl26 0.00109 -0.00346 -0.02443
Cl27 0.00130 -0.00003 -0.00098
Cl28 -0.00113 -0.00051 0.00019
Cl29 0.00257 0.00017 -0.00072
Cl30 0.00070 -0.00004 0.00000
Cl31 -0.00062 0.00066 -0.00044
Cl32 -0.00248 0.00003 0.00061
In1 -0.00005 -0.00314 -0.00086
In2 -0.00141 -0.00214 0.00016
In3 0.00072 0.00036 0.00126
In4 0.00091 0.00074 0.00001
In5 0.01057 0.01135 -0.00757
In6 -0.02266 0.00336 -0.03399
In7 0.00024 -0.00116 0.00019
In8 -0.00018 -0.00008 -0.00068
Te1 0.00038 0.00109 0.00029
Te2 0.00014 -0.00262 -0.00031

Cl19 moved by -0.00110 0.00000 0.01496
Cl1 -0.00094 0.00015 -0.00064
Cl2 -0.00040 -0.00052 0.00101
Cl3 0.00073 -0.00034 -0.00046
Cl4 0.00084 0.00088 0.00036
Cl5 0.00460 0.00536 -0.00462
Cl6 -0.00814 0.00178 0.00635
Cl7 0.00077 -0.00002 0.00025
Cl8 0.00087 -0.00011 0.00070
Cl9 0.00256 -0.00011 -0.00069
Cl10 -0.00252 0.00010 0.00071
Cl11 -0.00046 -0.00025 0.00005
Cl12 0.00087 0.00068 0.00048
Cl13 -0.00070 -0.00043 -0.00013
Cl14 0.00104 -0.00070 0.00064
Cl15 0.00030 -0.00405 0.00009
Cl16 0.00037 -0.00058 0.00042
Cl17 0.00356 -0.00395 0.00139
Cl18 -0.00062 -0.00031 -0.00025
Cl19 -0.01422 0.01884 -0.08308
Cl20 -0.00093 -0.00806 0.00920
Cl21 -0.00051 0.00046 -0.00009
Cl22 -0.00057 -0.00010 -0.00017
Cl23 0.00074 -0.00024 0.00007
Cl24 0.00063 -0.00006 -0.00072
Cl25 0.00058 -0.00118 -0.00004
Cl26 0.00002 0.00307 0.02456
Cl27 -0.00230 0.00057 0.00086
Cl28 -0.00017 0.00093 0.00012
Cl29 0.00262 0.00022 -0.00081
Cl30 0.00027 -0.00035 -0.00017
Cl31 -0.00043 0.00069 -0.00029
Cl32 -0.00242 0.00001 0.00064
In1 -0.00075 0.00330 0.00005
In2 0.00083 0.00234 -0.00098
In3 0.00004 -0.00023 -0.00043
In4 -0.00033 -0.00056 0.00079
In5 -0.00973 -0.01098 0.00819
In6 0.02411 -0.00497 0.03673
In7 0.00040 -0.00029 -0.00003
In8 -0.00012 -0.00026 -0.00011
Te1 -0.00037 0.00169 -0.00028
Te2 -0.00014 -0.00240 0.00032

Cl19 moved by 0.00000 -0.01500 0.00000
Cl1 -0.00074 -0.00031 -0.00081
Cl2 -0.00052 -0.00085 0.00104
Cl3 0.00062 -0.00004 -0.00052
Cl4 0.00052 0.00075 0.00036
Cl5 -0.00972 -0.00132 -0.00680
Cl6 -0.00186 0.00268 0.00124
Cl7 0.00074 -0.00005 0.00020
Cl8 0.00073 -0.00027 0.00053
Cl9 0.00239 -0.00001 -0.00064
Cl10 -0.00279 0.00037 0.00085
Cl11 -0.00071 -0.00021 -0.00021
Cl12 0.00021 0.00064 0.00014
Cl13 -0.00069 -0.00054 0.00002
Cl14 0.00042 -0.00055 0.00004
Cl15 -0.00051 -0.01362 0.00115
Cl16 0.00026 -0.00094 0.00083
Cl17 0.00471 -0.00358 0.00285
Cl18 -0.00101 -0.00062 0.00012
Cl19 0.03916 0.06203 -0.01503
Cl20 0.00049 -0.00545 0.00613
Cl21 -0.00035 0.00025 -0.00008
Cl22 -0.00046 0.00030 -0.00029
Cl23 0.00043 -0.00036 0.00021
Cl24 0.00036 0.00010 -0.00069
Cl25 0.00127 -0.00430 -0.00045
Cl26 0.00047 -0.00067 0.00306
Cl27 -0.00117 0.00108 0.00019
Cl28 -0.00230 -0.00086 -0.00014
Cl29 0.00244 0.00013 -0.00072
Cl30 0.00012 -0.00026 -0.00048
Cl31 -0.00071 0.00063 -0.00055
Cl32 -0.00265 -0.00021 0.00071
In1 -0.00122 0.00510 -0.00047
In2 0.00176 0.00542 -0.00154
In3 0.00068 -0.00106 0.00016
In4 0.00139 -0.00035 0.00079
In5 -0.02659 -0.03365 0.01584
In6 -0.00739 -0.00897 -0.00744
In7 0.00032 -0.00029 -0.00004
In8 0.00031 0.00075 -0.00042
Te1 0.00074 0.00187 0.00039
Te2 0.00086 -0.00271 0.00050

Cl19 moved by 0.00000 0.01500 0.00000
Cl1 -0.00064 0.00170 0.00028
Cl2 -0.00068 0.00067 0.00017
Cl3 0.00049 -0.00019 -0.00048
Cl4 0.00087 0.00064 0.00018
Cl5 0.00814 0.00104 0.00563
Cl6 0.00020 -0.00256 -0.00166
Cl7 0.00089 0.00017 0.00027
Cl8 0.00093 0.00004 0.00073
Cl9 0.00250 0.00005 -0.00060
Cl10 -0.00241 0.00002 0.00069
Cl11 -0.00027 -0.00018 0.00038
Cl12 0.00083 0.00072 0.00059
Cl13 -0.00045 -0.00014 -0.00014
Cl14 -0.00167 -0.00006 -0.00090
Cl15 0.00182 0.01439 -0.00148
Cl16 0.00070 0.00148 -0.00070
Cl17 -0.00576 0.00336 -0.00182
Cl18 -0.00043 0.00004 -0.00034
Cl19 -0.03977 -0.06241 0.01651
Cl20 0.00077 0.00568 -0.00566
Cl21 -0.00063 0.00074 -0.00003
Cl22 -0.00080 -0.00006 -0.00009
Cl23 0.00099 -0.00017 0.00002
Cl24 0.00084 -0.00027 -0.00052
Cl25 -0.00002 0.00358 0.00130
Cl26 0.00067 -0.00003 -0.00303
Cl27 0.00024 -0.00054 -0.00034
Cl28 0.00095 0.00126 0.00043
Cl29 0.00275 0.00026 -0.00082
Cl30 0.00086 -0.00013 0.00031
Cl31 -0.00035 0.00072 -0.00018
Cl32 -0.00224 0.00025 0.00053
In1 0.00044 -0.00498 -0.00038
In2 -0.00241 -0.00524 0.00077
In3 0.00008 0.00118 0.00068
In4 -0.00079 0.00051 0.00001
In5 0.02864 0.03464 -0.01624
In6 0.00657 0.00742 0.00700
In7 0.00032 -0.00115 0.00021
In8 -0.00060 -0.00109 -0.00039
Te1 -0.00074 0.00091 -0.00038
Te2 -0.00084 -0.00230 -0.00050

Cl19 moved by -0.01432 0.00447 -0.00001
Cl1 0.00010 0.00105 0.00017
Cl2 0.00009 0.00025 0.00034
Cl3 0.00018 0.00028 -0.00051
Cl4 0.00011 0.00040 0.00040
Cl5 -0.00994 -0.00827 -0.00491
Cl6 -0.00518 0.00038 0.00611
Cl7 0.00065 0.00004 0.00012
Cl8 0.00055 -0.00017 0.00043
Cl9 0.00226 0.00013 -0.00054
Cl10 -0.00301 0.00056 0.00097
Cl11 -0.00095 -0.00019 -0.00041
Cl12 -0.00001 0.00063 0.00005
Cl13 -0.00063 -0.00037 0.00004
Cl14 -0.00337 0.00078 -0.00242
Cl15 0.00298 0.00348 -0.00068
Cl16 0.00098 0.00045 -0.00003
Cl17 -0.00507 0.00681 -0.00260
Cl18 0.00026 -0.00066 -0.00008
Cl19 0.07236 0.01926 0.02332
Cl20 0.00329 0.00061 -0.00040
Cl21 -0.00051 0.00043 -0.00003
Cl22 -0.00064 0.00049 -0.00029
Cl23 0.00031 -0.00047 0.00024
Cl24 0.00017 0.00008 -0.00067
Cl25 0.00160 0.00034 0.00083
Cl26 0.00394 -0.00020 -0.00021
Cl27 -0.00352 0.00066 0.00138
Cl28 -0.00234 -0.00125 -0.00008
Cl29 0.00212 -0.00034 -0.00050
Cl30 -0.00007 -0.00046 -0.00052
Cl31 -0.00096 0.00044 -0.00057
Cl32 -0.00287 -0.00046 0.00083
In1 -0.00440 -0.00165 -0.00008
In2 -0.00335 -0.00052 0.00003
In3 0.00164 -0.00082 0.00105
In4 0.00198 0.00058 0.00056
In5 -0.02597 -0.02048 0.00884
In6 -0.02768 -0.00119 -0.03036
In7 0.00076 -0.00111 0.00014
In8 0.00059 0.00059 -0.00066
Te1 0.00150 0.00204 0.00035
Te2 0.00203 -0.00217 0.00037

Cl19 moved by 0.01432 -0.00447 0.00001
Cl1 -0.00150 0.00034 -0.00071
Cl2 -0.00129 -0.00043 0.00087
Cl3 0.00093 -0.00051 -0.00049
Cl4 0.00128 0.00098 0.00014
Cl5 0.00840 0.00820 0.00373
Cl6 0.00365 -0.00026 -0.00671
Cl7 0.00099 0.00007 0.00034
Cl8 0.00111 -0.00007 0.00083
Cl9 0.00262 -0.00009 -0.00070
Cl10 -0.00219 -0.00017 0.00057
Cl11 -0.00004 -0.00020 0.00057
Cl12 0.00106 0.00073 0.00068
Cl13 -0.00051 -0.00031 -0.00015
Cl14 0.00203 -0.00135 0.00149
Cl15 -0.00165 -0.00311 0.00038
Cl16 -0.00002 0.00008 0.00017
Cl17 0.00411 -0.00719 0.00369
Cl18 -0.00170 0.00011 -0.00014
Cl19 -0.07175 -0.01897 -0.02411
Cl20 -0.00202 -0.00032 0.00075
Cl21 -0.00046 0.00055 -0.00009
Cl22 -0.00061 -0.00024 -0.00010
Cl23 0.00111 -0.00007 -0.00001
Cl24 0.00102 -0.00025 -0.00054
Cl25 -0.00037 -0.00096 0.00003
Cl26 -0.00276 -0.00051 0.00034
Cl27 0.00245 -0.00012 -0.00145
Cl28 0.00099 0.00162 0.00037
Cl29 0.00306 0.00073 -0.00104
Cl30 0.00104 0.00007 0.00035
Cl31 -0.00010 0.00091 -0.00017
Cl32 -0.00203 0.00049 0.00041
In1 0.00366 0.00176 -0.00076
In2 0.00277 0.00071 -0.00083
In3 -0.00087 0.00092 -0.00020
In4 -0.00137 -0.00040 0.00024
In5 0.02623 0.02072 -0.00828
In6 0.02722 -0.00015 0.03135
In7 -0.00013 -0.00034 0.00003
In8 -0.00089 -0.00091 -0.00015
Te1 -0.00148 0.00074 -0.00035
Te2 -0.00201 -0.00284 -0.00036

Cl20 moved by 0.00110 0.00000 -0.01496
Cl1 -0.00068 0.00045 -0.00009
Cl2 -0.00295 0.00183 -0.00018
Cl3 0.00057 -0.00013 -0.00054
Cl4 0.00075 0.00067 0.00025
Cl5 -0.00076 0.00015 -0.00048
Cl6 -0.00361 -0.00240 -0.00131
Cl7 0.00102 0.00020 0.00030
Cl8 0.00089 -0.00008 0.00062
Cl9 0.00257 -0.00005 -0.00068
Cl10 -0.00246 0.00010 0.00070
Cl11 -0.00037 -0.00019 0.00021
Cl12 0.00062 0.00067 0.00045
Cl13 -0.00074 -0.00051 0.00001
Cl14 -0.00075 -0.00043 -0.00045
Cl15 0.00066 0.00019 -0.00023
Cl16 0.00012 0.00153 -0.00009
Cl17 0.01004 0.00017 -0.00289
Cl18 -0.00072 -0.00032 -0.00027
Cl19 0.00154 0.00647 -0.00897
Cl20 -0.04467 0.00028 0.04668
Cl21 -0.00062 0.00060 -0.00008
Cl22 -0.00064 0.00011 -0.00021
Cl23 0.00099 -0.00026 0.00008
Cl24 0.00080 -0.00022 -0.00055
Cl25 0.00177 -0.00585 -0.00919
Cl26 0.00030 -0.00176 -0.00026
Cl27 -0.00053 0.00033 -0.00001
Cl28 0.00001 0.00018 -0.00010
Cl29 0.00276 0.00049 -0.00093
Cl30 0.00051 -0.00018 -0.00005
Cl31 -0.00038 0.00079 -0.00037
Cl32 -0.00236 0.00011 0.00057
In1 0.02118 -0.01897 -0.01359
In2 -0.00193 0.00084 0.00142
In3 0.00007 0.00048 0.00075
In4 0.00002 0.00040 -0.00004
In5 -0.00159 -0.00075 0.00233
In6 0.02002 0.01814 -0.01247
In7 -0.00001 -0.00112 0.00041
In8 -0.00045 -0.00049 -0.00087
Te1 -0.00038 0.00136 -0.00004
Te2 -0.00060 -0.00284 0.00014

Cl20 moved by -0.00110 0.00000 0.01496
Cl1 -0.00072 0.00095 -0.00044
Cl2 0.00176 -0.00200 0.00135
Cl3 0.00054 -0.00011 -0.00046
Cl4 0.00065 0.00073 0.00028
Cl5 -0.00090 -0.00039 -0.00078
Cl6 0.00198 0.00251 0.00081
Cl7 0.00062 -0.00009 0.00017
Cl8 0.00077 -0.00015 0.00064
Cl9 0.00232 0.00009 -0.00057
Cl10 -0.00273 0.00029 0.00084
Cl11 -0.00061 -0.00020 -0.00004
Cl12 0.00043 0.00068 0.00028
Cl13 -0.00040 -0.00017 -0.00012
Cl14 -0.00049 -0.00019 -0.00040
Cl15 0.00065 0.00022 -0.00008
Cl16 0.00084 -0.00096 0.00019
Cl17 -0.01102 -0.00040 0.00389
Cl18 -0.00071 -0.00022 0.00004
Cl19 -0.00054 -0.00531 0.00897
Cl20 0.04512 0.00002 -0.04643
Cl21 -0.00036 0.00038 -0.00004
Cl22 -0.00062 0.00013 -0.00017
Cl23 0.00043 -0.00028 0.00015
Cl24 0.00040 0.00004 -0.00066
Cl25 -0.00050 0.00505 0.00994
Cl26 0.00086 0.00105 0.00034
Cl27 -0.00042 0.00020 -0.00012
Cl28 -0.00134 0.00023 0.00042
Cl29 0.00242 -0.00011 -0.00061
Cl30 0.00046 -0.00021 -0.00012
Cl31 -0.00067 0.00056 -0.00036
Cl32 -0.00253 -0.00007 0.00067
In1 -0.02159 0.01861 0.01297
In2 0.00131 -0.00065 -0.00221
In3 0.00068 -0.00035 0.00009
In4 0.00058 -0.00023 0.00085
In5 0.00186 0.00040 -0.00153
In6 -0.02037 -0.01915 0.01254
In7 0.00065 -0.00032 -0.00024
In8 0.00015 0.00015 0.00007
Te1 0.00039 0.00142 0.00004
Te2 0.00061 -0.00217 -0.00014

Cl20 moved by 0.00000 -0.01500 0.00000
Cl1 -0.00024 0.00042 -0.00024
Cl2 0.00580 -0.00368 0.00497
Cl3 0.00054 -0.00050 -0.00049
Cl4 0.00092 0.00087 0.00014
Cl5 -0.00139 -0.00048 -0.00066
Cl6 -0.00747 -0.00408 -0.00536
Cl7 0.00040 -0.00024 0.00024
Cl8 0.00058 0.00008 0.00077
Cl9 0.00271 -0.00045 -0.00082
Cl10 -0.00268 0.00020 0.00078
Cl11 -0.00058 -0.00040 -0.00026
Cl12 0.00058 0.00048 0.00030
Cl13 -0.00244 -0.00141 -0.00091
Cl14 -0.00020 -0.00016 -0.00018
Cl15 0.00062 -0.00374 -0.00011
Cl16 -0.00048 -0.01507 0.00445
Cl17 -0.00093 0.00977 0.00071
Cl18 -0.00071 -0.00359 -0.00005
Cl19 -0.00078 -0.00506 0.00797
Cl20 0.00001 0.09446 0.00140
Cl21 -0.00093 0.00067 -0.00031
Cl22 -0.00064 -0.00080 -0.00018
Cl23 0.00071 0.00021 0.00011
Cl24 0.00099 -0.00034 -0.00062
Cl25 0.00198 -0.00552 -0.00688
Cl26 0.00150 -0.01394 -0.00400
Cl27 0.00106 -0.00068 0.00060
Cl28 -0.00061 0.00113 0.00012
Cl29 0.00217 -0.00010 -0.00070
Cl30 0.00012 -0.00049 -0.00024
Cl31 -0.00053 0.00055 -0.00024
Cl32 -0.00247 -0.00010 0.00064
In1 0.01971 -0.03143 -0.01212
In2 -0.00322 0.00771 -0.00391
In3 -0.00046 0.00117 0.00031
In4 -0.00050 -0.00088 -0.00018
In5 0.00305 0.00770 0.00354
In6 -0.01865 -0.03203 0.01052
In7 0.00127 0.00041 0.00016
In8 0.00071 -0.00124 0.00025
Te1 -0.00042 0.00248 0.00014
Te2 0.00091 -0.00193 0.00039

Cl20 moved by 0.00000 0.01500 0.00000
Cl1 -0.00117 0.00101 -0.00028
Cl2 -0.00691 0.00350 -0.00370
Cl3 0.00057 0.00026 -0.00051
Cl4 0.00048 0.00052 0.00040
Cl5 -0.00030 0.00021 -0.00057
Cl6 0.00594 0.00419 0.00497
Cl7 0.00124 0.00036 0.00022
Cl8 0.00108 -0.00030 0.00049
Cl9 0.00219 0.00049 -0.00042
Cl10 -0.00251 0.00019 0.00076
Cl11 -0.00039 0.00001 0.00043
Cl12 0.00047 0.00087 0.00043
Cl13 0.00127 0.00073 0.00077
Cl14 -0.00104 -0.00047 -0.00068
Cl15 0.00069 0.00415 -0.00018
Cl16 0.00141 0.01518 -0.00423
Cl17 -0.00030 -0.01002 0.00035
Cl18 -0.00070 0.00306 -0.00016
Cl19 0.00174 0.00607 -0.00798
Cl20 -0.00234 -0.09436 0.00097
Cl21 -0.00005 0.00032 0.00020
Cl22 -0.00062 0.00104 -0.00020
Cl23 0.00072 -0.00075 0.00011
Cl24 0.00021 0.00016 -0.00059
Cl25 -0.00075 0.00488 0.00764
Cl26 -0.00039 0.01365 0.00420
Cl27 -0.00205 0.00123 -0.00075
Cl28 -0.00068 -0.00072 0.00017
Cl29 0.00302 0.00048 -0.00084
Cl30 0.00086 0.00010 0.00008
Cl31 -0.00053 0.00080 -0.00049
Cl32 -0.00242 0.00014 0.00061
In1 -0.01862 0.02984 0.01026
In2 0.00259 -0.00756 0.00306
In3 0.00123 -0.00104 0.00053
In4 0.00109 0.00107 0.00099
In5 -0.00280 -0.00803 -0.00279
In6 0.01991 0.03250 -0.01172
In7 -0.00063 -0.00186 0.00001
In8 -0.00102 0.00088 -0.00104
Te1 0.00042 0.00030 -0.00014
Te2 -0.00090 -0.00308 -0.00039

Cl20 moved by -0.01432 0.00447 -0.00001
Cl1 0.00015 0.00108 -0.00027
Cl2 -0.00537 0.00587 -0.00462
Cl3 0.00039 0.00002 -0.00043
Cl4 0.00034 0.00063 0.00031
Cl5 0.00025 -0.00033 -0.00063
Cl6 -0.00195 -0.00422 -0.00327
Cl7 0.00035 -0.00019 -0.00001
Cl8 0.00057 -0.00015 0.00057
Cl9 0.00205 0.00052 -0.00037
Cl10 -0.00297 0.00053 0.00097
Cl11 -0.00091 -0.00006 -0.00015
Cl12 0.00029 0.00077 0.00018
Cl13 -0.00219 -0.00158 -0.00041
Cl14 -0.00071 -0.00018 -0.00056
Cl15 0.00114 0.00143 -0.00012
Cl16 0.00288 0.00393 -0.00087
Cl17 -0.01429 -0.00348 0.00923
Cl18 -0.00009 0.00074 -0.00008
Cl19 0.00348 0.00200 -0.00062
Cl20 0.08995 -0.02586 -0.03534
Cl21 -0.00032 0.00028 -0.00003
Cl22 -0.00059 0.00040 -0.00020
Cl23 0.00009 -0.00043 0.00027
Cl24 -0.00010 0.00028 -0.00079
Cl25 0.00272 0.00150 0.00456
Cl26 0.00227 0.00493 0.00177
Cl27 -0.00277 0.00189 -0.00072
Cl28 -0.00184 -0.00005 0.00074
Cl29 0.00208 -0.00047 -0.00042
Cl30 0.00022 -0.00033 -0.00020
Cl31 -0.00097 0.00044 -0.00052
Cl32 -0.00282 -0.00035 0.00084
In1 -0.04161 0.03644 0.01875
In2 -0.00344 -0.00308 0.00052
In3 0.00154 -0.00111 -0.00006
In4 0.00164 -0.00021 0.00120
In5 -0.00482 -0.00162 -0.00074
In6 -0.02965 -0.01972 0.01224
In7 0.00100 -0.00024 -0.00047
In8 0.00074 0.00075 0.00010
Te1 0.00156 0.00115 -0.00013
Te2 0.00170 -0.00192 -0.00023

Cl20 moved by 0.01432 -0.00447 0.00001
Cl1 -0.00157 0.00034 -0.00024
Cl2 0.00433 -0.00618 0.00596
Cl3 0.00072 -0.00026 -0.00057
Cl4 0.00106 0.00076 0.00023
Cl5 -0.00191 0.00010 -0.00063
Cl6 0.00031 0.00436 0.00281
Cl7 0.00129 0.00030 0.00047
Cl8 0.00109 -0.00008 0.00069
Cl9 0.00283 -0.00047 -0.00087
Cl10 -0.00223 -0.00014 0.00056
Cl11 -0.00007 -0.00033 0.00031
Cl12 0.00076 0.00059 0.00055
Cl13 0.00101 0.00087 0.00028
Cl14 -0.00052 -0.00044 -0.00030
Cl15 0.00016 -0.00102 -0.00019
Cl16 -0.00194 -0.00338 0.00101
Cl17 0.01354 0.00335 -0.00848
Cl18 -0.00135 -0.00128 -0.00014
Cl19 -0.00250 -0.00106 0.00081
Cl20 -0.09081 0.02818 0.03742
Cl21 -0.00065 0.00071 -0.00008
Cl22 -0.00066 -0.00016 -0.00018
Cl23 0.00133 -0.00011 -0.00004
Cl24 0.00129 -0.00045 -0.00042
Cl25 -0.00151 -0.00210 -0.00371
Cl26 -0.00109 -0.00563 -0.00167
Cl27 0.00173 -0.00129 0.00056
Cl28 0.00049 0.00046 -0.00041
Cl29 0.00310 0.00086 -0.00112
Cl30 0.00075 -0.00006 0.00002
Cl31 -0.00009 0.00091 -0.00021
Cl32 -0.00208 0.00038 0.00040
In1 0.04261 -0.03899 -0.02101
In2 0.00287 0.00326 -0.00132
In3 -0.00078 0.00121 0.00088
In4 -0.00105 0.00037 -0.00038
In5 0.00513 0.00132 0.00155
In6 0.02901 0.01883 -0.01266
In7 -0.00037 -0.00119 0.00063
In8 -0.00103 -0.00108 -0.00089
Te1 -0.00153 0.00163 0.00013
Te2 -0.00168 -0.00310 0.00023

In1 moved by 0.00110 0.00000 -0.01496
Cl1 0.01666 -0.01789 -0.00793
Cl2 -0.03051 -0.00648 -0.03239
Cl3 0.00053 0.00013 -0.00036
Cl4 0.00073 0.00056 0.00043
Cl5 -0.00053 -0.00138 0.00002
Cl6 -0.00014 0.00020 -0.00044
Cl7 0.00074 0.00010 0.00016
Cl8 0.00104 -0.00019 0.00060
Cl9 0.00223 -0.00046 -0.00091
Cl10 -0.00283 0.00041 0.00089
Cl11 -0.00044 -0.00047 -0.00027
Cl12 -0.00016 0.00105 0.00010
Cl13 -0.00044 -0.00003 -0.00050
Cl14 -0.00065 -0.00043 -0.00033
Cl15 0.00083 0.00347 0.00179
Cl16 0.01619 0.01773 -0.00703
Cl17 0.01816 0.01208 -0.01186
Cl18 -0.00067 -0.00330 0.00192
Cl19 0.00115 0.00051 -0.00038
Cl20 0.02056 -0.01225 -0.01326
Cl21 -0.00002 0.00078 0.00080
Cl22 -0.00122 0.00017 0.00012
Cl23 0.00073 -0.00035 -0.00001
Cl24 0.00034 -0.00007 -0.00072
Cl25 -0.03176 0.00692 -0.03689
Cl26 0.00080 0.00094 0.00069
Cl27 -0.00081 0.00034 -0.00035
Cl28 -0.00008 -0.00033 -0.00023
Cl29 0.00262 -0.00005 -0.00077
Cl30 0.00053 -0.00028 -0.00005
Cl31 -0.00064 0.00052 -0.00029
Cl32 -0.00239 -0.00004 0.00056
In1 -0.01584 0.00139 0.14813
In2 0.01467 -0.00066 -0.04826
In3 0.00103 0.00008 -0.00013
In4 0.00018 0.00085 0.00118
In5 0.00151 -0.00037 -0.00405
In6 -0.01223 -0.00138 0.00985
In7 0.00070 -0.00145 -0.00071
In8 -0.00122 -0.00021 0.00010
Te1 0.00003 0.00242 0.00102
Te2 0.00062 -0.00256 -0.00023

In1 moved by -0.00110 0.00000 0.01496
Cl1 -0.01759 0.01868 0.00731
Cl2 0.03133 0.00617 0.03642
Cl3 0.00059 -0.00036 -0.00064
Cl4 0.00067 0.00083 0.00010
Cl5 -0.00114 0.00116 -0.00129
Cl6 -0.00149 -0.00008 -0.00001
Cl7 0.00090 0.00002 0.00030
Cl8 0.00063 -0.00004 0.00066
Cl9 0.00265 0.00051 -0.00033
Cl10 -0.00236 -0.00003 0.00064
Cl11 -0.00054 0.00009 0.00045
Cl12 0.00122 0.00030 0.00064
Cl13 -0.00069 -0.00065 0.00038
Cl14 -0.00059 -0.00020 -0.00053
Cl15 0.00046 -0.00304 -0.00207
Cl16 -0.01567 -0.01776 0.00723
Cl17 -0.01907 -0.01203 0.01303
Cl18 -0.00075 0.00277 -0.00215
Cl19 -0.00018 0.00048 0.00048
Cl20 -0.01958 0.01285 0.01349
Cl21 -0.00095 0.00022 -0.00091
Cl22 -0.00004 0.00008 -0.00050
Cl23 0.00069 -0.00018 0.00023
Cl24 0.00085 -0.00011 -0.00049
Cl25 0.03095 -0.00761 0.03477
Cl26 0.00034 -0.00161 -0.00056
Cl27 -0.00014 0.00020 0.00021
Cl28 -0.00122 0.00074 0.00053
Cl29 0.00257 0.00044 -0.00076
Cl30 0.00045 -0.00011 -0.00012
Cl31 -0.00042 0.00084 -0.00045
Cl32 -0.00250 0.00008 0.00069
In1 0.01513 0.00007 -0.14882
In2 -0.01526 0.00032 0.04745
In3 -0.00027 0.00005 0.00097
In4 0.00041 -0.00067 -0.00037
In5 -0.00120 0.00001 0.00485
In6 0.01160 -0.00016 -0.01001
In7 -0.00006 0.00000 0.00088
In8 0.00091 -0.00014 -0.00090
Te1 -0.00002 0.00034 -0.00103
Te2 -0.00063 -0.00246 0.00023

In1 moved by 0.00000 -0.01500 0.00000
Cl1 0.03285 -0.03439 -0.00968
Cl2 -0.00367 -0.00841 0.00495
Cl3 0.00091 0.00027 -0.00063
Cl4 0.00044 0.00075 0.00037
Cl5 0.00018 0.00535 -0.00286
Cl6 -0.00100 0.00533 0.00311
Cl7 0.00102 -0.00001 0.00001
Cl8 0.00114 -0.00055 0.00061
Cl9 0.00127 0.00147 -0.00003
Cl10 -0.00269 0.00073 0.00086
Cl11 -0.00046 0.00048 0.00080
Cl12 -0.00082 0.00195 -0.00009
Cl13 -0.00032 -0.00080 0.00060
Cl14 -0.00082 0.00013 -0.00087
Cl15 0.00149 0.00780 -0.00072
Cl16 -0.03217 -0.03466 0.00871
Cl17 -0.02942 -0.03094 0.01621
Cl18 -0.00155 0.00752 0.00026
Cl19 0.00027 0.00552 -0.00319
Cl20 0.02967 -0.02970 -0.01597
Cl21 0.00078 -0.00062 -0.00027
Cl22 0.00024 0.00123 -0.00054
Cl23 0.00026 -0.00073 0.00028
Cl24 0.00018 0.00043 -0.00056
Cl25 0.00449 -0.00884 -0.00290
Cl26 -0.00058 0.00497 0.00218
Cl27 -0.00153 0.00119 -0.00020
Cl28 -0.00139 -0.00077 0.00046
Cl29 0.00374 0.00215 -0.00160
Cl30 0.00082 0.00055 -0.00020
Cl31 -0.00075 0.00152 -0.00161
Cl32 -0.00265 0.00013 0.00062
In1 -0.00211 0.16566 0.00011
In2 -0.00059 -0.00030 -0.00020
In3 0.00085 -0.00258 0.00044
In4 0.00182 -0.00040 0.00126
In5 0.00029 -0.01786 0.00054
In6 0.00074 -0.03752 -0.00049
In7 -0.00144 -0.00019 -0.00079
In8 -0.00060 0.00254 -0.00039
Te1 0.00305 -0.00139 0.00118
Te2 -0.00194 -0.00700 0.00022

In1 moved by 0.00000 0.01500 0.00000
Cl1 -0.03254 0.03441 0.00802
Cl2 0.00221 0.00827 -0.00413
Cl3 0.00020 -0.00051 -0.00037
Cl4 0.00096 0.00064 0.00016
Cl5 -0.00185 -0.00557 0.00161
Cl6 -0.00063 -0.00524 -0.00358
Cl7 0.00062 0.00012 0.00046
Cl8 0.00052 0.00032 0.00065
Cl9 0.00361 -0.00143 -0.00122
Cl10 -0.00249 -0.00035 0.00068
Cl11 -0.00052 -0.00087 -0.00063
Cl12 0.00186 -0.00060 0.00082
Cl13 -0.00081 0.00012 -0.00071
Cl14 -0.00041 -0.00075 0.00001
Cl15 -0.00020 -0.00741 0.00045
Cl16 0.03141 0.03378 -0.00748
Cl17 0.03019 0.03250 -0.01621
Cl18 0.00013 -0.00808 -0.00051
Cl19 0.00070 -0.00456 0.00331
Cl20 -0.03024 0.03157 0.01735
Cl21 -0.00175 0.00161 0.00015
Cl22 -0.00150 -0.00099 0.00016
Cl23 0.00117 0.00020 -0.00005
Cl24 0.00102 -0.00061 -0.00065
Cl25 -0.00298 0.00822 0.00415
Cl26 0.00172 -0.00564 -0.00206
Cl27 0.00058 -0.00066 0.00007
Cl28 0.00008 0.00119 -0.00016
Cl29 0.00143 -0.00177 0.00007
Cl30 0.00015 -0.00094 0.00003
Cl31 -0.00031 -0.00016 0.00088
Cl32 -0.00224 -0.00009 0.00063
In1 0.00131 -0.16678 -0.00096
In2 0.00001 0.00066 -0.00060
In3 -0.00010 0.00271 0.00040
In4 -0.00124 0.00057 -0.00046
In5 0.00001 0.01754 0.00025
In6 -0.00138 0.03652 0.00034
In7 0.00208 -0.00125 0.00096
In8 0.00030 -0.00289 -0.00041
Te1 -0.00305 0.00417 -0.00118
Te2 0.00195 0.00200 -0.00021

In1 moved by -0.01432 0.00447 -0.00001
Cl1 -0.04492 0.03633 0.00914
Cl2 -0.02927 -0.00414 -0.02394
Cl3 0.00144 0.00006 -0.00071
Cl4 0.00158 0.00079 0.00049
Cl5 -0.00357 0.00042 -0.00127
Cl6 -0.00515 -0.00077 -0.00140
Cl7 0.00232 0.00072 0.00061
Cl8 0.00212 -0.00044 0.00070
Cl9 0.00452 -0.00263 -0.00208
Cl10 -0.00136 -0.00122 0.00006
Cl11 0.00077 -0.00113 0.00028
Cl12 0.00222 -0.00050 0.00114
Cl13 0.00133 0.00077 0.00046
Cl14 -0.00015 -0.00048 -0.00030
Cl15 -0.00365 0.00059 -0.00178
Cl16 -0.02378 -0.01613 0.00436
Cl17 -0.02708 -0.00840 0.01216
Cl18 -0.00445 -0.00547 -0.00209
Cl19 -0.00373 -0.00181 0.00104
Cl20 -0.04559 0.02882 0.02362
Cl21 0.00048 0.00054 0.00042
Cl22 0.00001 0.00060 -0.00031
Cl23 0.00230 -0.00058 -0.00017
Cl24 0.00175 -0.00041 -0.00027
Cl25 -0.02919 0.00933 -0.02265
Cl26 -0.00158 -0.00382 -0.00184
Cl27 0.00060 -0.00033 0.00002
Cl28 0.00072 -0.00026 -0.00017
Cl29 0.00313 0.00077 -0.00115
Cl30 0.00089 -0.00035 0.00044
Cl31 0.00089 0.00066 0.00094
Cl32 -0.00131 0.00087 0.00006
In1 0.14008 -0.05118 -0.00510
In2 0.04227 0.00059 0.01688
In3 -0.00231 0.00040 0.00085
In4 -0.00288 0.00135 -0.00018
In5 0.01090 0.00500 0.00229
In6 0.02802 0.01065 -0.00930
In7 -0.00356 -0.00247 0.00038
In8 -0.00449 -0.00036 -0.00185
Te1 -0.00665 0.00449 -0.00032
Te2 -0.00365 -0.00091 0.00053

In1 moved by 0.01432 -0.00447 0.00001
Cl1 0.04522 -0.03736 -0.01114
Cl2 0.02831 0.00406 0.02616
Cl3 -0.00033 -0.00030 -0.00029
Cl4 -0.00019 0.00061 0.00004
Cl5 0.00190 -0.00064 0.00001
Cl6 0.00350 0.00088 0.00095
Cl7 -0.00068 -0.00060 -0.00014
Cl8 -0.00046 0.00021 0.00055
Cl9 0.00035 0.00269 0.00084
Cl10 -0.00382 0.00160 0.00148
Cl11 -0.00174 0.00074 -0.00010
Cl12 -0.00116 0.00185 -0.00040
Cl13 -0.00245 -0.00143 -0.00057
Cl14 -0.00108 -0.00014 -0.00056
Cl15 0.00496 -0.00020 0.00149
Cl16 0.02479 0.01627 -0.00406
Cl17 0.02590 0.00851 -0.01128
Cl18 0.00304 0.00494 0.00187
Cl19 0.00469 0.00278 -0.00093
Cl20 0.04505 -0.02603 -0.02192
Cl21 -0.00146 0.00045 -0.00054
Cl22 -0.00128 -0.00035 -0.00007
Cl23 -0.00087 0.00004 0.00040
Cl24 -0.00055 0.00023 -0.00094
Cl25 0.03029 -0.01006 0.02266
Cl26 0.00271 0.00314 0.00195
Cl27 -0.00155 0.00086 -0.00016
Cl28 -0.00202 0.00067 0.00047
Cl29 0.00207 -0.00038 -0.00039
Cl30 0.00009 -0.00004 -0.00061
Cl31 -0.00194 0.00070 -0.00167
Cl32 -0.00357 -0.00083 0.00118
In1 -0.14084 0.05118 0.00431
In2 -0.04297 -0.00035 -0.01780
In3 0.00307 -0.00027 -0.00001
In4 0.00347 -0.00116 0.00098
In5 -0.01059 -0.00533 -0.00149
In6 -0.02854 -0.01209 0.00911
In7 0.00419 0.00100 -0.00019
In8 0.00418 0.00001 0.00103
Te1 0.00667 -0.00174 0.00031
Te2 0.00363 -0.00412 -0.00053

In2 moved by 0.00110 0.00000 -0.01496
Cl1 -0.03245 0.00720 -0.03510
Cl2 0.01531 0.01703 -0.00636
Cl3 0.00059 -0.00004 -0.00062
Cl4 0.00045 0.00067 0.00015
Cl5 -0.00012 -0.00022 -0.00089
Cl6 -0.00053 0.00131 0.00038
Cl7 0.00105 0.00014 0.00021
Cl8 0.00076 -0.00016 0.00056
Cl9 0.00339 -0.00045 -0.00061
Cl10 -0.00244 -0.00005 0.00062
Cl11 -0.00055 -0.00024 0.00002
Cl12 0.00099 0.00013 0.00024
Cl13 -0.00006 -0.00061 0.00082
Cl14 -0.00096 -0.00039 -0.00071
Cl15 0.02039 0.01218 -0.01371
Cl16 -0.03270 -0.00644 -0.03820
Cl17 -0.00040 0.00293 0.00253
Cl18 0.01917 -0.01365 -0.01357
Cl19 0.00077 -0.00082 0.00073
Cl20 0.00080 -0.00315 0.00214
Cl21 -0.00035 0.00018 -0.00048
Cl22 -0.00007 0.00065 -0.00057
Cl23 0.00071 -0.00052 0.00026
Cl24 0.00063 0.00004 -0.00044
Cl25 0.01620 -0.01796 -0.00681
Cl26 0.00132 -0.00031 -0.00028
Cl27 -0.00050 0.00038 0.00004
Cl28 -0.00124 0.00016 0.00045
Cl29 0.00244 0.00005 -0.00068
Cl30 -0.00007 -0.00025 -0.00022
Cl31 -0.00049 0.00053 -0.00036
Cl32 -0.00256 -0.00013 0.00071
In1 0.01457 0.00054 -0.04828
In2 -0.01330 0.00157 0.15107
In3 0.00025 -0.00068 0.00119
In4 0.00092 0.00008 -0.00015
In5 -0.01200 0.00046 0.01063
In6 0.00095 -0.00059 -0.00452
In7 -0.00077 -0.00072 0.00058
In8 0.00019 0.00056 -0.00121
Te1 -0.00061 0.00230 -0.00029
Te2 0.00032 -0.00172 0.00074

In2 moved by -0.00110 0.00000 0.01496
Cl1 0.03314 -0.00567 0.03749
Cl2 -0.01606 -0.01664 0.00749
Cl3 0.00052 -0.00020 -0.00038
Cl4 0.00095 0.00072 0.00039
Cl5 -0.00153 -0.00001 -0.00036
Cl6 -0.00111 -0.00120 -0.00085
Cl7 0.00059 -0.00003 0.00025
Cl8 0.00090 -0.00007 0.00070
Cl9 0.00150 0.00049 -0.00063
Cl10 -0.00275 0.00044 0.00091
Cl11 -0.00042 -0.00015 0.00015
Cl12 0.00005 0.00123 0.00049
Cl13 -0.00107 -0.00007 -0.00093
Cl14 -0.00028 -0.00023 -0.00014
Cl15 -0.01937 -0.01213 0.01327
Cl16 0.03157 0.00708 0.03533
Cl17 -0.00070 -0.00317 -0.00155
Cl18 -0.02035 0.01277 0.01351
Cl19 0.00021 0.00180 -0.00061
Cl20 0.00044 0.00338 -0.00175
Cl21 -0.00062 0.00081 0.00037
Cl22 -0.00119 -0.00040 0.00019
Cl23 0.00072 -0.00002 -0.00003
Cl24 0.00057 -0.00022 -0.00076
Cl25 -0.01538 0.01791 0.00772
Cl26 -0.00019 -0.00036 0.00039
Cl27 -0.00045 0.00015 -0.00017
Cl28 -0.00007 0.00025 -0.00015
Cl29 0.00276 0.00033 -0.00086
Cl30 0.00105 -0.00014 0.00005
Cl31 -0.00056 0.00082 -0.00037
Cl32 -0.00233 0.00017 0.00053
In1 -0.01533 0.00010 0.04744
In2 0.01271 -0.00264 -0.15179
In3 0.00050 0.00080 -0.00035
In4 -0.00033 0.00010 0.00095
In5 0.01230 -0.00071 -0.00983
In6 -0.00159 -0.00085 0.00436
In7 0.00140 -0.00073 -0.00041
In8 -0.00049 -0.00090 0.00041
Te1 0.00061 0.00047 0.00030
Te2 -0.00032 -0.00330 -0.00074

In2 moved by 0.00000 -0.01500 0.00000
Cl1 0.00170 -0.00755 -0.00496
Cl2 -0.03022 -0.03160 0.00767
Cl3 0.00087 -0.00059 -0.00063
Cl4 0.00098 0.00121 0.00019
Cl5 -0.00082 0.00509 -0.00392
Cl6 -0.00206 0.00558 0.00205
Cl7 0.00041 -0.00044 0.00024
Cl8 0.00050 -0.00016 0.00081
Cl9 0.00259 -0.00088 -0.00106
Cl10 -0.00299 0.00057 0.00079
Cl11 -0.00077 -0.00051 -0.00079
Cl12 -0.00004 0.00044 -0.00088
Cl13 -0.00195 -0.00149 0.00012
Cl14 0.00031 0.00059 -0.00031
Cl15 -0.02946 -0.03044 0.01678
Cl16 -0.00303 -0.00798 0.00405
Cl17 0.00017 0.00773 0.00006
Cl18 0.03069 -0.03403 -0.01813
Cl19 0.00151 0.00582 -0.00211
Cl20 -0.00032 0.00777 0.00088
Cl21 -0.00086 0.00006 -0.00074
Cl22 -0.00002 -0.00086 -0.00046
Cl23 0.00023 0.00015 0.00026
Cl24 0.00076 -0.00002 -0.00074
Cl25 0.03161 -0.03470 -0.00733
Cl26 0.00064 0.00475 0.00328
Cl27 -0.00039 0.00073 0.00035
Cl28 -0.00166 0.00132 0.00054
Cl29 0.00271 0.00064 -0.00103
Cl30 -0.00104 -0.00012 -0.00107
Cl31 -0.00091 0.00069 -0.00112
Cl32 -0.00282 -0.00044 0.00073
In1 -0.00003 -0.00051 -0.00088
In2 -0.00119 0.16569 0.00163
In3 -0.00079 -0.00042 -0.00043
In4 0.00019 -0.00260 0.00040
In5 -0.00042 -0.03748 0.00088
In6 -0.00008 -0.01846 -0.00022
In7 0.00115 0.00202 0.00007
In8 0.00201 0.00035 0.00051
Te1 0.00106 0.00397 0.00218
Te2 0.00178 -0.00389 0.00235

In2 moved by 0.00000 0.01500 0.00000
Cl1 -0.00338 0.00892 0.00402
Cl2 0.03065 0.03270 -0.00750
Cl3 0.00024 0.00035 -0.00036
Cl4 0.00042 0.00019 0.00034
Cl5 -0.00084 -0.00530 0.00265
Cl6 0.00042 -0.00548 -0.00251
Cl7 0.00122 0.00055 0.00023
Cl8 0.00116 -0.00007 0.00044
Cl9 0.00230 0.00092 -0.00018
Cl10 -0.00220 -0.00019 0.00074
Cl11 -0.00021 0.00012 0.00096
Cl12 0.00108 0.00091 0.00160
Cl13 0.00081 0.00081 -0.00025
Cl14 -0.00154 -0.00121 -0.00054
Cl15 0.02899 0.02924 -0.01609
Cl16 0.00425 0.00850 -0.00351
Cl17 -0.00127 -0.00793 0.00092
Cl18 -0.03022 0.03165 0.01685
Cl19 -0.00053 -0.00484 0.00222
Cl20 0.00157 -0.00750 -0.00048
Cl21 -0.00011 0.00093 0.00063
Cl22 -0.00124 0.00110 0.00008
Cl23 0.00120 -0.00068 -0.00004
Cl24 0.00044 -0.00016 -0.00047
Cl25 -0.03212 0.03557 0.00931
Cl26 0.00050 -0.00541 -0.00315
Cl27 -0.00056 -0.00019 -0.00048
Cl28 0.00036 -0.00090 -0.00023
Cl29 0.00248 -0.00026 -0.00050
Cl30 0.00201 -0.00027 0.00090
Cl31 -0.00014 0.00066 0.00039
Cl32 -0.00207 0.00048 0.00052
In1 -0.00072 0.00045 0.00005
In2 0.00062 -0.16421 -0.00246
In3 0.00154 0.00055 0.00127
In4 0.00040 0.00278 0.00040
In5 0.00071 0.03669 -0.00007
In6 -0.00055 0.01699 0.00006
In7 -0.00051 -0.00346 0.00010
In8 -0.00231 -0.00070 -0.00131
Te1 -0.00106 -0.00119 -0.00218
Te2 -0.00177 -0.00111 -0.00234

In2 moved by -0.01432 0.00447 -0.00001
Cl1 -0.03147 0.00956 -0.02337
Cl2 -0.02582 -0.01554 0.00473
Cl3 0.00178 0.00041 -0.00068
Cl4 0.00160 0.00088 0.00064
Cl5 -0.00504 -0.00216 0.00009
Cl6 -0.00290 -0.00342 -0.00209
Cl7 0.00230 0.00055 0.00032
Cl8 0.00258 -0.00088 0.00087
Cl9 0.00427 -0.00226 -0.00170
Cl10 -0.00120 -0.00141 0.00009
Cl11 0.00094 -0.00105 0.00066
Cl12 0.00217 -0.00012 0.00190
Cl13 0.00122 0.00023 0.00032
Cl14 -0.00007 -0.00016 -0.00040
Cl15 -0.02614 -0.00842 0.01254
Cl16 -0.02750 -0.00436 -0.02563
Cl17 -0.00500 0.00066 -0.00125
Cl18 -0.04355 0.02680 0.02197
Cl19 -0.00226 0.00089 -0.00055
Cl20 -0.00312 -0.00493 -0.00186
Cl21 0.00164 -0.00042 0.00089
Cl22 0.00029 0.00118 -0.00029
Cl23 0.00207 -0.00076 -0.00019
Cl24 0.00149 -0.00007 -0.00028
Cl25 -0.04304 0.03779 0.01007
Cl26 -0.00373 -0.00108 -0.00099
Cl27 -0.00008 0.00023 -0.00019
Cl28 0.00067 -0.00094 -0.00024
Cl29 0.00307 0.00033 -0.00093
Cl30 0.00194 -0.00034 0.00109
Cl31 0.00113 0.00059 0.00154
Cl32 -0.00100 0.00119 -0.00007
In1 0.04210 -0.00012 0.01718
In2 0.13807 -0.04988 -0.00337
In3 -0.00199 -0.00125 0.00036
In4 -0.00248 0.00099 0.00080
In5 0.02831 0.00998 -0.00928
In6 0.01048 0.00430 0.00195
In7 -0.00438 -0.00181 -0.00136
In8 -0.00546 0.00163 -0.00066
Te1 -0.00730 0.00308 -0.00146
Te2 -0.00459 0.00011 -0.00112

In2 moved by 0.01432 -0.00447 0.00001
Cl1 0.03023 -0.00803 0.02372
Cl2 0.02462 0.01579 -0.00371
Cl3 -0.00067 -0.00064 -0.00031
Cl4 -0.00020 0.00051 -0.00010
Cl5 0.00339 0.00194 -0.00134
Cl6 0.00126 0.00354 0.00164
Cl7 -0.00066 -0.00043 0.00014
Cl8 -0.00091 0.00064 0.00039
Cl9 0.00061 0.00231 0.00046
Cl10 -0.00399 0.00180 0.00145
Cl11 -0.00191 0.00066 -0.00049
Cl12 -0.00114 0.00148 -0.00119
Cl13 -0.00237 -0.00091 -0.00044
Cl14 -0.00117 -0.00047 -0.00046
Cl15 0.02748 0.00844 -0.01269
Cl16 0.02828 0.00478 0.02481
Cl17 0.00388 -0.00087 0.00224
Cl18 0.04375 -0.02985 -0.02345
Cl19 0.00323 0.00009 0.00066
Cl20 0.00436 0.00517 0.00224
Cl21 -0.00258 0.00140 -0.00099
Cl22 -0.00156 -0.00093 -0.00008
Cl23 -0.00065 0.00022 0.00042
Cl24 -0.00029 -0.00011 -0.00092
Cl25 0.04268 -0.03602 -0.00784
Cl26 0.00488 0.00041 0.00110
Cl27 -0.00088 0.00030 0.00006
Cl28 -0.00197 0.00134 0.00054
Cl29 0.00213 0.00006 -0.00061
Cl30 -0.00095 -0.00004 -0.00125
Cl31 -0.00218 0.00077 -0.00228
Cl32 -0.00389 -0.00115 0.00132
In1 -0.04276 0.00017 -0.01791
In2 -0.13870 0.05017 0.00244
In3 0.00276 0.00138 0.00047
In4 0.00307 -0.00081 0.00001
In5 -0.02811 -0.01033 0.01011
In6 -0.01111 -0.00575 -0.00212
In7 0.00501 0.00035 0.00150
In8 0.00514 -0.00196 -0.00013
Te1 0.00731 -0.00031 0.00149
Te2 0.00458 -0.00515 0.00111

In5 moved by 0.00110 0.00000 -0.01496
Cl1 0.00002 0.00073 -0.00064
Cl2 -0.00029 -0.00138 0.00131
Cl3 0.00062 -0.00022 -0.00063
Cl4 0.00063 0.00075 0.00021
Cl5 -0.03136 -0.00729 -0.03446
Cl6 0.01500 -0.01800 -0.00735
Cl7 0.00088 -0.00009 0.00042
Cl8 0.00060 -0.00010 0.00052
Cl9 0.00209 0.00052 -0.00034
Cl10 -0.00239 0.00011 0.00062
Cl11 -0.00036 -0.00002 0.00059
Cl12 0.00099 0.00083 0.00046
Cl13 -0.00058 -0.00045 0.00005
Cl14 -0.00046 0.00000 -0.00087
Cl15 0.01991 -0.01226 -0.01323
Cl16 0.00123 0.00017 -0.00015
Cl17 -0.00032 -0.00336 0.00241
Cl18 0.01988 0.01290 -0.01405
Cl19 0.01683 0.01820 -0.00732
Cl20 0.00073 0.00307 0.00226
Cl21 -0.00083 0.00054 -0.00036
Cl22 0.00001 -0.00046 -0.00059
Cl23 0.00070 -0.00001 0.00026
Cl24 0.00084 -0.00016 -0.00062
Cl25 0.00092 0.00097 0.00104
Cl26 -0.03245 0.00605 -0.03722
Cl27 0.00000 0.00055 0.00083
Cl28 -0.00126 0.00022 0.00045
Cl29 0.00281 0.00047 -0.00102
Cl30 0.00032 -0.00040 0.00035
Cl31 -0.00056 0.00084 -0.00062
Cl32 -0.00255 0.00000 0.00075
In1 0.00082 0.00019 -0.00488
In2 -0.01243 0.00055 0.00983
In3 -0.00078 0.00002 0.00091
In4 0.00066 -0.00066 -0.00041
In5 -0.01465 -0.00004 0.15050
In6 0.01465 -0.00064 -0.04813
In7 0.00012 0.00012 0.00085
In8 0.00044 -0.00011 -0.00097
Te1 0.00026 0.00063 -0.00077
Te2 -0.00069 -0.00279 0.00002

In5 moved by -0.00110 0.00000 0.01496
Cl1 -0.00140 0.00066 0.00012
Cl2 -0.00091 0.00122 -0.00011
Cl3 0.00049 -0.00002 -0.00037
Cl4 0.00076 0.00064 0.00033
Cl5 0.03175 0.00698 0.03613
Cl6 -0.01623 0.01755 0.00683
Cl7 0.00076 0.00020 0.00004
Cl8 0.00106 -0.00013 0.00074
Cl9 0.00280 -0.00049 -0.00091
Cl10 -0.00280 0.00028 0.00091
Cl11 -0.00062 -0.00037 -0.00042
Cl12 0.00005 0.00052 0.00027
Cl13 -0.00056 -0.00023 -0.00017
Cl14 -0.00077 -0.00062 0.00001
Cl15 -0.01883 0.01298 0.01277
Cl16 -0.00028 0.00036 0.00028
Cl17 -0.00078 0.00314 -0.00143
Cl18 -0.02100 -0.01304 0.01396
Cl19 -0.01631 -0.01781 0.00751
Cl20 0.00052 -0.00282 -0.00187
Cl21 -0.00015 0.00045 0.00025
Cl22 -0.00126 0.00070 0.00021
Cl23 0.00073 -0.00052 -0.00004
Cl24 0.00036 -0.00002 -0.00059
Cl25 0.00032 -0.00159 -0.00018
Cl26 0.03152 -0.00684 0.03442
Cl27 -0.00095 -0.00001 -0.00096
Cl28 -0.00004 0.00020 -0.00014
Cl29 0.00237 -0.00009 -0.00051
Cl30 0.00065 0.00001 -0.00052
Cl31 -0.00049 0.00051 -0.00011
Cl32 -0.00234 0.00004 0.00049
In1 -0.00158 -0.00008 0.00404
In2 0.01184 -0.00047 -0.01063
In3 0.00153 0.00011 -0.00008
In4 -0.00007 0.00084 0.00121
In5 0.01494 0.00093 -0.14969
In6 -0.01529 -0.00133 0.04797
In7 0.00052 -0.00157 -0.00068
In8 -0.00074 -0.00023 0.00017
Te1 -0.00026 0.00216 0.00078
Te2 0.00070 -0.00221 -0.00003

In5 moved by 0.00000 -0.01500 0.00000
Cl1 -0.00052 0.00581 0.00295
Cl2 0.00063 0.00529 -0.00159
Cl3 0.00018 -0.00057 -0.00035
Cl4 0.00098 0.00063 0.00007
Cl5 -0.00451 -0.00858 0.00286
Cl6 0.03224 -0.03609 -0.00887
Cl7 0.00062 0.00010 0.00038
Cl8 0.00046 0.00043 0.00068
Cl9 0.00389 -0.00139 -0.00137
Cl10 -0.00255 -0.00021 0.00073
Cl11 -0.00059 -0.00088 -0.00069
Cl12 0.00135 -0.00006 0.00122
Cl13 -0.00071 0.00013 -0.00049
Cl14 -0.00028 -0.00077 0.00026
Cl15 0.03013 -0.03119 -0.01653
Cl16 0.00056 0.00542 -0.00318
Cl17 -0.00140 0.00746 0.00116
Cl18 -0.02938 -0.02994 0.01657
Cl19 -0.03262 -0.03434 0.00945
Cl20 0.00154 0.00798 -0.00031
Cl21 -0.00155 0.00141 -0.00022
Cl22 -0.00125 -0.00093 0.00008
Cl23 0.00117 0.00015 -0.00003
Cl24 0.00098 -0.00053 -0.00062
Cl25 -0.00043 0.00518 0.00264
Cl26 0.00399 -0.00859 -0.00380
Cl27 0.00086 -0.00088 -0.00026
Cl28 0.00033 0.00135 -0.00022
Cl29 0.00114 -0.00167 0.00004
Cl30 -0.00003 -0.00154 -0.00003
Cl31 -0.00016 -0.00004 0.00099
Cl32 -0.00226 -0.00022 0.00062
In1 -0.00049 -0.01762 -0.00062
In2 -0.00122 -0.03678 0.00012
In3 -0.00027 0.00277 0.00041
In4 -0.00175 0.00062 -0.00048
In5 0.00044 0.16673 -0.00005
In6 -0.00040 -0.00055 -0.00063
In7 0.00165 -0.00115 0.00102
In8 0.00017 -0.00293 -0.00043
Te1 -0.00303 0.00448 -0.00137
Te2 0.00211 0.00153 -0.00014

In5 moved by 0.00000 0.01500 0.00000
Cl1 -0.00088 -0.00444 -0.00350
Cl2 -0.00183 -0.00545 0.00280
Cl3 0.00093 0.00034 -0.00065
Cl4 0.00042 0.00076 0.00047
Cl5 0.00257 0.00835 -0.00452
Cl6 -0.03212 0.03469 0.00727
Cl7 0.00102 0.00002 0.00008
Cl8 0.00121 -0.00066 0.00057
Cl9 0.00100 0.00144 0.00013
Cl10 -0.00264 0.00059 0.00080
Cl11 -0.00039 0.00049 0.00086
Cl12 -0.00030 0.00142 -0.00050
Cl13 -0.00043 -0.00080 0.00037
Cl14 -0.00095 0.00014 -0.00111
Cl15 -0.03072 0.03343 0.01726
Cl16 0.00039 -0.00491 0.00332
Cl17 0.00030 -0.00773 -0.00019
Cl18 0.02976 0.03104 -0.01782
Cl19 0.03189 0.03395 -0.00823
Cl20 -0.00029 -0.00776 0.00071
Cl21 0.00058 -0.00042 0.00011
Cl22 0.00000 0.00118 -0.00046
Cl23 0.00025 -0.00069 0.00025
Cl24 0.00022 0.00036 -0.00059
Cl25 0.00167 -0.00580 -0.00179
Cl26 -0.00257 0.00793 0.00432
Cl27 -0.00181 0.00142 0.00012
Cl28 -0.00163 -0.00094 0.00052
Cl29 0.00405 0.00205 -0.00157
Cl30 0.00100 0.00115 -0.00013
Cl31 -0.00089 0.00140 -0.00172
Cl32 -0.00263 0.00026 0.00062
In1 -0.00026 0.01777 -0.00022
In2 0.00065 0.03739 -0.00093
In3 0.00103 -0.00265 0.00043
In4 0.00234 -0.00044 0.00129
In5 -0.00010 -0.16823 0.00088
In6 -0.00024 -0.00072 0.00045
In7 -0.00102 -0.00030 -0.00086
In8 -0.00049 0.00259 -0.00037
Te1 0.00303 -0.00171 0.00137
Te2 -0.00212 -0.00654 0.00014

In5 moved by -0.01432 0.00447 -0.00001
Cl1 -0.00491 -0.00021 -0.00129
Cl2 -0.00346 0.00021 0.00002
Cl3 0.00202 -0.00058 -0.00077
Cl4 0.00219 0.00147 0.00056
Cl5 -0.02858 -0.00459 -0.02487
Cl6 -0.04245 0.03603 0.00777
Cl7 0.00179 0.00004 0.00057
Cl8 0.00208 -0.00062 0.00106
Cl9 0.00279 -0.00011 -0.00074
Cl10 -0.00114 -0.00105 0.00012
Cl11 0.00111 -0.00012 0.00184
Cl12 0.00163 0.00077 0.00169
Cl13 -0.00005 -0.00053 0.00004
Cl14 0.00129 0.00087 0.00016
Cl15 -0.04417 0.02947 0.02257
Cl16 -0.00386 -0.00186 0.00077
Cl17 -0.00438 -0.00522 -0.00154
Cl18 -0.02728 -0.00884 0.01279
Cl19 -0.02421 -0.01588 0.00471
Cl20 -0.00374 0.00056 -0.00161
Cl21 0.00070 -0.00021 0.00003
Cl22 0.00070 -0.00039 -0.00047
Cl23 0.00182 0.00007 -0.00011
Cl24 0.00195 -0.00025 -0.00056
Cl25 -0.00153 -0.00395 -0.00148
Cl26 -0.02973 0.00871 -0.02325
Cl27 0.00052 0.00037 0.00045
Cl28 0.00013 0.00077 -0.00002
Cl29 0.00468 0.00220 -0.00177
Cl30 0.00279 0.00103 0.00134
Cl31 0.00093 0.00150 0.00036
Cl32 -0.00092 0.00179 -0.00018
In1 0.01044 0.00547 0.00173
In2 0.02808 0.01060 -0.01014
In3 -0.00390 -0.00032 -0.00094
In4 -0.00375 -0.00214 0.00066
In5 0.13743 -0.04991 -0.00347
In6 0.04165 -0.00092 0.01734
In7 -0.00298 0.00104 -0.00058
In8 -0.00325 0.00034 -0.00004
Te1 -0.00466 -0.00166 -0.00097
Te2 -0.00776 -0.00395 -0.00179

In5 moved by 0.01432 -0.00447 0.00001
Cl1 0.00351 0.00160 0.00077
Cl2 0.00226 -0.00037 0.00118
Cl3 -0.00091 0.00034 -0.00022
Cl4 -0.00079 -0.00008 -0.00002
Cl5 0.02711 0.00448 0.02457
Cl6 0.04238 -0.03831 -0.00959
Cl7 -0.00015 0.00007 -0.00010
Cl8 -0.00042 0.00039 0.00020
Cl9 0.00211 0.00014 -0.00051
Cl10 -0.00404 0.00143 0.00142
Cl11 -0.00209 -0.00027 -0.00168
Cl12 -0.00058 0.00057 -0.00096
Cl13 -0.00109 -0.00015 -0.00016
Cl14 -0.00250 -0.00148 -0.00100
Cl15 0.04382 -0.02654 -0.02163
Cl16 0.00480 0.00239 -0.00064
Cl17 0.00328 0.00498 0.00253
Cl18 0.02580 0.00869 -0.01316
Cl19 0.02523 0.01646 -0.00442
Cl20 0.00500 -0.00034 0.00200
Cl21 -0.00168 0.00120 -0.00015
Cl22 -0.00196 0.00063 0.00010
Cl23 -0.00040 -0.00060 0.00034
Cl24 -0.00075 0.00007 -0.00066
Cl25 0.00277 0.00333 0.00233
Cl26 0.03072 -0.00951 0.02250
Cl27 -0.00148 0.00017 -0.00059
Cl28 -0.00144 -0.00036 0.00033
Cl29 0.00050 -0.00182 0.00024
Cl30 -0.00183 -0.00143 -0.00151
Cl31 -0.00198 -0.00015 -0.00108
Cl32 -0.00397 -0.00175 0.00142
In1 -0.01120 -0.00534 -0.00256
In2 -0.02856 -0.01042 0.00931
In3 0.00465 0.00044 0.00175
In4 0.00434 0.00229 0.00016
In5 -0.13709 0.04941 0.00438
In6 -0.04239 -0.00045 -0.01762
In7 0.00362 -0.00248 0.00074
In8 0.00296 -0.00068 -0.00075
Te1 0.00465 0.00445 0.00098
Te2 0.00779 -0.00104 0.00179

In6 moved by 0.00110 0.00000 -0.01496
Cl1 -0.00038 0.00199 0.00042
Cl2 0.00013 -0.00009 0.00020
Cl3 0.00054 -0.00035 -0.00035
Cl4 0.00093 0.00076 0.00025
Cl5 0.01577 0.01828 -0.00811
Cl6 -0.03268 0.00782 -0.03709
Cl7 0.00057 0.00005 0.00010
Cl8 0.00089 0.00003 0.00081
Cl9 0.00226 0.00018 -0.00053
Cl10 -0.00269 0.00031 0.00087
Cl11 -0.00040 -0.00003 0.00019
Cl12 -0.00027 0.00072 0.00013
Cl13 -0.00091 -0.00039 -0.00036
Cl14 -0.00015 -0.00059 0.00045
Cl15 0.00078 -0.00283 0.00189
Cl16 0.00075 -0.00103 0.00070
Cl17 0.01860 -0.01190 -0.01223
Cl18 -0.00053 0.00300 0.00178
Cl19 -0.03277 -0.00614 -0.03741
Cl20 0.01968 0.01246 -0.01248
Cl21 -0.00051 0.00062 0.00006
Cl22 -0.00125 0.00011 0.00011
Cl23 0.00076 -0.00018 -0.00002
Cl24 0.00054 -0.00014 -0.00066
Cl25 0.00129 -0.00023 0.00014
Cl26 0.01679 -0.01777 -0.00724
Cl27 -0.00031 -0.00006 -0.00052
Cl28 -0.00001 0.00079 -0.00024
Cl29 0.00329 0.00053 -0.00076
Cl30 0.00124 0.00048 -0.00007
Cl31 -0.00057 0.00078 -0.00048
Cl32 -0.00226 0.00033 0.00042
In1 -0.01232 -0.00038 0.00951
In2 0.00096 -0.00006 -0.00484
In3 0.00074 0.00081 -0.00038
In4 -0.00087 0.00016 0.00089
In5 0.01506 -0.00044 -0.04766
In6 -0.01305 -0.00276 0.15225
In7 0.00093 -0.00081 -0.00047
In8 -0.00032 -0.00102 0.00037
Te1 0.00039 0.00038 0.00101
Te2 -0.00064 -0.00339 -0.00063

In6 moved by -0.00110 0.00000 0.01496
Cl1 -0.00102 -0.00061 -0.00096
Cl2 -0.00132 -0.00009 0.00102
Cl3 0.00058 0.00011 -0.00065
Cl4 0.00047 0.00063 0.00029
Cl5 -0.01700 -0.01793 0.00679
Cl6 0.03317 -0.00765 0.03977
Cl7 0.00106 0.00007 0.00036
Cl8 0.00078 -0.00026 0.00045
Cl9 0.00263 -0.00014 -0.00072
Cl10 -0.00249 0.00007 0.00066
Cl11 -0.00058 -0.00036 -0.00002
Cl12 0.00133 0.00063 0.00060
Cl13 -0.00023 -0.00028 0.00024
Cl14 -0.00108 -0.00003 -0.00130
Cl15 0.00052 0.00323 -0.00218
Cl16 0.00021 0.00155 -0.00055
Cl17 -0.01945 0.01134 0.01338
Cl18 -0.00089 -0.00355 -0.00202
Cl19 0.03166 0.00723 0.03460
Cl20 -0.01863 -0.01251 0.01268
Cl21 -0.00047 0.00037 -0.00017
Cl22 0.00000 0.00013 -0.00049
Cl23 0.00067 -0.00035 0.00024
Cl24 0.00065 -0.00004 -0.00055
Cl25 -0.00006 -0.00039 0.00070
Cl26 -0.01610 0.01767 0.00743
Cl27 -0.00063 0.00060 0.00038
Cl28 -0.00128 -0.00037 0.00054
Cl29 0.00190 -0.00015 -0.00077
Cl30 -0.00028 -0.00088 -0.00010
Cl31 -0.00048 0.00057 -0.00025
Cl32 -0.00263 -0.00029 0.00082
In1 0.01156 0.00060 -0.01034
In2 -0.00155 0.00025 0.00404
In3 0.00001 -0.00068 0.00121
In4 0.00145 0.00002 -0.00009
In5 -0.01476 0.00062 0.04846
In6 0.01234 0.00004 -0.15261
In7 -0.00029 -0.00064 0.00063
In8 0.00002 0.00067 -0.00116
Te1 -0.00040 0.00240 -0.00101
Te2 0.00065 -0.00161 0.00064

In6 moved by 0.00000 -0.01500 0.00000
Cl1 -0.00154 0.00602 0.00195
Cl2 -0.00072 0.00509 -0.00262
Cl3 0.00025 0.00030 -0.00039
Cl4 0.00046 0.00026 0.00031
Cl5 -0.03214 -0.03417 0.00714
Cl6 0.00327 -0.00860 -0.00361
Cl7 0.00130 0.00066 0.00019
Cl8 0.00116 -0.00009 0.00052
Cl9 0.00208 0.00080 -0.00020
Cl10 -0.00218 -0.00018 0.00063
Cl11 -0.00011 -0.00001 0.00091
Cl12 0.00165 0.00100 0.00128
Cl13 0.00063 0.00062 0.00013
Cl14 -0.00182 -0.00141 -0.00021
Cl15 -0.00012 0.00796 0.00033
Cl16 0.00169 0.00581 -0.00214
Cl17 0.02872 -0.03021 -0.01569
Cl18 0.00018 0.00738 -0.00068
Cl19 -0.00248 -0.00771 0.00421
Cl20 -0.03060 -0.03306 0.01718
Cl21 -0.00022 0.00092 0.00040
Cl22 -0.00147 0.00126 0.00015
Cl23 0.00121 -0.00076 -0.00007
Cl24 0.00042 -0.00017 -0.00039
Cl25 0.00066 0.00481 0.00368
Cl26 0.03180 -0.03337 -0.00774
Cl27 -0.00069 -0.00019 -0.00073
Cl28 0.00010 -0.00085 -0.00016
Cl29 0.00299 -0.00010 -0.00070
Cl30 0.00125 -0.00010 0.00096
Cl31 -0.00031 0.00058 0.00021
Cl32 -0.00208 0.00046 0.00058
In1 -0.00001 -0.03718 -0.00101
In2 -0.00056 -0.01765 -0.00029
In3 0.00203 0.00059 0.00127
In4 0.00057 0.00283 0.00041
In5 -0.00007 -0.00018 0.00073
In6 -0.00032 0.16459 -0.00149
In7 -0.00041 -0.00351 0.00011
In8 -0.00187 -0.00059 -0.00137
Te1 -0.00100 -0.00069 -0.00200
Te2 -0.00174 -0.00116 -0.00179

In6 moved by 0.00000 0.01500 0.00000
Cl1 0.00014 -0.00464 -0.00249
Cl2 -0.00048 -0.00524 0.00382
Cl3 0.00086 -0.00054 -0.00061
Cl4 0.00094 0.00113 0.00022
Cl5 0.03220 0.03537 -0.00951
Cl6 -0.00519 0.00872 0.00273
Cl7 0.00034 -0.00055 0.00028
Cl8 0.00050 -0.00014 0.00074
Cl9 0.00281 -0.00075 -0.00104
Cl10 -0.00301 0.00057 0.00090
Cl11 -0.00087 -0.00038 -0.00073
Cl12 -0.00061 0.00035 -0.00055
Cl13 -0.00177 -0.00129 -0.00025
Cl14 0.00058 0.00079 -0.00065
Cl15 0.00141 -0.00752 -0.00061
Cl16 -0.00073 -0.00528 0.00227
Cl17 -0.02808 0.02840 0.01573
Cl18 -0.00160 -0.00789 0.00043
Cl19 0.00373 0.00868 -0.00369
Cl20 0.02997 0.03147 -0.01579
Cl21 -0.00075 0.00006 -0.00051
Cl22 0.00022 -0.00101 -0.00053
Cl23 0.00022 0.00022 0.00029
Cl24 0.00078 -0.00001 -0.00082
Cl25 0.00057 -0.00541 -0.00282
Cl26 -0.03235 0.03405 0.00895
Cl27 -0.00026 0.00073 0.00060
Cl28 -0.00140 0.00125 0.00046
Cl29 0.00219 0.00049 -0.00083
Cl30 -0.00028 -0.00029 -0.00113
Cl31 -0.00075 0.00078 -0.00094
Cl32 -0.00281 -0.00042 0.00067
In1 -0.00073 0.03686 0.00016
In2 -0.00003 0.01780 -0.00051
In3 -0.00128 -0.00047 -0.00043
In4 0.00002 -0.00265 0.00039
In5 0.00037 -0.00035 0.00007
In6 -0.00022 -0.16484 0.00132
In7 0.00103 0.00207 0.00005
In8 0.00156 0.00026 0.00057
Te1 0.00101 0.00345 0.00200
Te2 0.00174 -0.00386 0.00179

In6 moved by -0.01432 0.00447 -0.00001
Cl1 -0.00293 -0.00301 -0.00225
Cl2 -0.00496 -0.00255 0.00160
Cl3 0.00169 -0.00075 -0.00079
Cl4 0.00208 0.00128 0.00026
Cl5 -0.02524 -0.01598 0.00356
Cl6 -0.03070 0.01034 -0.02347
Cl7 0.00169 0.00008 0.00070
Cl8 0.00169 -0.00024 0.00102
Cl9 0.00307 -0.00045 -0.00096
Cl10 -0.00133 -0.00079 0.00013
Cl11 0.00090 -0.00016 0.00151
Cl12 0.00131 0.00068 0.00108
Cl13 -0.00010 -0.00027 -0.00009
Cl14 0.00111 0.00031 -0.00002
Cl15 -0.00319 -0.00494 -0.00217
Cl16 -0.00237 0.00063 -0.00055
Cl17 -0.04379 0.02427 0.02150
Cl18 -0.00492 0.00008 -0.00181
Cl19 -0.02823 -0.00379 -0.02618
Cl20 -0.02538 -0.00882 0.01209
Cl21 -0.00013 0.00036 -0.00024
Cl22 0.00059 -0.00113 -0.00053
Cl23 0.00202 0.00044 -0.00007
Cl24 0.00229 -0.00063 -0.00043
Cl25 -0.00368 -0.00120 -0.00075
Cl26 -0.04437 0.03733 0.01036
Cl27 0.00151 -0.00055 0.00089
Cl28 0.00030 0.00135 0.00001
Cl29 0.00443 0.00271 -0.00192
Cl30 0.00189 0.00070 0.00082
Cl31 0.00076 0.00161 -0.00014
Cl32 -0.00125 0.00143 -0.00006
In1 0.02805 0.01210 -0.00953
In2 0.01065 0.00559 0.00158
In3 -0.00452 0.00160 0.00021
In4 -0.00423 -0.00152 -0.00098
In5 0.04227 -0.00030 0.01773
In6 0.13826 -0.04984 -0.00167
In7 -0.00223 0.00080 0.00045
In8 -0.00254 -0.00132 -0.00051
Te1 -0.00393 -0.00036 0.00000
Te2 -0.00651 -0.00507 -0.00041

In6 moved by 0.01432 -0.00447 0.00001
Cl1 0.00154 0.00441 0.00171
Cl2 0.00378 0.00239 -0.00039
Cl3 -0.00058 0.00051 -0.00021
Cl4 -0.00068 0.00012 0.00027
Cl5 0.02352 0.01614 -0.00498
Cl6 0.02917 -0.01012 0.02385
Cl7 -0.00005 0.00003 -0.00024
Cl8 -0.00003 0.00002 0.00024
Cl9 0.00182 0.00049 -0.00028
Cl10 -0.00385 0.00117 0.00140
Cl11 -0.00188 -0.00023 -0.00134
Cl12 -0.00025 0.00067 -0.00035
Cl13 -0.00104 -0.00041 -0.00003
Cl14 -0.00235 -0.00094 -0.00083
Cl15 0.00448 0.00536 0.00187
Cl16 0.00333 -0.00011 0.00069
Cl17 0.04445 -0.02696 -0.02178
Cl18 0.00349 -0.00059 0.00157
Cl19 0.02900 0.00467 0.02528
Cl20 0.02673 0.00873 -0.01160
Cl21 -0.00085 0.00063 0.00012
Cl22 -0.00185 0.00136 0.00015
Cl23 -0.00059 -0.00097 0.00029
Cl24 -0.00109 0.00045 -0.00077
Cl25 0.00493 0.00057 0.00159
Cl26 0.04381 -0.03560 -0.00881
Cl27 -0.00244 0.00108 -0.00102
Cl28 -0.00161 -0.00093 0.00030
Cl29 0.00076 -0.00233 0.00038
Cl30 -0.00092 -0.00110 -0.00100
Cl31 -0.00181 -0.00026 -0.00059
Cl32 -0.00364 -0.00139 0.00131
In1 -0.02893 -0.01198 0.00873
In2 -0.01124 -0.00542 -0.00238
In3 0.00527 -0.00145 0.00064
In4 0.00482 0.00169 0.00176
In5 -0.04186 -0.00011 -0.01682
In6 -0.13890 0.04846 0.00143
In7 0.00287 -0.00224 -0.00029
In8 0.00225 0.00097 -0.00029
Te1 0.00392 0.00315 -0.00001
Te2 0.00652 0.00008 0.00042

Te1 moved by -0.01432 0.00447 -0.00001
Cl1 0.00205 -0.00055 0.00086
Cl2 0.00172 -0.00002 0.00174
Cl3 0.00146 0.00006 -0.00051
Cl4 0.00267 0.00182 0.00054
Cl5 0.00023 0.00092 -0.00117
Cl6 -0.00044 0.00047 -0.00018
Cl7 0.00249 -0.00006 0.00065
Cl8 0.00258 -0.00128 0.00071
Cl9 -0.08848 0.09353 0.04577
Cl10 -0.00989 0.00689 0.00252
Cl11 -0.02540 0.00694 -0.01564
Cl12 -0.03592 0.02028 -0.02032
Cl13 0.00132 -0.00015 0.00047
Cl14 0.00132 0.00061 0.00000
Cl15 0.00307 0.00094 -0.00080
Cl16 0.00269 0.00073 0.00041
Cl17 0.00022 -0.00151 0.00054
Cl18 0.00206 0.00137 -0.00105
Cl19 0.00195 0.00106 0.00061
Cl20 0.00202 -0.00061 -0.00007
Cl21 0.00147 -0.00035 0.00036
Cl22 0.00082 0.00021 -0.00046
Cl23 0.00350 -0.00036 -0.00067
Cl24 0.00176 -0.00007 0.00003
Cl25 0.00308 -0.00164 0.00066
Cl26 0.00203 -0.00016 0.00072
Cl27 0.00133 0.00009 0.00038
Cl28 0.00167 0.00005 -0.00048
Cl29 -0.00523 -0.00724 0.00157
Cl30 -0.01865 -0.00265 -0.01319
Cl31 -0.03337 -0.00864 -0.01881
Cl32 -0.05396 -0.03500 0.02201
In1 -0.00685 0.00382 -0.00117
In2 -0.00806 0.00033 -0.00184
In3 -0.00466 -0.00202 0.00038
In4 -0.00594 -0.00168 -0.00036
In5 -0.00474 -0.00400 0.00051
In6 -0.00381 -0.00107 0.00035
In7 -0.00465 0.00084 -0.00021
In8 -0.00638 0.00180 -0.00083
Te1 0.21309 -0.07079 -0.02702
Te2 0.05983 -0.00295 0.02301

Te1 moved by 0.01432 -0.00447 0.00001
Cl1 -0.00341 0.00192 -0.00138
Cl2 -0.00292 -0.00016 -0.00053
Cl3 -0.00035 -0.00030 -0.00049
Cl4 -0.00128 -0.00044 0.00000
Cl5 -0.00189 -0.00115 -0.00009
Cl6 -0.00121 -0.00035 -0.00028
Cl7 -0.00085 0.00018 -0.00019
Cl8 -0.00092 0.00105 0.00054
Cl9 0.08917 -0.08791 -0.04376
Cl10 0.00477 -0.00661 -0.00107
Cl11 0.02503 -0.00799 0.01565
Cl12 0.03664 -0.01913 0.02005
Cl13 -0.00245 -0.00052 -0.00059
Cl14 -0.00255 -0.00123 -0.00085
Cl15 -0.00176 -0.00053 0.00050
Cl16 -0.00174 -0.00019 -0.00028
Cl17 -0.00134 0.00126 0.00045
Cl18 -0.00348 -0.00189 0.00082
Cl19 -0.00098 -0.00007 -0.00050
Cl20 -0.00076 0.00085 0.00044
Cl21 -0.00244 0.00135 -0.00047
Cl22 -0.00207 0.00004 0.00008
Cl23 -0.00207 -0.00019 0.00091
Cl24 -0.00054 -0.00011 -0.00124
Cl25 -0.00184 0.00101 0.00020
Cl26 -0.00089 -0.00051 -0.00060
Cl27 -0.00228 0.00044 -0.00051
Cl28 -0.00298 0.00036 0.00078
Cl29 0.01039 0.00755 -0.00304
Cl30 0.01961 0.00210 0.01316
Cl31 0.03276 0.00992 0.01912
Cl32 0.04942 0.03624 -0.02133
In1 0.00608 -0.00366 0.00035
In2 0.00746 -0.00015 0.00101
In3 0.00541 0.00215 0.00045
In4 0.00651 0.00188 0.00117
In5 0.00505 0.00363 0.00028
In6 0.00317 -0.00038 -0.00050
In7 0.00528 -0.00231 0.00037
In8 0.00607 -0.00214 0.00004
Te1 -0.20974 0.06773 0.02457
Te2 -0.06008 -0.00175 -0.02326

Te1 moved by 0.00110 0.00000 -0.01496
Cl1 -0.00050 -0.00023 -0.00127
Cl2 -0.00175 -0.00062 0.00060
Cl3 0.00009 -0.00037 -0.00038
Cl4 0.00087 0.00160 -0.00073
Cl5 0.00010 0.00103 -0.00083
Cl6 -0.00161 0.00052 -0.00018
Cl7 0.00003 -0.00041 0.00029
Cl8 0.00174 -0.00124 0.00043
Cl9 0.03767 -0.04130 -0.03924
Cl10 -0.00734 0.00613 0.00500
Cl11 0.00709 -0.00076 0.00422
Cl12 -0.02690 0.01904 -0.03098
Cl13 -0.00039 -0.00052 -0.00027
Cl14 -0.00059 -0.00022 -0.00008
Cl15 0.00081 -0.00006 -0.00020
Cl16 0.00051 -0.00004 -0.00003
Cl17 -0.00102 0.00014 0.00062
Cl18 0.00115 -0.00078 0.00041
Cl19 0.00084 0.00083 0.00034
Cl20 0.00043 0.00029 0.00017
Cl21 -0.00014 0.00017 0.00023
Cl22 -0.00083 -0.00005 -0.00021
Cl23 0.00259 0.00024 0.00063
Cl24 -0.00054 0.00044 -0.00061
Cl25 0.00064 -0.00041 0.00078
Cl26 0.00075 -0.00016 -0.00015
Cl27 -0.00044 0.00057 -0.00016
Cl28 -0.00050 0.00047 0.00010
Cl29 -0.00217 -0.00577 0.00348
Cl30 0.00796 0.00017 0.00426
Cl31 -0.02644 -0.01780 -0.02918
Cl32 0.03395 0.04270 -0.03826
In1 0.00010 0.00102 0.00065
In2 -0.00062 0.00219 -0.00068
In3 0.00085 -0.00088 0.00146
In4 -0.00004 -0.00200 0.00014
In5 -0.00087 -0.00132 -0.00047
In6 -0.00061 -0.00265 0.00088
In7 0.00003 0.00119 0.00104
In8 -0.00117 0.00097 -0.00126
Te1 -0.04318 0.00049 0.17533
Te2 0.01940 -0.00261 -0.05589

Te2 moved by -0.01432 0.00447 -0.00001
Cl1 0.00080 -0.00008 -0.00044
Cl2 0.00010 -0.00008 0.00073
Cl3 0.00278 -0.00191 -0.00107
Cl4 0.00127 0.00047 0.00017
Cl5 0.00171 0.00107 0.00015
Cl6 0.00128 -0.00049 0.00084
Cl7 0.00340 0.00142 0.00178
Cl8 0.00385 -0.00056 0.00173
Cl9 -0.00488 0.00678 0.00127
Cl10 -0.08989 0.08883 0.04383
Cl11 -0.03606 0.01944 -0.01934
Cl12 -0.02439 0.00786 -0.01527
Cl13 0.00191 0.00084 0.00008
Cl14 0.00064 -0.00035 0.00025
Cl15 0.00267 -0.00040 -0.00063
Cl16 0.00204 0.00045 0.00057
Cl17 0.00073 0.00079 0.00030
Cl18 0.00117 -0.00155 -0.00079
Cl19 0.00267 0.00137 0.00038
Cl20 0.00235 0.00082 -0.00016
Cl21 0.00187 -0.00025 0.00022
Cl22 0.00157 -0.00091 -0.00070
Cl23 0.00159 0.00162 -0.00031
Cl24 0.00116 -0.00060 -0.00084
Cl25 0.00218 -0.00075 0.00105
Cl26 0.00275 -0.00102 0.00031
Cl27 0.00082 -0.00003 0.00051
Cl28 0.00100 0.00114 -0.00016
Cl29 -0.04942 -0.03653 0.02105
Cl30 -0.03230 -0.00940 -0.01920
Cl31 -0.01941 -0.00138 -0.01354
Cl32 -0.01015 -0.00727 0.00293
In1 -0.00467 -0.00044 -0.00012
In2 -0.00504 0.00221 -0.00068
In3 -0.00376 0.00325 0.00070
In4 -0.00307 -0.00119 0.00069
In5 -0.00692 0.00064 -0.00069
In6 -0.00667 -0.00280 -0.00090
In7 -0.00738 0.00053 -0.00135
In8 -0.00736 -0.00338 -0.00168
Te1 0.06008 0.00063 0.02305
Te2 0.20897 -0.06877 -0.02472

Te2 moved by 0.01432 -0.00447 0.00001
Cl1 -0.00220 0.00146 -0.00010
Cl2 -0.00131 -0.00010 0.00048
Cl3 -0.00167 0.00168 0.00007
Cl4 0.00013 0.00093 0.00037
Cl5 -0.00337 -0.00129 -0.00142
Cl6 -0.00291 0.00061 -0.00129
Cl7 -0.00180 -0.00132 -0.00135
Cl8 -0.00221 0.00033 -0.00046
Cl9 0.00971 -0.00664 -0.00244
Cl10 0.08893 -0.09408 -0.04554
Cl11 0.03540 -0.01962 0.02049
Cl12 0.02484 -0.00586 0.01616
Cl13 -0.00305 -0.00152 -0.00020
Cl14 -0.00187 -0.00027 -0.00110
Cl15 -0.00137 0.00081 0.00032
Cl16 -0.00110 0.00008 -0.00044
Cl17 -0.00185 -0.00103 0.00070
Cl18 -0.00259 0.00100 0.00056
Cl19 -0.00170 -0.00038 -0.00027
Cl20 -0.00110 -0.00057 0.00054
Cl21 -0.00284 0.00124 -0.00033
Cl22 -0.00283 0.00116 0.00033
Cl23 -0.00017 -0.00217 0.00054
Cl24 0.00004 0.00042 -0.00036
Cl25 -0.00095 0.00013 -0.00020
Cl26 -0.00161 0.00035 -0.00019
Cl27 -0.00177 0.00056 -0.00065
Cl28 -0.00230 -0.00073 0.00046
Cl29 0.05428 0.03571 -0.02203
Cl30 0.03285 0.00909 0.01799
Cl31 0.01838 0.00289 0.01268
Cl32 0.00529 0.00739 -0.00175
In1 0.00393 0.00058 -0.00072
In2 0.00445 -0.00201 -0.00012
In3 0.00451 -0.00314 0.00014
In4 0.00366 0.00137 0.00010
In5 0.00721 -0.00099 0.00150
In6 0.00604 0.00133 0.00073
In7 0.00804 -0.00199 0.00154
In8 0.00709 0.00306 0.00088
Te1 -0.05983 0.00183 -0.02280
Te2 -0.21237 0.06967 0.02719

Te2 moved by 0.00110 0.00000 -0.01496
Cl1 -0.00116 0.00068 -0.00059
Cl2 -0.00111 -0.00053 0.00074
Cl3 0.00003 -0.00046 -0.00018
Cl4 0.00024 0.00071 -0.00005
Cl5 -0.00063 0.00021 0.00031
Cl6 0.00009 0.00039 -0.00039
Cl7 0.00169 -0.00027 0.00007
Cl8 0.00103 -0.00043 0.00157
Cl9 -0.00233 0.00605 0.00369
Cl10 0.03362 -0.04240 -0.03774
Cl11 -0.02578 0.01850 -0.02797
Cl12 0.00771 0.00057 0.00485
Cl13 -0.00049 -0.00050 0.00012
Cl14 -0.00084 -0.00023 -0.00055
Cl15 0.00117 -0.00013 -0.00039
Cl16 0.00044 -0.00011 0.00041
Cl17 -0.00110 0.00022 0.00082
Cl18 0.00004 -0.00140 -0.00063
Cl19 0.00085 0.00093 -0.00025
Cl20 0.00036 0.00045 0.00036
Cl21 -0.00012 0.00006 -0.00036
Cl22 -0.00089 -0.00020 -0.00003
Cl23 0.00145 0.00085 -0.00040
Cl24 0.00009 0.00034 -0.00047
Cl25 0.00039 -0.00039 0.00030
Cl26 0.00065 -0.00018 0.00024
Cl27 -0.00051 0.00064 0.00027
Cl28 -0.00013 0.00054 -0.00008
Cl29 0.03766 0.04145 -0.03904
Cl30 -0.02631 -0.01878 -0.03068
Cl31 0.00677 0.00098 0.00391
Cl32 -0.00720 -0.00598 0.00492
In1 0.00057 0.00043 -0.00062
In2 -0.00042 0.00231 0.00031
In3 0.00131 -0.00029 0.00022
In4 0.00017 -0.00211 0.00110
In5 -0.00122 -0.00047 0.00038
In6 -0.00077 -0.00239 -0.00072
In7 -0.00014 0.00093 -0.00053
In8 -0.00151 0.00012 -0.00043
Te1 0.01962 0.00149 -0.05587
Te2 -0.04329 -0.00161 0.17337
```

### The stretched cell

Its vectors, as rows in Å, are:

```
  0.4767    0.0000   -6.4373
  0.0000  -11.0766    0.0000
-17.8999    5.5383   -0.0100
```

It returned this stress in GPa, positive in tension:

```
 0.1219   0.0000  -0.0007
 0.0000   0.1231   0.0000
-0.0007   0.0000   0.1236
```

So its pressure is -0.1224 GPa from the relaxed cell's -0.0005, at a volume +1.20% from it. The largest force left on an atom is 2.6 meV/Å. Its displaced cells returned these forces in eV/Å, with the shifts in Å:

```
at rest
Cl1 -0.00063 0.00065 -0.00025
Cl2 -0.00055 -0.00009 0.00059
Cl3 0.00047 -0.00008 -0.00042
Cl4 0.00063 0.00065 0.00025
Cl5 -0.00077 -0.00004 -0.00061
Cl6 -0.00074 0.00004 -0.00022
Cl7 0.00074 0.00004 0.00022
Cl8 0.00077 -0.00004 0.00061
Cl9 0.00240 0.00004 -0.00061
Cl10 -0.00251 0.00007 0.00070
Cl11 -0.00044 -0.00020 0.00010
Cl12 0.00046 0.00068 0.00034
Cl13 -0.00053 -0.00031 -0.00002
Cl14 -0.00061 -0.00027 -0.00040
Cl15 0.00060 0.00021 -0.00012
Cl16 0.00044 0.00025 0.00005
Cl17 -0.00047 -0.00008 0.00042
Cl18 -0.00063 -0.00025 -0.00015
Cl19 0.00046 0.00044 0.00006
Cl20 0.00059 0.00009 0.00023
Cl21 -0.00046 0.00044 -0.00006
Cl22 -0.00059 0.00009 -0.00023
Cl23 0.00063 -0.00025 0.00015
Cl24 0.00055 -0.00009 -0.00059
Cl25 0.00061 -0.00027 0.00040
Cl26 0.00053 -0.00031 0.00002
Cl27 -0.00044 0.00025 -0.00005
Cl28 -0.00060 0.00021 0.00012
Cl29 0.00251 0.00007 -0.00070
Cl30 0.00044 -0.00020 -0.00010
Cl31 -0.00046 0.00068 -0.00034
Cl32 -0.00240 0.00004 0.00061
In1 -0.00036 0.00009 -0.00042
In2 -0.00031 0.00006 -0.00039
In3 0.00036 0.00009 0.00042
In4 0.00031 0.00006 0.00039
In5 0.00017 -0.00017 0.00042
In6 -0.00029 -0.00073 -0.00010
In7 0.00029 -0.00073 0.00010
In8 -0.00017 -0.00017 -0.00042
Te1 0.00000 0.00155 0.00000
Te2 0.00000 -0.00252 0.00000

Cl1 moved by 0.00111 0.00000 -0.01496
Cl1 0.01519 0.01892 0.08120
Cl2 -0.00004 0.00342 -0.02458
Cl3 0.00042 -0.00003 -0.00042
Cl4 0.00052 0.00061 0.00022
Cl5 -0.00070 -0.00094 -0.00013
Cl6 -0.00062 -0.00078 -0.00060
Cl7 0.00075 0.00005 0.00017
Cl8 0.00074 -0.00005 0.00061
Cl9 0.00065 0.00086 -0.00099
Cl10 -0.00245 0.00001 0.00071
Cl11 -0.00045 -0.00008 0.00027
Cl12 0.00152 0.00010 0.00050
Cl13 -0.00058 -0.00037 0.00009
Cl14 -0.00077 -0.00034 -0.00047
Cl15 -0.00335 -0.00374 -0.00099
Cl16 0.00722 0.00181 -0.00617
Cl17 -0.00007 -0.00449 0.00013
Cl18 0.00074 -0.00793 -0.00847
Cl19 0.00069 -0.00011 0.00044
Cl20 0.00052 0.00007 0.00038
Cl21 -0.00027 0.00035 -0.00012
Cl22 -0.00057 0.00023 -0.00025
Cl23 0.00058 -0.00030 0.00018
Cl24 0.00048 -0.00005 -0.00057
Cl25 -0.00512 0.00541 0.00462
Cl26 0.00035 -0.00075 -0.00039
Cl27 -0.00051 0.00026 -0.00008
Cl28 -0.00075 0.00017 0.00015
Cl29 0.00248 -0.00001 -0.00066
Cl30 0.00069 -0.00016 0.00003
Cl31 -0.00054 0.00080 -0.00035
Cl32 -0.00241 0.00009 0.00065
In1 0.00934 -0.01014 -0.00832
In2 -0.02422 -0.00497 -0.03660
In3 0.00056 -0.00003 0.00059
In4 0.00059 0.00016 0.00032
In5 0.00045 0.00309 -0.00002
In6 -0.00150 0.00160 0.00050
In7 0.00021 -0.00080 0.00006
In8 -0.00006 0.00004 -0.00047
Te1 0.00050 0.00035 -0.00088
Te2 -0.00020 -0.00232 -0.00030

Cl1 moved by -0.00111 0.00000 0.01496
Cl1 -0.01388 -0.01810 -0.07910
Cl2 -0.00102 -0.00330 0.02575
Cl3 0.00051 -0.00013 -0.00043
Cl4 0.00074 0.00069 0.00028
Cl5 -0.00083 0.00085 -0.00109
Cl6 -0.00087 0.00085 0.00016
Cl7 0.00074 0.00002 0.00027
Cl8 0.00080 -0.00003 0.00061
Cl9 0.00419 -0.00080 -0.00023
Cl10 -0.00257 0.00012 0.00070
Cl11 -0.00042 -0.00032 -0.00007
Cl12 -0.00061 0.00126 0.00019
Cl13 -0.00048 -0.00025 -0.00014
Cl14 -0.00045 -0.00020 -0.00033
Cl15 0.00452 0.00415 0.00079
Cl16 -0.00645 -0.00135 0.00636
Cl17 -0.00084 0.00428 0.00068
Cl18 -0.00198 0.00719 0.00803
Cl19 0.00023 0.00099 -0.00031
Cl20 0.00066 0.00010 0.00006
Cl21 -0.00065 0.00053 0.00000
Cl22 -0.00061 -0.00005 -0.00021
Cl23 0.00069 -0.00020 0.00013
Cl24 0.00061 -0.00012 -0.00061
Cl25 0.00638 -0.00595 -0.00369
Cl26 0.00070 0.00013 0.00043
Cl27 -0.00036 0.00023 -0.00003
Cl28 -0.00045 0.00025 0.00008
Cl29 0.00255 0.00014 -0.00075
Cl30 0.00019 -0.00024 -0.00023
Cl31 -0.00037 0.00056 -0.00033
Cl32 -0.00238 -0.00001 0.00057
In1 -0.01062 0.01106 0.00769
In2 0.02154 0.00488 0.03293
In3 0.00017 0.00022 0.00025
In4 0.00004 -0.00003 0.00047
In5 -0.00008 -0.00341 0.00083
In6 0.00091 -0.00303 -0.00068
In7 0.00037 -0.00067 0.00014
In8 -0.00028 -0.00038 -0.00037
Te1 -0.00051 0.00276 0.00089
Te2 0.00020 -0.00270 0.00029

Cl1 moved by 0.00000 -0.01500 0.00000
Cl1 -0.03976 0.06118 0.01471
Cl2 -0.00048 -0.00018 -0.00263
Cl3 0.00053 0.00002 -0.00042
Cl4 0.00068 0.00059 0.00029
Cl5 -0.00134 -0.00361 0.00027
Cl6 -0.00049 -0.00121 -0.00103
Cl7 0.00092 0.00014 0.00023
Cl8 0.00094 -0.00008 0.00062
Cl9 0.00266 -0.00014 -0.00066
Cl10 -0.00220 -0.00039 0.00053
Cl11 -0.00030 -0.00035 0.00014
Cl12 0.00257 -0.00070 0.00037
Cl13 -0.00024 -0.00011 -0.00002
Cl14 -0.00070 -0.00042 -0.00040
Cl15 -0.00466 -0.00360 -0.00255
Cl16 0.00138 0.00265 -0.00129
Cl17 0.00067 -0.01389 -0.00098
Cl18 -0.00046 -0.00564 -0.00562
Cl19 0.00051 -0.00058 0.00062
Cl20 0.00091 -0.00023 -0.00001
Cl21 -0.00018 0.00049 0.00014
Cl22 -0.00058 0.00026 -0.00020
Cl23 0.00085 -0.00031 0.00009
Cl24 0.00062 -0.00011 -0.00054
Cl25 0.00990 -0.00142 0.00678
Cl26 0.00049 -0.00110 -0.00042
Cl27 -0.00035 0.00014 -0.00011
Cl28 -0.00024 -0.00004 0.00000
Cl29 0.00229 -0.00033 -0.00051
Cl30 0.00049 -0.00028 0.00002
Cl31 -0.00024 0.00056 0.00009
Cl32 -0.00223 0.00016 0.00057
In1 0.02574 -0.03274 -0.01559
In2 0.00637 -0.00841 0.00657
In3 0.00025 0.00014 0.00054
In4 -0.00003 0.00056 0.00039
In5 0.00083 0.00499 0.00049
In6 -0.00250 0.00463 0.00104
In7 -0.00017 -0.00116 -0.00001
In8 -0.00094 -0.00022 -0.00053
Te1 -0.00122 0.00172 -0.00095
Te2 -0.00030 -0.00097 -0.00005

Cl1 moved by 0.00000 0.01500 0.00000
Cl1 0.04006 -0.06120 -0.01651
Cl2 -0.00060 -0.00003 0.00390
Cl3 0.00041 -0.00017 -0.00043
Cl4 0.00058 0.00072 0.00021
Cl5 -0.00021 0.00345 -0.00150
Cl6 -0.00101 0.00128 0.00060
Cl7 0.00057 -0.00006 0.00020
Cl8 0.00059 -0.00001 0.00061
Cl9 0.00214 0.00021 -0.00058
Cl10 -0.00282 0.00051 0.00087
Cl11 -0.00058 -0.00006 0.00006
Cl12 -0.00160 0.00203 0.00031
Cl13 -0.00082 -0.00050 -0.00002
Cl14 -0.00053 -0.00012 -0.00040
Cl15 0.00579 0.00403 0.00228
Cl16 -0.00048 -0.00216 0.00135
Cl17 -0.00161 0.01409 0.00186
Cl18 -0.00081 0.00513 0.00524
Cl19 0.00040 0.00146 -0.00050
Cl20 0.00029 0.00036 0.00046
Cl21 -0.00074 0.00039 -0.00026
Cl22 -0.00060 -0.00008 -0.00026
Cl23 0.00042 -0.00018 0.00021
Cl24 0.00047 -0.00006 -0.00064
Cl25 -0.00875 0.00081 -0.00607
Cl26 0.00057 0.00048 0.00047
Cl27 -0.00053 0.00035 0.00001
Cl28 -0.00096 0.00046 0.00024
Cl29 0.00274 0.00046 -0.00089
Cl30 0.00038 -0.00012 -0.00022
Cl31 -0.00067 0.00080 -0.00077
Cl32 -0.00256 -0.00008 0.00065
In1 -0.02818 0.03421 0.01594
In2 -0.00682 0.00843 -0.00710
In3 0.00047 0.00005 0.00029
In4 0.00065 -0.00044 0.00040
In5 -0.00047 -0.00533 0.00036
In6 0.00197 -0.00608 -0.00126
In7 0.00075 -0.00031 0.00020
In8 0.00060 -0.00011 -0.00031
Te1 0.00121 0.00138 0.00094
Te2 0.00029 -0.00404 0.00006

Cl1 moved by -0.01433 0.00443 -0.00001
Cl1 0.09357 -0.05676 0.01495
Cl2 0.00308 -0.00026 0.00240
Cl3 0.00011 -0.00020 -0.00037
Cl4 0.00030 0.00062 0.00011
Cl5 0.00049 0.00146 -0.00071
Cl6 -0.00041 0.00058 0.00012
Cl7 0.00029 -0.00012 0.00017
Cl8 0.00026 0.00014 0.00054
Cl9 0.00031 0.00111 -0.00118
Cl10 -0.00312 0.00086 0.00106
Cl11 -0.00084 0.00014 0.00003
Cl12 -0.00269 0.00295 0.00055
Cl13 -0.00106 -0.00056 -0.00009
Cl14 -0.00083 -0.00029 -0.00045
Cl15 -0.00070 -0.00457 -0.00188
Cl16 -0.00390 -0.00140 0.00668
Cl17 0.00131 0.00456 0.00074
Cl18 0.00168 0.00268 0.00252
Cl19 0.00122 0.00070 0.00018
Cl20 0.00151 0.00062 0.00039
Cl21 -0.00115 0.00058 -0.00031
Cl22 -0.00087 -0.00017 -0.00021
Cl23 0.00015 -0.00014 0.00028
Cl24 0.00025 -0.00006 -0.00068
Cl25 -0.01465 0.00903 -0.00805
Cl26 0.00120 -0.00015 0.00004
Cl27 -0.00063 0.00031 -0.00001
Cl28 -0.00126 0.00063 0.00031
Cl29 0.00257 0.00029 -0.00078
Cl30 0.00042 -0.00013 -0.00026
Cl31 -0.00099 0.00083 -0.00098
Cl32 -0.00278 -0.00024 0.00078
In1 -0.04404 0.04162 0.01840
In2 -0.03214 0.00480 -0.03591
In3 0.00116 0.00033 0.00046
In4 0.00135 -0.00036 0.00023
In5 -0.00415 -0.00157 0.00078
In6 -0.00209 -0.00311 -0.00032
In7 0.00169 -0.00037 0.00044
In8 0.00159 -0.00041 -0.00033
Te1 0.00267 0.00036 0.00065
Te2 0.00111 -0.00433 -0.00029

Cl1 moved by 0.01433 -0.00443 0.00001
Cl1 -0.09255 0.05566 -0.01574
Cl2 -0.00417 0.00003 -0.00118
Cl3 0.00083 0.00004 -0.00048
Cl4 0.00096 0.00068 0.00039
Cl5 -0.00204 -0.00154 -0.00052
Cl6 -0.00108 -0.00050 -0.00056
Cl7 0.00120 0.00019 0.00027
Cl8 0.00128 -0.00022 0.00069
Cl9 0.00455 -0.00106 -0.00001
Cl10 -0.00190 -0.00075 0.00033
Cl11 -0.00003 -0.00055 0.00016
Cl12 0.00373 -0.00169 0.00011
Cl13 0.00001 -0.00006 0.00004
Cl14 -0.00039 -0.00025 -0.00034
Cl15 0.00190 0.00497 0.00163
Cl16 0.00466 0.00185 -0.00644
Cl17 -0.00221 -0.00474 0.00011
Cl18 -0.00299 -0.00312 -0.00281
Cl19 -0.00030 0.00019 -0.00006
Cl20 -0.00030 -0.00048 0.00005
Cl21 0.00024 0.00030 0.00019
Cl22 -0.00030 0.00035 -0.00024
Cl23 0.00112 -0.00035 0.00002
Cl24 0.00085 -0.00012 -0.00049
Cl25 0.01542 -0.00929 0.00856
Cl26 -0.00015 -0.00047 0.00001
Cl27 -0.00024 0.00018 -0.00009
Cl28 0.00006 -0.00021 -0.00007
Cl29 0.00245 -0.00017 -0.00062
Cl30 0.00045 -0.00028 0.00006
Cl31 0.00008 0.00053 0.00030
Cl32 -0.00202 0.00032 0.00045
In1 0.04166 -0.03892 -0.01769
In2 0.03129 -0.00484 0.03397
In3 -0.00046 -0.00014 0.00037
In4 -0.00075 0.00048 0.00055
In5 0.00450 0.00120 0.00006
In6 0.00151 0.00166 0.00011
In7 -0.00112 -0.00109 -0.00024
In8 -0.00193 0.00008 -0.00051
Te1 -0.00270 0.00277 -0.00065
Te2 -0.00111 -0.00065 0.00031

Cl2 moved by 0.00111 0.00000 -0.01496
Cl1 -0.00002 -0.00276 -0.02541
Cl2 0.01397 -0.01713 0.07934
Cl3 0.00042 -0.00003 -0.00040
Cl4 0.00057 0.00061 0.00027
Cl5 -0.00068 0.00080 -0.00099
Cl6 -0.00072 0.00093 0.00027
Cl7 0.00071 0.00005 0.00021
Cl8 0.00077 -0.00005 0.00057
Cl9 0.00245 0.00018 -0.00087
Cl10 -0.00254 0.00015 0.00072
Cl11 -0.00048 -0.00009 0.00018
Cl12 0.00042 0.00074 0.00033
Cl13 -0.00035 -0.00022 -0.00009
Cl14 -0.00069 -0.00029 -0.00043
Cl15 0.00056 0.00028 0.00000
Cl16 -0.00508 -0.00521 0.00419
Cl17 0.00094 0.00788 -0.00807
Cl18 -0.00018 0.00416 -0.00042
Cl19 0.00026 0.00088 -0.00035
Cl20 -0.00328 0.00393 -0.00066
Cl21 -0.00051 0.00050 0.00005
Cl22 -0.00074 0.00013 -0.00020
Cl23 0.00057 -0.00029 0.00016
Cl24 0.00042 -0.00006 -0.00062
Cl25 0.00722 -0.00179 -0.00568
Cl26 0.00074 0.00025 0.00040
Cl27 -0.00060 0.00032 -0.00012
Cl28 -0.00060 0.00007 0.00010
Cl29 0.00265 0.00035 -0.00080
Cl30 0.00039 -0.00009 -0.00017
Cl31 -0.00051 0.00078 -0.00055
Cl32 -0.00248 0.00004 0.00065
In1 -0.02330 0.00523 -0.03511
In2 0.00858 0.00925 -0.00775
In3 0.00064 0.00002 0.00035
In4 0.00053 0.00020 0.00056
In5 -0.00097 -0.00250 0.00105
In6 0.00011 -0.00399 -0.00056
In7 0.00041 -0.00095 0.00006
In8 -0.00022 -0.00013 -0.00046
Te1 0.00073 0.00091 0.00011
Te2 -0.00010 -0.00308 0.00014

Cl2 moved by -0.00111 0.00000 0.01496
Cl1 -0.00121 0.00377 0.02490
Cl2 -0.01252 0.01741 -0.07559
Cl3 0.00052 -0.00013 -0.00045
Cl4 0.00069 0.00069 0.00023
Cl5 -0.00085 -0.00087 -0.00024
Cl6 -0.00077 -0.00086 -0.00069
Cl7 0.00078 0.00002 0.00022
Cl8 0.00077 -0.00004 0.00066
Cl9 0.00236 -0.00010 -0.00035
Cl10 -0.00248 -0.00002 0.00069
Cl11 -0.00040 -0.00031 0.00002
Cl12 0.00049 0.00062 0.00035
Cl13 -0.00071 -0.00040 0.00004
Cl14 -0.00053 -0.00025 -0.00037
Cl15 0.00065 0.00015 -0.00025
Cl16 0.00599 0.00570 -0.00396
Cl17 -0.00185 -0.00777 0.00877
Cl18 -0.00107 -0.00460 0.00008
Cl19 0.00065 0.00000 0.00047
Cl20 0.00443 -0.00374 0.00114
Cl21 -0.00040 0.00038 -0.00017
Cl22 -0.00044 0.00005 -0.00026
Cl23 0.00070 -0.00020 0.00015
Cl24 0.00067 -0.00012 -0.00055
Cl25 -0.00610 0.00128 0.00656
Cl26 0.00032 -0.00086 -0.00035
Cl27 -0.00028 0.00018 0.00002
Cl28 -0.00061 0.00035 0.00013
Cl29 0.00238 -0.00021 -0.00061
Cl30 0.00048 -0.00031 -0.00002
Cl31 -0.00040 0.00059 -0.00013
Cl32 -0.00232 0.00004 0.00058
In1 0.02057 -0.00483 0.03148
In2 -0.00973 -0.00983 0.00717
In3 0.00008 0.00017 0.00049
In4 0.00009 -0.00008 0.00022
In5 0.00130 0.00214 -0.00019
In6 -0.00065 0.00250 0.00034
In7 0.00017 -0.00051 0.00014
In8 -0.00012 -0.00021 -0.00038
Te1 -0.00073 0.00218 -0.00012
Te2 0.00009 -0.00196 -0.00014

Cl2 moved by 0.00000 -0.01500 0.00000
Cl1 -0.00081 0.00059 0.00315
Cl2 0.03690 0.05958 -0.01464
Cl3 0.00032 -0.00014 -0.00038
Cl4 0.00061 0.00062 0.00021
Cl5 -0.00098 -0.00130 0.00018
Cl6 -0.00003 -0.00356 -0.00113
Cl7 0.00063 0.00002 0.00022
Cl8 0.00065 0.00005 0.00061
Cl9 0.00291 -0.00042 -0.00069
Cl10 -0.00250 0.00001 0.00072
Cl11 -0.00049 -0.00019 0.00012
Cl12 0.00058 0.00067 0.00052
Cl13 -0.00075 -0.00024 -0.00021
Cl14 -0.00065 -0.00037 -0.00033
Cl15 0.00030 -0.00011 0.00012
Cl16 -0.00855 -0.00072 -0.00618
Cl17 -0.00050 -0.00565 0.00609
Cl18 -0.00197 -0.01445 0.00129
Cl19 0.00056 -0.00034 0.00052
Cl20 0.00566 -0.00354 0.00252
Cl21 -0.00069 0.00062 -0.00005
Cl22 -0.00087 -0.00015 -0.00013
Cl23 0.00062 -0.00015 0.00014
Cl24 0.00054 -0.00017 -0.00062
Cl25 -0.00023 0.00211 0.00171
Cl26 0.00053 -0.00134 -0.00052
Cl27 -0.00031 0.00008 -0.00004
Cl28 -0.00056 0.00038 0.00008
Cl29 0.00230 -0.00027 -0.00048
Cl30 0.00060 -0.00028 0.00003
Cl31 -0.00046 0.00057 -0.00016
Cl32 -0.00235 0.00003 0.00060
In1 -0.00711 -0.00834 -0.00703
In2 -0.02699 -0.03223 0.01499
In3 0.00052 0.00061 0.00041
In4 0.00027 0.00013 0.00026
In5 0.00225 0.00521 -0.00076
In6 -0.00120 0.00447 -0.00013
In7 0.00087 -0.00081 0.00019
In8 0.00013 -0.00061 -0.00033
Te1 0.00002 0.00135 -0.00052
Te2 0.00024 -0.00175 -0.00040

Cl2 moved by 0.00000 0.01500 0.00000
Cl1 -0.00045 0.00074 -0.00356
Cl2 -0.03648 -0.05848 0.01457
Cl3 0.00061 -0.00001 -0.00047
Cl4 0.00065 0.00068 0.00029
Cl5 -0.00056 0.00122 -0.00140
Cl6 -0.00147 0.00371 0.00069
Cl7 0.00086 0.00005 0.00021
Cl8 0.00089 -0.00013 0.00061
Cl9 0.00191 0.00050 -0.00054
Cl10 -0.00252 0.00012 0.00068
Cl11 -0.00039 -0.00021 0.00009
Cl12 0.00033 0.00069 0.00017
Cl13 -0.00031 -0.00038 0.00016
Cl14 -0.00058 -0.00017 -0.00047
Cl15 0.00091 0.00057 -0.00036
Cl16 0.00936 0.00127 0.00620
Cl17 -0.00044 0.00551 -0.00534
Cl18 0.00069 0.01359 -0.00156
Cl19 0.00035 0.00122 -0.00039
Cl20 -0.00455 0.00372 -0.00210
Cl21 -0.00023 0.00026 -0.00007
Cl22 -0.00030 0.00034 -0.00033
Cl23 0.00065 -0.00035 0.00017
Cl24 0.00055 -0.00001 -0.00056
Cl25 0.00147 -0.00266 -0.00094
Cl26 0.00052 0.00073 0.00056
Cl27 -0.00057 0.00041 -0.00006
Cl28 -0.00064 0.00004 0.00016
Cl29 0.00274 0.00041 -0.00093
Cl30 0.00028 -0.00012 -0.00023
Cl31 -0.00045 0.00079 -0.00052
Cl32 -0.00245 0.00005 0.00062
In1 0.00656 0.00862 0.00645
In2 0.02473 0.03114 -0.01464
In3 0.00020 -0.00042 0.00042
In4 0.00035 0.00000 0.00052
In5 -0.00184 -0.00556 0.00157
In6 0.00065 -0.00594 -0.00005
In7 -0.00029 -0.00066 0.00000
In8 -0.00047 0.00027 -0.00051
Te1 -0.00001 0.00174 0.00051
Te2 -0.00025 -0.00330 0.00040

Cl2 moved by -0.01433 0.00443 -0.00001
Cl1 0.00305 0.00075 -0.00052
Cl2 0.06639 0.01787 0.02384
Cl3 0.00013 -0.00014 -0.00033
Cl4 0.00036 0.00059 0.00018
Cl5 -0.00028 0.00010 -0.00070
Cl6 0.00026 0.00054 0.00019
Cl7 0.00031 -0.00009 0.00013
Cl8 0.00037 0.00010 0.00057
Cl9 0.00107 0.00190 0.00042
Cl10 -0.00277 0.00040 0.00089
Cl11 -0.00090 0.00039 0.00042
Cl12 0.00042 0.00075 0.00043
Cl13 -0.00111 -0.00047 -0.00017
Cl14 -0.00079 -0.00031 -0.00040
Cl15 0.00165 -0.00023 -0.00007
Cl16 -0.00942 -0.00826 -0.00456
Cl17 0.00233 0.00025 -0.00014
Cl18 0.00176 0.00291 -0.00066
Cl19 0.00113 0.00074 -0.00020
Cl20 -0.00373 0.00717 -0.00293
Cl21 -0.00087 0.00061 -0.00013
Cl22 -0.00105 -0.00019 -0.00011
Cl23 0.00022 -0.00015 0.00022
Cl24 0.00019 -0.00006 -0.00072
Cl25 -0.00325 0.00003 0.00629
Cl26 0.00135 0.00000 0.00047
Cl27 -0.00073 0.00034 -0.00011
Cl28 -0.00094 0.00038 0.00017
Cl29 0.00240 0.00005 -0.00061
Cl30 0.00045 -0.00011 -0.00023
Cl31 -0.00081 0.00077 -0.00074
Cl32 -0.00281 -0.00021 0.00087
In1 -0.02800 -0.00009 -0.03052
In2 -0.02670 -0.01953 0.00778
In3 0.00127 0.00035 0.00025
In4 0.00119 -0.00011 0.00052
In5 -0.00292 -0.00066 0.00088
In6 -0.00438 -0.00233 0.00030
In7 0.00168 -0.00055 0.00013
In8 0.00113 -0.00040 -0.00012
Te1 0.00175 -0.00013 -0.00071
Te2 0.00061 -0.00296 -0.00025

Cl2 moved by 0.01433 -0.00443 0.00001
Cl1 -0.00435 0.00060 0.00001
Cl2 -0.06685 -0.01731 -0.02170
Cl3 0.00081 -0.00002 -0.00052
Cl4 0.00090 0.00072 0.00032
Cl5 -0.00126 -0.00018 -0.00053
Cl6 -0.00175 -0.00047 -0.00062
Cl7 0.00119 0.00017 0.00031
Cl8 0.00117 -0.00019 0.00066
Cl9 0.00378 -0.00187 -0.00168
Cl10 -0.00226 -0.00027 0.00052
Cl11 0.00003 -0.00081 -0.00023
Cl12 0.00048 0.00062 0.00025
Cl13 0.00005 -0.00015 0.00013
Cl14 -0.00043 -0.00024 -0.00040
Cl15 -0.00044 0.00067 -0.00017
Cl16 0.01017 0.00858 0.00458
Cl17 -0.00328 -0.00045 0.00102
Cl18 -0.00305 -0.00334 0.00036
Cl19 -0.00022 0.00014 0.00032
Cl20 0.00477 -0.00686 0.00330
Cl21 -0.00004 0.00027 0.00001
Cl22 -0.00012 0.00037 -0.00034
Cl23 0.00106 -0.00034 0.00008
Cl24 0.00090 -0.00012 -0.00045
Cl25 0.00438 -0.00058 -0.00538
Cl26 -0.00029 -0.00062 -0.00042
Cl27 -0.00014 0.00015 0.00001
Cl28 -0.00026 0.00004 0.00006
Cl29 0.00262 0.00008 -0.00080
Cl30 0.00042 -0.00029 0.00003
Cl31 -0.00011 0.00059 0.00006
Cl32 -0.00198 0.00029 0.00035
In1 0.02707 0.00019 0.02852
In2 0.02607 0.01902 -0.00830
In3 -0.00056 -0.00016 0.00058
In4 -0.00059 0.00023 0.00026
In5 0.00325 0.00030 -0.00004
In6 0.00378 0.00089 -0.00049
In7 -0.00111 -0.00092 0.00006
In8 -0.00148 0.00007 -0.00072
Te1 -0.00175 0.00326 0.00073
Te2 -0.00060 -0.00206 0.00027

Cl3 moved by 0.00111 0.00000 -0.01496
Cl1 -0.00054 0.00065 -0.00024
Cl2 -0.00040 -0.00003 0.00063
Cl3 -0.04406 0.00047 0.04414
Cl4 0.00036 0.00217 -0.00009
Cl5 -0.00067 -0.00004 -0.00059
Cl6 -0.00060 -0.00003 -0.00017
Cl7 0.00197 0.00559 -0.00898
Cl8 0.00046 -0.00136 0.00039
Cl9 0.00243 -0.00002 -0.00065
Cl10 -0.00231 -0.00040 0.00047
Cl11 -0.00045 -0.00027 0.00005
Cl12 0.00058 0.00048 0.00019
Cl13 -0.00048 -0.00006 0.00014
Cl14 -0.00314 0.00192 -0.00139
Cl15 0.00078 0.00021 -0.00015
Cl16 0.00061 0.00034 0.00010
Cl17 -0.00040 -0.00007 0.00039
Cl18 -0.00046 -0.00025 -0.00019
Cl19 0.00046 0.00041 0.00003
Cl20 0.00067 0.00010 0.00020
Cl21 -0.00278 -0.00154 -0.00088
Cl22 0.01023 -0.00009 -0.00368
Cl23 0.00066 -0.00022 0.00006
Cl24 0.00150 -0.00587 -0.00909
Cl25 0.00062 -0.00024 0.00038
Cl26 0.00071 -0.00041 0.00007
Cl27 -0.00039 -0.00001 0.00009
Cl28 -0.00062 0.00025 -0.00004
Cl29 0.00262 0.00011 -0.00077
Cl30 0.00052 -0.00024 0.00003
Cl31 -0.00050 0.00064 -0.00034
Cl32 -0.00231 0.00007 0.00057
In1 -0.00067 -0.00005 -0.00030
In2 -0.00063 -0.00009 -0.00053
In3 0.02017 -0.01811 -0.01179
In4 -0.00133 0.00053 0.00232
In5 -0.00015 0.00000 0.00026
In6 -0.00061 -0.00060 0.00002
In7 0.02057 0.01715 -0.01248
In8 -0.00179 -0.00086 0.00141
Te1 -0.00008 0.00163 0.00013
Te2 -0.00052 -0.00187 0.00028

Cl3 moved by -0.00111 0.00000 0.01496
Cl1 -0.00071 0.00065 -0.00026
Cl2 -0.00069 -0.00015 0.00055
Cl3 0.04422 -0.00067 -0.04510
Cl4 0.00091 -0.00083 0.00056
Cl5 -0.00086 -0.00004 -0.00064
Cl6 -0.00089 0.00010 -0.00027
Cl7 -0.00044 -0.00535 0.00932
Cl8 0.00109 0.00125 0.00080
Cl9 0.00237 0.00010 -0.00058
Cl10 -0.00272 0.00055 0.00095
Cl11 -0.00042 -0.00013 0.00015
Cl12 0.00033 0.00089 0.00050
Cl13 -0.00058 -0.00057 -0.00018
Cl14 0.00193 -0.00245 0.00056
Cl15 0.00042 0.00021 -0.00008
Cl16 0.00027 0.00015 0.00000
Cl17 -0.00054 -0.00009 0.00046
Cl18 -0.00080 -0.00024 -0.00012
Cl19 0.00045 0.00047 0.00009
Cl20 0.00051 0.00008 0.00026
Cl21 0.00187 0.00242 0.00072
Cl22 -0.01128 0.00027 0.00323
Cl23 0.00061 -0.00027 0.00024
Cl24 -0.00039 0.00553 0.00781
Cl25 0.00060 -0.00030 0.00042
Cl26 0.00035 -0.00021 -0.00002
Cl27 -0.00049 0.00050 -0.00019
Cl28 -0.00058 0.00017 0.00027
Cl29 0.00241 0.00002 -0.00064
Cl30 0.00035 -0.00017 -0.00023
Cl31 -0.00041 0.00072 -0.00034
Cl32 -0.00249 0.00001 0.00066
In1 -0.00005 0.00024 -0.00054
In2 0.00001 0.00022 -0.00025
In3 -0.01917 0.01788 0.01286
In4 0.00192 -0.00041 -0.00153
In5 0.00049 -0.00034 0.00057
In6 0.00003 -0.00086 -0.00022
In7 -0.01967 -0.01815 0.01288
In8 0.00143 0.00051 -0.00224
Te1 0.00008 0.00147 -0.00013
Te2 0.00054 -0.00319 -0.00030

Cl3 moved by 0.00000 -0.01500 0.00000
Cl1 -0.00073 0.00074 -0.00021
Cl2 -0.00063 -0.00015 0.00063
Cl3 -0.00243 0.09013 0.00100
Cl4 0.00007 -0.01353 0.00465
Cl5 -0.00059 0.00007 -0.00064
Cl6 -0.00061 -0.00005 -0.00025
Cl7 -0.00087 -0.00521 0.00749
Cl8 0.00140 -0.01440 -0.00372
Cl9 0.00248 -0.00021 -0.00067
Cl10 -0.00184 -0.00100 0.00032
Cl11 -0.00003 -0.00051 0.00029
Cl12 0.00050 0.00032 0.00000
Cl13 -0.00113 -0.00070 0.00001
Cl14 0.00568 -0.00404 0.00422
Cl15 0.00064 0.00067 -0.00013
Cl16 0.00026 0.00017 0.00001
Cl17 -0.00044 -0.00029 0.00041
Cl18 -0.00060 -0.00010 -0.00016
Cl19 0.00088 0.00052 0.00030
Cl20 0.00062 -0.00029 0.00022
Cl21 -0.00659 -0.00310 -0.00434
Cl22 -0.00022 0.01032 -0.00043
Cl23 0.00067 -0.00432 0.00013
Cl24 0.00191 -0.00568 -0.00839
Cl25 0.00026 -0.00021 0.00018
Cl26 0.00078 -0.00041 0.00008
Cl27 0.00019 -0.00013 -0.00003
Cl28 -0.00057 -0.00316 0.00009
Cl29 0.00267 0.00003 -0.00075
Cl30 0.00057 -0.00054 0.00048
Cl31 -0.00060 0.00021 -0.00020
Cl32 -0.00293 -0.00075 0.00105
In1 -0.00005 0.00049 -0.00016
In2 0.00009 -0.00041 -0.00028
In3 0.01926 -0.03205 -0.01036
In4 -0.00295 0.00796 -0.00296
In5 -0.00044 -0.00063 0.00028
In6 -0.00080 -0.00031 -0.00036
In7 -0.01608 -0.02938 0.00975
In8 0.00282 0.00756 0.00305
Te1 0.00079 0.00348 -0.00019
Te2 -0.00140 -0.00111 -0.00042

Cl3 moved by 0.00000 0.01500 0.00000
Cl1 -0.00053 0.00056 -0.00029
Cl2 -0.00046 -0.00002 0.00054
Cl3 -0.00018 -0.09015 0.00002
Cl4 0.00116 0.01445 -0.00406
Cl5 -0.00094 -0.00015 -0.00059
Cl6 -0.00088 0.00013 -0.00018
Cl7 0.00234 0.00530 -0.00715
Cl8 0.00011 0.01473 0.00503
Cl9 0.00231 0.00029 -0.00056
Cl10 -0.00319 0.00113 0.00109
Cl11 -0.00084 0.00011 -0.00010
Cl12 0.00041 0.00104 0.00068
Cl13 0.00005 0.00005 -0.00003
Cl14 -0.00681 0.00349 -0.00495
Cl15 0.00056 -0.00025 -0.00011
Cl16 0.00062 0.00032 0.00010
Cl17 -0.00050 0.00013 0.00043
Cl18 -0.00067 -0.00039 -0.00014
Cl19 0.00004 0.00037 -0.00018
Cl20 0.00056 0.00047 0.00023
Cl21 0.00576 0.00399 0.00428
Cl22 -0.00107 -0.01014 0.00003
Cl23 0.00061 0.00382 0.00018
Cl24 -0.00083 0.00548 0.00710
Cl25 0.00096 -0.00034 0.00062
Cl26 0.00028 -0.00021 -0.00003
Cl27 -0.00109 0.00066 -0.00005
Cl28 -0.00062 0.00358 0.00015
Cl29 0.00235 0.00010 -0.00065
Cl30 0.00030 0.00014 -0.00068
Cl31 -0.00032 0.00114 -0.00049
Cl32 -0.00186 0.00082 0.00017
In1 -0.00067 -0.00030 -0.00068
In2 -0.00071 0.00053 -0.00050
In3 -0.01666 0.03037 0.01020
In4 0.00353 -0.00786 0.00369
In5 0.00078 0.00029 0.00056
In6 0.00022 -0.00115 0.00017
In7 0.01846 0.02962 -0.01053
In8 -0.00320 -0.00787 -0.00394
Te1 -0.00077 -0.00037 0.00020
Te2 0.00140 -0.00390 0.00042

Cl3 moved by -0.01433 0.00443 -0.00001
Cl1 -0.00095 0.00068 -0.00033
Cl2 -0.00091 -0.00021 0.00050
Cl3 0.08544 -0.02681 -0.03570
Cl4 0.00288 0.00371 -0.00051
Cl5 -0.00120 -0.00013 -0.00070
Cl6 -0.00117 0.00022 -0.00031
Cl7 0.00381 0.00139 -0.00005
Cl8 0.00273 0.00515 0.00236
Cl9 0.00212 0.00042 -0.00041
Cl10 -0.00346 0.00149 0.00135
Cl11 -0.00070 0.00001 0.00005
Cl12 0.00003 0.00121 0.00059
Cl13 0.00062 -0.00047 0.00001
Cl14 -0.00506 0.00578 -0.00578
Cl15 0.00002 0.00008 0.00009
Cl16 0.00009 0.00005 0.00003
Cl17 -0.00078 -0.00005 0.00047
Cl18 -0.00114 -0.00027 -0.00002
Cl19 0.00000 0.00047 -0.00019
Cl20 0.00042 0.00019 0.00023
Cl21 -0.00146 -0.00344 -0.00284
Cl22 -0.01506 -0.00263 0.00905
Cl23 0.00109 0.00090 0.00023
Cl24 0.00292 0.00160 0.00324
Cl25 0.00038 -0.00035 0.00027
Cl26 0.00003 -0.00005 -0.00003
Cl27 0.00035 0.00066 0.00000
Cl28 0.00007 0.00119 0.00017
Cl29 0.00214 -0.00014 -0.00050
Cl30 0.00003 -0.00010 -0.00062
Cl31 -0.00038 0.00088 -0.00047
Cl32 -0.00249 0.00012 0.00070
In1 0.00050 0.00031 -0.00046
In2 0.00084 0.00049 -0.00029
In3 -0.03911 0.03593 0.01777
In4 -0.00292 -0.00294 0.00120
In5 0.00165 -0.00038 0.00062
In6 0.00086 -0.00114 0.00003
In7 -0.02988 -0.01871 0.01233
In8 -0.00515 -0.00167 -0.00156
Te1 0.00065 0.00083 -0.00028
Te2 0.00214 -0.00429 -0.00022

Cl3 moved by 0.01433 -0.00443 0.00001
Cl1 -0.00031 0.00062 -0.00017
Cl2 -0.00019 0.00003 0.00068
Cl3 -0.08670 0.02865 0.03643
Cl4 -0.00163 -0.00238 0.00102
Cl5 -0.00034 0.00005 -0.00053
Cl6 -0.00032 -0.00015 -0.00013
Cl7 -0.00231 -0.00137 0.00056
Cl8 -0.00115 -0.00526 -0.00114
Cl9 0.00268 -0.00034 -0.00081
Cl10 -0.00160 -0.00132 0.00007
Cl11 -0.00017 -0.00042 0.00016
Cl12 0.00088 0.00016 0.00010
Cl13 -0.00168 -0.00015 -0.00006
Cl14 0.00399 -0.00645 0.00512
Cl15 0.00118 0.00034 -0.00032
Cl16 0.00078 0.00044 0.00007
Cl17 -0.00016 -0.00011 0.00037
Cl18 -0.00013 -0.00022 -0.00028
Cl19 0.00091 0.00041 0.00032
Cl20 0.00076 -0.00001 0.00023
Cl21 0.00055 0.00434 0.00272
Cl22 0.01427 0.00291 -0.00977
Cl23 0.00018 -0.00140 0.00007
Cl24 -0.00186 -0.00175 -0.00441
Cl25 0.00083 -0.00019 0.00053
Cl26 0.00102 -0.00056 0.00008
Cl27 -0.00125 -0.00014 -0.00008
Cl28 -0.00127 -0.00077 0.00007
Cl29 0.00288 0.00027 -0.00090
Cl30 0.00084 -0.00030 0.00041
Cl31 -0.00052 0.00049 -0.00021
Cl32 -0.00231 -0.00004 0.00053
In1 -0.00121 -0.00012 -0.00037
In2 -0.00144 -0.00037 -0.00049
In3 0.04144 -0.03839 -0.01822
In4 0.00356 0.00306 -0.00042
In5 -0.00130 0.00004 0.00022
In6 -0.00143 -0.00032 -0.00023
In7 0.03052 0.01788 -0.01243
In8 0.00481 0.00137 0.00073
Te1 -0.00065 0.00227 0.00027
Te2 -0.00213 -0.00078 0.00021

Cl5 moved by 0.00111 0.00000 -0.01496
Cl1 -0.00054 0.00158 0.00023
Cl2 -0.00042 0.00072 0.00021
Cl3 0.00040 -0.00012 -0.00042
Cl4 0.00059 0.00066 0.00025
Cl5 0.01402 -0.01690 0.07898
Cl6 -0.00026 -0.00344 -0.02386
Cl7 0.00066 -0.00001 0.00023
Cl8 0.00062 0.00000 0.00056
Cl9 0.00266 -0.00023 -0.00074
Cl10 -0.00259 0.00008 0.00070
Cl11 -0.00071 -0.00035 -0.00049
Cl12 0.00122 0.00083 0.00043
Cl13 -0.00063 -0.00033 -0.00005
Cl14 -0.00044 -0.00019 -0.00047
Cl15 -0.00349 0.00446 -0.00117
Cl16 0.00026 0.00071 -0.00037
Cl17 -0.00014 0.00436 0.00025
Cl18 0.00098 0.00712 -0.00901
Cl19 -0.00520 -0.00519 0.00420
Cl20 0.00053 0.00010 0.00036
Cl21 -0.00066 0.00053 -0.00014
Cl22 -0.00059 -0.00006 -0.00024
Cl23 0.00057 -0.00021 0.00018
Cl24 0.00054 -0.00010 -0.00063
Cl25 0.00084 0.00031 0.00079
Cl26 0.00732 -0.00178 -0.00618
Cl27 -0.00051 0.00031 0.00006
Cl28 -0.00077 0.00024 0.00015
Cl29 0.00297 -0.00056 -0.00067
Cl30 -0.00058 -0.00026 -0.00125
Cl31 -0.00046 0.00051 -0.00015
Cl32 -0.00240 -0.00007 0.00067
In1 -0.00156 -0.00226 0.00016
In2 -0.00017 -0.00326 -0.00075
In3 0.00033 0.00014 0.00037
In4 0.00048 -0.00014 0.00034
In5 -0.02276 0.00425 -0.03502
In6 0.00873 0.00902 -0.00787
In7 0.00057 -0.00061 0.00028
In8 0.00018 -0.00025 -0.00048
Te1 -0.00031 0.00242 -0.00028
Te2 0.00072 -0.00204 0.00083

Cl5 moved by -0.00111 0.00000 0.01496
Cl1 -0.00071 -0.00027 -0.00073
Cl2 -0.00067 -0.00089 0.00096
Cl3 0.00054 -0.00004 -0.00043
Cl4 0.00067 0.00064 0.00025
Cl5 -0.01303 0.01731 -0.07760
Cl6 -0.00121 0.00324 0.02341
Cl7 0.00083 0.00009 0.00020
Cl8 0.00091 -0.00008 0.00066
Cl9 0.00214 0.00031 -0.00048
Cl10 -0.00244 0.00005 0.00070
Cl11 -0.00016 -0.00005 0.00070
Cl12 -0.00030 0.00053 0.00026
Cl13 -0.00043 -0.00028 0.00000
Cl14 -0.00078 -0.00036 -0.00033
Cl15 0.00466 -0.00403 0.00097
Cl16 0.00061 -0.00022 0.00047
Cl17 -0.00077 -0.00446 0.00056
Cl18 -0.00221 -0.00735 0.00856
Cl19 0.00615 0.00607 -0.00395
Cl20 0.00066 0.00009 0.00009
Cl21 -0.00026 0.00036 0.00002
Cl22 -0.00059 0.00024 -0.00021
Cl23 0.00070 -0.00028 0.00012
Cl24 0.00055 -0.00008 -0.00054
Cl25 0.00038 -0.00085 0.00002
Cl26 -0.00637 0.00120 0.00632
Cl27 -0.00037 0.00018 -0.00016
Cl28 -0.00042 0.00018 0.00008
Cl29 0.00205 0.00068 -0.00072
Cl30 0.00148 -0.00014 0.00109
Cl31 -0.00045 0.00085 -0.00053
Cl32 -0.00239 0.00015 0.00055
In1 0.00083 0.00242 -0.00097
In2 -0.00041 0.00335 -0.00006
In3 0.00039 0.00005 0.00046
In4 0.00014 0.00026 0.00044
In5 0.02107 -0.00442 0.03298
In6 -0.00984 -0.01121 0.00787
In7 0.00001 -0.00086 -0.00009
In8 -0.00053 -0.00009 -0.00035
Te1 0.00031 0.00068 0.00028
Te2 -0.00072 -0.00298 -0.00085

Cl5 moved by 0.00000 -0.01500 0.00000
Cl1 -0.00015 -0.00284 -0.00112
Cl2 -0.00079 -0.00135 0.00141
Cl3 0.00041 0.00003 -0.00043
Cl4 0.00046 0.00062 0.00025
Cl5 0.03872 0.06282 -0.01555
Cl6 -0.00098 -0.00012 0.00286
Cl7 0.00067 0.00001 0.00016
Cl8 0.00070 -0.00010 0.00057
Cl9 0.00236 0.00007 -0.00061
Cl10 -0.00270 0.00035 0.00078
Cl11 -0.00062 -0.00013 -0.00009
Cl12 -0.00121 0.00010 -0.00001
Cl13 -0.00062 -0.00042 0.00004
Cl14 -0.00089 -0.00022 -0.00060
Cl15 0.00582 -0.00372 0.00247
Cl16 0.00045 -0.00056 0.00051
Cl17 -0.00141 -0.01483 0.00168
Cl18 -0.00083 -0.00541 0.00497
Cl19 -0.00873 -0.00063 -0.00625
Cl20 0.00025 -0.00023 0.00048
Cl21 -0.00037 0.00029 -0.00006
Cl22 -0.00060 0.00027 -0.00026
Cl23 0.00041 -0.00032 0.00021
Cl24 0.00036 0.00000 -0.00060
Cl25 0.00055 -0.00132 -0.00019
Cl26 -0.00047 0.00209 0.00141
Cl27 -0.00072 0.00044 -0.00005
Cl28 -0.00097 -0.00006 0.00024
Cl29 0.00327 0.00014 -0.00104
Cl30 0.00034 -0.00013 -0.00029
Cl31 -0.00069 0.00073 -0.00071
Cl32 -0.00265 -0.00018 0.00063
In1 0.00195 0.00556 -0.00155
In2 -0.00084 0.00527 -0.00050
In3 0.00082 -0.00034 0.00052
In4 0.00108 0.00003 0.00049
In5 -0.00695 -0.00870 -0.00690
In6 -0.02793 -0.03506 0.01611
In7 0.00041 -0.00071 -0.00003
In8 0.00018 0.00036 -0.00040
Te1 0.00109 0.00177 0.00111
Te2 0.00084 -0.00357 0.00033

Cl5 moved by 0.00000 0.01500 0.00000
Cl1 -0.00111 0.00422 0.00061
Cl2 -0.00031 0.00117 -0.00023
Cl3 0.00053 -0.00019 -0.00042
Cl4 0.00080 0.00069 0.00026
Cl5 -0.03869 -0.06151 0.01303
Cl6 -0.00051 0.00022 -0.00320
Cl7 0.00082 0.00007 0.00028
Cl8 0.00083 0.00002 0.00066
Cl9 0.00244 0.00000 -0.00061
Cl10 -0.00233 -0.00022 0.00062
Cl11 -0.00025 -0.00028 0.00029
Cl12 0.00217 0.00127 0.00069
Cl13 -0.00043 -0.00020 -0.00008
Cl14 -0.00032 -0.00032 -0.00020
Cl15 -0.00469 0.00413 -0.00273
Cl16 0.00043 0.00105 -0.00041
Cl17 0.00048 0.01429 -0.00080
Cl18 -0.00044 0.00493 -0.00535
Cl19 0.00957 0.00157 0.00628
Cl20 0.00094 0.00045 -0.00003
Cl21 -0.00055 0.00059 -0.00007
Cl22 -0.00057 -0.00010 -0.00020
Cl23 0.00086 -0.00017 0.00009
Cl24 0.00073 -0.00018 -0.00058
Cl25 0.00066 0.00078 0.00098
Cl26 0.00155 -0.00272 -0.00140
Cl27 -0.00015 0.00005 -0.00005
Cl28 -0.00023 0.00048 0.00000
Cl29 0.00176 -0.00002 -0.00036
Cl30 0.00053 -0.00028 0.00010
Cl31 -0.00022 0.00063 0.00004
Cl32 -0.00214 0.00026 0.00059
In1 -0.00261 -0.00538 0.00069
In2 0.00025 -0.00514 -0.00027
In3 -0.00010 0.00053 0.00031
In4 -0.00047 0.00010 0.00028
In5 0.00746 0.00848 0.00799
In6 0.02563 0.03227 -0.01512
In7 0.00017 -0.00075 0.00022
In8 -0.00052 -0.00070 -0.00044
Te1 -0.00111 0.00133 -0.00113
Te2 -0.00084 -0.00143 -0.00034

Cl5 moved by -0.01433 0.00443 -0.00001
Cl1 0.00033 0.00115 0.00015
Cl2 -0.00005 0.00008 0.00046
Cl3 0.00011 0.00006 -0.00036
Cl4 0.00022 0.00049 0.00019
Cl5 0.06797 0.01889 0.02298
Cl6 0.00248 0.00012 -0.00043
Cl7 0.00046 0.00000 0.00012
Cl8 0.00039 0.00004 0.00046
Cl9 0.00243 -0.00008 -0.00067
Cl10 -0.00314 0.00042 0.00106
Cl11 -0.00097 -0.00033 -0.00068
Cl12 -0.00085 -0.00002 0.00015
Cl13 -0.00071 -0.00033 -0.00002
Cl14 -0.00116 -0.00044 -0.00055
Cl15 -0.00379 0.00745 -0.00356
Cl16 0.00109 0.00052 -0.00020
Cl17 0.00193 0.00363 -0.00008
Cl18 0.00186 -0.00005 -0.00054
Cl19 -0.00912 -0.00802 -0.00439
Cl20 0.00162 -0.00034 0.00029
Cl21 -0.00078 0.00057 -0.00012
Cl22 -0.00090 0.00027 -0.00019
Cl23 0.00025 -0.00035 0.00025
Cl24 0.00016 0.00000 -0.00062
Cl25 0.00140 0.00008 0.00085
Cl26 -0.00332 -0.00013 0.00579
Cl27 -0.00082 0.00038 -0.00012
Cl28 -0.00110 -0.00010 0.00024
Cl29 -0.00003 -0.00025 0.00034
Cl30 -0.00062 -0.00030 -0.00123
Cl31 -0.00085 0.00037 -0.00041
Cl32 -0.00278 -0.00042 0.00077
In1 -0.00344 -0.00057 0.00003
In2 -0.00433 -0.00147 0.00002
In3 0.00155 -0.00007 0.00068
In4 0.00168 0.00038 0.00041
In5 -0.02660 -0.00081 -0.02985
In6 -0.02610 -0.02096 0.00829
In7 0.00117 -0.00105 0.00025
In8 0.00082 0.00003 -0.00055
Te1 0.00108 0.00255 0.00058
Te2 0.00245 -0.00141 0.00022

Cl5 moved by 0.01433 -0.00443 0.00001
Cl1 -0.00158 0.00015 -0.00065
Cl2 -0.00104 -0.00026 0.00072
Cl3 0.00083 -0.00021 -0.00049
Cl4 0.00104 0.00081 0.00031
Cl5 -0.06909 -0.01828 -0.02328
Cl6 -0.00400 -0.00001 -0.00001
Cl7 0.00103 0.00007 0.00032
Cl8 0.00114 -0.00012 0.00077
Cl9 0.00236 0.00016 -0.00056
Cl10 -0.00187 -0.00029 0.00034
Cl11 0.00010 -0.00007 0.00090
Cl12 0.00180 0.00140 0.00053
Cl13 -0.00034 -0.00028 -0.00003
Cl14 -0.00006 -0.00010 -0.00025
Cl15 0.00485 -0.00690 0.00323
Cl16 -0.00021 -0.00003 0.00030
Cl17 -0.00289 -0.00375 0.00093
Cl18 -0.00314 -0.00048 0.00026
Cl19 0.00991 0.00874 0.00444
Cl20 -0.00044 0.00053 0.00017
Cl21 -0.00014 0.00031 0.00000
Cl22 -0.00027 -0.00009 -0.00027
Cl23 0.00102 -0.00014 0.00005
Cl24 0.00093 -0.00018 -0.00056
Cl25 -0.00018 -0.00062 -0.00005
Cl26 0.00429 -0.00049 -0.00563
Cl27 -0.00005 0.00010 0.00002
Cl28 -0.00010 0.00052 0.00000
Cl29 0.00516 0.00035 -0.00178
Cl30 0.00152 -0.00010 0.00107
Cl31 -0.00005 0.00100 -0.00027
Cl32 -0.00201 0.00050 0.00045
In1 0.00272 0.00075 -0.00086
In2 0.00369 0.00161 -0.00080
In3 -0.00085 0.00026 0.00015
In4 -0.00107 -0.00026 0.00036
In5 0.02678 0.00037 0.02958
In6 0.02557 0.01891 -0.00826
In7 -0.00060 -0.00041 -0.00005
In8 -0.00117 -0.00037 -0.00029
Te1 -0.00108 0.00053 -0.00060
Te2 -0.00248 -0.00364 -0.00023

Cl6 moved by 0.00111 0.00000 -0.01496
Cl1 -0.00056 -0.00018 -0.00064
Cl2 -0.00050 -0.00105 0.00108
Cl3 0.00039 -0.00012 -0.00039
Cl4 0.00061 0.00065 0.00020
Cl5 -0.00027 0.00314 -0.02424
Cl6 0.01554 0.01627 0.08188
Cl7 0.00059 -0.00001 0.00017
Cl8 0.00067 0.00001 0.00063
Cl9 0.00244 -0.00008 -0.00067
Cl10 -0.00265 0.00015 0.00077
Cl11 -0.00061 -0.00034 -0.00012
Cl12 0.00050 0.00063 0.00026
Cl13 -0.00074 -0.00040 -0.00011
Cl14 -0.00069 -0.00034 -0.00029
Cl15 0.00054 0.00016 0.00003
Cl16 0.00065 -0.00037 0.00044
Cl17 0.00129 -0.00763 -0.00876
Cl18 -0.00030 -0.00460 -0.00028
Cl19 0.00759 0.00192 -0.00637
Cl20 -0.00374 -0.00439 -0.00091
Cl21 -0.00057 0.00047 -0.00009
Cl22 -0.00077 0.00005 -0.00019
Cl23 0.00054 -0.00020 0.00016
Cl24 0.00049 -0.00010 -0.00059
Cl25 0.00041 -0.00074 -0.00003
Cl26 -0.00526 0.00544 0.00418
Cl27 -0.00027 0.00015 -0.00012
Cl28 -0.00062 0.00036 0.00011
Cl29 0.00090 -0.00037 -0.00118
Cl30 0.00121 0.00026 -0.00011
Cl31 -0.00055 0.00058 -0.00035
Cl32 -0.00249 -0.00008 0.00067
In1 -0.00015 0.00348 -0.00073
In2 -0.00141 0.00246 0.00016
In3 0.00056 0.00032 0.00037
In4 0.00031 0.00002 0.00035
In5 0.00888 -0.00991 -0.00716
In6 -0.02409 -0.00482 -0.03797
In7 0.00067 -0.00065 0.00003
In8 0.00015 -0.00032 -0.00022
Te1 0.00017 0.00203 0.00011
Te2 0.00111 -0.00184 -0.00009

Cl6 moved by -0.00111 0.00000 0.01496
Cl1 -0.00070 0.00147 0.00013
Cl2 -0.00059 0.00087 0.00011
Cl3 0.00054 -0.00004 -0.00046
Cl4 0.00065 0.00065 0.00030
Cl5 -0.00124 -0.00294 0.02302
Cl6 -0.01445 -0.01668 -0.07954
Cl7 0.00089 0.00008 0.00027
Cl8 0.00086 -0.00010 0.00060
Cl9 0.00236 0.00015 -0.00056
Cl10 -0.00238 -0.00002 0.00063
Cl11 -0.00026 -0.00006 0.00032
Cl12 0.00042 0.00073 0.00043
Cl13 -0.00032 -0.00022 0.00006
Cl14 -0.00053 -0.00020 -0.00051
Cl15 0.00067 0.00025 -0.00027
Cl16 0.00023 0.00086 -0.00034
Cl17 -0.00220 0.00721 0.00946
Cl18 -0.00095 0.00405 -0.00006
Cl19 -0.00679 -0.00107 0.00658
Cl20 0.00488 0.00455 0.00140
Cl21 -0.00035 0.00041 -0.00003
Cl22 -0.00040 0.00013 -0.00026
Cl23 0.00072 -0.00029 0.00014
Cl24 0.00060 -0.00007 -0.00058
Cl25 0.00080 0.00019 0.00082
Cl26 0.00635 -0.00605 -0.00401
Cl27 -0.00061 0.00034 0.00003
Cl28 -0.00059 0.00006 0.00013
Cl29 0.00417 0.00051 -0.00022
Cl30 -0.00035 -0.00067 -0.00008
Cl31 -0.00036 0.00079 -0.00034
Cl32 -0.00231 0.00016 0.00056
In1 -0.00053 -0.00325 -0.00013
In2 0.00078 -0.00232 -0.00092
In3 0.00016 -0.00013 0.00046
In4 0.00031 0.00010 0.00042
In5 -0.00905 0.01028 0.00818
In6 0.02142 0.00322 0.03473
In7 -0.00009 -0.00081 0.00017
In8 -0.00048 -0.00001 -0.00062
Te1 -0.00018 0.00109 -0.00011
Te2 -0.00112 -0.00321 0.00011

Cl6 moved by 0.00000 -0.01500 0.00000
Cl1 -0.00045 -0.00059 -0.00105
Cl2 -0.00115 -0.00376 0.00144
Cl3 0.00063 -0.00017 -0.00048
Cl4 0.00076 0.00075 0.00024
Cl5 -0.00075 -0.00022 -0.00392
Cl6 -0.03753 0.06179 0.01287
Cl7 0.00076 -0.00006 0.00026
Cl8 0.00081 -0.00007 0.00067
Cl9 0.00228 0.00021 -0.00057
Cl10 -0.00249 0.00013 0.00067
Cl11 -0.00033 -0.00009 0.00028
Cl12 0.00027 0.00082 0.00019
Cl13 -0.00067 -0.00048 -0.00004
Cl14 -0.00036 -0.00008 -0.00040
Cl15 0.00086 -0.00019 -0.00036
Cl16 0.00042 -0.00084 0.00062
Cl17 -0.00029 -0.00534 -0.00509
Cl18 0.00026 -0.01424 -0.00126
Cl19 0.00155 0.00298 -0.00154
Cl20 -0.00498 -0.00394 -0.00255
Cl21 -0.00041 0.00033 -0.00014
Cl22 -0.00026 -0.00019 -0.00034
Cl23 0.00066 -0.00012 0.00016
Cl24 0.00069 -0.00010 -0.00059
Cl25 0.00054 -0.00107 -0.00008
Cl26 0.00985 -0.00168 0.00642
Cl27 -0.00019 0.00031 0.00015
Cl28 -0.00062 0.00041 0.00016
Cl29 0.00303 0.00074 -0.00089
Cl30 -0.00114 -0.00056 0.00018
Cl31 -0.00043 0.00089 -0.00061
Cl32 -0.00238 0.00015 0.00056
In1 0.00043 0.00538 -0.00026
In2 -0.00227 0.00558 0.00072
In3 -0.00029 0.00004 0.00033
In4 -0.00004 -0.00042 0.00028
In5 0.02643 -0.03380 -0.01450
In6 0.00754 -0.00955 0.00795
In7 0.00009 -0.00015 0.00009
In8 -0.00017 -0.00013 -0.00028
Te1 0.00025 0.00110 0.00047
Te2 -0.00092 -0.00378 0.00023

Cl6 moved by 0.00000 0.01500 0.00000
Cl1 -0.00081 0.00190 0.00056
Cl2 0.00005 0.00351 -0.00027
Cl3 0.00030 0.00001 -0.00037
Cl4 0.00050 0.00055 0.00026
Cl5 -0.00078 0.00011 0.00278
Cl6 0.03766 -0.06317 -0.01461
Cl7 0.00073 0.00013 0.00017
Cl8 0.00072 -0.00001 0.00056
Cl9 0.00253 -0.00013 -0.00066
Cl10 -0.00254 0.00000 0.00073
Cl11 -0.00055 -0.00032 -0.00008
Cl12 0.00064 0.00054 0.00049
Cl13 -0.00039 -0.00014 -0.00001
Cl14 -0.00086 -0.00046 -0.00039
Cl15 0.00035 0.00056 0.00012
Cl16 0.00044 0.00132 -0.00053
Cl17 -0.00065 0.00517 0.00585
Cl18 -0.00153 0.01412 0.00098
Cl19 -0.00061 -0.00209 0.00163
Cl20 0.00609 0.00413 0.00297
Cl21 -0.00051 0.00055 0.00001
Cl22 -0.00091 0.00037 -0.00012
Cl23 0.00061 -0.00037 0.00014
Cl24 0.00040 -0.00007 -0.00058
Cl25 0.00068 0.00053 0.00088
Cl26 -0.00887 0.00101 -0.00646
Cl27 -0.00069 0.00018 -0.00025
Cl28 -0.00058 0.00002 0.00008
Cl29 0.00201 -0.00060 -0.00053
Cl30 0.00203 0.00015 -0.00039
Cl31 -0.00048 0.00047 -0.00008
Cl32 -0.00242 -0.00007 0.00067
In1 -0.00112 -0.00519 -0.00056
In2 0.00171 -0.00544 -0.00153
In3 0.00100 0.00015 0.00051
In4 0.00065 0.00054 0.00050
In5 -0.02783 0.03486 0.01655
In6 -0.00795 0.00796 -0.00788
In7 0.00049 -0.00131 0.00010
In8 -0.00018 -0.00021 -0.00055
Te1 -0.00025 0.00201 -0.00047
Te2 0.00091 -0.00127 -0.00021

Cl6 moved by -0.01433 0.00443 -0.00001
Cl1 -0.00027 0.00127 0.00013
Cl2 0.00084 0.00167 0.00045
Cl3 0.00004 0.00008 -0.00030
Cl4 0.00019 0.00046 0.00023
Cl5 0.00240 -0.00024 0.00107
Cl6 0.09182 -0.05562 0.01593
Cl7 0.00041 0.00005 0.00004
Cl8 0.00045 0.00004 0.00050
Cl9 0.00254 -0.00015 -0.00071
Cl10 -0.00288 0.00035 0.00085
Cl11 -0.00099 -0.00035 -0.00054
Cl12 0.00062 0.00060 0.00037
Cl13 -0.00075 -0.00031 -0.00007
Cl14 -0.00114 -0.00054 -0.00047
Cl15 0.00145 0.00083 0.00007
Cl16 0.00123 0.00055 0.00015
Cl17 0.00204 0.00302 0.00339
Cl18 0.00107 0.00476 0.00009
Cl19 -0.00428 -0.00128 0.00705
Cl20 -0.00062 -0.00489 -0.00171
Cl21 -0.00066 0.00054 -0.00001
Cl22 -0.00125 0.00056 -0.00005
Cl23 0.00023 -0.00043 0.00021
Cl24 0.00003 0.00003 -0.00065
Cl25 0.00131 -0.00005 0.00043
Cl26 -0.01463 0.00902 -0.00842
Cl27 -0.00112 0.00036 -0.00031
Cl28 -0.00091 -0.00008 0.00014
Cl29 0.00060 -0.00082 -0.00121
Cl30 -0.00326 -0.00270 0.00012
Cl31 -0.00082 0.00031 -0.00032
Cl32 -0.00305 -0.00085 0.00104
In1 -0.00489 -0.00163 -0.00011
In2 -0.00215 -0.00269 -0.00063
In3 0.00206 -0.00007 0.00048
In4 0.00172 0.00060 0.00073
In5 -0.04154 0.04134 0.01827
In6 -0.03140 0.00545 -0.03600
In7 0.00132 -0.00137 -0.00005
In8 0.00070 0.00000 -0.00035
Te1 0.00094 0.00356 -0.00073
Te2 0.00258 -0.00135 0.00090

Cl6 moved by 0.01433 -0.00443 0.00001
Cl1 -0.00099 0.00003 -0.00064
Cl2 -0.00195 -0.00186 0.00073
Cl3 0.00090 -0.00024 -0.00055
Cl4 0.00107 0.00085 0.00027
Cl5 -0.00393 0.00011 -0.00227
Cl6 -0.09114 0.05314 -0.01661
Cl7 0.00109 0.00002 0.00040
Cl8 0.00109 -0.00013 0.00073
Cl9 0.00225 0.00024 -0.00051
Cl10 -0.00214 -0.00022 0.00055
Cl11 0.00012 -0.00005 0.00075
Cl12 0.00028 0.00076 0.00031
Cl13 -0.00031 -0.00030 0.00002
Cl14 -0.00008 0.00000 -0.00033
Cl15 -0.00022 -0.00045 -0.00031
Cl16 -0.00036 -0.00006 -0.00005
Cl17 -0.00303 -0.00314 -0.00253
Cl18 -0.00231 -0.00528 -0.00040
Cl19 0.00508 0.00212 -0.00679
Cl20 0.00179 0.00505 0.00216
Cl21 -0.00025 0.00034 -0.00011
Cl22 0.00007 -0.00037 -0.00040
Cl23 0.00105 -0.00007 0.00009
Cl24 0.00106 -0.00020 -0.00052
Cl25 -0.00010 -0.00049 0.00037
Cl26 0.01525 -0.00936 0.00818
Cl27 0.00025 0.00013 0.00021
Cl28 -0.00029 0.00050 0.00009
Cl29 0.00449 0.00098 -0.00016
Cl30 0.00422 0.00238 -0.00034
Cl31 -0.00008 0.00106 -0.00037
Cl32 -0.00173 0.00095 0.00018
In1 0.00419 0.00180 -0.00072
In2 0.00153 0.00285 -0.00016
In3 -0.00134 0.00026 0.00035
In4 -0.00112 -0.00047 0.00005
In5 0.04032 -0.03917 -0.01595
In6 0.03065 -0.00707 0.03467
In7 -0.00075 -0.00010 0.00024
In8 -0.00106 -0.00034 -0.00050
Te1 -0.00094 -0.00050 0.00076
Te2 -0.00261 -0.00371 -0.00091

Cl9 moved by 0.00111 0.00000 -0.01496
Cl1 -0.00110 0.00059 -0.00054
Cl2 0.00060 -0.00020 0.00041
Cl3 0.00068 -0.00014 -0.00045
Cl4 0.00082 0.00070 0.00030
Cl5 -0.00083 -0.00004 -0.00077
Cl6 -0.00084 0.00009 -0.00028
Cl7 0.00122 0.00009 0.00032
Cl8 0.00097 -0.00008 0.00069
Cl9 -0.04503 0.04939 0.04801
Cl10 -0.00206 -0.00095 -0.00022
Cl11 0.00080 -0.00432 -0.00479
Cl12 0.00210 -0.00461 -0.00796
Cl13 -0.00022 -0.00023 0.00008
Cl14 -0.00039 -0.00020 -0.00036
Cl15 0.00096 0.00040 -0.00023
Cl16 0.00081 0.00038 0.00011
Cl17 -0.00022 -0.00055 0.00039
Cl18 -0.00003 0.00059 -0.00041
Cl19 0.00055 0.00042 0.00014
Cl20 0.00081 -0.00013 0.00018
Cl21 -0.00018 0.00034 -0.00005
Cl22 -0.00034 0.00007 -0.00026
Cl23 0.00095 -0.00027 -0.00001
Cl24 0.00085 -0.00007 -0.00052
Cl25 0.00101 -0.00046 0.00034
Cl26 0.00066 -0.00023 0.00019
Cl27 -0.00021 0.00021 0.00003
Cl28 -0.00030 0.00022 0.00003
Cl29 0.00186 -0.00052 -0.00050
Cl30 -0.00192 0.00002 -0.00034
Cl31 -0.00347 0.00571 0.00295
Cl32 0.00465 -0.00058 -0.00232
In1 -0.00178 0.00076 -0.00075
In2 -0.00166 -0.00040 -0.00061
In3 -0.00029 0.00008 0.00031
In4 -0.00046 -0.00007 0.00042
In5 -0.00021 -0.00097 0.00067
In6 -0.00055 -0.00028 -0.00001
In7 -0.00052 -0.00066 -0.00016
In8 -0.00110 -0.00015 -0.00037
Te1 0.04070 -0.04233 -0.03858
Te2 0.00271 -0.00162 0.00491

Cl9 moved by -0.00111 0.00000 0.01496
Cl1 -0.00017 0.00071 0.00003
Cl2 -0.00173 0.00002 0.00076
Cl3 0.00026 -0.00001 -0.00040
Cl4 0.00044 0.00060 0.00020
Cl5 -0.00071 -0.00004 -0.00046
Cl6 -0.00065 -0.00002 -0.00016
Cl7 0.00026 -0.00002 0.00012
Cl8 0.00056 0.00000 0.00054
Cl9 0.04857 -0.04781 -0.04902
Cl10 -0.00296 0.00108 0.00162
Cl11 -0.00168 0.00397 0.00506
Cl12 -0.00106 0.00566 0.00851
Cl13 -0.00084 -0.00039 -0.00013
Cl14 -0.00084 -0.00034 -0.00044
Cl15 0.00024 0.00003 0.00000
Cl16 0.00006 0.00010 -0.00001
Cl17 -0.00071 0.00040 0.00045
Cl18 -0.00125 -0.00109 0.00012
Cl19 0.00037 0.00046 -0.00002
Cl20 0.00037 0.00031 0.00027
Cl21 -0.00074 0.00054 -0.00007
Cl22 -0.00084 0.00011 -0.00019
Cl23 0.00031 -0.00022 0.00031
Cl24 0.00024 -0.00010 -0.00065
Cl25 0.00021 -0.00008 0.00046
Cl26 0.00039 -0.00039 -0.00014
Cl27 -0.00067 0.00028 -0.00013
Cl28 -0.00090 0.00020 0.00021
Cl29 0.00317 0.00066 -0.00091
Cl30 0.00281 -0.00042 0.00015
Cl31 0.00260 -0.00436 -0.00362
Cl32 -0.00929 0.00058 0.00351
In1 0.00106 -0.00056 -0.00005
In2 0.00106 0.00054 -0.00020
In3 0.00101 0.00011 0.00053
In4 0.00109 0.00020 0.00036
In5 0.00056 0.00064 0.00017
In6 -0.00003 -0.00119 -0.00019
In7 0.00111 -0.00081 0.00036
In8 0.00077 -0.00018 -0.00047
Te1 -0.03964 0.04423 0.03848
Te2 -0.00281 -0.00336 -0.00497

Cl9 moved by 0.00000 -0.01500 0.00000
Cl1 0.00046 0.00047 0.00066
Cl2 0.00126 -0.00055 0.00087
Cl3 0.00079 -0.00033 -0.00046
Cl4 0.00088 0.00077 0.00022
Cl5 -0.00088 0.00000 -0.00089
Cl6 -0.00090 0.00021 -0.00034
Cl7 0.00165 0.00015 0.00041
Cl8 0.00132 -0.00026 0.00076
Cl9 -0.07039 0.09384 0.04405
Cl10 -0.00244 -0.00070 -0.00031
Cl11 0.00297 -0.00941 -0.00990
Cl12 -0.00374 0.00149 -0.00456
Cl13 0.00003 -0.00013 0.00009
Cl14 -0.00029 -0.00019 -0.00029
Cl15 0.00116 0.00068 -0.00024
Cl16 0.00110 0.00051 0.00009
Cl17 -0.00031 -0.00086 0.00041
Cl18 -0.00058 0.00062 -0.00029
Cl19 0.00056 0.00041 0.00019
Cl20 0.00095 -0.00036 0.00018
Cl21 0.00009 0.00022 -0.00002
Cl22 -0.00019 -0.00003 -0.00029
Cl23 0.00114 0.00004 0.00002
Cl24 0.00081 -0.00010 -0.00057
Cl25 0.00139 -0.00073 0.00033
Cl26 0.00070 -0.00017 0.00026
Cl27 -0.00011 0.00022 0.00008
Cl28 -0.00013 0.00029 -0.00001
Cl29 0.00109 -0.00116 -0.00023
Cl30 -0.00081 -0.00212 -0.00168
Cl31 0.00122 0.00165 0.00329
Cl32 -0.00321 0.01117 0.00114
In1 -0.00259 0.00148 -0.00104
In2 -0.00285 -0.00079 -0.00101
In3 -0.00054 0.00019 0.00041
In4 -0.00074 -0.00039 0.00045
In5 -0.00039 -0.00157 0.00086
In6 -0.00054 0.00002 0.00004
In7 -0.00127 -0.00030 -0.00031
In8 -0.00189 -0.00039 -0.00053
Te1 0.06791 -0.09228 -0.03832
Te2 0.00732 -0.00163 0.00648

Cl9 moved by 0.00000 0.01500 0.00000
Cl1 -0.00170 0.00082 -0.00116
Cl2 -0.00240 0.00037 0.00031
Cl3 0.00015 0.00018 -0.00039
Cl4 0.00038 0.00053 0.00028
Cl5 -0.00065 -0.00007 -0.00034
Cl6 -0.00059 -0.00013 -0.00009
Cl7 -0.00017 -0.00008 0.00003
Cl8 0.00022 0.00018 0.00046
Cl9 0.07144 -0.09082 -0.04295
Cl10 -0.00260 0.00084 0.00171
Cl11 -0.00378 0.00890 0.01004
Cl12 0.00466 -0.00013 0.00519
Cl13 -0.00109 -0.00049 -0.00014
Cl14 -0.00093 -0.00036 -0.00050
Cl15 0.00005 -0.00027 0.00000
Cl16 -0.00023 -0.00002 0.00001
Cl17 -0.00063 0.00071 0.00044
Cl18 -0.00067 -0.00110 -0.00003
Cl19 0.00036 0.00048 -0.00007
Cl20 0.00023 0.00054 0.00027
Cl21 -0.00101 0.00066 -0.00010
Cl22 -0.00099 0.00021 -0.00017
Cl23 0.00012 -0.00053 0.00028
Cl24 0.00028 -0.00008 -0.00061
Cl25 -0.00016 0.00018 0.00047
Cl26 0.00036 -0.00044 -0.00021
Cl27 -0.00076 0.00027 -0.00018
Cl28 -0.00107 0.00013 0.00024
Cl29 0.00395 0.00130 -0.00118
Cl30 0.00172 0.00159 0.00146
Cl31 -0.00211 -0.00029 -0.00399
Cl32 -0.00163 -0.01096 0.00011
In1 0.00189 -0.00128 0.00023
In2 0.00223 0.00096 0.00023
In3 0.00126 0.00000 0.00042
In4 0.00136 0.00051 0.00033
In5 0.00071 0.00120 -0.00001
In6 -0.00004 -0.00151 -0.00024
In7 0.00185 -0.00117 0.00050
In8 0.00155 0.00005 -0.00031
Te1 -0.06422 0.09257 0.03607
Te2 -0.00731 -0.00346 -0.00646

Cl9 moved by -0.01433 0.00443 -0.00001
Cl1 -0.00302 0.00095 -0.00240
Cl2 -0.00232 0.00055 0.00047
Cl3 0.00012 0.00008 -0.00040
Cl4 0.00022 0.00046 0.00022
Cl5 -0.00071 -0.00009 -0.00028
Cl6 -0.00059 -0.00013 -0.00013
Cl7 -0.00018 -0.00002 0.00003
Cl8 0.00015 0.00027 0.00053
Cl9 0.10344 -0.09222 -0.05047
Cl10 -0.00196 0.00035 0.00146
Cl11 -0.00315 0.00851 0.01028
Cl12 0.00780 -0.00304 0.00467
Cl13 -0.00118 -0.00046 -0.00018
Cl14 -0.00108 -0.00044 -0.00051
Cl15 -0.00023 -0.00027 0.00009
Cl16 -0.00024 0.00002 0.00000
Cl17 -0.00076 0.00067 0.00049
Cl18 -0.00175 -0.00182 0.00044
Cl19 0.00023 0.00041 -0.00010
Cl20 0.00016 0.00048 0.00034
Cl21 -0.00109 0.00070 -0.00014
Cl22 -0.00108 0.00015 -0.00016
Cl23 -0.00013 -0.00035 0.00037
Cl24 0.00006 -0.00013 -0.00070
Cl25 -0.00037 0.00034 0.00040
Cl26 0.00023 -0.00047 -0.00030
Cl27 -0.00091 0.00029 -0.00021
Cl28 -0.00124 0.00017 0.00029
Cl29 0.00423 0.00179 -0.00137
Cl30 0.00425 0.00046 0.00091
Cl31 -0.00369 0.00413 -0.00284
Cl32 -0.01042 -0.00249 0.00641
In1 0.00204 -0.00139 -0.00025
In2 0.00229 0.00053 0.00072
In3 0.00168 0.00026 0.00053
In4 0.00192 0.00054 0.00038
In5 0.00107 0.00152 0.00004
In6 0.00031 -0.00135 -0.00027
In7 0.00203 -0.00119 0.00048
In8 0.00188 -0.00027 -0.00036
Te1 -0.08815 0.08597 0.03861
Te2 -0.00985 -0.00342 -0.00710

Cl9 moved by 0.01433 -0.00443 0.00001
Cl1 0.00170 0.00035 0.00183
Cl2 0.00118 -0.00068 0.00073
Cl3 0.00081 -0.00024 -0.00044
Cl4 0.00103 0.00085 0.00028
Cl5 -0.00082 0.00001 -0.00095
Cl6 -0.00090 0.00020 -0.00030
Cl7 0.00166 0.00009 0.00040
Cl8 0.00138 -0.00035 0.00070
Cl9 -0.10310 0.09785 0.05272
Cl10 -0.00307 -0.00021 -0.00006
Cl11 0.00234 -0.00903 -0.01015
Cl12 -0.00693 0.00447 -0.00399
Cl13 0.00011 -0.00016 0.00013
Cl14 -0.00015 -0.00010 -0.00029
Cl15 0.00143 0.00069 -0.00032
Cl16 0.00112 0.00047 0.00010
Cl17 -0.00017 -0.00082 0.00035
Cl18 0.00046 0.00129 -0.00073
Cl19 0.00069 0.00047 0.00022
Cl20 0.00101 -0.00029 0.00012
Cl21 0.00017 0.00019 0.00001
Cl22 -0.00011 0.00003 -0.00030
Cl23 0.00139 -0.00014 -0.00007
Cl24 0.00103 -0.00004 -0.00047
Cl25 0.00159 -0.00088 0.00040
Cl26 0.00083 -0.00015 0.00034
Cl27 0.00003 0.00020 0.00011
Cl28 0.00003 0.00025 -0.00006
Cl29 0.00080 -0.00165 -0.00004
Cl30 -0.00338 -0.00083 -0.00112
Cl31 0.00298 -0.00298 0.00217
Cl32 0.00588 0.00254 -0.00539
In1 -0.00275 0.00156 -0.00059
In2 -0.00289 -0.00041 -0.00148
In3 -0.00094 -0.00007 0.00030
In4 -0.00129 -0.00042 0.00041
In5 -0.00073 -0.00184 0.00080
In6 -0.00089 -0.00012 0.00008
In7 -0.00144 -0.00027 -0.00028
In8 -0.00221 -0.00006 -0.00048
Te1 0.09223 -0.08816 -0.04183
Te2 0.00989 -0.00163 0.00715

Cl10 moved by 0.00111 0.00000 -0.01496
Cl1 -0.00026 0.00046 -0.00022
Cl2 -0.00032 -0.00007 0.00062
Cl3 0.00108 -0.00052 -0.00064
Cl4 0.00060 0.00044 0.00030
Cl5 -0.00031 0.00005 -0.00057
Cl6 -0.00057 0.00000 -0.00012
Cl7 0.00029 0.00025 -0.00017
Cl8 0.00196 0.00036 0.00069
Cl9 0.00283 -0.00097 -0.00154
Cl10 -0.04911 0.04787 0.04869
Cl11 0.00109 -0.00523 -0.00807
Cl12 0.00173 -0.00341 -0.00453
Cl13 -0.00015 -0.00008 -0.00006
Cl14 -0.00046 -0.00035 -0.00030
Cl15 0.00087 0.00018 -0.00016
Cl16 0.00070 0.00032 0.00007
Cl17 -0.00025 -0.00002 0.00037
Cl18 -0.00039 -0.00021 -0.00017
Cl19 0.00072 0.00053 0.00014
Cl20 0.00083 0.00011 0.00017
Cl21 -0.00012 0.00038 0.00001
Cl22 -0.00017 -0.00003 -0.00036
Cl23 0.00053 0.00001 0.00022
Cl24 0.00073 -0.00033 -0.00068
Cl25 0.00091 -0.00037 0.00050
Cl26 0.00079 -0.00038 0.00004
Cl27 -0.00027 0.00013 0.00001
Cl28 -0.00047 0.00039 0.00014
Cl29 0.00964 -0.00043 -0.00365
Cl30 -0.00265 0.00483 0.00308
Cl31 -0.00280 0.00092 -0.00059
Cl32 -0.00305 -0.00054 0.00082
In1 -0.00115 0.00020 -0.00034
In2 -0.00110 0.00012 -0.00060
In3 -0.00034 0.00099 0.00037
In4 0.00003 0.00031 0.00047
In5 -0.00062 -0.00021 0.00020
In6 -0.00108 -0.00091 -0.00005
In7 -0.00101 -0.00075 -0.00006
In8 -0.00108 -0.00107 -0.00075
Te1 0.00277 0.00244 0.00491
Te2 0.03963 -0.04542 -0.03821

Cl10 moved by -0.00111 0.00000 0.01496
Cl1 -0.00099 0.00084 -0.00028
Cl2 -0.00076 -0.00011 0.00056
Cl3 -0.00013 0.00035 -0.00022
Cl4 0.00065 0.00086 0.00021
Cl5 -0.00122 -0.00013 -0.00065
Cl6 -0.00091 0.00007 -0.00031
Cl7 0.00121 -0.00018 0.00061
Cl8 -0.00041 -0.00043 0.00054
Cl9 0.00196 0.00106 0.00031
Cl10 0.04536 -0.04923 -0.04749
Cl11 -0.00209 0.00514 0.00839
Cl12 -0.00081 0.00472 0.00514
Cl13 -0.00091 -0.00054 0.00001
Cl14 -0.00076 -0.00020 -0.00050
Cl15 0.00034 0.00024 -0.00008
Cl16 0.00019 0.00017 0.00003
Cl17 -0.00069 -0.00014 0.00048
Cl18 -0.00087 -0.00028 -0.00013
Cl19 0.00020 0.00035 -0.00002
Cl20 0.00035 0.00007 0.00029
Cl21 -0.00079 0.00051 -0.00012
Cl22 -0.00100 0.00021 -0.00010
Cl23 0.00073 -0.00050 0.00009
Cl24 0.00036 0.00015 -0.00050
Cl25 0.00032 -0.00018 0.00030
Cl26 0.00027 -0.00024 0.00000
Cl27 -0.00061 0.00036 -0.00012
Cl28 -0.00073 0.00004 0.00010
Cl29 -0.00477 0.00064 0.00227
Cl30 0.00347 -0.00523 -0.00329
Cl31 0.00187 0.00044 -0.00010
Cl32 -0.00176 0.00061 0.00041
In1 0.00042 0.00000 -0.00049
In2 0.00047 0.00000 -0.00019
In3 0.00104 -0.00078 0.00047
In4 0.00059 -0.00018 0.00031
In5 0.00095 -0.00013 0.00063
In6 0.00049 -0.00056 -0.00015
In7 0.00158 -0.00073 0.00028
In8 0.00074 0.00074 -0.00011
Te1 -0.00267 0.00062 -0.00485
Te2 -0.04067 0.04158 0.03829

Cl10 moved by 0.00000 -0.01500 0.00000
Cl1 0.00008 0.00020 -0.00026
Cl2 -0.00021 -0.00015 0.00070
Cl3 0.00162 -0.00114 -0.00082
Cl4 0.00051 0.00025 0.00032
Cl5 -0.00031 0.00024 -0.00057
Cl6 -0.00043 0.00010 -0.00011
Cl7 0.00147 0.00071 0.00071
Cl8 0.00104 0.00005 0.00126
Cl9 0.00246 -0.00074 -0.00163
Cl10 -0.07151 0.09110 0.04298
Cl11 -0.00465 0.00056 -0.00492
Cl12 0.00388 -0.00832 -0.00954
Cl13 0.00019 0.00020 -0.00003
Cl14 -0.00036 -0.00048 -0.00018
Cl15 0.00113 0.00022 -0.00025
Cl16 0.00091 0.00033 0.00011
Cl17 -0.00024 -0.00012 0.00039
Cl18 0.00001 -0.00023 -0.00030
Cl19 0.00088 0.00061 0.00018
Cl20 0.00093 0.00010 0.00016
Cl21 0.00011 0.00036 0.00001
Cl22 0.00015 -0.00020 -0.00045
Cl23 0.00040 0.00027 0.00030
Cl24 0.00066 -0.00043 -0.00086
Cl25 0.00112 -0.00049 0.00056
Cl26 0.00094 -0.00036 0.00011
Cl27 -0.00022 0.00007 0.00005
Cl28 -0.00042 0.00053 0.00015
Cl29 0.00180 0.01094 -0.00023
Cl30 0.00212 0.00069 0.00359
Cl31 -0.00178 -0.00111 -0.00186
Cl32 -0.00382 -0.00120 0.00110
In1 -0.00163 0.00061 -0.00031
In2 -0.00183 0.00044 -0.00073
In3 -0.00078 0.00193 0.00055
In4 0.00004 0.00045 0.00051
In5 -0.00121 -0.00056 0.00024
In6 -0.00140 -0.00110 -0.00006
In7 -0.00217 -0.00092 -0.00040
In8 -0.00168 -0.00196 -0.00084
Te1 0.00736 0.00253 0.00640
Te2 0.06485 -0.09397 -0.03603

Cl10 moved by 0.00000 0.01500 0.00000
Cl1 -0.00133 0.00110 -0.00025
Cl2 -0.00088 -0.00003 0.00048
Cl3 -0.00065 0.00098 -0.00004
Cl4 0.00074 0.00105 0.00019
Cl5 -0.00122 -0.00032 -0.00066
Cl6 -0.00106 -0.00003 -0.00032
Cl7 0.00000 -0.00063 -0.00029
Cl8 0.00047 -0.00012 -0.00004
Cl9 0.00235 0.00080 0.00040
Cl10 0.07030 -0.09396 -0.04391
Cl11 0.00378 -0.00096 0.00516
Cl12 -0.00303 0.00979 0.01028
Cl13 -0.00125 -0.00082 -0.00002
Cl14 -0.00086 -0.00007 -0.00062
Cl15 0.00007 0.00020 0.00001
Cl16 -0.00003 0.00016 -0.00001
Cl17 -0.00069 -0.00004 0.00045
Cl18 -0.00127 -0.00026 0.00000
Cl19 0.00004 0.00027 -0.00005
Cl20 0.00025 0.00008 0.00030
Cl21 -0.00104 0.00053 -0.00013
Cl22 -0.00132 0.00039 -0.00001
Cl23 0.00086 -0.00077 0.00000
Cl24 0.00043 0.00025 -0.00032
Cl25 0.00010 -0.00005 0.00024
Cl26 0.00013 -0.00026 -0.00006
Cl27 -0.00065 0.00042 -0.00016
Cl28 -0.00079 -0.00011 0.00008
Cl29 0.00328 -0.01094 -0.00120
Cl30 -0.00126 -0.00109 -0.00377
Cl31 0.00083 0.00260 0.00119
Cl32 -0.00098 0.00126 0.00013
In1 0.00090 -0.00042 -0.00052
In2 0.00121 -0.00031 -0.00005
In3 0.00148 -0.00173 0.00028
In4 0.00058 -0.00031 0.00027
In5 0.00154 0.00023 0.00060
In6 0.00081 -0.00037 -0.00013
In7 0.00276 -0.00059 0.00060
In8 0.00137 0.00163 0.00003
Te1 -0.00737 0.00063 -0.00643
Te2 -0.06858 0.09181 0.03830

Cl10 moved by -0.01433 0.00443 -0.00001
Cl1 -0.00135 0.00108 -0.00023
Cl2 -0.00089 -0.00006 0.00051
Cl3 -0.00058 0.00087 -0.00017
Cl4 0.00065 0.00098 0.00020
Cl5 -0.00159 -0.00030 -0.00075
Cl6 -0.00119 0.00004 -0.00040
Cl7 -0.00124 -0.00065 -0.00160
Cl8 -0.00166 -0.00077 0.00068
Cl9 0.00296 0.00034 0.00016
Cl10 0.10407 -0.09783 -0.05295
Cl11 0.00697 -0.00392 0.00456
Cl12 -0.00242 0.00946 0.01056
Cl13 -0.00150 -0.00094 0.00003
Cl14 -0.00092 -0.00014 -0.00061
Cl15 -0.00003 0.00028 0.00002
Cl16 -0.00010 0.00015 -0.00005
Cl17 -0.00086 -0.00022 0.00051
Cl18 -0.00133 -0.00010 0.00001
Cl19 -0.00012 0.00021 -0.00007
Cl20 0.00011 0.00001 0.00034
Cl21 -0.00114 0.00061 -0.00014
Cl22 -0.00140 0.00055 -0.00005
Cl23 0.00079 -0.00081 0.00007
Cl24 0.00033 0.00022 -0.00039
Cl25 0.00002 -0.00006 0.00019
Cl26 -0.00003 -0.00019 -0.00005
Cl27 -0.00076 0.00043 -0.00020
Cl28 -0.00090 -0.00018 0.00011
Cl29 -0.00610 -0.00244 0.00552
Cl30 -0.00303 0.00351 -0.00274
Cl31 0.00338 0.00129 0.00069
Cl32 -0.00069 0.00176 -0.00006
In1 0.00117 -0.00016 -0.00057
In2 0.00138 -0.00042 -0.00006
In3 0.00158 -0.00151 0.00045
In4 0.00090 -0.00015 0.00024
In5 0.00200 -0.00001 0.00077
In6 0.00137 -0.00022 -0.00010
In7 0.00293 -0.00104 0.00095
In8 0.00191 0.00169 0.00004
Te1 -0.00996 0.00058 -0.00711
Te2 -0.09273 0.08803 0.04169

Cl10 moved by 0.01433 -0.00443 0.00001
Cl1 0.00010 0.00022 -0.00027
Cl2 -0.00019 -0.00012 0.00067
Cl3 0.00155 -0.00106 -0.00069
Cl4 0.00060 0.00032 0.00030
Cl5 0.00006 0.00022 -0.00048
Cl6 -0.00029 0.00003 -0.00003
Cl7 0.00278 0.00073 0.00210
Cl8 0.00326 0.00072 0.00053
Cl9 0.00184 -0.00027 -0.00139
Cl10 -0.10463 0.09233 0.05088
Cl11 -0.00780 0.00344 -0.00436
Cl12 0.00327 -0.00799 -0.00981
Cl13 0.00045 0.00034 -0.00008
Cl14 -0.00030 -0.00041 -0.00019
Cl15 0.00124 0.00014 -0.00026
Cl16 0.00098 0.00034 0.00015
Cl17 -0.00007 0.00006 0.00034
Cl18 0.00007 -0.00038 -0.00032
Cl19 0.00104 0.00067 0.00020
Cl20 0.00107 0.00017 0.00012
Cl21 0.00023 0.00027 0.00002
Cl22 0.00023 -0.00038 -0.00040
Cl23 0.00047 0.00032 0.00023
Cl24 0.00075 -0.00040 -0.00079
Cl25 0.00120 -0.00049 0.00061
Cl26 0.00110 -0.00043 0.00010
Cl27 -0.00012 0.00006 0.00010
Cl28 -0.00030 0.00060 0.00013
Cl29 0.01086 0.00261 -0.00670
Cl30 0.00371 -0.00371 0.00252
Cl31 -0.00429 0.00004 -0.00136
Cl32 -0.00412 -0.00169 0.00129
In1 -0.00191 0.00035 -0.00027
In2 -0.00202 0.00055 -0.00072
In3 -0.00085 0.00172 0.00038
In4 -0.00028 0.00027 0.00054
In5 -0.00168 -0.00033 0.00007
In6 -0.00197 -0.00124 -0.00010
In7 -0.00237 -0.00042 -0.00077
In8 -0.00226 -0.00205 -0.00089
Te1 0.00992 0.00255 0.00706
Te2 0.08864 -0.08771 -0.03847

Cl11 moved by 0.00111 0.00000 -0.01496
Cl1 -0.00066 0.00068 -0.00008
Cl2 -0.00017 -0.00007 0.00070
Cl3 0.00048 0.00009 -0.00047
Cl4 0.00050 0.00053 0.00036
Cl5 -0.00161 -0.00022 -0.00125
Cl6 -0.00132 0.00021 -0.00047
Cl7 0.00138 -0.00036 0.00020
Cl8 -0.00039 0.00015 -0.00055
Cl9 0.01010 -0.01012 -0.00504
Cl10 0.00009 -0.00473 -0.00755
Cl11 0.02903 -0.00027 0.06193
Cl12 0.00070 0.00545 0.00716
Cl13 -0.00083 -0.00032 -0.00009
Cl14 -0.00081 -0.00039 -0.00044
Cl15 0.00028 0.00055 -0.00007
Cl16 0.00033 0.00030 -0.00006
Cl17 -0.00080 -0.00064 0.00052
Cl18 -0.00081 0.00040 -0.00012
Cl19 -0.00009 0.00017 0.00005
Cl20 0.00029 -0.00023 0.00031
Cl21 -0.00095 0.00077 -0.00004
Cl22 -0.00073 0.00022 -0.00021
Cl23 0.00065 -0.00029 0.00015
Cl24 0.00044 -0.00021 -0.00067
Cl25 0.00050 -0.00031 0.00023
Cl26 0.00009 -0.00011 0.00003
Cl27 -0.00066 0.00021 -0.00020
Cl28 -0.00109 -0.00004 0.00023
Cl29 0.00112 -0.00351 0.00265
Cl30 -0.00958 0.00409 -0.02754
Cl31 0.00077 0.00396 -0.00464
Cl32 -0.00206 0.00153 0.00055
In1 -0.00004 0.00076 -0.00072
In2 -0.00006 -0.00076 -0.00044
In3 0.00084 0.00022 0.00048
In4 0.00115 0.00090 0.00035
In5 0.00161 -0.00090 0.00097
In6 0.00127 0.00004 0.00012
In7 0.00138 -0.00164 0.00016
In8 0.00112 -0.00025 0.00003
Te1 -0.01357 0.00478 0.00303
Te2 -0.01789 -0.00065 -0.02961

Cl11 moved by -0.00111 0.00000 0.01496
Cl1 -0.00060 0.00062 -0.00042
Cl2 -0.00092 -0.00010 0.00048
Cl3 0.00045 -0.00024 -0.00038
Cl4 0.00075 0.00077 0.00015
Cl5 0.00007 0.00013 0.00002
Cl6 -0.00017 -0.00013 0.00003
Cl7 0.00008 0.00044 0.00024
Cl8 0.00196 -0.00023 0.00181
Cl9 -0.00534 0.01025 0.00385
Cl10 -0.00517 0.00470 0.00876
Cl11 -0.02800 0.00011 -0.05934
Cl12 0.00022 -0.00408 -0.00649
Cl13 -0.00024 -0.00030 0.00004
Cl14 -0.00041 -0.00015 -0.00036
Cl15 0.00092 -0.00013 -0.00016
Cl16 0.00055 0.00019 0.00016
Cl17 -0.00014 0.00048 0.00033
Cl18 -0.00046 -0.00088 -0.00019
Cl19 0.00100 0.00071 0.00007
Cl20 0.00089 0.00041 0.00014
Cl21 0.00003 0.00011 -0.00008
Cl22 -0.00045 -0.00004 -0.00025
Cl23 0.00059 -0.00022 0.00017
Cl24 0.00065 0.00003 -0.00051
Cl25 0.00072 -0.00023 0.00056
Cl26 0.00097 -0.00051 0.00001
Cl27 -0.00022 0.00028 0.00009
Cl28 -0.00012 0.00047 0.00001
Cl29 0.00390 0.00358 -0.00397
Cl30 0.01026 -0.00440 0.02699
Cl31 -0.00178 -0.00253 0.00396
Cl32 -0.00268 -0.00142 0.00064
In1 -0.00067 -0.00058 -0.00011
In2 -0.00055 0.00088 -0.00034
In3 -0.00011 -0.00003 0.00035
In4 -0.00051 -0.00075 0.00042
In5 -0.00125 0.00056 -0.00013
In6 -0.00183 -0.00150 -0.00032
In7 -0.00079 0.00017 0.00006
In8 -0.00142 -0.00008 -0.00090
Te1 0.01354 -0.00182 -0.00282
Te2 0.01634 -0.00451 0.02742

Cl11 moved by 0.00000 -0.01500 0.00000
Cl1 -0.00032 0.00051 -0.00011
Cl2 0.00009 -0.00007 0.00075
Cl3 0.00060 -0.00039 -0.00048
Cl4 0.00057 0.00057 0.00021
Cl5 -0.00087 0.00004 -0.00077
Cl6 -0.00086 0.00015 -0.00036
Cl7 0.00353 -0.00032 -0.00005
Cl8 0.00085 0.00003 0.00068
Cl9 0.00868 -0.00902 -0.00426
Cl10 -0.00614 0.00082 -0.00484
Cl11 -0.01737 0.02628 -0.00152
Cl12 0.00006 0.00389 0.00500
Cl13 -0.00020 -0.00005 0.00003
Cl14 -0.00061 -0.00037 -0.00033
Cl15 0.00081 0.00037 -0.00018
Cl16 0.00071 0.00034 0.00008
Cl17 -0.00047 -0.00042 0.00046
Cl18 -0.00035 0.00012 -0.00024
Cl19 0.00047 0.00043 0.00011
Cl20 0.00067 -0.00010 0.00023
Cl21 -0.00017 0.00037 -0.00018
Cl22 -0.00037 -0.00018 -0.00023
Cl23 -0.00029 -0.00043 0.00046
Cl24 0.00048 -0.00017 -0.00070
Cl25 0.00089 -0.00044 0.00036
Cl26 0.00054 -0.00022 0.00010
Cl27 -0.00045 0.00020 -0.00004
Cl28 -0.00062 0.00040 0.00016
Cl29 -0.00160 0.00096 -0.00608
Cl30 -0.00072 0.00324 -0.00429
Cl31 -0.00144 0.00385 -0.00364
Cl32 -0.00253 -0.00176 0.00040
In1 -0.00109 0.00071 -0.00072
In2 -0.00124 -0.00021 -0.00051
In3 0.00029 0.00079 0.00049
In4 0.00042 0.00008 0.00047
In5 0.00003 -0.00081 0.00056
In6 -0.00023 -0.00055 0.00006
In7 -0.00064 -0.00061 -0.00060
In8 -0.00101 -0.00140 -0.00030
Te1 0.00473 -0.00664 0.00013
Te2 0.01521 -0.02002 0.01969

Cl11 moved by 0.00000 0.01500 0.00000
Cl1 -0.00094 0.00079 -0.00040
Cl2 -0.00118 -0.00010 0.00043
Cl3 0.00034 0.00023 -0.00037
Cl4 0.00068 0.00073 0.00030
Cl5 -0.00065 -0.00012 -0.00045
Cl6 -0.00062 -0.00008 -0.00007
Cl7 -0.00200 0.00039 0.00047
Cl8 0.00069 -0.00012 0.00055
Cl9 -0.00402 0.00928 0.00311
Cl10 0.00109 -0.00070 0.00609
Cl11 0.01680 -0.02695 0.00139
Cl12 0.00082 -0.00256 -0.00438
Cl13 -0.00086 -0.00057 -0.00007
Cl14 -0.00061 -0.00017 -0.00047
Cl15 0.00040 0.00005 -0.00005
Cl16 0.00016 0.00015 0.00002
Cl17 -0.00047 0.00027 0.00039
Cl18 -0.00091 -0.00062 -0.00007
Cl19 0.00045 0.00046 0.00001
Cl20 0.00051 0.00028 0.00022
Cl21 -0.00074 0.00051 0.00006
Cl22 -0.00080 0.00036 -0.00023
Cl23 0.00158 -0.00005 -0.00016
Cl24 0.00061 -0.00001 -0.00047
Cl25 0.00034 -0.00011 0.00044
Cl26 0.00052 -0.00040 -0.00005
Cl27 -0.00043 0.00029 -0.00006
Cl28 -0.00058 0.00002 0.00007
Cl29 0.00650 -0.00082 0.00461
Cl30 0.00171 -0.00372 0.00440
Cl31 0.00052 -0.00252 0.00298
Cl32 -0.00232 0.00194 0.00087
In1 0.00038 -0.00053 -0.00011
In2 0.00062 0.00035 -0.00027
In3 0.00042 -0.00060 0.00034
In4 0.00020 0.00005 0.00031
In5 0.00030 0.00048 0.00027
In6 -0.00036 -0.00092 -0.00025
In7 0.00122 -0.00085 0.00080
In8 0.00067 0.00105 -0.00055
Te1 -0.00491 0.01010 0.00000
Te2 -0.01513 0.01474 -0.01963

Cl11 moved by -0.01433 0.00443 -0.00001
Cl1 -0.00108 0.00083 -0.00033
Cl2 -0.00121 -0.00014 0.00047
Cl3 0.00028 0.00040 -0.00043
Cl4 0.00064 0.00063 0.00050
Cl5 -0.00132 -0.00024 -0.00087
Cl6 -0.00122 0.00011 -0.00038
Cl7 -0.00418 0.00161 0.00071
Cl8 -0.00034 0.00003 -0.00045
Cl9 -0.00126 0.00600 0.00154
Cl10 0.00471 -0.00422 0.00427
Cl11 0.06088 -0.02463 0.03246
Cl12 0.00142 -0.00055 -0.00071
Cl13 -0.00119 -0.00058 -0.00020
Cl14 -0.00081 -0.00030 -0.00051
Cl15 0.00005 0.00027 0.00001
Cl16 -0.00007 0.00013 -0.00010
Cl17 -0.00083 -0.00010 0.00047
Cl18 -0.00115 -0.00019 0.00000
Cl19 -0.00005 0.00024 -0.00002
Cl20 0.00014 0.00006 0.00031
Cl21 -0.00118 0.00080 0.00011
Cl22 -0.00102 0.00051 -0.00022
Cl23 -0.00079 -0.00198 0.00084
Cl24 0.00063 -0.00022 -0.00059
Cl25 0.00010 -0.00008 0.00031
Cl26 0.00004 -0.00020 -0.00009
Cl27 -0.00077 0.00013 -0.00037
Cl28 -0.00129 -0.00004 0.00036
Cl29 0.00082 -0.00183 -0.00230
Cl30 -0.00456 -0.00006 -0.00871
Cl31 0.00512 0.00064 0.00217
Cl32 0.00109 0.00178 -0.00134
In1 0.00109 -0.00007 -0.00019
In2 0.00128 -0.00012 -0.00031
In3 0.00090 -0.00043 0.00046
In4 0.00126 0.00144 -0.00006
In5 0.00174 -0.00007 0.00060
In6 0.00115 -0.00044 0.00004
In7 0.00219 -0.00150 0.00111
In8 0.00220 0.00065 -0.00047
Te1 -0.02406 0.01394 0.00581
Te2 -0.03934 0.00781 -0.03390

Cl11 moved by 0.01433 -0.00443 0.00001
Cl1 -0.00017 0.00048 -0.00017
Cl2 0.00013 -0.00004 0.00071
Cl3 0.00066 -0.00056 -0.00042
Cl4 0.00061 0.00068 0.00000
Cl5 -0.00021 0.00016 -0.00035
Cl6 -0.00026 -0.00004 -0.00005
Cl7 0.00587 -0.00163 -0.00032
Cl8 0.00191 -0.00011 0.00172
Cl9 0.00599 -0.00585 -0.00275
Cl10 -0.00971 0.00428 -0.00291
Cl11 -0.06112 0.02375 -0.03135
Cl12 -0.00058 0.00196 0.00136
Cl13 0.00014 -0.00003 0.00016
Cl14 -0.00042 -0.00025 -0.00028
Cl15 0.00116 0.00015 -0.00025
Cl16 0.00096 0.00036 0.00020
Cl17 -0.00010 -0.00005 0.00038
Cl18 -0.00011 -0.00030 -0.00031
Cl19 0.00097 0.00064 0.00014
Cl20 0.00105 0.00012 0.00015
Cl21 0.00027 0.00008 -0.00023
Cl22 -0.00015 -0.00034 -0.00023
Cl23 0.00209 0.00153 -0.00055
Cl24 0.00046 0.00004 -0.00059
Cl25 0.00112 -0.00046 0.00049
Cl26 0.00102 -0.00042 0.00014
Cl27 -0.00011 0.00036 0.00027
Cl28 0.00009 0.00046 -0.00013
Cl29 0.00416 0.00193 0.00083
Cl30 0.00538 -0.00033 0.00855
Cl31 -0.00601 0.00070 -0.00280
Cl32 -0.00586 -0.00173 0.00254
In1 -0.00183 0.00025 -0.00064
In2 -0.00192 0.00025 -0.00047
In3 -0.00017 0.00063 0.00037
In4 -0.00064 -0.00134 0.00085
In5 -0.00143 -0.00027 0.00024
In6 -0.00175 -0.00103 -0.00024
In7 -0.00162 0.00005 -0.00093
In8 -0.00256 -0.00100 -0.00037
Te1 0.02365 -0.01008 -0.00548
Te2 0.03904 -0.01303 0.03274

Cl12 moved by 0.00111 0.00000 -0.01496
Cl1 -0.00018 0.00052 -0.00015
Cl2 -0.00040 0.00008 0.00059
Cl3 0.00066 -0.00042 -0.00057
Cl4 0.00013 0.00024 0.00021
Cl5 -0.00092 -0.00025 -0.00060
Cl6 -0.00077 -0.00010 -0.00031
Cl7 0.00072 0.00030 0.00022
Cl8 0.00062 0.00031 0.00080
Cl9 0.00497 -0.00444 -0.00868
Cl10 0.00523 -0.01010 -0.00367
Cl11 -0.00015 0.00450 0.00693
Cl12 0.02972 0.00007 0.06053
Cl13 -0.00076 -0.00014 -0.00017
Cl14 -0.00100 -0.00056 -0.00042
Cl15 0.00020 0.00030 0.00002
Cl16 0.00018 0.00038 -0.00006
Cl17 -0.00056 -0.00023 0.00042
Cl18 -0.00337 -0.00008 -0.00128
Cl19 0.00011 0.00025 -0.00005
Cl20 0.00040 0.00003 0.00029
Cl21 -0.00068 0.00060 -0.00014
Cl22 -0.00068 -0.00003 -0.00024
Cl23 -0.00071 0.00006 0.00019
Cl24 0.00021 -0.00027 -0.00082
Cl25 0.00042 -0.00018 0.00029
Cl26 0.00015 -0.00036 -0.00003
Cl27 -0.00084 0.00021 -0.00014
Cl28 -0.00108 0.00033 0.00029
Cl29 0.00282 0.00147 -0.00073
Cl30 0.00165 0.00299 -0.00441
Cl31 -0.01010 0.00486 -0.02713
Cl32 -0.00367 -0.00343 0.00398
In1 0.00018 -0.00024 -0.00058
In2 0.00076 -0.00106 -0.00046
In3 0.00122 0.00124 0.00055
In4 0.00187 0.00072 0.00053
In5 0.00164 0.00058 0.00058
In6 0.00061 0.00004 -0.00020
In7 0.00060 -0.00122 0.00000
In8 0.00082 -0.00143 -0.00058
Te1 -0.01650 0.00339 -0.02794
Te2 -0.01353 0.00106 0.00296

Cl12 moved by -0.00111 0.00000 0.01496
Cl1 -0.00106 0.00077 -0.00037
Cl2 -0.00069 -0.00025 0.00058
Cl3 0.00028 0.00026 -0.00028
Cl4 0.00113 0.00107 0.00029
Cl5 -0.00059 0.00019 -0.00063
Cl6 -0.00072 0.00017 -0.00013
Cl7 0.00077 -0.00023 0.00022
Cl8 0.00092 -0.00040 0.00043
Cl9 -0.00011 0.00467 0.00764
Cl10 -0.01021 0.01018 0.00504
Cl11 -0.00073 -0.00491 -0.00672
Cl12 -0.03068 0.00102 -0.06221
Cl13 -0.00030 -0.00047 0.00013
Cl14 -0.00022 0.00002 -0.00037
Cl15 0.00101 0.00012 -0.00026
Cl16 0.00070 0.00011 0.00016
Cl17 -0.00037 0.00008 0.00042
Cl18 0.00204 -0.00041 0.00095
Cl19 0.00081 0.00064 0.00018
Cl20 0.00078 0.00015 0.00017
Cl21 -0.00023 0.00028 0.00002
Cl22 -0.00049 0.00021 -0.00021
Cl23 0.00198 -0.00055 0.00012
Cl24 0.00088 0.00009 -0.00036
Cl25 0.00081 -0.00037 0.00051
Cl26 0.00091 -0.00026 0.00008
Cl27 -0.00003 0.00028 0.00004
Cl28 -0.00011 0.00009 -0.00006
Cl29 0.00215 -0.00137 -0.00063
Cl30 -0.00068 -0.00346 0.00421
Cl31 0.00937 -0.00358 0.02679
Cl32 -0.00112 0.00358 -0.00284
In1 -0.00092 0.00044 -0.00024
In2 -0.00139 0.00118 -0.00034
In3 -0.00051 -0.00105 0.00028
In4 -0.00127 -0.00061 0.00025
In5 -0.00131 -0.00091 0.00023
In6 -0.00122 -0.00153 0.00002
In7 -0.00003 -0.00024 0.00020
In8 -0.00118 0.00110 -0.00027
Te1 0.01806 -0.00015 0.03012
Te2 0.01356 -0.00595 -0.00316

Cl12 moved by 0.00000 -0.01500 0.00000
Cl1 0.00136 -0.00070 -0.00068
Cl2 -0.00048 -0.00010 0.00065
Cl3 0.00091 -0.00044 -0.00060
Cl4 0.00051 0.00052 0.00012
Cl5 -0.00170 -0.00063 -0.00053
Cl6 -0.00078 0.00018 -0.00027
Cl7 0.00108 0.00025 0.00035
Cl8 0.00108 0.00001 0.00081
Cl9 -0.00127 0.00085 -0.00595
Cl10 0.00389 -0.00908 -0.00294
Cl11 -0.00074 0.00303 0.00489
Cl12 -0.01576 0.02689 -0.00117
Cl13 -0.00028 -0.00013 -0.00004
Cl14 -0.00059 -0.00039 -0.00031
Cl15 0.00079 0.00046 -0.00015
Cl16 0.00074 0.00036 -0.00010
Cl17 -0.00053 -0.00054 0.00046
Cl18 -0.00060 0.00019 -0.00028
Cl19 0.00041 0.00041 0.00007
Cl20 0.00063 -0.00009 0.00022
Cl21 -0.00021 0.00039 -0.00003
Cl22 -0.00033 -0.00003 -0.00031
Cl23 0.00051 0.00007 0.00016
Cl24 0.00049 -0.00020 -0.00069
Cl25 0.00103 -0.00053 0.00056
Cl26 0.00051 -0.00021 0.00013
Cl27 -0.00041 0.00022 -0.00001
Cl28 -0.00055 0.00034 0.00012
Cl29 0.00246 -0.00184 -0.00097
Cl30 -0.00051 0.00300 -0.00344
Cl31 -0.00164 0.00411 -0.00481
Cl32 -0.00635 0.00100 -0.00470
In1 -0.00115 0.00125 -0.00016
In2 -0.00120 -0.00015 -0.00097
In3 0.00015 0.00087 0.00054
In4 0.00039 0.00005 0.00054
In5 0.00004 -0.00088 0.00055
In6 -0.00021 -0.00045 -0.00002
In7 -0.00061 -0.00078 -0.00007
In8 -0.00078 -0.00085 -0.00062
Te1 0.01521 -0.01591 0.01943
Te2 0.00451 -0.01053 0.00021

Cl12 moved by 0.00000 0.01500 0.00000
Cl1 -0.00266 0.00203 0.00019
Cl2 -0.00061 -0.00008 0.00053
Cl3 0.00003 0.00028 -0.00025
Cl4 0.00075 0.00077 0.00038
Cl5 0.00014 0.00054 -0.00069
Cl6 -0.00070 -0.00011 -0.00017
Cl7 0.00041 -0.00017 0.00009
Cl8 0.00045 -0.00009 0.00042
Cl9 0.00609 -0.00077 0.00488
Cl10 -0.00878 0.00903 0.00427
Cl11 -0.00010 -0.00342 -0.00462
Cl12 0.01639 -0.02529 0.00217
Cl13 -0.00078 -0.00049 -0.00001
Cl14 -0.00063 -0.00016 -0.00049
Cl15 0.00042 -0.00004 -0.00008
Cl16 0.00014 0.00013 0.00020
Cl17 -0.00041 0.00039 0.00039
Cl18 -0.00068 -0.00068 -0.00002
Cl19 0.00050 0.00047 0.00006
Cl20 0.00055 0.00027 0.00023
Cl21 -0.00071 0.00049 -0.00009
Cl22 -0.00085 0.00021 -0.00014
Cl23 0.00074 -0.00056 0.00014
Cl24 0.00060 0.00002 -0.00049
Cl25 0.00019 -0.00002 0.00023
Cl26 0.00055 -0.00041 -0.00009
Cl27 -0.00047 0.00027 -0.00009
Cl28 -0.00066 0.00008 0.00011
Cl29 0.00262 0.00188 -0.00048
Cl30 0.00139 -0.00337 0.00322
Cl31 0.00060 -0.00268 0.00382
Cl32 0.00168 -0.00093 0.00599
In1 0.00043 -0.00107 -0.00068
In2 0.00058 0.00027 0.00018
In3 0.00059 -0.00066 0.00029
In4 0.00025 0.00008 0.00025
In5 0.00029 0.00055 0.00028
In6 -0.00038 -0.00102 -0.00017
In7 0.00119 -0.00068 0.00026
In8 0.00046 0.00049 -0.00022
Te1 -0.01529 0.01927 -0.01948
Te2 -0.00434 0.00515 -0.00033

Cl12 moved by -0.01433 0.00443 -0.00001
Cl1 -0.00388 0.00310 0.00073
Cl2 -0.00056 0.00004 0.00054
Cl3 -0.00007 0.00007 -0.00028
Cl4 0.00019 0.00048 0.00017
Cl5 -0.00233 -0.00150 -0.00004
Cl6 -0.00062 -0.00018 -0.00015
Cl7 0.00028 -0.00005 0.00006
Cl8 0.00020 0.00017 0.00052
Cl9 0.00960 -0.00418 0.00297
Cl10 -0.00617 0.00601 0.00284
Cl11 0.00058 -0.00154 -0.00099
Cl12 0.06068 -0.02214 0.03347
Cl13 -0.00108 -0.00043 -0.00014
Cl14 -0.00110 -0.00041 -0.00056
Cl15 0.00005 0.00010 0.00002
Cl16 -0.00016 0.00014 0.00017
Cl17 -0.00042 0.00020 0.00037
Cl18 -0.00313 -0.00056 -0.00161
Cl19 -0.00013 0.00017 -0.00028
Cl20 0.00036 0.00020 0.00030
Cl21 -0.00101 0.00063 -0.00019
Cl22 -0.00110 0.00013 -0.00010
Cl23 -0.00020 -0.00031 0.00019
Cl24 0.00021 -0.00005 -0.00064
Cl25 -0.00017 0.00013 0.00001
Cl26 0.00009 -0.00034 0.00003
Cl27 -0.00090 0.00031 -0.00017
Cl28 -0.00115 0.00018 0.00025
Cl29 0.00598 0.00187 -0.00260
Cl30 0.00598 -0.00020 0.00247
Cl31 -0.00524 0.00074 -0.00880
Cl32 -0.00403 -0.00183 -0.00089
In1 0.00115 -0.00148 -0.00101
In2 0.00148 -0.00043 0.00033
In3 0.00176 0.00008 0.00038
In4 0.00181 0.00042 0.00050
In5 0.00157 0.00087 0.00090
In6 0.00077 0.00018 -0.00075
In7 0.00189 -0.00093 0.00020
In8 0.00155 -0.00031 -0.00027
Te1 -0.03953 0.01220 -0.03317
Te2 -0.02320 0.00847 0.00521

Cl12 moved by 0.01433 -0.00443 0.00001
Cl1 0.00249 -0.00169 -0.00118
Cl2 -0.00053 -0.00021 0.00064
Cl3 0.00101 -0.00023 -0.00057
Cl4 0.00106 0.00081 0.00033
Cl5 0.00077 0.00139 -0.00117
Cl6 -0.00087 0.00026 -0.00028
Cl7 0.00120 0.00013 0.00037
Cl8 0.00133 -0.00025 0.00071
Cl9 -0.00482 0.00433 -0.00416
Cl10 0.00120 -0.00594 -0.00145
Cl11 -0.00138 0.00108 0.00122
Cl12 -0.06044 0.02400 -0.03368
Cl13 0.00002 -0.00018 0.00009
Cl14 -0.00013 -0.00013 -0.00024
Cl15 0.00115 0.00032 -0.00025
Cl16 0.00103 0.00034 -0.00007
Cl17 -0.00051 -0.00035 0.00047
Cl18 0.00180 0.00006 0.00124
Cl19 0.00103 0.00071 0.00040
Cl20 0.00082 -0.00002 0.00015
Cl21 0.00009 0.00026 0.00007
Cl22 -0.00009 0.00005 -0.00035
Cl23 0.00145 -0.00018 0.00012
Cl24 0.00088 -0.00013 -0.00054
Cl25 0.00137 -0.00067 0.00078
Cl26 0.00096 -0.00028 0.00002
Cl27 0.00001 0.00018 0.00007
Cl28 -0.00007 0.00024 -0.00002
Cl29 -0.00097 -0.00172 0.00122
Cl30 -0.00513 -0.00019 -0.00272
Cl31 0.00438 0.00061 0.00809
Cl32 -0.00072 0.00193 0.00218
In1 -0.00186 0.00164 0.00016
In2 -0.00208 0.00055 -0.00110
In3 -0.00102 0.00011 0.00046
In4 -0.00116 -0.00029 0.00029
In5 -0.00122 -0.00119 -0.00006
In6 -0.00134 -0.00163 0.00054
In7 -0.00130 -0.00054 -0.00001
In8 -0.00187 -0.00003 -0.00057
Te1 0.03983 -0.00889 0.03434
Te2 0.02362 -0.01426 -0.00554

Cl13 moved by 0.00111 0.00000 -0.01496
Cl1 -0.00066 0.00063 -0.00014
Cl2 -0.00071 -0.00026 0.00050
Cl3 0.00044 -0.00001 -0.00028
Cl4 0.00045 0.00110 -0.00016
Cl5 -0.00073 0.00003 -0.00063
Cl6 -0.00078 0.00003 -0.00029
Cl7 -0.00498 -0.00569 0.00438
Cl8 0.00743 -0.00150 -0.00560
Cl9 0.00231 0.00011 -0.00054
Cl10 -0.00239 0.00001 0.00065
Cl11 -0.00056 -0.00018 0.00005
Cl12 0.00037 0.00065 0.00020
Cl13 0.01459 -0.01838 0.08068
Cl14 -0.00051 0.00055 -0.00076
Cl15 0.00054 0.00043 -0.00013
Cl16 -0.00112 0.00057 -0.00096
Cl17 -0.00048 -0.00011 0.00046
Cl18 -0.00081 -0.00003 -0.00019
Cl19 0.00059 0.00053 0.00013
Cl20 0.00025 -0.00051 0.00027
Cl21 0.00002 -0.00282 -0.02448
Cl22 -0.00020 0.00435 -0.00051
Cl23 -0.00349 0.00389 -0.00073
Cl24 0.00078 0.00045 -0.00021
Cl25 0.00211 -0.00055 -0.00038
Cl26 0.00055 -0.00027 0.00006
Cl27 -0.00038 0.00113 0.00043
Cl28 0.00084 0.00803 -0.00846
Cl29 0.00249 0.00001 -0.00070
Cl30 0.00037 -0.00028 -0.00006
Cl31 -0.00039 0.00057 -0.00036
Cl32 -0.00264 -0.00019 0.00075
In1 0.00021 0.00071 -0.00081
In2 0.00003 0.00031 0.00044
In3 -0.00080 -0.00216 0.00097
In4 0.00059 -0.00319 -0.00002
In5 0.00010 -0.00058 0.00052
In6 -0.00033 -0.00063 -0.00036
In7 0.00975 0.00924 -0.00765
In8 -0.02337 0.00449 -0.03607
Te1 0.00047 0.00180 -0.00016
Te2 0.00003 -0.00230 0.00017

Cl13 moved by -0.00111 0.00000 0.01496
Cl1 -0.00060 0.00067 -0.00036
Cl2 -0.00038 0.00008 0.00068
Cl3 0.00050 -0.00014 -0.00058
Cl4 0.00080 0.00021 0.00066
Cl5 -0.00081 -0.00011 -0.00060
Cl6 -0.00071 0.00004 -0.00015
Cl7 0.00650 0.00577 -0.00382
Cl8 -0.00600 0.00145 0.00692
Cl9 0.00250 -0.00003 -0.00069
Cl10 -0.00263 0.00012 0.00075
Cl11 -0.00031 -0.00023 0.00015
Cl12 0.00054 0.00071 0.00048
Cl13 -0.01314 0.01826 -0.07807
Cl14 -0.00072 -0.00108 -0.00005
Cl15 0.00067 -0.00001 -0.00011
Cl16 0.00202 -0.00009 0.00105
Cl17 -0.00046 -0.00004 0.00039
Cl18 -0.00045 -0.00046 -0.00011
Cl19 0.00033 0.00035 -0.00001
Cl20 0.00092 0.00068 0.00019
Cl21 -0.00091 0.00342 0.02436
Cl22 -0.00096 -0.00412 0.00001
Cl23 0.00473 -0.00438 0.00107
Cl24 0.00031 -0.00062 -0.00096
Cl25 -0.00085 0.00000 0.00116
Cl26 0.00051 -0.00034 -0.00001
Cl27 -0.00050 -0.00064 -0.00052
Cl28 -0.00202 -0.00735 0.00855
Cl29 0.00254 0.00012 -0.00070
Cl30 0.00050 -0.00013 -0.00014
Cl31 -0.00053 0.00079 -0.00032
Cl32 -0.00216 0.00026 0.00048
In1 -0.00093 -0.00053 -0.00003
In2 -0.00066 -0.00018 -0.00122
In3 0.00152 0.00233 -0.00012
In4 0.00008 0.00328 0.00078
In5 0.00023 0.00024 0.00032
In6 -0.00026 -0.00083 0.00016
In7 -0.00970 -0.01142 0.00804
In8 0.02101 -0.00464 0.03236
Te1 -0.00048 0.00131 0.00016
Te2 -0.00003 -0.00273 -0.00017

Cl13 moved by 0.00000 -0.01500 0.00000
Cl1 -0.00083 0.00084 -0.00032
Cl2 -0.00069 -0.00002 0.00067
Cl3 0.00019 -0.00043 -0.00019
Cl4 0.00070 -0.00014 0.00070
Cl5 -0.00083 -0.00015 -0.00064
Cl6 -0.00080 -0.00013 -0.00031
Cl7 -0.00850 -0.00128 -0.00627
Cl8 -0.00016 0.00236 0.00202
Cl9 0.00230 0.00022 -0.00054
Cl10 -0.00302 0.00057 0.00090
Cl11 -0.00065 0.00006 0.00008
Cl12 0.00038 0.00086 0.00050
Cl13 0.03888 0.06121 -0.01620
Cl14 -0.00080 -0.00149 0.00040
Cl15 0.00078 0.00038 -0.00021
Cl16 0.00141 0.00005 0.00047
Cl17 -0.00070 -0.00018 0.00050
Cl18 -0.00057 -0.00017 -0.00018
Cl19 0.00036 0.00025 0.00015
Cl20 -0.00075 -0.00082 0.00004
Cl21 -0.00055 0.00027 0.00327
Cl22 -0.00180 -0.01376 0.00114
Cl23 0.00597 -0.00408 0.00262
Cl24 0.00053 -0.00112 -0.00115
Cl25 -0.00004 0.00045 0.00065
Cl26 0.00069 -0.00055 0.00000
Cl27 0.00017 -0.00323 -0.00093
Cl28 -0.00071 -0.00514 0.00566
Cl29 0.00240 0.00002 -0.00064
Cl30 0.00030 -0.00011 -0.00031
Cl31 -0.00046 0.00078 -0.00029
Cl32 -0.00228 0.00018 0.00054
In1 0.00059 -0.00035 -0.00005
In2 -0.00009 -0.00103 -0.00063
In3 0.00243 0.00542 -0.00074
In4 -0.00045 0.00516 0.00035
In5 0.00011 0.00027 0.00030
In6 0.00006 0.00019 -0.00011
In7 -0.02753 -0.03447 0.01617
In8 -0.00699 -0.00856 -0.00716
Te1 0.00001 0.00099 -0.00018
Te2 0.00092 -0.00330 -0.00008

Cl13 moved by 0.00000 0.01500 0.00000
Cl1 -0.00043 0.00046 -0.00018
Cl2 -0.00040 -0.00016 0.00051
Cl3 0.00075 0.00032 -0.00066
Cl4 0.00055 0.00144 -0.00020
Cl5 -0.00071 0.00007 -0.00059
Cl6 -0.00069 0.00021 -0.00013
Cl7 0.00990 0.00140 0.00662
Cl8 0.00171 -0.00245 -0.00083
Cl9 0.00250 -0.00014 -0.00068
Cl10 -0.00200 -0.00044 0.00051
Cl11 -0.00023 -0.00046 0.00013
Cl12 0.00053 0.00050 0.00018
Cl13 -0.03836 -0.06048 0.01483
Cl14 -0.00042 0.00094 -0.00119
Cl15 0.00042 0.00005 -0.00002
Cl16 -0.00051 0.00043 -0.00036
Cl17 -0.00023 0.00002 0.00034
Cl18 -0.00070 -0.00032 -0.00012
Cl19 0.00056 0.00064 -0.00003
Cl20 0.00196 0.00101 0.00042
Cl21 -0.00037 0.00064 -0.00331
Cl22 0.00061 0.01359 -0.00156
Cl23 -0.00477 0.00358 -0.00235
Cl24 0.00054 0.00095 -0.00003
Cl25 0.00124 -0.00100 0.00015
Cl26 0.00038 -0.00006 0.00005
Cl27 -0.00106 0.00380 0.00082
Cl28 -0.00050 0.00558 -0.00551
Cl29 0.00263 0.00012 -0.00076
Cl30 0.00058 -0.00030 0.00011
Cl31 -0.00046 0.00058 -0.00039
Cl32 -0.00252 -0.00010 0.00068
In1 -0.00132 0.00055 -0.00078
In2 -0.00054 0.00116 -0.00015
In3 -0.00164 -0.00524 0.00154
In4 0.00111 -0.00504 0.00045
In5 0.00022 -0.00062 0.00053
In6 -0.00066 -0.00165 -0.00008
In7 0.02641 0.03172 -0.01480
In8 0.00683 0.00832 0.00659
Te1 -0.00002 0.00212 0.00018
Te2 -0.00093 -0.00173 0.00008

Cl13 moved by -0.01433 0.00443 -0.00001
Cl1 -0.00102 0.00087 -0.00031
Cl2 -0.00114 -0.00032 0.00068
Cl3 0.00153 -0.00053 -0.00037
Cl4 0.00127 0.00092 0.00000
Cl5 -0.00096 -0.00010 -0.00072
Cl6 -0.00099 -0.00005 -0.00041
Cl7 -0.00877 -0.00859 -0.00438
Cl8 -0.00311 0.00021 0.00650
Cl9 0.00195 0.00052 -0.00038
Cl10 -0.00312 0.00060 0.00095
Cl11 -0.00094 0.00004 -0.00021
Cl12 0.00001 0.00086 0.00004
Cl13 0.07043 0.01893 0.02440
Cl14 -0.00012 -0.00011 -0.00050
Cl15 0.00055 0.00057 -0.00019
Cl16 -0.00202 0.00118 -0.00174
Cl17 -0.00081 -0.00029 0.00054
Cl18 -0.00104 0.00013 -0.00016
Cl19 0.00039 0.00039 0.00015
Cl20 -0.00080 -0.00114 0.00009
Cl21 0.00288 0.00062 -0.00028
Cl22 0.00172 0.00331 -0.00074
Cl23 -0.00412 0.00715 -0.00323
Cl24 0.00136 0.00022 -0.00016
Cl25 -0.00188 0.00010 0.00149
Cl26 0.00050 -0.00038 0.00005
Cl27 0.00052 0.00077 0.00036
Cl28 0.00193 0.00048 -0.00033
Cl29 0.00210 -0.00030 -0.00050
Cl30 -0.00001 -0.00024 -0.00049
Cl31 -0.00090 0.00067 -0.00075
Cl32 -0.00268 -0.00016 0.00074
In1 0.00127 0.00046 -0.00027
In2 0.00096 -0.00088 0.00023
In3 -0.00271 -0.00041 0.00080
In4 -0.00370 -0.00150 0.00082
In5 0.00065 -0.00044 0.00047
In6 0.00040 0.00010 -0.00033
In7 -0.02592 -0.02123 0.00863
In8 -0.02724 -0.00072 -0.03108
Te1 0.00160 0.00105 0.00032
Te2 0.00198 -0.00276 0.00027

Cl13 moved by 0.01433 -0.00443 0.00001
Cl1 -0.00023 0.00043 -0.00019
Cl2 0.00006 0.00015 0.00049
Cl3 -0.00059 0.00038 -0.00048
Cl4 -0.00001 0.00038 0.00050
Cl5 -0.00057 0.00002 -0.00051
Cl6 -0.00050 0.00013 -0.00002
Cl7 0.01013 0.00850 0.00474
Cl8 0.00454 -0.00029 -0.00516
Cl9 0.00285 -0.00045 -0.00085
Cl10 -0.00190 -0.00047 0.00045
Cl11 0.00007 -0.00044 0.00042
Cl12 0.00091 0.00049 0.00065
Cl13 -0.07109 -0.01885 -0.02356
Cl14 -0.00110 -0.00043 -0.00030
Cl15 0.00065 -0.00016 -0.00004
Cl16 0.00300 -0.00075 0.00192
Cl17 -0.00012 0.00013 0.00031
Cl18 -0.00022 -0.00063 -0.00014
Cl19 0.00052 0.00050 -0.00004
Cl20 0.00202 0.00135 0.00038
Cl21 -0.00384 0.00030 0.00015
Cl22 -0.00292 -0.00308 0.00029
Cl23 0.00524 -0.00749 0.00344
Cl24 -0.00027 -0.00039 -0.00102
Cl25 0.00320 -0.00065 -0.00075
Cl26 0.00055 -0.00023 0.00000
Cl27 -0.00140 -0.00028 -0.00046
Cl28 -0.00315 -0.00010 0.00059
Cl29 0.00293 0.00044 -0.00090
Cl30 0.00088 -0.00016 0.00030
Cl31 -0.00001 0.00069 0.00007
Cl32 -0.00211 0.00024 0.00048
In1 -0.00202 -0.00028 -0.00057
In2 -0.00160 0.00103 -0.00102
In3 0.00343 0.00059 0.00003
In4 0.00431 0.00163 -0.00003
In5 -0.00032 0.00010 0.00036
In6 -0.00099 -0.00158 0.00014
In7 0.02653 0.01916 -0.00819
In8 0.02674 0.00028 0.02911
Te1 -0.00162 0.00205 -0.00032
Te2 -0.00200 -0.00226 -0.00027

Cl14 moved by 0.00111 0.00000 -0.01496
Cl1 -0.00066 0.00066 -0.00031
Cl2 -0.00051 -0.00002 0.00057
Cl3 -0.00362 0.00404 -0.00150
Cl4 -0.00509 -0.00507 0.00447
Cl5 -0.00094 -0.00022 -0.00071
Cl6 -0.00078 0.00001 -0.00011
Cl7 0.00057 0.00051 -0.00021
Cl8 0.00100 0.00054 0.00100
Cl9 0.00235 0.00012 -0.00060
Cl10 -0.00265 0.00027 0.00078
Cl11 -0.00052 -0.00013 0.00007
Cl12 0.00036 0.00077 0.00034
Cl13 -0.00042 0.00050 -0.00038
Cl14 0.01493 -0.01764 0.08021
Cl15 0.00033 -0.00031 -0.00008
Cl16 0.00056 0.00034 0.00011
Cl17 -0.00065 0.00012 0.00039
Cl18 -0.00065 -0.00028 -0.00012
Cl19 -0.00109 0.00075 -0.00093
Cl20 0.00053 0.00030 0.00021
Cl21 -0.00040 0.00136 0.00042
Cl22 0.00115 0.00765 -0.00933
Cl23 0.00056 -0.00022 0.00029
Cl24 0.00731 -0.00146 -0.00665
Cl25 0.00062 -0.00023 0.00043
Cl26 0.00201 -0.00061 -0.00075
Cl27 0.00004 -0.00288 -0.02380
Cl28 -0.00032 0.00452 0.00000
Cl29 0.00238 -0.00006 -0.00063
Cl30 0.00036 -0.00014 -0.00026
Cl31 -0.00075 0.00055 -0.00046
Cl32 -0.00236 0.00017 0.00052
In1 -0.00040 -0.00032 -0.00032
In2 -0.00032 0.00011 -0.00064
In3 -0.02274 0.00438 -0.03569
In4 0.00909 0.00985 -0.00723
In5 0.00080 0.00047 0.00003
In6 0.00008 -0.00046 0.00074
In7 0.00047 -0.00402 -0.00027
In8 -0.00132 -0.00249 0.00011
Te1 0.00017 0.00119 0.00033
Te2 0.00054 -0.00262 -0.00005

Cl14 moved by -0.00111 0.00000 0.01496
Cl1 -0.00059 0.00064 -0.00019
Cl2 -0.00058 -0.00016 0.00061
Cl3 0.00452 -0.00418 0.00068
Cl4 0.00638 0.00637 -0.00384
Cl5 -0.00060 0.00014 -0.00052
Cl6 -0.00070 0.00006 -0.00033
Cl7 0.00091 -0.00043 0.00064
Cl8 0.00054 -0.00062 0.00023
Cl9 0.00245 -0.00004 -0.00063
Cl10 -0.00238 -0.00013 0.00063
Cl11 -0.00035 -0.00027 0.00013
Cl12 0.00055 0.00059 0.00035
Cl13 -0.00064 -0.00111 0.00033
Cl14 -0.01366 0.01759 -0.07829
Cl15 0.00086 0.00072 -0.00016
Cl16 0.00032 0.00015 -0.00001
Cl17 -0.00029 -0.00027 0.00046
Cl18 -0.00061 -0.00021 -0.00019
Cl19 0.00202 0.00013 0.00104
Cl20 0.00065 -0.00012 0.00025
Cl21 -0.00052 -0.00047 -0.00053
Cl22 -0.00229 -0.00721 0.00873
Cl23 0.00072 -0.00026 0.00001
Cl24 -0.00633 0.00131 0.00556
Cl25 0.00060 -0.00031 0.00037
Cl26 -0.00091 -0.00001 0.00079
Cl27 -0.00089 0.00310 0.02370
Cl28 -0.00087 -0.00404 0.00020
Cl29 0.00265 0.00019 -0.00077
Cl30 0.00051 -0.00026 0.00006
Cl31 -0.00016 0.00081 -0.00022
Cl32 -0.00243 -0.00009 0.00070
In1 -0.00033 0.00051 -0.00051
In2 -0.00031 0.00002 -0.00015
In3 0.02144 -0.00404 0.03360
In4 -0.00897 -0.01042 0.00819
In5 -0.00046 -0.00081 0.00080
In6 -0.00066 -0.00100 -0.00093
In7 0.00016 0.00253 0.00044
In8 0.00097 0.00213 -0.00093
Te1 -0.00018 0.00190 -0.00033
Te2 -0.00054 -0.00241 0.00005

Cl14 moved by 0.00000 -0.01500 0.00000
Cl1 -0.00069 0.00050 -0.00033
Cl2 -0.00061 -0.00018 0.00056
Cl3 0.00567 -0.00385 0.00214
Cl4 -0.00865 -0.00044 -0.00617
Cl5 -0.00093 0.00001 -0.00054
Cl6 -0.00097 0.00023 -0.00030
Cl7 0.00076 -0.00076 0.00069
Cl8 0.00072 -0.00109 0.00002
Cl9 0.00225 0.00012 -0.00055
Cl10 -0.00244 -0.00014 0.00063
Cl11 -0.00049 -0.00030 -0.00002
Cl12 0.00028 0.00056 0.00004
Cl13 -0.00074 -0.00153 0.00078
Cl14 0.03916 0.06265 -0.01586
Cl15 -0.00063 -0.00062 -0.00022
Cl16 0.00033 0.00005 0.00014
Cl17 -0.00040 -0.00001 0.00040
Cl18 -0.00090 -0.00033 -0.00006
Cl19 0.00136 0.00025 0.00045
Cl20 0.00077 0.00024 0.00013
Cl21 0.00007 -0.00311 -0.00090
Cl22 -0.00083 -0.00512 0.00519
Cl23 0.00033 -0.00058 0.00039
Cl24 -0.00050 0.00230 0.00085
Cl25 0.00075 -0.00052 0.00037
Cl26 -0.00010 0.00041 0.00026
Cl27 -0.00052 0.00004 0.00329
Cl28 -0.00157 -0.01431 0.00129
Cl29 0.00236 -0.00015 -0.00062
Cl30 0.00029 -0.00037 -0.00007
Cl31 -0.00079 0.00043 -0.00046
Cl32 -0.00290 -0.00041 0.00077
In1 -0.00040 0.00051 -0.00054
In2 0.00010 0.00092 -0.00042
In3 -0.00686 -0.00847 -0.00698
In4 -0.02742 -0.03466 0.01651
In5 0.00120 -0.00060 0.00080
In6 0.00000 -0.00178 -0.00034
In7 -0.00035 0.00439 0.00001
In8 0.00200 0.00530 -0.00157
Te1 0.00111 0.00218 0.00017
Te2 0.00021 -0.00176 0.00009

Cl14 moved by 0.00000 0.01500 0.00000
Cl1 -0.00056 0.00080 -0.00017
Cl2 -0.00048 0.00001 0.00061
Cl3 -0.00480 0.00369 -0.00302
Cl4 0.00983 0.00179 0.00659
Cl5 -0.00060 -0.00009 -0.00069
Cl6 -0.00052 -0.00015 -0.00013
Cl7 0.00072 0.00084 -0.00025
Cl8 0.00080 0.00101 0.00120
Cl9 0.00255 -0.00005 -0.00068
Cl10 -0.00259 0.00027 0.00077
Cl11 -0.00038 -0.00011 0.00022
Cl12 0.00064 0.00080 0.00065
Cl13 -0.00032 0.00091 -0.00083
Cl14 -0.03878 -0.06174 0.01371
Cl15 0.00187 0.00105 -0.00001
Cl16 0.00055 0.00044 -0.00004
Cl17 -0.00053 -0.00014 0.00045
Cl18 -0.00036 -0.00016 -0.00024
Cl19 -0.00042 0.00062 -0.00032
Cl20 0.00041 -0.00006 0.00033
Cl21 -0.00100 0.00407 0.00078
Cl22 -0.00035 0.00531 -0.00572
Cl23 0.00095 0.00013 -0.00009
Cl24 0.00162 -0.00247 -0.00206
Cl25 0.00048 -0.00003 0.00043
Cl26 0.00114 -0.00103 -0.00020
Cl27 -0.00036 0.00048 -0.00331
Cl28 0.00037 0.01435 -0.00104
Cl29 0.00267 0.00029 -0.00079
Cl30 0.00058 -0.00004 -0.00013
Cl31 -0.00011 0.00094 -0.00022
Cl32 -0.00190 0.00050 0.00046
In1 -0.00033 -0.00033 -0.00030
In2 -0.00074 -0.00081 -0.00036
In3 0.00775 0.00877 0.00808
In4 0.02631 0.03341 -0.01453
In5 -0.00087 0.00028 0.00004
In6 -0.00058 0.00032 0.00015
In7 0.00096 -0.00585 0.00020
In8 -0.00227 -0.00565 0.00070
Te1 -0.00112 0.00092 -0.00018
Te2 -0.00021 -0.00327 -0.00009

Cl14 moved by -0.01433 0.00443 -0.00001
Cl1 -0.00085 0.00062 -0.00040
Cl2 -0.00071 -0.00009 0.00051
Cl3 -0.00383 0.00707 -0.00386
Cl4 -0.00898 -0.00801 -0.00432
Cl5 -0.00135 -0.00032 -0.00052
Cl6 -0.00113 0.00022 -0.00030
Cl7 0.00142 0.00034 -0.00006
Cl8 0.00155 0.00033 0.00106
Cl9 0.00207 0.00032 -0.00045
Cl10 -0.00277 0.00036 0.00085
Cl11 -0.00061 -0.00018 -0.00007
Cl12 0.00004 0.00073 0.00002
Cl13 -0.00003 -0.00013 -0.00013
Cl14 0.06834 0.01890 0.02408
Cl15 -0.00063 -0.00086 -0.00020
Cl16 0.00038 0.00022 0.00013
Cl17 -0.00081 0.00023 0.00042
Cl18 -0.00101 -0.00041 -0.00004
Cl19 -0.00191 0.00133 -0.00163
Cl20 0.00056 0.00044 0.00015
Cl21 0.00052 0.00093 0.00032
Cl22 0.00196 0.00029 -0.00058
Cl23 0.00163 -0.00069 0.00019
Cl24 -0.00326 0.00001 0.00511
Cl25 0.00058 -0.00033 0.00042
Cl26 -0.00197 0.00008 0.00114
Cl27 0.00277 0.00042 -0.00031
Cl28 0.00170 0.00372 -0.00038
Cl29 0.00212 -0.00036 -0.00048
Cl30 0.00005 -0.00041 -0.00024
Cl31 -0.00100 0.00035 -0.00054
Cl32 -0.00300 -0.00056 0.00090
In1 0.00004 -0.00023 -0.00039
In2 0.00035 0.00067 -0.00062
In3 -0.02616 -0.00072 -0.02973
In4 -0.02493 -0.01983 0.00836
In5 0.00181 0.00028 0.00060
In6 0.00095 -0.00151 0.00049
In7 -0.00376 -0.00230 0.00048
In8 -0.00323 -0.00080 0.00001
Te1 0.00180 0.00216 0.00013
Te2 0.00131 -0.00226 -0.00012

Cl14 moved by 0.01433 -0.00443 0.00001
Cl1 -0.00040 0.00069 -0.00010
Cl2 -0.00038 -0.00008 0.00067
Cl3 0.00462 -0.00709 0.00292
Cl4 0.01011 0.00914 0.00474
Cl5 -0.00018 0.00025 -0.00071
Cl6 -0.00035 -0.00015 -0.00013
Cl7 0.00007 -0.00027 0.00049
Cl8 -0.00002 -0.00041 0.00016
Cl9 0.00273 -0.00024 -0.00078
Cl10 -0.00225 -0.00023 0.00056
Cl11 -0.00026 -0.00023 0.00027
Cl12 0.00088 0.00063 0.00066
Cl13 -0.00103 -0.00049 0.00008
Cl14 -0.06923 -0.01876 -0.02399
Cl15 0.00188 0.00131 -0.00003
Cl16 0.00050 0.00027 -0.00003
Cl17 -0.00012 -0.00040 0.00043
Cl18 -0.00025 -0.00008 -0.00027
Cl19 0.00293 -0.00049 0.00183
Cl20 0.00062 -0.00027 0.00031
Cl21 -0.00144 -0.00005 -0.00045
Cl22 -0.00316 -0.00015 0.00015
Cl23 -0.00036 0.00021 0.00011
Cl24 0.00425 -0.00019 -0.00618
Cl25 0.00064 -0.00021 0.00038
Cl26 0.00312 -0.00071 -0.00115
Cl27 -0.00369 0.00010 0.00020
Cl28 -0.00293 -0.00325 0.00062
Cl29 0.00291 0.00049 -0.00093
Cl30 0.00082 0.00001 0.00005
Cl31 0.00009 0.00101 -0.00014
Cl32 -0.00179 0.00065 0.00033
In1 -0.00076 0.00042 -0.00045
In2 -0.00099 -0.00056 -0.00015
In3 0.02676 0.00081 0.02948
In4 0.02562 0.01939 -0.00736
In5 -0.00150 -0.00062 0.00024
In6 -0.00155 0.00008 -0.00070
In7 0.00434 0.00086 -0.00029
In8 0.00290 0.00045 -0.00085
Te1 -0.00182 0.00094 -0.00013
Te2 -0.00133 -0.00277 0.00012

Cl15 moved by 0.00111 0.00000 -0.01496
Cl1 -0.00298 -0.00137 -0.00104
Cl2 -0.00049 0.00018 0.00073
Cl3 0.00072 -0.00009 -0.00045
Cl4 0.00083 0.00080 0.00031
Cl5 -0.00329 0.00217 -0.00159
Cl6 -0.00068 -0.00021 -0.00006
Cl7 0.00081 0.00000 0.00021
Cl8 0.00098 -0.00019 0.00067
Cl9 0.00263 -0.00012 -0.00073
Cl10 -0.00237 -0.00010 0.00065
Cl11 -0.00028 -0.00028 0.00018
Cl12 0.00062 0.00063 0.00052
Cl13 -0.00064 -0.00041 -0.00004
Cl14 -0.00061 -0.00029 -0.00034
Cl15 -0.04477 0.00060 0.04542
Cl16 0.00156 0.00559 -0.00878
Cl17 -0.00048 -0.00004 0.00027
Cl18 0.01041 -0.00043 -0.00384
Cl19 0.00019 0.00190 -0.00024
Cl20 0.00061 0.00012 0.00014
Cl21 -0.00051 0.00052 0.00000
Cl22 -0.00009 0.00011 -0.00038
Cl23 0.00068 -0.00024 0.00011
Cl24 0.00061 -0.00004 -0.00060
Cl25 0.00030 -0.00152 0.00024
Cl26 0.00160 -0.00597 -0.00856
Cl27 -0.00055 0.00036 -0.00007
Cl28 -0.00059 0.00022 0.00009
Cl29 0.00253 0.00004 -0.00069
Cl30 0.00076 -0.00025 0.00007
Cl31 -0.00028 0.00068 -0.00012
Cl32 -0.00221 0.00020 0.00052
In1 -0.00198 -0.00054 0.00142
In2 0.02040 0.01853 -0.01346
In3 0.00005 -0.00023 -0.00001
In4 -0.00004 -0.00037 0.00070
In5 0.02042 -0.01894 -0.01220
In6 -0.00196 -0.00020 0.00183
In7 -0.00003 -0.00040 -0.00034
In8 -0.00054 0.00025 -0.00012
Te1 -0.00081 0.00159 -0.00012
Te2 -0.00053 -0.00221 -0.00030

Cl15 moved by -0.00111 0.00000 0.01496
Cl1 0.00173 0.00267 0.00050
Cl2 -0.00059 -0.00036 0.00046
Cl3 0.00021 -0.00006 -0.00039
Cl4 0.00043 0.00050 0.00019
Cl5 0.00176 -0.00224 0.00032
Cl6 -0.00080 0.00029 -0.00037
Cl7 0.00068 0.00008 0.00022
Cl8 0.00055 0.00011 0.00055
Cl9 0.00217 0.00020 -0.00049
Cl10 -0.00266 0.00023 0.00075
Cl11 -0.00059 -0.00012 0.00002
Cl12 0.00029 0.00073 0.00016
Cl13 -0.00042 -0.00020 -0.00001
Cl14 -0.00061 -0.00026 -0.00046
Cl15 0.04517 -0.00022 -0.04578
Cl16 -0.00064 -0.00494 0.00879
Cl17 -0.00046 -0.00011 0.00058
Cl18 -0.01154 -0.00007 0.00354
Cl19 0.00074 -0.00098 0.00032
Cl20 0.00058 0.00006 0.00031
Cl21 -0.00040 0.00036 -0.00012
Cl22 -0.00112 0.00007 -0.00006
Cl23 0.00059 -0.00025 0.00019
Cl24 0.00047 -0.00013 -0.00058
Cl25 0.00094 0.00095 0.00053
Cl26 -0.00051 0.00519 0.00851
Cl27 -0.00033 0.00013 -0.00003
Cl28 -0.00061 0.00020 0.00014
Cl29 0.00249 0.00009 -0.00071
Cl30 0.00011 -0.00016 -0.00027
Cl31 -0.00064 0.00068 -0.00056
Cl32 -0.00258 -0.00012 0.00071
In1 0.00123 0.00071 -0.00225
In2 -0.02069 -0.01792 0.01288
In3 0.00068 0.00043 0.00084
In4 0.00066 0.00050 0.00009
In5 -0.01979 0.01817 0.01327
In6 0.00135 -0.00125 -0.00201
In7 0.00062 -0.00108 0.00053
In8 0.00020 -0.00059 -0.00072
Te1 0.00082 0.00151 0.00012
Te2 0.00054 -0.00282 0.00031

Cl15 moved by 0.00000 -0.01500 0.00000
Cl1 -0.00675 -0.00316 -0.00463
Cl2 -0.00113 -0.00044 0.00062
Cl3 0.00048 0.00038 -0.00043
Cl4 0.00027 0.00040 0.00027
Cl5 0.00558 -0.00396 0.00414
Cl6 -0.00020 -0.00032 -0.00021
Cl7 0.00098 0.00023 0.00008
Cl8 0.00117 -0.00031 0.00061
Cl9 0.00204 0.00051 -0.00045
Cl10 -0.00243 0.00008 0.00068
Cl11 -0.00033 -0.00004 0.00045
Cl12 0.00041 0.00093 0.00042
Cl13 -0.00010 -0.00015 0.00023
Cl14 -0.00201 -0.00111 -0.00103
Cl15 -0.00214 0.09185 0.00120
Cl16 -0.00098 -0.00487 0.00713
Cl17 -0.00044 -0.00345 0.00039
Cl18 -0.00039 0.01005 -0.00032
Cl19 -0.00045 -0.01366 0.00435
Cl20 0.00064 -0.00394 0.00022
Cl21 0.00110 -0.00046 0.00065
Cl22 -0.00060 0.00098 -0.00022
Cl23 0.00064 -0.00063 0.00015
Cl24 0.00031 0.00008 -0.00046
Cl25 0.00138 -0.01441 -0.00380
Cl26 0.00188 -0.00568 -0.00764
Cl27 -0.00086 0.00041 -0.00029
Cl28 -0.00060 -0.00069 0.00011
Cl29 0.00282 0.00039 -0.00086
Cl30 0.00064 -0.00001 0.00017
Cl31 -0.00047 0.00081 -0.00047
Cl32 -0.00238 0.00012 0.00061
In1 0.00245 0.00781 0.00302
In2 -0.01719 -0.02898 0.00958
In3 0.00114 -0.00089 0.00099
In4 0.00115 0.00115 0.00051
In5 0.01965 -0.03284 -0.01077
In6 -0.00332 0.00707 -0.00341
In7 -0.00056 -0.00175 -0.00051
In8 -0.00109 0.00095 -0.00051
Te1 0.00045 0.00062 -0.00021
Te2 -0.00077 -0.00308 -0.00035

Cl15 moved by 0.00000 0.01500 0.00000
Cl1 0.00559 0.00447 0.00419
Cl2 0.00002 0.00023 0.00058
Cl3 0.00046 -0.00054 -0.00042
Cl4 0.00099 0.00090 0.00024
Cl5 -0.00701 0.00388 -0.00530
Cl6 -0.00131 0.00043 -0.00020
Cl7 0.00050 -0.00016 0.00035
Cl8 0.00036 0.00023 0.00062
Cl9 0.00276 -0.00044 -0.00077
Cl10 -0.00260 0.00006 0.00073
Cl11 -0.00055 -0.00036 -0.00025
Cl12 0.00050 0.00043 0.00026
Cl13 -0.00097 -0.00048 -0.00028
Cl14 0.00077 0.00056 0.00021
Cl15 -0.00018 -0.09128 0.00052
Cl16 0.00185 0.00538 -0.00712
Cl17 -0.00048 0.00330 0.00047
Cl18 -0.00099 -0.01054 0.00008
Cl19 0.00133 0.01416 -0.00415
Cl20 0.00055 0.00412 0.00025
Cl21 -0.00204 0.00135 -0.00079
Cl22 -0.00057 -0.00080 -0.00024
Cl23 0.00063 0.00014 0.00016
Cl24 0.00077 -0.00026 -0.00071
Cl25 -0.00019 0.01426 0.00467
Cl26 -0.00083 0.00504 0.00758
Cl27 -0.00002 0.00008 0.00019
Cl28 -0.00061 0.00111 0.00013
Cl29 0.00221 -0.00025 -0.00055
Cl30 0.00023 -0.00039 -0.00037
Cl31 -0.00045 0.00055 -0.00022
Cl32 -0.00242 -0.00005 0.00062
In1 -0.00322 -0.00760 -0.00390
In2 0.01837 0.03084 -0.01137
In3 -0.00042 0.00106 -0.00015
In4 -0.00052 -0.00104 0.00027
In5 -0.01744 0.03061 0.01058
In6 0.00269 -0.00855 0.00317
In7 0.00115 0.00030 0.00071
In8 0.00076 -0.00128 -0.00032
Te1 -0.00044 0.00249 0.00021
Te2 0.00077 -0.00196 0.00036

Cl15 moved by -0.01433 0.00443 -0.00001
Cl1 -0.00164 -0.00320 -0.00293
Cl2 0.00058 -0.00028 0.00061
Cl3 -0.00011 -0.00018 -0.00029
Cl4 0.00018 0.00038 0.00006
Cl5 -0.00532 0.00607 -0.00605
Cl6 0.00000 0.00040 -0.00020
Cl7 0.00035 0.00000 0.00022
Cl8 0.00003 0.00040 0.00040
Cl9 0.00184 0.00043 -0.00037
Cl10 -0.00302 0.00057 0.00093
Cl11 -0.00097 -0.00005 -0.00035
Cl12 -0.00003 0.00078 -0.00011
Cl13 -0.00065 -0.00018 -0.00016
Cl14 -0.00184 -0.00123 -0.00059
Cl15 0.08872 -0.02681 -0.03588
Cl16 0.00331 0.00157 -0.00030
Cl17 0.00020 0.00089 0.00046
Cl18 -0.01489 -0.00301 0.00926
Cl19 0.00268 0.00345 -0.00071
Cl20 0.00105 0.00125 0.00028
Cl21 -0.00277 0.00205 -0.00075
Cl22 -0.00155 -0.00019 0.00019
Cl23 0.00038 -0.00015 0.00023
Cl24 0.00028 -0.00018 -0.00064
Cl25 0.00243 0.00487 0.00206
Cl26 0.00263 0.00138 0.00383
Cl27 -0.00030 0.00001 -0.00004
Cl28 -0.00062 0.00047 0.00013
Cl29 0.00217 -0.00021 -0.00055
Cl30 -0.00032 -0.00024 -0.00070
Cl31 -0.00098 0.00059 -0.00081
Cl32 -0.00290 -0.00044 0.00087
In1 -0.00524 -0.00138 -0.00158
In2 -0.03030 -0.01847 0.01237
In3 0.00126 0.00107 0.00085
In4 0.00106 0.00068 -0.00011
In5 -0.03929 0.03639 0.01850
In6 -0.00344 -0.00376 0.00069
In7 0.00170 -0.00115 0.00093
In8 0.00115 -0.00141 -0.00087
Te1 0.00216 0.00170 0.00039
Te2 0.00203 -0.00292 0.00071

Cl15 moved by 0.01433 -0.00443 0.00001
Cl1 0.00039 0.00453 0.00243
Cl2 -0.00167 0.00010 0.00057
Cl3 0.00104 0.00002 -0.00056
Cl4 0.00107 0.00091 0.00044
Cl5 0.00394 -0.00629 0.00496
Cl6 -0.00150 -0.00031 -0.00021
Cl7 0.00113 0.00007 0.00021
Cl8 0.00149 -0.00047 0.00082
Cl9 0.00296 -0.00035 -0.00086
Cl10 -0.00201 -0.00044 0.00048
Cl11 0.00009 -0.00035 0.00054
Cl12 0.00094 0.00058 0.00079
Cl13 -0.00040 -0.00043 0.00011
Cl14 0.00059 0.00066 -0.00021
Cl15 -0.08957 0.02922 0.03729
Cl16 -0.00242 -0.00112 0.00047
Cl17 -0.00114 -0.00106 0.00038
Cl18 0.01400 0.00262 -0.00984
Cl19 -0.00178 -0.00254 0.00084
Cl20 0.00013 -0.00108 0.00018
Cl21 0.00177 -0.00110 0.00059
Cl22 0.00034 0.00037 -0.00063
Cl23 0.00088 -0.00035 0.00008
Cl24 0.00081 0.00000 -0.00053
Cl25 -0.00117 -0.00545 -0.00127
Cl26 -0.00159 -0.00197 -0.00377
Cl27 -0.00057 0.00048 -0.00007
Cl28 -0.00058 -0.00005 0.00010
Cl29 0.00285 0.00034 -0.00085
Cl30 0.00119 -0.00017 0.00050
Cl31 0.00006 0.00077 0.00012
Cl32 -0.00190 0.00051 0.00036
In1 0.00452 0.00161 0.00076
In2 0.02972 0.01921 -0.01344
In3 -0.00053 -0.00087 0.00000
In4 -0.00043 -0.00054 0.00088
In5 0.04122 -0.03937 -0.01897
In6 0.00287 0.00230 -0.00089
In7 -0.00111 -0.00033 -0.00072
In8 -0.00149 0.00105 0.00001
Te1 -0.00214 0.00140 -0.00039
Te2 -0.00201 -0.00212 -0.00071

Cl16 moved by 0.00111 0.00000 -0.01496
Cl1 0.00618 -0.00075 -0.00657
Cl2 -0.00628 -0.00560 0.00459
Cl3 0.00046 -0.00011 -0.00039
Cl4 0.00066 0.00071 0.00023
Cl5 -0.00094 0.00042 -0.00103
Cl6 -0.00052 0.00061 0.00017
Cl7 0.00058 -0.00014 0.00012
Cl8 0.00072 -0.00006 0.00072
Cl9 0.00240 0.00003 -0.00058
Cl10 -0.00257 0.00009 0.00070
Cl11 -0.00055 -0.00019 -0.00001
Cl12 0.00057 0.00051 0.00026
Cl13 -0.00215 0.00004 -0.00103
Cl14 -0.00050 -0.00018 -0.00034
Cl15 0.00220 0.00729 -0.00880
Cl16 0.01346 -0.01791 0.07831
Cl17 -0.00050 -0.00005 0.00056
Cl18 -0.00474 0.00412 -0.00125
Cl19 0.00056 0.00123 -0.00030
Cl20 0.00083 0.00450 0.00011
Cl21 0.00103 0.00015 -0.00083
Cl22 -0.00083 -0.00041 -0.00019
Cl23 0.00044 -0.00004 0.00012
Cl24 0.00051 -0.00008 -0.00064
Cl25 0.00112 -0.00343 -0.02334
Cl26 0.00060 0.00061 0.00050
Cl27 -0.00043 0.00028 -0.00002
Cl28 -0.00066 0.00042 0.00010
Cl29 0.00241 -0.00002 -0.00066
Cl30 0.00013 -0.00021 -0.00025
Cl31 -0.00054 0.00065 -0.00041
Cl32 -0.00250 -0.00007 0.00067
In1 0.00913 0.01049 -0.00816
In2 -0.02155 0.00439 -0.03398
In3 0.00035 0.00015 0.00017
In4 0.00028 -0.00034 0.00049
In5 0.00026 -0.00343 0.00012
In6 -0.00145 -0.00304 0.00043
In7 0.00090 -0.00010 -0.00030
In8 0.00020 0.00008 0.00043
Te1 0.00025 0.00175 -0.00007
Te2 0.00044 -0.00238 0.00034

Cl16 moved by -0.00111 0.00000 0.01496
Cl1 -0.00733 0.00202 0.00598
Cl2 0.00515 0.00542 -0.00353
Cl3 0.00048 -0.00005 -0.00046
Cl4 0.00059 0.00059 0.00027
Cl5 -0.00059 -0.00050 -0.00019
Cl6 -0.00096 -0.00054 -0.00061
Cl7 0.00091 0.00022 0.00032
Cl8 0.00081 -0.00002 0.00050
Cl9 0.00240 0.00005 -0.00064
Cl10 -0.00246 0.00004 0.00070
Cl11 -0.00033 -0.00021 0.00021
Cl12 0.00034 0.00085 0.00043
Cl13 0.00107 -0.00065 0.00099
Cl14 -0.00073 -0.00037 -0.00046
Cl15 -0.00103 -0.00713 0.00870
Cl16 -0.01510 0.01792 -0.08095
Cl17 -0.00044 -0.00012 0.00029
Cl18 0.00351 -0.00462 0.00092
Cl19 0.00036 -0.00036 0.00043
Cl20 0.00033 -0.00438 0.00038
Cl21 -0.00199 0.00074 0.00072
Cl22 -0.00034 0.00059 -0.00026
Cl23 0.00082 -0.00046 0.00019
Cl24 0.00058 -0.00009 -0.00053
Cl25 0.00008 0.00316 0.02415
Cl26 0.00046 -0.00123 -0.00046
Cl27 -0.00045 0.00021 -0.00008
Cl28 -0.00054 0.00000 0.00014
Cl29 0.00261 0.00015 -0.00075
Cl30 0.00074 -0.00019 0.00005
Cl31 -0.00038 0.00072 -0.00028
Cl32 -0.00230 0.00015 0.00056
In1 -0.00934 -0.00960 0.00714
In2 0.02297 -0.00445 0.03615
In3 0.00038 0.00003 0.00067
In4 0.00035 0.00046 0.00029
In5 0.00003 0.00313 0.00074
In6 0.00088 0.00160 -0.00065
In7 -0.00032 -0.00136 0.00050
In8 -0.00053 -0.00042 -0.00127
Te1 -0.00025 0.00135 0.00007
Te2 -0.00044 -0.00265 -0.00035

Cl16 moved by 0.00000 -0.01500 0.00000
Cl1 -0.00159 0.00306 0.00128
Cl2 -0.00962 -0.00111 -0.00552
Cl3 0.00024 -0.00015 -0.00034
Cl4 0.00059 0.00054 0.00023
Cl5 -0.00073 -0.00085 -0.00015
Cl6 -0.00076 -0.00104 -0.00083
Cl7 0.00060 0.00010 0.00030
Cl8 0.00056 0.00015 0.00054
Cl9 0.00224 0.00030 -0.00048
Cl10 -0.00259 0.00015 0.00077
Cl11 -0.00053 -0.00011 0.00015
Cl12 0.00039 0.00080 0.00047
Cl13 0.00041 -0.00049 0.00037
Cl14 -0.00070 -0.00047 -0.00031
Cl15 0.00042 -0.00492 0.00519
Cl16 0.03777 0.06119 -0.01442
Cl17 -0.00077 -0.00050 0.00066
Cl18 0.00477 -0.00426 0.00255
Cl19 0.00027 -0.00079 0.00090
Cl20 -0.00036 -0.01446 0.00145
Cl21 -0.00107 0.00118 0.00017
Cl22 -0.00179 -0.00075 -0.00034
Cl23 0.00071 -0.00018 0.00012
Cl24 0.00050 -0.00025 -0.00066
Cl25 0.00051 -0.00050 0.00335
Cl26 0.00108 -0.00386 -0.00082
Cl27 -0.00027 -0.00001 -0.00008
Cl28 -0.00040 0.00037 0.00002
Cl29 0.00237 -0.00011 -0.00060
Cl30 0.00057 -0.00025 -0.00005
Cl31 -0.00052 0.00065 -0.00031
Cl32 -0.00244 0.00002 0.00065
In1 -0.02636 -0.03261 0.01445
In2 -0.00760 -0.00841 -0.00764
In3 0.00069 0.00099 0.00038
In4 0.00021 0.00051 0.00027
In5 -0.00048 0.00499 0.00031
In6 0.00181 0.00481 -0.00122
In7 0.00124 -0.00119 0.00048
In8 0.00007 -0.00126 -0.00067
Te1 0.00033 0.00109 -0.00027
Te2 0.00024 -0.00235 -0.00033

Cl16 moved by 0.00000 0.01500 0.00000
Cl1 0.00032 -0.00175 -0.00175
Cl2 0.00861 0.00088 0.00678
Cl3 0.00069 0.00000 -0.00050
Cl4 0.00066 0.00076 0.00027
Cl5 -0.00080 0.00076 -0.00108
Cl6 -0.00072 0.00112 0.00040
Cl7 0.00088 -0.00003 0.00013
Cl8 0.00097 -0.00023 0.00069
Cl9 0.00256 -0.00022 -0.00074
Cl10 -0.00244 -0.00001 0.00063
Cl11 -0.00035 -0.00030 0.00005
Cl12 0.00052 0.00057 0.00021
Cl13 -0.00149 -0.00012 -0.00043
Cl14 -0.00053 -0.00008 -0.00049
Cl15 0.00079 0.00533 -0.00534
Cl16 -0.03847 -0.06211 0.01587
Cl17 -0.00018 0.00030 0.00019
Cl18 -0.00597 0.00378 -0.00282
Cl19 0.00065 0.00167 -0.00078
Cl20 0.00154 0.01503 -0.00102
Cl21 0.00017 -0.00029 -0.00030
Cl22 0.00058 0.00092 -0.00012
Cl23 0.00056 -0.00032 0.00018
Cl24 0.00059 0.00008 -0.00052
Cl25 0.00071 -0.00006 -0.00264
Cl26 -0.00001 0.00317 0.00087
Cl27 -0.00061 0.00050 -0.00003
Cl28 -0.00080 0.00005 0.00022
Cl29 0.00266 0.00024 -0.00081
Cl30 0.00030 -0.00016 -0.00015
Cl31 -0.00039 0.00071 -0.00037
Cl32 -0.00236 0.00006 0.00058
In1 0.02735 0.03413 -0.01646
In2 0.00681 0.00842 0.00660
In3 0.00004 -0.00079 0.00045
In4 0.00041 -0.00038 0.00051
In5 0.00079 -0.00533 0.00051
In6 -0.00245 -0.00626 0.00105
In7 -0.00065 -0.00028 -0.00029
In8 -0.00041 0.00093 -0.00017
Te1 -0.00032 0.00201 0.00027
Te2 -0.00023 -0.00269 0.00033

Cl16 moved by -0.01433 0.00443 -0.00001
Cl1 -0.00430 0.00083 0.00550
Cl2 -0.01022 -0.00827 -0.00378
Cl3 0.00013 -0.00023 -0.00031
Cl4 0.00047 0.00060 0.00017
Cl5 -0.00012 0.00021 -0.00087
Cl6 0.00005 0.00035 0.00022
Cl7 0.00017 -0.00022 0.00031
Cl8 0.00035 0.00018 0.00053
Cl9 0.00196 0.00060 -0.00033
Cl10 -0.00289 0.00049 0.00090
Cl11 -0.00085 0.00003 -0.00005
Cl12 -0.00003 0.00093 0.00002
Cl13 -0.00309 0.00069 -0.00185
Cl14 -0.00067 -0.00032 -0.00032
Cl15 0.00311 0.00040 -0.00046
Cl16 0.07006 0.01809 0.02379
Cl17 0.00061 -0.00058 0.00047
Cl18 -0.00502 0.00710 -0.00364
Cl19 0.00095 0.00060 -0.00005
Cl20 0.00298 0.00357 -0.00030
Cl21 -0.00312 0.00086 0.00114
Cl22 -0.00182 -0.00100 -0.00031
Cl23 0.00023 0.00010 0.00015
Cl24 0.00030 -0.00017 -0.00074
Cl25 0.00386 -0.00015 0.00019
Cl26 0.00151 0.00015 0.00042
Cl27 -0.00046 0.00016 -0.00003
Cl28 -0.00065 0.00057 0.00004
Cl29 0.00230 -0.00009 -0.00059
Cl30 0.00006 -0.00018 -0.00035
Cl31 -0.00088 0.00066 -0.00077
Cl32 -0.00276 -0.00027 0.00079
In1 -0.02597 -0.01942 0.00750
In2 -0.02697 -0.00065 -0.03003
In3 0.00100 0.00083 0.00017
In4 0.00075 -0.00016 0.00043
In5 -0.00388 -0.00165 0.00086
In6 -0.00339 -0.00123 0.00031
In7 0.00191 -0.00040 0.00027
In8 0.00113 -0.00109 0.00019
Te1 0.00187 0.00106 0.00024
Te2 0.00134 -0.00298 0.00017

Cl16 moved by 0.01433 -0.00443 0.00001
Cl1 0.00314 0.00048 -0.00611
Cl2 0.00927 0.00826 0.00503
Cl3 0.00080 0.00007 -0.00053
Cl4 0.00079 0.00070 0.00033
Cl5 -0.00141 -0.00029 -0.00036
Cl6 -0.00154 -0.00027 -0.00066
Cl7 0.00131 0.00029 0.00013
Cl8 0.00118 -0.00026 0.00069
Cl9 0.00284 -0.00051 -0.00090
Cl10 -0.00214 -0.00035 0.00051
Cl11 -0.00003 -0.00044 0.00025
Cl12 0.00094 0.00043 0.00066
Cl13 0.00193 -0.00125 0.00173
Cl14 -0.00055 -0.00022 -0.00047
Cl15 -0.00189 0.00006 0.00020
Cl16 -0.06953 -0.01828 -0.02459
Cl17 -0.00155 0.00041 0.00037
Cl18 0.00391 -0.00774 0.00343
Cl19 -0.00003 0.00029 0.00017
Cl20 -0.00177 -0.00344 0.00075
Cl21 0.00210 0.00003 -0.00120
Cl22 0.00060 0.00114 -0.00014
Cl23 0.00104 -0.00058 0.00015
Cl24 0.00079 -0.00001 -0.00044
Cl25 -0.00260 -0.00043 0.00062
Cl26 -0.00045 -0.00076 -0.00037
Cl27 -0.00042 0.00032 -0.00007
Cl28 -0.00055 -0.00014 0.00019
Cl29 0.00272 0.00022 -0.00081
Cl30 0.00081 -0.00022 0.00015
Cl31 -0.00003 0.00070 0.00008
Cl32 -0.00204 0.00034 0.00043
In1 0.02520 0.02018 -0.00856
In2 0.02649 0.00087 0.03036
In3 -0.00027 -0.00062 0.00065
In4 -0.00013 0.00028 0.00035
In5 0.00423 0.00130 -0.00002
In6 0.00281 -0.00022 -0.00051
In7 -0.00131 -0.00107 -0.00008
In8 -0.00146 0.00073 -0.00101
Te1 -0.00185 0.00204 -0.00024
Te2 -0.00132 -0.00205 -0.00017

Cl18 moved by 0.00111 0.00000 -0.01496
Cl1 0.00029 -0.00470 -0.00848
Cl2 -0.00080 0.00142 0.00031
Cl3 0.00064 -0.00009 -0.00046
Cl4 0.00078 0.00073 0.00029
Cl5 0.00021 0.00504 -0.00940
Cl6 -0.00099 -0.00113 -0.00035
Cl7 0.00084 0.00002 0.00024
Cl8 0.00093 -0.00012 0.00066
Cl9 0.00307 -0.00010 -0.00088
Cl10 -0.00235 -0.00013 0.00068
Cl11 -0.00026 -0.00031 0.00016
Cl12 -0.00087 0.00055 -0.00067
Cl13 -0.00051 -0.00034 -0.00005
Cl14 -0.00043 -0.00016 -0.00035
Cl15 0.01155 -0.00001 -0.00380
Cl16 -0.00220 0.00252 -0.00090
Cl17 -0.00043 -0.00005 0.00033
Cl18 -0.04510 0.00032 0.04738
Cl19 0.00050 0.00070 0.00021
Cl20 0.00059 0.00014 0.00007
Cl21 -0.00027 0.00033 -0.00001
Cl22 -0.00040 0.00009 -0.00026
Cl23 0.00073 -0.00024 0.00012
Cl24 0.00065 -0.00007 -0.00057
Cl25 0.00066 -0.00053 0.00055
Cl26 -0.00195 -0.00239 -0.00074
Cl27 -0.00042 0.00028 -0.00007
Cl28 -0.00051 0.00022 0.00008
Cl29 0.00247 -0.00010 -0.00063
Cl30 0.00140 -0.00058 -0.00003
Cl31 -0.00035 0.00066 -0.00020
Cl32 -0.00216 0.00021 0.00045
In1 -0.00200 0.00055 0.00151
In2 0.02001 -0.01878 -0.01368
In3 0.00001 -0.00010 0.00027
In4 -0.00005 -0.00012 0.00050
In5 0.02097 0.01839 -0.01322
In6 -0.00193 -0.00132 0.00170
In7 -0.00006 -0.00053 -0.00006
In8 -0.00054 0.00000 -0.00030
Te1 -0.00107 0.00174 0.00021
Te2 -0.00065 -0.00200 -0.00060

Cl18 moved by -0.00111 0.00000 0.01496
Cl1 -0.00157 0.00616 0.00808
Cl2 -0.00031 -0.00163 0.00091
Cl3 0.00030 -0.00007 -0.00039
Cl4 0.00048 0.00057 0.00021
Cl5 -0.00177 -0.00528 0.00826
Cl6 -0.00051 0.00124 -0.00005
Cl7 0.00065 0.00005 0.00019
Cl8 0.00061 0.00004 0.00057
Cl9 0.00175 0.00017 -0.00036
Cl10 -0.00268 0.00026 0.00073
Cl11 -0.00060 -0.00010 0.00004
Cl12 0.00181 0.00082 0.00136
Cl13 -0.00054 -0.00028 0.00000
Cl14 -0.00079 -0.00038 -0.00045
Cl15 -0.01049 0.00043 0.00357
Cl16 0.00307 -0.00204 0.00104
Cl17 -0.00051 -0.00011 0.00052
Cl18 0.04462 -0.00077 -0.04758
Cl19 0.00041 0.00019 -0.00009
Cl20 0.00059 0.00004 0.00039
Cl21 -0.00065 0.00055 -0.00011
Cl22 -0.00078 0.00009 -0.00019
Cl23 0.00054 -0.00025 0.00019
Cl24 0.00044 -0.00010 -0.00061
Cl25 0.00056 -0.00001 0.00025
Cl26 0.00300 0.00178 0.00083
Cl27 -0.00045 0.00021 -0.00003
Cl28 -0.00070 0.00020 0.00015
Cl29 0.00255 0.00023 -0.00077
Cl30 -0.00051 0.00017 -0.00016
Cl31 -0.00056 0.00070 -0.00048
Cl32 -0.00263 -0.00013 0.00078
In1 0.00130 -0.00037 -0.00235
In2 -0.02094 0.01936 0.01267
In3 0.00070 0.00028 0.00056
In4 0.00067 0.00024 0.00028
In5 -0.02098 -0.01923 0.01385
In6 0.00137 -0.00013 -0.00190
In7 0.00063 -0.00094 0.00026
In8 0.00019 -0.00033 -0.00054
Te1 0.00105 0.00137 -0.00018
Te2 0.00064 -0.00303 0.00057

Cl18 moved by 0.00000 -0.01500 0.00000
Cl1 0.00075 -0.00472 -0.00768
Cl2 -0.00159 -0.01391 0.00486
Cl3 0.00049 0.00007 -0.00043
Cl4 0.00054 0.00058 0.00030
Cl5 -0.00214 -0.00522 0.00659
Cl6 0.00014 -0.01434 -0.00453
Cl7 0.00090 0.00016 0.00018
Cl8 0.00090 -0.00012 0.00058
Cl9 0.00105 0.00090 0.00013
Cl10 -0.00236 0.00008 0.00075
Cl11 -0.00027 0.00017 0.00076
Cl12 0.00026 0.00112 0.00048
Cl13 -0.00011 -0.00024 0.00022
Cl14 -0.00081 -0.00035 -0.00045
Cl15 0.00090 0.01050 -0.00031
Cl16 0.00691 -0.00378 0.00488
Cl17 -0.00042 -0.00415 0.00040
Cl18 0.00029 0.09208 -0.00064
Cl19 -0.00006 0.00013 0.00005
Cl20 0.00061 -0.00329 0.00018
Cl21 -0.00022 0.00035 -0.00001
Cl22 -0.00057 0.00056 -0.00023
Cl23 0.00064 -0.00046 0.00015
Cl24 0.00042 0.00001 -0.00055
Cl25 0.00120 -0.00064 0.00041
Cl26 -0.00599 -0.00414 -0.00464
Cl27 -0.00082 0.00031 -0.00029
Cl28 -0.00059 -0.00017 0.00011
Cl29 0.00294 0.00059 -0.00093
Cl30 0.00235 -0.00039 0.00007
Cl31 -0.00048 0.00100 -0.00065
Cl32 -0.00237 0.00032 0.00064
In1 -0.00343 0.00796 -0.00371
In2 0.01746 -0.03124 -0.01105
In3 0.00082 -0.00037 0.00053
In4 0.00068 0.00047 0.00066
In5 -0.01888 -0.03139 0.01201
In6 0.00255 0.00699 0.00341
In7 -0.00028 -0.00121 -0.00003
In8 -0.00064 0.00025 -0.00070
Te1 0.00087 -0.00089 -0.00038
Te2 -0.00160 -0.00355 -0.00116

Cl18 moved by 0.00000 0.01500 0.00000
Cl1 -0.00199 0.00605 0.00729
Cl2 0.00054 0.01413 -0.00377
Cl3 0.00045 -0.00022 -0.00042
Cl4 0.00072 0.00072 0.00021
Cl5 0.00062 0.00512 -0.00771
Cl6 -0.00160 0.01402 0.00402
Cl7 0.00059 -0.00008 0.00025
Cl8 0.00063 0.00004 0.00064
Cl9 0.00377 -0.00082 -0.00136
Cl10 -0.00266 0.00006 0.00065
Cl11 -0.00061 -0.00057 -0.00055
Cl12 0.00064 0.00024 0.00018
Cl13 -0.00095 -0.00038 -0.00027
Cl14 -0.00041 -0.00019 -0.00035
Cl15 0.00042 -0.01009 0.00002
Cl16 -0.00613 0.00427 -0.00485
Cl17 -0.00052 0.00399 0.00043
Cl18 0.00202 -0.09273 -0.00161
Cl19 0.00099 0.00080 0.00005
Cl20 0.00056 0.00347 0.00027
Cl21 -0.00070 0.00054 -0.00012
Cl22 -0.00061 -0.00038 -0.00022
Cl23 0.00063 -0.00003 0.00016
Cl24 0.00067 -0.00019 -0.00063
Cl25 0.00004 0.00006 0.00036
Cl26 0.00696 0.00352 0.00462
Cl27 -0.00006 0.00018 0.00019
Cl28 -0.00061 0.00059 0.00012
Cl29 0.00209 -0.00045 -0.00048
Cl30 -0.00144 -0.00002 -0.00028
Cl31 -0.00043 0.00037 -0.00004
Cl32 -0.00243 -0.00024 0.00059
In1 0.00275 -0.00775 0.00292
In2 -0.01998 0.03328 0.01132
In3 -0.00009 0.00056 0.00030
In4 -0.00006 -0.00036 0.00012
In5 0.01740 0.02931 -0.01013
In6 -0.00309 -0.00847 -0.00356
In7 0.00086 -0.00025 0.00022
In8 0.00030 -0.00058 -0.00014
Te1 -0.00086 0.00400 0.00040
Te2 0.00160 -0.00150 0.00116

Cl18 moved by -0.01433 0.00443 -0.00001
Cl1 0.00137 0.00240 0.00343
Cl2 0.00178 0.00278 -0.00011
Cl3 -0.00003 -0.00009 -0.00030
Cl4 0.00024 0.00046 0.00016
Cl5 0.00208 0.00133 -0.00106
Cl6 0.00093 0.00510 0.00151
Cl7 0.00030 -0.00002 0.00011
Cl8 0.00028 0.00020 0.00053
Cl9 0.00172 -0.00017 -0.00034
Cl10 -0.00306 0.00067 0.00088
Cl11 -0.00092 -0.00005 -0.00029
Cl12 -0.00191 0.00059 -0.00244
Cl13 -0.00104 -0.00027 -0.00030
Cl14 -0.00101 -0.00050 -0.00044
Cl15 -0.01401 -0.00259 0.00952
Cl16 -0.00444 0.00664 -0.00562
Cl17 -0.00002 0.00110 0.00049
Cl18 0.09025 -0.02940 -0.03745
Cl19 0.00152 0.00026 0.00005
Cl20 0.00121 0.00108 0.00028
Cl21 -0.00100 0.00073 -0.00013
Cl22 -0.00119 -0.00004 -0.00003
Cl23 0.00020 -0.00019 0.00021
Cl24 0.00016 -0.00010 -0.00069
Cl25 0.00135 0.00011 0.00037
Cl26 -0.00065 -0.00432 -0.00277
Cl27 -0.00071 0.00015 -0.00019
Cl28 -0.00085 0.00032 0.00014
Cl29 0.00248 0.00013 -0.00072
Cl30 -0.00179 0.00072 -0.00026
Cl31 -0.00130 0.00070 -0.00159
Cl32 -0.00301 -0.00053 0.00086
In1 -0.00343 -0.00302 0.00031
In2 -0.04120 0.03952 0.01952
In3 0.00160 0.00065 0.00051
In4 0.00136 0.00039 0.00038
In5 -0.02954 -0.01937 0.01368
In6 -0.00505 -0.00221 -0.00127
In7 0.00185 -0.00105 0.00029
In8 0.00116 -0.00071 -0.00026
Te1 0.00242 0.00232 0.00192
Te2 0.00190 -0.00371 0.00112

Cl18 moved by 0.01433 -0.00443 0.00001
Cl1 -0.00260 -0.00112 -0.00394
Cl2 -0.00287 -0.00297 0.00129
Cl3 0.00097 -0.00007 -0.00055
Cl4 0.00102 0.00084 0.00035
Cl5 -0.00363 -0.00136 -0.00024
Cl6 -0.00246 -0.00499 -0.00193
Cl7 0.00119 0.00010 0.00032
Cl8 0.00126 -0.00028 0.00070
Cl9 0.00311 0.00025 -0.00090
Cl10 -0.00196 -0.00055 0.00053
Cl11 0.00005 -0.00036 0.00049
Cl12 0.00288 0.00078 0.00320
Cl13 -0.00001 -0.00035 0.00025
Cl14 -0.00021 -0.00004 -0.00036
Cl15 0.01484 0.00292 -0.00948
Cl16 0.00517 -0.00601 0.00558
Cl17 -0.00092 -0.00125 0.00036
Cl18 -0.08952 0.02691 0.03549
Cl19 -0.00060 0.00063 0.00007
Cl20 -0.00003 -0.00090 0.00017
Cl21 0.00008 0.00015 0.00001
Cl22 0.00001 0.00022 -0.00043
Cl23 0.00108 -0.00030 0.00009
Cl24 0.00093 -0.00007 -0.00048
Cl25 -0.00011 -0.00068 0.00040
Cl26 0.00171 0.00368 0.00282
Cl27 -0.00016 0.00033 0.00009
Cl28 -0.00035 0.00011 0.00009
Cl29 0.00254 -0.00001 -0.00068
Cl30 0.00276 -0.00118 0.00004
Cl31 0.00040 0.00066 0.00094
Cl32 -0.00178 0.00061 0.00036
In1 0.00269 0.00320 -0.00114
In2 0.03901 -0.03676 -0.01897
In3 -0.00090 -0.00046 0.00032
In4 -0.00076 -0.00027 0.00039
In5 0.02985 0.01842 -0.01255
In6 0.00447 0.00071 0.00106
In7 -0.00128 -0.00042 -0.00009
In8 -0.00152 0.00038 -0.00058
Te1 -0.00246 0.00078 -0.00195
Te2 -0.00191 -0.00128 -0.00114

Cl19 moved by 0.00111 0.00000 -0.01496
Cl1 -0.00039 0.00121 0.00012
Cl2 -0.00073 0.00036 0.00018
Cl3 0.00030 0.00013 -0.00046
Cl4 0.00048 0.00047 0.00016
Cl5 -0.00638 -0.00561 0.00340
Cl6 0.00639 -0.00164 -0.00674
Cl7 0.00079 0.00011 0.00020
Cl8 0.00073 -0.00004 0.00055
Cl9 0.00229 0.00016 -0.00055
Cl10 -0.00258 0.00015 0.00076
Cl11 -0.00047 -0.00015 0.00013
Cl12 0.00015 0.00069 0.00023
Cl13 -0.00040 -0.00021 0.00004
Cl14 -0.00214 0.00004 -0.00138
Cl15 0.00094 0.00449 -0.00033
Cl16 0.00055 0.00109 -0.00031
Cl17 -0.00446 0.00376 -0.00052
Cl18 -0.00072 -0.00021 0.00000
Cl19 0.01275 -0.01811 0.07884
Cl20 0.00204 0.00792 -0.00829
Cl21 -0.00044 0.00048 -0.00003
Cl22 -0.00064 0.00031 -0.00024
Cl23 0.00061 -0.00028 0.00019
Cl24 0.00051 -0.00011 -0.00048
Cl25 0.00067 0.00061 0.00087
Cl26 0.00106 -0.00345 -0.02439
Cl27 0.00105 -0.00004 -0.00082
Cl28 -0.00094 -0.00039 0.00016
Cl29 0.00249 0.00004 -0.00066
Cl30 0.00062 -0.00006 -0.00003
Cl31 -0.00055 0.00067 -0.00041
Cl32 -0.00243 0.00004 0.00060
In1 -0.00005 -0.00315 -0.00087
In2 -0.00146 -0.00220 0.00018
In3 0.00069 0.00036 0.00123
In4 0.00089 0.00070 0.00001
In5 0.01017 0.01079 -0.00752
In6 -0.02192 0.00367 -0.03331
In7 0.00022 -0.00116 0.00020
In8 -0.00020 -0.00009 -0.00068
Te1 0.00037 0.00128 0.00026
Te2 0.00014 -0.00262 -0.00029

Cl19 moved by -0.00111 0.00000 0.01496
Cl1 -0.00087 0.00009 -0.00063
Cl2 -0.00036 -0.00054 0.00100
Cl3 0.00063 -0.00029 -0.00038
Cl4 0.00078 0.00083 0.00034
Cl5 0.00481 0.00553 -0.00475
Cl6 -0.00776 0.00168 0.00622
Cl7 0.00070 -0.00004 0.00024
Cl8 0.00080 -0.00004 0.00068
Cl9 0.00251 -0.00009 -0.00068
Cl10 -0.00244 -0.00002 0.00065
Cl11 -0.00041 -0.00025 0.00007
Cl12 0.00076 0.00067 0.00045
Cl13 -0.00066 -0.00040 -0.00009
Cl14 0.00090 -0.00058 0.00059
Cl15 0.00024 -0.00412 0.00014
Cl16 0.00033 -0.00061 0.00042
Cl17 0.00356 -0.00393 0.00133
Cl18 -0.00055 -0.00029 -0.00029
Cl19 -0.01437 0.01850 -0.08142
Cl20 -0.00089 -0.00800 0.00890
Cl21 -0.00048 0.00041 -0.00009
Cl22 -0.00054 -0.00013 -0.00021
Cl23 0.00065 -0.00021 0.00011
Cl24 0.00058 -0.00006 -0.00070
Cl25 0.00056 -0.00115 -0.00008
Cl26 -0.00003 0.00312 0.02445
Cl27 -0.00197 0.00053 0.00073
Cl28 -0.00026 0.00081 0.00008
Cl29 0.00254 0.00009 -0.00074
Cl30 0.00025 -0.00034 -0.00017
Cl31 -0.00037 0.00069 -0.00027
Cl32 -0.00237 0.00003 0.00062
In1 -0.00071 0.00337 0.00006
In2 0.00084 0.00235 -0.00098
In3 0.00004 -0.00017 -0.00040
In4 -0.00027 -0.00058 0.00078
In5 -0.00930 -0.01041 0.00816
In6 0.02338 -0.00532 0.03601
In7 0.00037 -0.00030 -0.00001
In8 -0.00013 -0.00025 -0.00015
Te1 -0.00036 0.00183 -0.00026
Te2 -0.00014 -0.00242 0.00029

Cl19 moved by 0.00000 -0.01500 0.00000
Cl1 -0.00067 -0.00037 -0.00081
Cl2 -0.00047 -0.00087 0.00103
Cl3 0.00053 0.00000 -0.00045
Cl4 0.00046 0.00070 0.00033
Cl5 -0.00984 -0.00117 -0.00689
Cl6 -0.00175 0.00258 0.00123
Cl7 0.00067 -0.00007 0.00018
Cl8 0.00068 -0.00019 0.00052
Cl9 0.00236 0.00001 -0.00064
Cl10 -0.00270 0.00024 0.00078
Cl11 -0.00065 -0.00021 -0.00018
Cl12 0.00016 0.00065 0.00012
Cl13 -0.00065 -0.00051 0.00006
Cl14 0.00027 -0.00045 -0.00002
Cl15 -0.00056 -0.01352 0.00122
Cl16 0.00022 -0.00098 0.00083
Cl17 0.00473 -0.00362 0.00280
Cl18 -0.00094 -0.00060 0.00008
Cl19 0.03835 0.06054 -0.01477
Cl20 0.00045 -0.00544 0.00606
Cl21 -0.00033 0.00021 -0.00009
Cl22 -0.00042 0.00026 -0.00032
Cl23 0.00036 -0.00034 0.00024
Cl24 0.00031 0.00009 -0.00067
Cl25 0.00121 -0.00390 -0.00047
Cl26 0.00041 -0.00051 0.00310
Cl27 -0.00109 0.00098 0.00019
Cl28 -0.00198 -0.00070 -0.00007
Cl29 0.00236 -0.00002 -0.00065
Cl30 0.00008 -0.00027 -0.00046
Cl31 -0.00063 0.00063 -0.00051
Cl32 -0.00260 -0.00018 0.00070
In1 -0.00116 0.00517 -0.00045
In2 0.00178 0.00541 -0.00154
In3 0.00066 -0.00097 0.00017
In4 0.00135 -0.00036 0.00077
In5 -0.02582 -0.03278 0.01542
In6 -0.00727 -0.00914 -0.00725
In7 0.00030 -0.00031 -0.00002
In8 0.00028 0.00072 -0.00043
Te1 0.00071 0.00201 0.00036
Te2 0.00084 -0.00269 0.00046

Cl19 moved by 0.00000 0.01500 0.00000
Cl1 -0.00057 0.00167 0.00031
Cl2 -0.00061 0.00069 0.00014
Cl3 0.00041 -0.00015 -0.00040
Cl4 0.00079 0.00060 0.00017
Cl5 0.00838 0.00103 0.00575
Cl6 0.00024 -0.00249 -0.00163
Cl7 0.00082 0.00014 0.00025
Cl8 0.00085 0.00011 0.00070
Cl9 0.00244 0.00007 -0.00059
Cl10 -0.00233 -0.00010 0.00062
Cl11 -0.00023 -0.00019 0.00038
Cl12 0.00075 0.00071 0.00056
Cl13 -0.00041 -0.00011 -0.00011
Cl14 -0.00152 -0.00008 -0.00079
Cl15 0.00177 0.01430 -0.00149
Cl16 0.00066 0.00148 -0.00074
Cl17 -0.00561 0.00347 -0.00193
Cl18 -0.00034 0.00007 -0.00038
Cl19 -0.03900 -0.06101 0.01623
Cl20 0.00074 0.00560 -0.00552
Cl21 -0.00059 0.00067 -0.00004
Cl22 -0.00075 -0.00008 -0.00014
Cl23 0.00090 -0.00015 0.00006
Cl24 0.00078 -0.00027 -0.00051
Cl25 0.00003 0.00328 0.00127
Cl26 0.00064 -0.00014 -0.00314
Cl27 0.00023 -0.00049 -0.00030
Cl28 0.00075 0.00111 0.00030
Cl29 0.00267 0.00015 -0.00075
Cl30 0.00079 -0.00013 0.00026
Cl31 -0.00028 0.00073 -0.00017
Cl32 -0.00220 0.00026 0.00053
In1 0.00040 -0.00498 -0.00040
In2 -0.00247 -0.00528 0.00079
In3 0.00008 0.00116 0.00066
In4 -0.00072 0.00047 0.00001
In5 0.02785 0.03374 -0.01577
In6 0.00651 0.00758 0.00679
In7 0.00029 -0.00114 0.00022
In8 -0.00060 -0.00105 -0.00041
Te1 -0.00070 0.00109 -0.00036
Te2 -0.00083 -0.00234 -0.00046

Cl19 moved by -0.01433 0.00443 -0.00001
Cl1 0.00017 0.00101 0.00019
Cl2 0.00014 0.00025 0.00032
Cl3 0.00012 0.00030 -0.00044
Cl4 0.00006 0.00037 0.00037
Cl5 -0.01023 -0.00837 -0.00505
Cl6 -0.00476 0.00032 0.00586
Cl7 0.00058 0.00002 0.00011
Cl8 0.00050 -0.00009 0.00043
Cl9 0.00221 0.00015 -0.00053
Cl10 -0.00292 0.00042 0.00090
Cl11 -0.00089 -0.00019 -0.00037
Cl12 -0.00005 0.00065 0.00003
Cl13 -0.00059 -0.00034 0.00007
Cl14 -0.00308 0.00066 -0.00220
Cl15 0.00293 0.00345 -0.00064
Cl16 0.00094 0.00043 -0.00005
Cl17 -0.00476 0.00681 -0.00268
Cl18 0.00036 -0.00065 -0.00011
Cl19 0.07101 0.01906 0.02329
Cl20 0.00320 0.00049 -0.00031
Cl21 -0.00048 0.00038 -0.00003
Cl22 -0.00061 0.00046 -0.00032
Cl23 0.00024 -0.00045 0.00027
Cl24 0.00013 0.00008 -0.00065
Cl25 0.00157 0.00028 0.00080
Cl26 0.00392 -0.00019 -0.00021
Cl27 -0.00309 0.00062 0.00115
Cl28 -0.00203 -0.00104 -0.00002
Cl29 0.00204 -0.00046 -0.00044
Cl30 -0.00010 -0.00045 -0.00051
Cl31 -0.00088 0.00045 -0.00054
Cl32 -0.00281 -0.00043 0.00082
In1 -0.00436 -0.00159 -0.00006
In2 -0.00336 -0.00055 0.00003
In3 0.00160 -0.00077 0.00102
In4 0.00198 0.00054 0.00056
In5 -0.02594 -0.02004 0.00871
In6 -0.02747 -0.00103 -0.02992
In7 0.00072 -0.00112 0.00014
In8 0.00055 0.00057 -0.00066
Te1 0.00146 0.00217 0.00033
Te2 0.00197 -0.00219 0.00034

Cl19 moved by 0.01433 -0.00443 0.00001
Cl1 -0.00142 0.00029 -0.00070
Cl2 -0.00123 -0.00042 0.00086
Cl3 0.00082 -0.00045 -0.00041
Cl4 0.00119 0.00093 0.00014
Cl5 0.00882 0.00846 0.00390
Cl6 0.00338 -0.00025 -0.00642
Cl7 0.00091 0.00005 0.00033
Cl8 0.00103 0.00000 0.00080
Cl9 0.00258 -0.00007 -0.00069
Cl10 -0.00211 -0.00028 0.00051
Cl11 0.00001 -0.00022 0.00057
Cl12 0.00096 0.00072 0.00065
Cl13 -0.00047 -0.00028 -0.00011
Cl14 0.00176 -0.00115 0.00132
Cl15 -0.00170 -0.00308 0.00040
Cl16 -0.00006 0.00006 0.00015
Cl17 0.00397 -0.00710 0.00361
Cl18 -0.00163 0.00015 -0.00019
Cl19 -0.07049 -0.01887 -0.02407
Cl20 -0.00201 -0.00027 0.00074
Cl21 -0.00043 0.00050 -0.00009
Cl22 -0.00057 -0.00028 -0.00014
Cl23 0.00102 -0.00005 0.00003
Cl24 0.00095 -0.00025 -0.00052
Cl25 -0.00035 -0.00082 0.00000
Cl26 -0.00281 -0.00047 0.00027
Cl27 0.00211 -0.00012 -0.00119
Cl28 0.00078 0.00142 0.00025
Cl29 0.00298 0.00059 -0.00097
Cl30 0.00097 0.00005 0.00031
Cl31 -0.00004 0.00090 -0.00014
Cl32 -0.00199 0.00050 0.00041
In1 0.00365 0.00176 -0.00077
In2 0.00274 0.00069 -0.00081
In3 -0.00086 0.00093 -0.00017
In4 -0.00134 -0.00042 0.00023
In5 0.02624 0.02029 -0.00811
In6 0.02705 -0.00032 0.03086
In7 -0.00014 -0.00035 0.00005
In8 -0.00088 -0.00088 -0.00019
Te1 -0.00144 0.00094 -0.00033
Te2 -0.00195 -0.00284 -0.00034

Cl20 moved by 0.00111 0.00000 -0.01496
Cl1 -0.00060 0.00040 -0.00008
Cl2 -0.00287 0.00184 -0.00022
Cl3 0.00048 -0.00009 -0.00046
Cl4 0.00068 0.00062 0.00023
Cl5 -0.00070 0.00023 -0.00047
Cl6 -0.00339 -0.00231 -0.00127
Cl7 0.00093 0.00017 0.00028
Cl8 0.00082 -0.00001 0.00060
Cl9 0.00252 -0.00003 -0.00067
Cl10 -0.00239 -0.00003 0.00064
Cl11 -0.00032 -0.00020 0.00022
Cl12 0.00055 0.00067 0.00042
Cl13 -0.00060 -0.00040 0.00004
Cl14 -0.00073 -0.00038 -0.00042
Cl15 0.00061 0.00019 -0.00020
Cl16 0.00012 0.00157 -0.00014
Cl17 0.01047 0.00018 -0.00302
Cl18 -0.00063 -0.00029 -0.00031
Cl19 0.00151 0.00631 -0.00862
Cl20 -0.04434 0.00027 0.04556
Cl21 -0.00058 0.00054 -0.00008
Cl22 -0.00060 0.00008 -0.00024
Cl23 0.00088 -0.00024 0.00012
Cl24 0.00074 -0.00021 -0.00053
Cl25 0.00174 -0.00581 -0.00872
Cl26 0.00027 -0.00176 -0.00030
Cl27 -0.00044 0.00027 0.00001
Cl28 -0.00011 0.00020 -0.00004
Cl29 0.00267 0.00033 -0.00085
Cl30 0.00047 -0.00019 -0.00007
Cl31 -0.00032 0.00079 -0.00034
Cl32 -0.00232 0.00013 0.00057
In1 0.02059 -0.01855 -0.01339
In2 -0.00195 0.00078 0.00145
In3 0.00007 0.00049 0.00073
In4 0.00004 0.00034 -0.00003
In5 -0.00155 -0.00074 0.00236
In6 0.01967 0.01769 -0.01240
In7 -0.00002 -0.00110 0.00041
In8 -0.00045 -0.00046 -0.00086
Te1 -0.00037 0.00153 -0.00003
Te2 -0.00057 -0.00282 0.00013

Cl20 moved by -0.00111 0.00000 0.01496
Cl1 -0.00065 0.00091 -0.00041
Cl2 0.00179 -0.00201 0.00136
Cl3 0.00046 -0.00007 -0.00039
Cl4 0.00058 0.00068 0.00027
Cl5 -0.00083 -0.00032 -0.00076
Cl6 0.00191 0.00238 0.00079
Cl7 0.00055 -0.00010 0.00016
Cl8 0.00071 -0.00007 0.00062
Cl9 0.00228 0.00011 -0.00056
Cl10 -0.00264 0.00016 0.00077
Cl11 -0.00056 -0.00020 -0.00002
Cl12 0.00036 0.00069 0.00026
Cl13 -0.00046 -0.00022 -0.00008
Cl14 -0.00049 -0.00016 -0.00038
Cl15 0.00059 0.00023 -0.00003
Cl16 0.00078 -0.00104 0.00021
Cl17 -0.01128 -0.00034 0.00387
Cl18 -0.00063 -0.00020 0.00001
Cl19 -0.00057 -0.00526 0.00863
Cl20 0.04474 -0.00004 -0.04524
Cl21 -0.00034 0.00034 -0.00004
Cl22 -0.00058 0.00010 -0.00021
Cl23 0.00038 -0.00025 0.00018
Cl24 0.00035 0.00004 -0.00064
Cl25 -0.00049 0.00510 0.00942
Cl26 0.00081 0.00111 0.00032
Cl27 -0.00044 0.00022 -0.00011
Cl28 -0.00112 0.00023 0.00029
Cl29 0.00235 -0.00021 -0.00056
Cl30 0.00040 -0.00022 -0.00013
Cl31 -0.00060 0.00057 -0.00035
Cl32 -0.00248 -0.00005 0.00066
In1 -0.02099 0.01827 0.01277
In2 0.00130 -0.00065 -0.00223
In3 0.00065 -0.00030 0.00010
In4 0.00059 -0.00023 0.00081
In5 0.00186 0.00039 -0.00151
In6 -0.01997 -0.01873 0.01244
In7 0.00060 -0.00036 -0.00021
In8 0.00012 0.00013 0.00002
Te1 0.00038 0.00158 0.00004
Te2 0.00058 -0.00221 -0.00013

Cl20 moved by 0.00000 -0.01500 0.00000
Cl1 -0.00015 0.00037 -0.00022
Cl2 0.00572 -0.00372 0.00493
Cl3 0.00045 -0.00046 -0.00042
Cl4 0.00084 0.00082 0.00012
Cl5 -0.00133 -0.00040 -0.00064
Cl6 -0.00714 -0.00400 -0.00514
Cl7 0.00034 -0.00025 0.00023
Cl8 0.00052 0.00015 0.00074
Cl9 0.00266 -0.00041 -0.00081
Cl10 -0.00260 0.00007 0.00071
Cl11 -0.00053 -0.00039 -0.00023
Cl12 0.00051 0.00050 0.00028
Cl13 -0.00213 -0.00122 -0.00074
Cl14 -0.00020 -0.00012 -0.00015
Cl15 0.00057 -0.00382 -0.00008
Cl16 -0.00047 -0.01471 0.00448
Cl17 -0.00079 0.01015 0.00062
Cl18 -0.00063 -0.00362 -0.00010
Cl19 -0.00086 -0.00506 0.00789
Cl20 -0.00035 0.09255 0.00142
Cl21 -0.00090 0.00062 -0.00031
Cl22 -0.00060 -0.00081 -0.00022
Cl23 0.00063 0.00022 0.00015
Cl24 0.00092 -0.00033 -0.00060
Cl25 0.00199 -0.00550 -0.00700
Cl26 0.00140 -0.01380 -0.00412
Cl27 0.00093 -0.00059 0.00054
Cl28 -0.00057 0.00110 0.00010
Cl29 0.00212 -0.00023 -0.00061
Cl30 0.00008 -0.00047 -0.00025
Cl31 -0.00046 0.00056 -0.00022
Cl32 -0.00243 -0.00008 0.00063
In1 0.01900 -0.03128 -0.01163
In2 -0.00326 0.00778 -0.00390
In3 -0.00047 0.00119 0.00030
In4 -0.00047 -0.00091 -0.00018
In5 0.00311 0.00775 0.00361
In6 -0.01781 -0.03146 0.00995
In7 0.00122 0.00038 0.00019
In8 0.00068 -0.00121 0.00019
Te1 -0.00041 0.00259 0.00013
Te2 0.00086 -0.00195 0.00037

Cl20 moved by 0.00000 0.01500 0.00000
Cl1 -0.00112 0.00097 -0.00026
Cl2 -0.00672 0.00354 -0.00369
Cl3 0.00048 0.00030 -0.00043
Cl4 0.00041 0.00048 0.00038
Cl5 -0.00022 0.00028 -0.00056
Cl6 0.00576 0.00407 0.00478
Cl7 0.00114 0.00032 0.00021
Cl8 0.00101 -0.00022 0.00049
Cl9 0.00214 0.00049 -0.00041
Cl10 -0.00243 0.00006 0.00069
Cl11 -0.00035 -0.00002 0.00043
Cl12 0.00040 0.00086 0.00040
Cl13 0.00104 0.00060 0.00068
Cl14 -0.00103 -0.00043 -0.00064
Cl15 0.00063 0.00424 -0.00014
Cl16 0.00132 0.01479 -0.00429
Cl17 -0.00026 -0.01031 0.00029
Cl18 -0.00062 0.00314 -0.00020
Cl19 0.00177 0.00597 -0.00789
Cl20 -0.00203 -0.09249 0.00099
Cl21 -0.00002 0.00027 0.00019
Cl22 -0.00058 0.00099 -0.00024
Cl23 0.00064 -0.00071 0.00015
Cl24 0.00017 0.00016 -0.00057
Cl25 -0.00078 0.00493 0.00769
Cl26 -0.00037 0.01356 0.00425
Cl27 -0.00183 0.00108 -0.00066
Cl28 -0.00061 -0.00068 0.00013
Cl29 0.00291 0.00036 -0.00079
Cl30 0.00080 0.00007 0.00006
Cl31 -0.00046 0.00080 -0.00046
Cl32 -0.00237 0.00016 0.00060
In1 -0.01788 0.02971 0.00978
In2 0.00260 -0.00768 0.00307
In3 0.00120 -0.00099 0.00053
In4 0.00109 0.00104 0.00096
In5 -0.00282 -0.00807 -0.00282
In6 0.01911 0.03190 -0.01116
In7 -0.00064 -0.00185 0.00000
In8 -0.00102 0.00086 -0.00103
Te1 0.00041 0.00052 -0.00013
Te2 -0.00086 -0.00307 -0.00037

Cl20 moved by -0.01433 0.00443 -0.00001
Cl1 0.00022 0.00105 -0.00024
Cl2 -0.00505 0.00580 -0.00452
Cl3 0.00031 0.00006 -0.00036
Cl4 0.00028 0.00059 0.00028
Cl5 0.00032 -0.00027 -0.00059
Cl6 -0.00168 -0.00405 -0.00309
Cl7 0.00030 -0.00019 -0.00001
Cl8 0.00052 -0.00008 0.00055
Cl9 0.00200 0.00052 -0.00036
Cl10 -0.00287 0.00039 0.00090
Cl11 -0.00085 -0.00007 -0.00012
Cl12 0.00021 0.00077 0.00016
Cl13 -0.00189 -0.00135 -0.00027
Cl14 -0.00071 -0.00014 -0.00053
Cl15 0.00109 0.00144 -0.00008
Cl16 0.00279 0.00370 -0.00085
Cl17 -0.01474 -0.00345 0.00947
Cl18 0.00000 0.00077 -0.00012
Cl19 0.00342 0.00192 -0.00065
Cl20 0.08854 -0.02545 -0.03505
Cl21 -0.00030 0.00023 -0.00004
Cl22 -0.00056 0.00037 -0.00024
Cl23 0.00004 -0.00040 0.00029
Cl24 -0.00012 0.00026 -0.00077
Cl25 0.00267 0.00151 0.00440
Cl26 0.00225 0.00487 0.00176
Cl27 -0.00245 0.00166 -0.00059
Cl28 -0.00158 -0.00004 0.00056
Cl29 0.00202 -0.00055 -0.00037
Cl30 0.00017 -0.00033 -0.00022
Cl31 -0.00089 0.00047 -0.00050
Cl32 -0.00276 -0.00031 0.00083
In1 -0.04081 0.03591 0.01812
In2 -0.00346 -0.00311 0.00050
In3 0.00148 -0.00104 -0.00003
In4 0.00163 -0.00022 0.00115
In5 -0.00478 -0.00163 -0.00073
In6 -0.02961 -0.01938 0.01203
In7 0.00095 -0.00028 -0.00042
In8 0.00071 0.00073 0.00005
Te1 0.00152 0.00132 -0.00011
Te2 0.00164 -0.00199 -0.00020

Cl20 moved by 0.01433 -0.00443 0.00001
Cl1 -0.00149 0.00028 -0.00024
Cl2 0.00411 -0.00611 0.00583
Cl3 0.00062 -0.00021 -0.00049
Cl4 0.00097 0.00071 0.00022
Cl5 -0.00186 0.00019 -0.00063
Cl6 0.00019 0.00414 0.00266
Cl7 0.00118 0.00026 0.00044
Cl8 0.00101 0.00000 0.00067
Cl9 0.00279 -0.00044 -0.00086
Cl10 -0.00216 -0.00025 0.00051
Cl11 -0.00003 -0.00033 0.00032
Cl12 0.00069 0.00059 0.00052
Cl13 0.00079 0.00070 0.00021
Cl14 -0.00051 -0.00039 -0.00027
Cl15 0.00012 -0.00103 -0.00016
Cl16 -0.00193 -0.00320 0.00095
Cl17 0.01418 0.00341 -0.00888
Cl18 -0.00127 -0.00127 -0.00018
Cl19 -0.00249 -0.00108 0.00084
Cl20 -0.08946 0.02766 0.03717
Cl21 -0.00061 0.00065 -0.00009
Cl22 -0.00062 -0.00019 -0.00022
Cl23 0.00122 -0.00009 0.00001
Cl24 0.00120 -0.00043 -0.00041
Cl25 -0.00148 -0.00203 -0.00360
Cl26 -0.00114 -0.00552 -0.00173
Cl27 0.00149 -0.00111 0.00046
Cl28 0.00034 0.00046 -0.00030
Cl29 0.00300 0.00067 -0.00103
Cl30 0.00070 -0.00008 0.00002
Cl31 -0.00003 0.00089 -0.00018
Cl32 -0.00204 0.00038 0.00040
In1 0.04178 -0.03838 -0.02032
In2 0.00285 0.00324 -0.00128
In3 -0.00075 0.00121 0.00085
In4 -0.00100 0.00033 -0.00036
In5 0.00512 0.00133 0.00158
In6 0.02902 0.01849 -0.01248
In7 -0.00036 -0.00116 0.00061
In8 -0.00103 -0.00105 -0.00088
Te1 -0.00150 0.00179 0.00012
Te2 -0.00162 -0.00305 0.00020

In1 moved by 0.00111 0.00000 -0.01496
Cl1 0.01627 -0.01736 -0.00781
Cl2 -0.03016 -0.00638 -0.03194
Cl3 0.00043 0.00016 -0.00028
Cl4 0.00065 0.00052 0.00041
Cl5 -0.00046 -0.00132 0.00006
Cl6 -0.00004 0.00013 -0.00047
Cl7 0.00067 0.00008 0.00015
Cl8 0.00097 -0.00011 0.00059
Cl9 0.00224 -0.00042 -0.00087
Cl10 -0.00272 0.00026 0.00081
Cl11 -0.00039 -0.00045 -0.00022
Cl12 -0.00017 0.00100 0.00008
Cl13 -0.00040 -0.00001 -0.00045
Cl14 -0.00065 -0.00039 -0.00030
Cl15 0.00076 0.00346 0.00186
Cl16 0.01597 0.01734 -0.00708
Cl17 0.01794 0.01163 -0.01192
Cl18 -0.00059 -0.00332 0.00189
Cl19 0.00114 0.00047 -0.00038
Cl20 0.01999 -0.01177 -0.01302
Cl21 -0.00002 0.00071 0.00077
Cl22 -0.00115 0.00015 0.00007
Cl23 0.00066 -0.00033 0.00003
Cl24 0.00030 -0.00007 -0.00070
Cl25 -0.03142 0.00665 -0.03638
Cl26 0.00077 0.00098 0.00068
Cl27 -0.00076 0.00030 -0.00032
Cl28 -0.00007 -0.00030 -0.00024
Cl29 0.00252 -0.00015 -0.00070
Cl30 0.00047 -0.00028 -0.00007
Cl31 -0.00056 0.00054 -0.00028
Cl32 -0.00236 -0.00002 0.00055
In1 -0.01501 0.00130 0.14652
In2 0.01467 -0.00062 -0.04787
In3 0.00099 0.00012 -0.00011
In4 0.00021 0.00082 0.00113
In5 0.00148 -0.00032 -0.00397
In6 -0.01225 -0.00129 0.00967
In7 0.00066 -0.00145 -0.00067
In8 -0.00119 -0.00020 0.00006
Te1 0.00002 0.00251 0.00095
Te2 0.00058 -0.00257 -0.00021

In1 moved by -0.00111 0.00000 0.01496
Cl1 -0.01705 0.01806 0.00721
Cl2 0.03107 0.00605 0.03593
Cl3 0.00050 -0.00032 -0.00056
Cl4 0.00060 0.00078 0.00010
Cl5 -0.00107 0.00125 -0.00129
Cl6 -0.00143 -0.00006 0.00005
Cl7 0.00082 -0.00001 0.00029
Cl8 0.00057 0.00003 0.00064
Cl9 0.00255 0.00051 -0.00035
Cl10 -0.00230 -0.00013 0.00059
Cl11 -0.00048 0.00005 0.00043
Cl12 0.00108 0.00036 0.00060
Cl13 -0.00065 -0.00061 0.00040
Cl14 -0.00057 -0.00016 -0.00049
Cl15 0.00044 -0.00302 -0.00208
Cl16 -0.01553 -0.01744 0.00726
Cl17 -0.01868 -0.01150 0.01293
Cl18 -0.00066 0.00284 -0.00221
Cl19 -0.00024 0.00041 0.00049
Cl20 -0.01907 0.01228 0.01333
Cl21 -0.00090 0.00018 -0.00088
Cl22 -0.00003 0.00004 -0.00052
Cl23 0.00061 -0.00016 0.00027
Cl24 0.00079 -0.00011 -0.00048
Cl25 0.03061 -0.00729 0.03423
Cl26 0.00029 -0.00159 -0.00062
Cl27 -0.00012 0.00019 0.00022
Cl28 -0.00113 0.00072 0.00048
Cl29 0.00250 0.00028 -0.00070
Cl30 0.00041 -0.00012 -0.00013
Cl31 -0.00035 0.00082 -0.00040
Cl32 -0.00244 0.00010 0.00067
In1 0.01433 0.00027 -0.14722
In2 -0.01529 0.00024 0.04709
In3 -0.00027 0.00007 0.00094
In4 0.00041 -0.00069 -0.00034
In5 -0.00114 -0.00003 0.00481
In6 0.01167 -0.00026 -0.00987
In7 -0.00008 -0.00002 0.00086
In8 0.00084 -0.00014 -0.00090
Te1 -0.00001 0.00058 -0.00096
Te2 -0.00058 -0.00246 0.00021

In1 moved by 0.00000 -0.01500 0.00000
Cl1 0.03200 -0.03350 -0.00908
Cl2 -0.00345 -0.00855 0.00524
Cl3 0.00082 0.00032 -0.00055
Cl4 0.00037 0.00070 0.00036
Cl5 0.00023 0.00543 -0.00288
Cl6 -0.00090 0.00531 0.00314
Cl7 0.00094 -0.00002 0.00000
Cl8 0.00108 -0.00047 0.00059
Cl9 0.00128 0.00142 -0.00004
Cl10 -0.00262 0.00058 0.00079
Cl11 -0.00041 0.00042 0.00077
Cl12 -0.00082 0.00184 -0.00009
Cl13 -0.00028 -0.00076 0.00062
Cl14 -0.00082 0.00015 -0.00083
Cl15 0.00142 0.00790 -0.00067
Cl16 -0.03146 -0.03382 0.00837
Cl17 -0.02879 -0.03039 0.01582
Cl18 -0.00145 0.00760 0.00023
Cl19 0.00027 0.00551 -0.00321
Cl20 0.02913 -0.02957 -0.01557
Cl21 0.00076 -0.00063 -0.00024
Cl22 0.00025 0.00118 -0.00056
Cl23 0.00020 -0.00071 0.00031
Cl24 0.00012 0.00043 -0.00054
Cl25 0.00421 -0.00889 -0.00337
Cl26 -0.00060 0.00503 0.00219
Cl27 -0.00147 0.00114 -0.00019
Cl28 -0.00131 -0.00076 0.00040
Cl29 0.00363 0.00189 -0.00151
Cl30 0.00077 0.00049 -0.00021
Cl31 -0.00067 0.00144 -0.00151
Cl32 -0.00260 0.00014 0.00061
In1 -0.00184 0.16320 -0.00002
In2 -0.00055 -0.00061 -0.00027
In3 0.00085 -0.00252 0.00043
In4 0.00180 -0.00037 0.00124
In5 0.00031 -0.01790 0.00054
In6 0.00060 -0.03712 -0.00045
In7 -0.00142 -0.00025 -0.00076
In8 -0.00062 0.00249 -0.00041
Te1 0.00288 -0.00105 0.00110
Te2 -0.00182 -0.00671 0.00019

In1 moved by 0.00000 0.01500 0.00000
Cl1 -0.03159 0.03346 0.00749
Cl2 0.00210 0.00841 -0.00444
Cl3 0.00012 -0.00048 -0.00030
Cl4 0.00089 0.00060 0.00014
Cl5 -0.00177 -0.00550 0.00166
Cl6 -0.00058 -0.00526 -0.00358
Cl7 0.00055 0.00009 0.00043
Cl8 0.00046 0.00039 0.00063
Cl9 0.00351 -0.00134 -0.00119
Cl10 -0.00241 -0.00045 0.00061
Cl11 -0.00046 -0.00082 -0.00058
Cl12 0.00173 -0.00048 0.00077
Cl13 -0.00078 0.00014 -0.00067
Cl14 -0.00040 -0.00069 0.00004
Cl15 -0.00022 -0.00751 0.00046
Cl16 0.03067 0.03293 -0.00719
Cl17 0.02970 0.03203 -0.01595
Cl18 0.00020 -0.00811 -0.00056
Cl19 0.00064 -0.00464 0.00335
Cl20 -0.02977 0.03141 0.01701
Cl21 -0.00168 0.00151 0.00011
Cl22 -0.00143 -0.00101 0.00010
Cl23 0.00107 0.00022 -0.00001
Cl24 0.00097 -0.00060 -0.00063
Cl25 -0.00273 0.00836 0.00456
Cl26 0.00166 -0.00564 -0.00214
Cl27 0.00060 -0.00065 0.00009
Cl28 0.00011 0.00119 -0.00016
Cl29 0.00138 -0.00177 0.00011
Cl30 0.00009 -0.00090 0.00000
Cl31 -0.00024 -0.00008 0.00082
Cl32 -0.00220 -0.00006 0.00061
In1 0.00109 -0.16434 -0.00083
In2 -0.00006 0.00092 -0.00051
In3 -0.00013 0.00271 0.00040
In4 -0.00119 0.00048 -0.00046
In5 0.00003 0.01759 0.00030
In6 -0.00119 0.03608 0.00026
In7 0.00200 -0.00121 0.00096
In8 0.00028 -0.00283 -0.00043
Te1 -0.00288 0.00416 -0.00110
Te2 0.00183 0.00168 -0.00019

In1 moved by -0.01433 0.00443 -0.00001
Cl1 -0.04407 0.03512 0.00847
Cl2 -0.02917 -0.00407 -0.02355
Cl3 0.00131 0.00011 -0.00062
Cl4 0.00148 0.00074 0.00047
Cl5 -0.00347 0.00052 -0.00127
Cl6 -0.00501 -0.00079 -0.00134
Cl7 0.00220 0.00067 0.00058
Cl8 0.00201 -0.00035 0.00069
Cl9 0.00445 -0.00250 -0.00201
Cl10 -0.00132 -0.00130 0.00001
Cl11 0.00080 -0.00109 0.00030
Cl12 0.00211 -0.00041 0.00109
Cl13 0.00134 0.00075 0.00048
Cl14 -0.00016 -0.00043 -0.00028
Cl15 -0.00368 0.00063 -0.00178
Cl16 -0.02388 -0.01573 0.00419
Cl17 -0.02682 -0.00782 0.01192
Cl18 -0.00435 -0.00552 -0.00215
Cl19 -0.00374 -0.00181 0.00103
Cl20 -0.04484 0.02797 0.02295
Cl21 0.00049 0.00048 0.00040
Cl22 0.00003 0.00056 -0.00034
Cl23 0.00215 -0.00055 -0.00012
Cl24 0.00164 -0.00040 -0.00026
Cl25 -0.02910 0.00920 -0.02212
Cl26 -0.00161 -0.00382 -0.00191
Cl27 0.00060 -0.00033 0.00003
Cl28 0.00073 -0.00025 -0.00018
Cl29 0.00306 0.00061 -0.00106
Cl30 0.00085 -0.00034 0.00043
Cl31 0.00093 0.00067 0.00093
Cl32 -0.00129 0.00087 0.00007
In1 0.13804 -0.04981 -0.00433
In2 0.04226 0.00070 0.01696
In3 -0.00222 0.00040 0.00084
In4 -0.00274 0.00128 -0.00017
In5 0.01085 0.00499 0.00231
In6 0.02796 0.01028 -0.00937
In7 -0.00345 -0.00241 0.00037
In8 -0.00435 -0.00033 -0.00181
Te1 -0.00644 0.00448 -0.00032
Te2 -0.00358 -0.00097 0.00047

In1 moved by 0.01433 -0.00443 0.00001
Cl1 0.04448 -0.03618 -0.01040
Cl2 0.02831 0.00399 0.02572
Cl3 -0.00038 -0.00026 -0.00023
Cl4 -0.00023 0.00056 0.00004
Cl5 0.00194 -0.00059 0.00004
Cl6 0.00351 0.00086 0.00092
Cl7 -0.00071 -0.00060 -0.00015
Cl8 -0.00048 0.00027 0.00054
Cl9 0.00033 0.00260 0.00079
Cl10 -0.00371 0.00143 0.00139
Cl11 -0.00167 0.00069 -0.00009
Cl12 -0.00119 0.00178 -0.00041
Cl13 -0.00237 -0.00135 -0.00052
Cl14 -0.00106 -0.00011 -0.00052
Cl15 0.00489 -0.00023 0.00156
Cl16 0.02481 0.01582 -0.00392
Cl17 0.02582 0.00800 -0.01119
Cl18 0.00310 0.00503 0.00184
Cl19 0.00463 0.00268 -0.00091
Cl20 0.04428 -0.02529 -0.02121
Cl21 -0.00142 0.00041 -0.00052
Cl22 -0.00122 -0.00038 -0.00011
Cl23 -0.00088 0.00005 0.00043
Cl24 -0.00055 0.00022 -0.00092
Cl25 0.03020 -0.00986 0.02209
Cl26 0.00267 0.00320 0.00195
Cl27 -0.00148 0.00081 -0.00013
Cl28 -0.00193 0.00066 0.00042
Cl29 0.00197 -0.00047 -0.00035
Cl30 0.00002 -0.00006 -0.00062
Cl31 -0.00184 0.00069 -0.00161
Cl32 -0.00350 -0.00079 0.00116
In1 -0.13878 0.04987 0.00354
In2 -0.04299 -0.00051 -0.01786
In3 0.00295 -0.00020 0.00000
In4 0.00337 -0.00115 0.00095
In5 -0.01051 -0.00532 -0.00147
In6 -0.02843 -0.01173 0.00915
In7 0.00402 0.00092 -0.00016
In8 0.00401 -0.00001 0.00095
Te1 0.00646 -0.00140 0.00030
Te2 0.00356 -0.00407 -0.00047

In2 moved by 0.00111 0.00000 -0.01496
Cl1 -0.03166 0.00705 -0.03425
Cl2 0.01528 0.01688 -0.00644
Cl3 0.00051 0.00000 -0.00054
Cl4 0.00039 0.00063 0.00014
Cl5 -0.00005 -0.00011 -0.00091
Cl6 -0.00046 0.00130 0.00042
Cl7 0.00097 0.00012 0.00020
Cl8 0.00070 -0.00009 0.00055
Cl9 0.00321 -0.00039 -0.00065
Cl10 -0.00237 -0.00016 0.00057
Cl11 -0.00049 -0.00025 0.00003
Cl12 0.00090 0.00018 0.00024
Cl13 -0.00006 -0.00056 0.00081
Cl14 -0.00093 -0.00033 -0.00067
Cl15 0.01991 0.01179 -0.01344
Cl16 -0.03207 -0.00626 -0.03718
Cl17 -0.00033 0.00299 0.00247
Cl18 0.01879 -0.01293 -0.01334
Cl19 0.00073 -0.00088 0.00075
Cl20 0.00075 -0.00317 0.00221
Cl21 -0.00032 0.00014 -0.00048
Cl22 -0.00006 0.00060 -0.00059
Cl23 0.00062 -0.00049 0.00029
Cl24 0.00057 0.00004 -0.00044
Cl25 0.01596 -0.01744 -0.00679
Cl26 0.00127 -0.00031 -0.00034
Cl27 -0.00047 0.00036 0.00005
Cl28 -0.00115 0.00015 0.00041
Cl29 0.00235 -0.00008 -0.00061
Cl30 -0.00009 -0.00028 -0.00023
Cl31 -0.00042 0.00055 -0.00032
Cl32 -0.00250 -0.00009 0.00070
In1 0.01459 0.00048 -0.04790
In2 -0.01339 0.00094 0.14852
In3 0.00024 -0.00065 0.00115
In4 0.00092 0.00004 -0.00013
In5 -0.01195 0.00037 0.01042
In6 0.00095 -0.00061 -0.00447
In7 -0.00076 -0.00072 0.00057
In8 0.00015 0.00055 -0.00120
Te1 -0.00057 0.00241 -0.00028
Te2 0.00031 -0.00176 0.00069

In2 moved by -0.00111 0.00000 0.01496
Cl1 0.03246 -0.00560 0.03664
Cl2 -0.01591 -0.01648 0.00753
Cl3 0.00043 -0.00016 -0.00031
Cl4 0.00087 0.00067 0.00036
Cl5 -0.00148 0.00003 -0.00031
Cl6 -0.00103 -0.00124 -0.00086
Cl7 0.00052 -0.00004 0.00024
Cl8 0.00083 0.00001 0.00068
Cl9 0.00158 0.00047 -0.00057
Cl10 -0.00265 0.00030 0.00084
Cl11 -0.00038 -0.00015 0.00017
Cl12 0.00000 0.00119 0.00045
Cl13 -0.00100 -0.00006 -0.00086
Cl14 -0.00030 -0.00021 -0.00013
Cl15 -0.01896 -0.01171 0.01306
Cl16 0.03090 0.00687 0.03432
Cl17 -0.00060 -0.00316 -0.00164
Cl18 -0.01983 0.01212 0.01319
Cl19 0.00019 0.00175 -0.00062
Cl20 0.00043 0.00334 -0.00174
Cl21 -0.00059 0.00074 0.00035
Cl22 -0.00112 -0.00041 0.00013
Cl23 0.00065 -0.00001 0.00001
Cl24 0.00051 -0.00021 -0.00074
Cl25 -0.01517 0.01747 0.00766
Cl26 -0.00023 -0.00031 0.00038
Cl27 -0.00041 0.00013 -0.00015
Cl28 -0.00005 0.00027 -0.00017
Cl29 0.00267 0.00021 -0.00079
Cl30 0.00096 -0.00013 0.00003
Cl31 -0.00049 0.00082 -0.00036
Cl32 -0.00230 0.00017 0.00053
In1 -0.01531 0.00021 0.04706
In2 0.01275 -0.00214 -0.14924
In3 0.00048 0.00083 -0.00031
In4 -0.00029 0.00008 0.00091
In5 0.01229 -0.00062 -0.00959
In6 -0.00154 -0.00084 0.00428
In7 0.00134 -0.00074 -0.00037
In8 -0.00049 -0.00088 0.00036
Te1 0.00057 0.00069 0.00028
Te2 -0.00031 -0.00327 -0.00070

In2 moved by 0.00000 -0.01500 0.00000
Cl1 0.00168 -0.00778 -0.00520
Cl2 -0.02974 -0.03114 0.00743
Cl3 0.00077 -0.00055 -0.00055
Cl4 0.00091 0.00115 0.00018
Cl5 -0.00076 0.00518 -0.00393
Cl6 -0.00194 0.00554 0.00209
Cl7 0.00033 -0.00045 0.00022
Cl8 0.00044 -0.00008 0.00079
Cl9 0.00262 -0.00084 -0.00107
Cl10 -0.00291 0.00044 0.00073
Cl11 -0.00072 -0.00048 -0.00074
Cl12 -0.00012 0.00047 -0.00082
Cl13 -0.00187 -0.00141 0.00012
Cl14 0.00031 0.00059 -0.00028
Cl15 -0.02929 -0.03052 0.01651
Cl16 -0.00283 -0.00818 0.00442
Cl17 0.00023 0.00785 -0.00001
Cl18 0.03025 -0.03342 -0.01758
Cl19 0.00147 0.00578 -0.00215
Cl20 -0.00034 0.00784 0.00089
Cl21 -0.00083 0.00003 -0.00073
Cl22 0.00000 -0.00089 -0.00047
Cl23 0.00016 0.00017 0.00030
Cl24 0.00070 -0.00002 -0.00072
Cl25 0.03084 -0.03359 -0.00692
Cl26 0.00059 0.00480 0.00328
Cl27 -0.00034 0.00069 0.00036
Cl28 -0.00158 0.00131 0.00048
Cl29 0.00261 0.00044 -0.00094
Cl30 -0.00103 -0.00019 -0.00104
Cl31 -0.00082 0.00067 -0.00104
Cl32 -0.00276 -0.00041 0.00072
In1 0.00003 -0.00076 -0.00082
In2 -0.00093 0.16373 0.00110
In3 -0.00078 -0.00033 -0.00042
In4 0.00018 -0.00259 0.00040
In5 -0.00025 -0.03706 0.00080
In6 -0.00006 -0.01852 -0.00022
In7 0.00113 0.00195 0.00010
In8 0.00193 0.00030 0.00047
Te1 0.00097 0.00405 0.00206
Te2 0.00176 -0.00377 0.00221

In2 moved by 0.00000 0.01500 0.00000
Cl1 -0.00321 0.00906 0.00430
Cl2 0.03025 0.03223 -0.00728
Cl3 0.00016 0.00039 -0.00029
Cl4 0.00034 0.00015 0.00033
Cl5 -0.00077 -0.00523 0.00269
Cl6 0.00045 -0.00548 -0.00252
Cl7 0.00115 0.00052 0.00021
Cl8 0.00109 -0.00001 0.00044
Cl9 0.00218 0.00092 -0.00016
Cl10 -0.00212 -0.00031 0.00067
Cl11 -0.00016 0.00008 0.00094
Cl12 0.00103 0.00089 0.00150
Cl13 0.00081 0.00079 -0.00017
Cl14 -0.00152 -0.00113 -0.00051
Cl15 0.02871 0.02930 -0.01576
Cl16 0.00397 0.00865 -0.00393
Cl17 -0.00116 -0.00798 0.00083
Cl18 -0.02965 0.03110 0.01625
Cl19 -0.00055 -0.00491 0.00227
Cl20 0.00151 -0.00763 -0.00041
Cl21 -0.00008 0.00086 0.00061
Cl22 -0.00118 0.00106 0.00002
Cl23 0.00111 -0.00066 0.00000
Cl24 0.00039 -0.00015 -0.00046
Cl25 -0.03131 0.03448 0.00882
Cl26 0.00047 -0.00540 -0.00322
Cl27 -0.00053 -0.00020 -0.00046
Cl28 0.00038 -0.00088 -0.00025
Cl29 0.00241 -0.00032 -0.00046
Cl30 0.00190 -0.00022 0.00084
Cl31 -0.00009 0.00069 0.00035
Cl32 -0.00203 0.00049 0.00051
In1 -0.00075 0.00077 -0.00001
In2 0.00032 -0.16223 -0.00191
In3 0.00149 0.00052 0.00125
In4 0.00043 0.00271 0.00038
In5 0.00058 0.03630 0.00005
In6 -0.00052 0.01704 0.00003
In7 -0.00054 -0.00341 0.00010
In8 -0.00227 -0.00064 -0.00131
Te1 -0.00097 -0.00093 -0.00206
Te2 -0.00175 -0.00126 -0.00221

In2 moved by -0.01433 0.00443 -0.00001
Cl1 -0.03105 0.00951 -0.02255
Cl2 -0.02571 -0.01520 0.00457
Cl3 0.00163 0.00045 -0.00060
Cl4 0.00149 0.00082 0.00061
Cl5 -0.00493 -0.00209 0.00017
Cl6 -0.00282 -0.00349 -0.00212
Cl7 0.00218 0.00051 0.00031
Cl8 0.00247 -0.00078 0.00084
Cl9 0.00418 -0.00212 -0.00165
Cl10 -0.00114 -0.00150 0.00003
Cl11 0.00097 -0.00101 0.00068
Cl12 0.00214 -0.00010 0.00182
Cl13 0.00122 0.00023 0.00036
Cl14 -0.00009 -0.00013 -0.00038
Cl15 -0.02608 -0.00810 0.01225
Cl16 -0.02751 -0.00421 -0.02512
Cl17 -0.00487 0.00069 -0.00133
Cl18 -0.04325 0.02592 0.02129
Cl19 -0.00226 0.00089 -0.00057
Cl20 -0.00316 -0.00500 -0.00181
Cl21 0.00163 -0.00043 0.00085
Cl22 0.00032 0.00113 -0.00033
Cl23 0.00194 -0.00072 -0.00015
Cl24 0.00137 -0.00007 -0.00027
Cl25 -0.04258 0.03662 0.00960
Cl26 -0.00372 -0.00107 -0.00101
Cl27 -0.00006 0.00021 -0.00018
Cl28 0.00068 -0.00091 -0.00026
Cl29 0.00300 0.00021 -0.00086
Cl30 0.00185 -0.00031 0.00104
Cl31 0.00115 0.00062 0.00148
Cl32 -0.00099 0.00118 -0.00007
In1 0.04212 0.00005 0.01723
In2 0.13654 -0.04867 -0.00327
In3 -0.00191 -0.00121 0.00037
In4 -0.00234 0.00097 0.00077
In5 0.02826 0.00999 -0.00921
In6 0.01042 0.00426 0.00191
In7 -0.00424 -0.00180 -0.00129
In8 -0.00528 0.00159 -0.00069
Te1 -0.00705 0.00310 -0.00141
Te2 -0.00452 -0.00004 -0.00109

In2 moved by 0.01433 -0.00443 0.00001
Cl1 0.02995 -0.00807 0.02290
Cl2 0.02462 0.01545 -0.00358
Cl3 -0.00070 -0.00059 -0.00025
Cl4 -0.00024 0.00048 -0.00011
Cl5 0.00341 0.00202 -0.00139
Cl6 0.00133 0.00357 0.00169
Cl7 -0.00070 -0.00043 0.00012
Cl8 -0.00093 0.00069 0.00039
Cl9 0.00062 0.00221 0.00042
Cl10 -0.00388 0.00163 0.00137
Cl11 -0.00184 0.00061 -0.00048
Cl12 -0.00124 0.00147 -0.00115
Cl13 -0.00228 -0.00085 -0.00041
Cl14 -0.00114 -0.00042 -0.00042
Cl15 0.02732 0.00814 -0.01234
Cl16 0.02821 0.00460 0.02427
Cl17 0.00393 -0.00083 0.00216
Cl18 0.04360 -0.02890 -0.02282
Cl19 0.00318 -0.00002 0.00070
Cl20 0.00433 0.00518 0.00227
Cl21 -0.00252 0.00130 -0.00096
Cl22 -0.00150 -0.00094 -0.00012
Cl23 -0.00068 0.00023 0.00045
Cl24 -0.00029 -0.00011 -0.00090
Cl25 0.04222 -0.03482 -0.00744
Cl26 0.00479 0.00045 0.00104
Cl27 -0.00082 0.00028 0.00007
Cl28 -0.00188 0.00133 0.00049
Cl29 0.00203 -0.00008 -0.00055
Cl30 -0.00098 -0.00009 -0.00124
Cl31 -0.00207 0.00074 -0.00217
Cl32 -0.00380 -0.00110 0.00129
In1 -0.04275 0.00007 -0.01796
In2 -0.13721 0.04892 0.00238
In3 0.00264 0.00140 0.00046
In4 0.00297 -0.00084 0.00002
In5 -0.02803 -0.01033 0.01007
In6 -0.01101 -0.00573 -0.00210
In7 0.00482 0.00033 0.00146
In8 0.00494 -0.00190 -0.00014
Te1 0.00706 0.00000 0.00143
Te2 0.00451 -0.00501 0.00108

In5 moved by 0.00111 0.00000 -0.01496
Cl1 0.00009 0.00066 -0.00064
Cl2 -0.00023 -0.00139 0.00131
Cl3 0.00054 -0.00017 -0.00055
Cl4 0.00057 0.00070 0.00019
Cl5 -0.03085 -0.00699 -0.03384
Cl6 0.01508 -0.01773 -0.00743
Cl7 0.00080 -0.00010 0.00040
Cl8 0.00055 -0.00003 0.00051
Cl9 0.00208 0.00051 -0.00036
Cl10 -0.00232 -0.00001 0.00056
Cl11 -0.00032 -0.00005 0.00055
Cl12 0.00089 0.00082 0.00044
Cl13 -0.00055 -0.00042 0.00008
Cl14 -0.00046 0.00003 -0.00082
Cl15 0.01945 -0.01165 -0.01302
Cl16 0.00119 0.00019 -0.00022
Cl17 -0.00027 -0.00333 0.00237
Cl18 0.01933 0.01230 -0.01370
Cl19 0.01645 0.01767 -0.00726
Cl20 0.00069 0.00308 0.00231
Cl21 -0.00077 0.00048 -0.00035
Cl22 0.00000 -0.00046 -0.00060
Cl23 0.00062 0.00000 0.00029
Cl24 0.00077 -0.00016 -0.00060
Cl25 0.00090 0.00102 0.00103
Cl26 -0.03177 0.00597 -0.03631
Cl27 0.00001 0.00051 0.00081
Cl28 -0.00117 0.00024 0.00040
Cl29 0.00273 0.00039 -0.00093
Cl30 0.00026 -0.00039 0.00026
Cl31 -0.00048 0.00083 -0.00057
Cl32 -0.00249 0.00002 0.00073
In1 0.00082 0.00020 -0.00482
In2 -0.01243 0.00042 0.00962
In3 -0.00074 0.00005 0.00089
In4 0.00065 -0.00067 -0.00039
In5 -0.01437 0.00012 0.14818
In6 0.01467 -0.00068 -0.04775
In7 0.00011 0.00009 0.00082
In8 0.00040 -0.00011 -0.00095
Te1 0.00024 0.00086 -0.00072
Te2 -0.00065 -0.00283 0.00007

In5 moved by -0.00111 0.00000 0.01496
Cl1 -0.00134 0.00064 0.00015
Cl2 -0.00086 0.00123 -0.00014
Cl3 0.00040 0.00002 -0.00030
Cl4 0.00069 0.00060 0.00031
Cl5 0.03134 0.00680 0.03551
Cl6 -0.01614 0.01723 0.00693
Cl7 0.00069 0.00017 0.00004
Cl8 0.00098 -0.00005 0.00072
Cl9 0.00272 -0.00044 -0.00087
Cl10 -0.00271 0.00015 0.00084
Cl11 -0.00055 -0.00036 -0.00035
Cl12 0.00002 0.00054 0.00024
Cl13 -0.00052 -0.00020 -0.00013
Cl14 -0.00076 -0.00057 0.00002
Cl15 -0.01845 0.01237 0.01262
Cl16 -0.00032 0.00030 0.00030
Cl17 -0.00066 0.00319 -0.00154
Cl18 -0.02032 -0.01243 0.01354
Cl19 -0.01600 -0.01738 0.00746
Cl20 0.00048 -0.00289 -0.00184
Cl21 -0.00015 0.00040 0.00022
Cl22 -0.00117 0.00063 0.00015
Cl23 0.00065 -0.00049 0.00001
Cl24 0.00032 -0.00002 -0.00057
Cl25 0.00032 -0.00155 -0.00023
Cl26 0.03081 -0.00672 0.03347
Cl27 -0.00088 -0.00002 -0.00090
Cl28 -0.00003 0.00018 -0.00017
Cl29 0.00228 -0.00026 -0.00047
Cl30 0.00061 -0.00002 -0.00046
Cl31 -0.00043 0.00053 -0.00011
Cl32 -0.00231 0.00005 0.00050
In1 -0.00154 -0.00002 0.00398
In2 0.01181 -0.00039 -0.01039
In3 0.00146 0.00014 -0.00006
In4 -0.00003 0.00079 0.00117
In5 0.01469 0.00085 -0.14735
In6 -0.01525 -0.00129 0.04756
In7 0.00047 -0.00154 -0.00062
In8 -0.00073 -0.00022 0.00011
Te1 -0.00024 0.00226 0.00072
Te2 0.00066 -0.00220 -0.00008

In5 moved by 0.00000 -0.01500 0.00000
Cl1 -0.00048 0.00580 0.00301
Cl2 0.00062 0.00530 -0.00165
Cl3 0.00011 -0.00054 -0.00028
Cl4 0.00090 0.00060 0.00006
Cl5 -0.00418 -0.00862 0.00329
Cl6 0.03162 -0.03502 -0.00857
Cl7 0.00055 0.00008 0.00036
Cl8 0.00039 0.00048 0.00067
Cl9 0.00373 -0.00134 -0.00132
Cl10 -0.00246 -0.00033 0.00067
Cl11 -0.00053 -0.00085 -0.00064
Cl12 0.00131 -0.00003 0.00115
Cl13 -0.00068 0.00014 -0.00044
Cl14 -0.00028 -0.00071 0.00027
Cl15 0.02951 -0.03061 -0.01602
Cl16 0.00049 0.00540 -0.00323
Cl17 -0.00126 0.00762 0.00104
Cl18 -0.02893 -0.02977 0.01605
Cl19 -0.03179 -0.03349 0.00892
Cl20 0.00148 0.00799 -0.00026
Cl21 -0.00149 0.00132 -0.00022
Cl22 -0.00120 -0.00094 0.00002
Cl23 0.00108 0.00017 0.00002
Cl24 0.00092 -0.00053 -0.00060
Cl25 -0.00043 0.00521 0.00264
Cl26 0.00380 -0.00874 -0.00412
Cl27 0.00085 -0.00085 -0.00021
Cl28 0.00034 0.00133 -0.00023
Cl29 0.00111 -0.00173 0.00010
Cl30 -0.00005 -0.00142 -0.00005
Cl31 -0.00010 0.00001 0.00095
Cl32 -0.00222 -0.00018 0.00061
In1 -0.00046 -0.01764 -0.00057
In2 -0.00102 -0.03641 0.00005
In3 -0.00029 0.00275 0.00040
In4 -0.00166 0.00054 -0.00048
In5 0.00028 0.16412 0.00008
In6 -0.00044 -0.00092 -0.00055
In7 0.00159 -0.00112 0.00100
In8 0.00016 -0.00286 -0.00045
Te1 -0.00289 0.00446 -0.00132
Te2 0.00198 0.00134 -0.00015

In5 moved by 0.00000 0.01500 0.00000
Cl1 -0.00077 -0.00451 -0.00352
Cl2 -0.00171 -0.00547 0.00283
Cl3 0.00083 0.00038 -0.00057
Cl4 0.00035 0.00070 0.00044
Cl5 0.00237 0.00856 -0.00491
Cl6 -0.03140 0.03365 0.00702
Cl7 0.00094 0.00000 0.00008
Cl8 0.00114 -0.00057 0.00056
Cl9 0.00106 0.00142 0.00009
Cl10 -0.00256 0.00046 0.00074
Cl11 -0.00034 0.00044 0.00084
Cl12 -0.00041 0.00139 -0.00047
Cl13 -0.00038 -0.00075 0.00040
Cl14 -0.00094 0.00017 -0.00107
Cl15 -0.03018 0.03284 0.01679
Cl16 0.00039 -0.00493 0.00334
Cl17 0.00033 -0.00781 -0.00021
Cl18 0.02946 0.03094 -0.01736
Cl19 0.03104 0.03303 -0.00771
Cl20 -0.00031 -0.00784 0.00074
Cl21 0.00058 -0.00044 0.00010
Cl22 0.00003 0.00113 -0.00048
Cl23 0.00019 -0.00066 0.00029
Cl24 0.00016 0.00035 -0.00057
Cl25 0.00165 -0.00574 -0.00185
Cl26 -0.00247 0.00814 0.00456
Cl27 -0.00173 0.00134 0.00010
Cl28 -0.00154 -0.00091 0.00046
Cl29 0.00391 0.00186 -0.00150
Cl30 0.00092 0.00102 -0.00015
Cl31 -0.00081 0.00135 -0.00163
Cl32 -0.00258 0.00026 0.00061
In1 -0.00027 0.01785 -0.00027
In2 0.00040 0.03696 -0.00084
In3 0.00103 -0.00257 0.00043
In4 0.00229 -0.00041 0.00126
In5 0.00008 -0.16571 0.00080
In6 -0.00014 -0.00036 0.00035
In7 -0.00101 -0.00035 -0.00081
In8 -0.00050 0.00253 -0.00039
Te1 0.00290 -0.00137 0.00132
Te2 -0.00199 -0.00637 0.00015

In5 moved by -0.01433 0.00443 -0.00001
Cl1 -0.00481 -0.00025 -0.00126
Cl2 -0.00337 0.00028 -0.00002
Cl3 0.00187 -0.00052 -0.00068
Cl4 0.00208 0.00140 0.00053
Cl5 -0.02853 -0.00433 -0.02448
Cl6 -0.04219 0.03493 0.00757
Cl7 0.00168 0.00002 0.00054
Cl8 0.00197 -0.00053 0.00102
Cl9 0.00275 -0.00008 -0.00072
Cl10 -0.00109 -0.00113 0.00006
Cl11 0.00113 -0.00014 0.00180
Cl12 0.00156 0.00077 0.00161
Cl13 -0.00002 -0.00049 0.00007
Cl14 0.00126 0.00085 0.00015
Cl15 -0.04381 0.02855 0.02202
Cl16 -0.00383 -0.00189 0.00082
Cl17 -0.00431 -0.00524 -0.00160
Cl18 -0.02709 -0.00840 0.01233
Cl19 -0.02425 -0.01555 0.00450
Cl20 -0.00374 0.00058 -0.00155
Cl21 0.00069 -0.00024 0.00002
Cl22 0.00071 -0.00042 -0.00049
Cl23 0.00170 0.00008 -0.00007
Cl24 0.00183 -0.00024 -0.00053
Cl25 -0.00152 -0.00393 -0.00154
Cl26 -0.02951 0.00873 -0.02252
Cl27 0.00054 0.00034 0.00045
Cl28 0.00017 0.00077 -0.00005
Cl29 0.00455 0.00204 -0.00169
Cl30 0.00270 0.00096 0.00126
Cl31 0.00096 0.00147 0.00035
Cl32 -0.00092 0.00175 -0.00017
In1 0.01039 0.00547 0.00168
In2 0.02798 0.01051 -0.01007
In3 -0.00376 -0.00027 -0.00088
In4 -0.00360 -0.00210 0.00063
In5 0.13614 -0.04892 -0.00325
In6 0.04179 -0.00083 0.01737
In7 -0.00289 0.00099 -0.00053
In8 -0.00317 0.00031 -0.00008
Te1 -0.00453 -0.00135 -0.00091
Te2 -0.00750 -0.00395 -0.00168

In5 moved by 0.01433 -0.00443 0.00001
Cl1 0.00354 0.00156 0.00078
Cl2 0.00228 -0.00044 0.00119
Cl3 -0.00093 0.00036 -0.00016
Cl4 -0.00082 -0.00010 -0.00003
Cl5 0.02719 0.00436 0.02421
Cl6 0.04226 -0.03720 -0.00935
Cl7 -0.00019 0.00005 -0.00011
Cl8 -0.00044 0.00045 0.00021
Cl9 0.00206 0.00015 -0.00051
Cl10 -0.00393 0.00126 0.00134
Cl11 -0.00200 -0.00026 -0.00161
Cl12 -0.00065 0.00059 -0.00093
Cl13 -0.00104 -0.00013 -0.00012
Cl14 -0.00246 -0.00138 -0.00094
Cl15 0.04337 -0.02564 -0.02104
Cl16 0.00469 0.00237 -0.00072
Cl17 0.00339 0.00508 0.00245
Cl18 0.02577 0.00828 -0.01277
Cl19 0.02521 0.01602 -0.00420
Cl20 0.00493 -0.00042 0.00202
Cl21 -0.00161 0.00112 -0.00014
Cl22 -0.00189 0.00060 0.00004
Cl23 -0.00044 -0.00057 0.00037
Cl24 -0.00074 0.00007 -0.00065
Cl25 0.00274 0.00338 0.00233
Cl26 0.03043 -0.00947 0.02173
Cl27 -0.00142 0.00015 -0.00055
Cl28 -0.00138 -0.00034 0.00029
Cl29 0.00046 -0.00192 0.00028
Cl30 -0.00185 -0.00137 -0.00146
Cl31 -0.00187 -0.00011 -0.00103
Cl32 -0.00388 -0.00167 0.00139
In1 -0.01111 -0.00528 -0.00251
In2 -0.02849 -0.01038 0.00926
In3 0.00448 0.00045 0.00169
In4 0.00422 0.00219 0.00017
In5 -0.13576 0.04843 0.00420
In6 -0.04247 -0.00056 -0.01768
In7 0.00348 -0.00244 0.00073
In8 0.00283 -0.00064 -0.00075
Te1 0.00452 0.00447 0.00092
Te2 0.00753 -0.00106 0.00168

In6 moved by 0.00111 0.00000 -0.01496
Cl1 -0.00031 0.00196 0.00045
Cl2 0.00020 -0.00006 0.00017
Cl3 0.00044 -0.00030 -0.00028
Cl4 0.00085 0.00072 0.00023
Cl5 0.01552 0.01780 -0.00802
Cl6 -0.03193 0.00740 -0.03574
Cl7 0.00051 0.00003 0.00010
Cl8 0.00081 0.00010 0.00078
Cl9 0.00222 0.00020 -0.00052
Cl10 -0.00261 0.00018 0.00080
Cl11 -0.00036 -0.00005 0.00021
Cl12 -0.00027 0.00075 0.00011
Cl13 -0.00085 -0.00035 -0.00030
Cl14 -0.00017 -0.00054 0.00044
Cl15 0.00072 -0.00285 0.00194
Cl16 0.00071 -0.00105 0.00070
Cl17 0.01844 -0.01161 -0.01228
Cl18 -0.00047 0.00301 0.00178
Cl19 -0.03219 -0.00599 -0.03671
Cl20 0.01923 0.01182 -0.01235
Cl21 -0.00048 0.00056 0.00005
Cl22 -0.00117 0.00006 0.00006
Cl23 0.00069 -0.00016 0.00002
Cl24 0.00049 -0.00014 -0.00064
Cl25 0.00131 -0.00022 0.00008
Cl26 0.01651 -0.01744 -0.00730
Cl27 -0.00028 -0.00007 -0.00049
Cl28 -0.00001 0.00076 -0.00025
Cl29 0.00311 0.00038 -0.00073
Cl30 0.00116 0.00042 -0.00007
Cl31 -0.00050 0.00078 -0.00047
Cl32 -0.00222 0.00033 0.00043
In1 -0.01234 -0.00028 0.00935
In2 0.00091 -0.00007 -0.00477
In3 0.00070 0.00083 -0.00035
In4 -0.00080 0.00012 0.00086
In5 0.01510 -0.00035 -0.04724
In6 -0.01300 -0.00209 0.14972
In7 0.00088 -0.00081 -0.00042
In8 -0.00033 -0.00098 0.00031
Te1 0.00038 0.00060 0.00095
Te2 -0.00060 -0.00334 -0.00060

In6 moved by -0.00111 0.00000 0.01496
Cl1 -0.00095 -0.00066 -0.00096
Cl2 -0.00127 -0.00011 0.00102
Cl3 0.00049 0.00015 -0.00057
Cl4 0.00040 0.00058 0.00027
Cl5 -0.01661 -0.01729 0.00671
Cl6 0.03252 -0.00724 0.03836
Cl7 0.00097 0.00005 0.00034
Cl8 0.00072 -0.00018 0.00044
Cl9 0.00258 -0.00012 -0.00071
Cl10 -0.00242 -0.00005 0.00060
Cl11 -0.00052 -0.00035 -0.00001
Cl12 0.00119 0.00061 0.00058
Cl13 -0.00021 -0.00027 0.00025
Cl14 -0.00105 -0.00001 -0.00124
Cl15 0.00048 0.00326 -0.00216
Cl16 0.00017 0.00153 -0.00059
Cl17 -0.01913 0.01114 0.01327
Cl18 -0.00079 -0.00352 -0.00210
Cl19 0.03106 0.00699 0.03393
Cl20 -0.01825 -0.01193 0.01264
Cl21 -0.00044 0.00032 -0.00017
Cl22 -0.00001 0.00011 -0.00052
Cl23 0.00058 -0.00033 0.00028
Cl24 0.00060 -0.00004 -0.00053
Cl25 -0.00010 -0.00032 0.00070
Cl26 -0.01590 0.01742 0.00743
Cl27 -0.00059 0.00056 0.00038
Cl28 -0.00119 -0.00033 0.00048
Cl29 0.00192 -0.00025 -0.00067
Cl30 -0.00030 -0.00083 -0.00013
Cl31 -0.00041 0.00058 -0.00022
Cl32 -0.00257 -0.00025 0.00080
In1 0.01162 0.00056 -0.01018
In2 -0.00153 0.00021 0.00399
In3 0.00002 -0.00063 0.00119
In4 0.00141 0.00000 -0.00008
In5 -0.01476 0.00053 0.04808
In6 0.01236 -0.00071 -0.15006
In7 -0.00029 -0.00065 0.00062
In8 -0.00001 0.00064 -0.00114
Te1 -0.00038 0.00251 -0.00095
Te2 0.00060 -0.00169 0.00061

In6 moved by 0.00000 -0.01500 0.00000
Cl1 -0.00147 0.00600 0.00201
Cl2 -0.00062 0.00513 -0.00268
Cl3 0.00017 0.00034 -0.00032
Cl4 0.00038 0.00023 0.00030
Cl5 -0.03123 -0.03301 0.00667
Cl6 0.00297 -0.00872 -0.00417
Cl7 0.00123 0.00062 0.00018
Cl8 0.00109 -0.00002 0.00051
Cl9 0.00199 0.00081 -0.00019
Cl10 -0.00210 -0.00030 0.00056
Cl11 -0.00007 -0.00002 0.00090
Cl12 0.00149 0.00096 0.00120
Cl13 0.00064 0.00061 0.00016
Cl14 -0.00177 -0.00132 -0.00021
Cl15 -0.00015 0.00803 0.00036
Cl16 0.00163 0.00577 -0.00219
Cl17 0.02871 -0.03038 -0.01567
Cl18 0.00024 0.00750 -0.00070
Cl19 -0.00237 -0.00793 0.00454
Cl20 -0.02999 -0.03250 0.01680
Cl21 -0.00018 0.00085 0.00039
Cl22 -0.00140 0.00121 0.00009
Cl23 0.00111 -0.00073 -0.00002
Cl24 0.00037 -0.00016 -0.00038
Cl25 0.00067 0.00486 0.00369
Cl26 0.03110 -0.03274 -0.00748
Cl27 -0.00065 -0.00021 -0.00070
Cl28 0.00014 -0.00082 -0.00017
Cl29 0.00289 -0.00010 -0.00066
Cl30 0.00121 -0.00008 0.00086
Cl31 -0.00024 0.00063 0.00017
Cl32 -0.00205 0.00047 0.00056
In1 -0.00016 -0.03672 -0.00092
In2 -0.00059 -0.01773 -0.00030
In3 0.00196 0.00057 0.00125
In4 0.00060 0.00274 0.00040
In5 -0.00006 -0.00054 0.00071
In6 -0.00060 0.16259 -0.00082
In7 -0.00043 -0.00346 0.00012
In8 -0.00184 -0.00055 -0.00136
Te1 -0.00090 -0.00049 -0.00186
Te2 -0.00175 -0.00140 -0.00165

In6 moved by 0.00000 0.01500 0.00000
Cl1 0.00021 -0.00471 -0.00251
Cl2 -0.00047 -0.00528 0.00384
Cl3 0.00077 -0.00050 -0.00053
Cl4 0.00087 0.00108 0.00021
Cl5 0.03137 0.03431 -0.00899
Cl6 -0.00473 0.00879 0.00332
Cl7 0.00026 -0.00055 0.00026
Cl8 0.00044 -0.00006 0.00072
Cl9 0.00280 -0.00073 -0.00104
Cl10 -0.00293 0.00043 0.00084
Cl11 -0.00080 -0.00038 -0.00069
Cl12 -0.00058 0.00040 -0.00052
Cl13 -0.00169 -0.00123 -0.00021
Cl14 0.00055 0.00078 -0.00059
Cl15 0.00135 -0.00758 -0.00057
Cl16 -0.00074 -0.00529 0.00229
Cl17 -0.02789 0.02862 0.01556
Cl18 -0.00150 -0.00796 0.00037
Cl19 0.00355 0.00879 -0.00403
Cl20 0.02930 0.03086 -0.01535
Cl21 -0.00073 0.00003 -0.00051
Cl22 0.00022 -0.00102 -0.00054
Cl23 0.00016 0.00023 0.00032
Cl24 0.00071 -0.00001 -0.00080
Cl25 0.00054 -0.00538 -0.00288
Cl26 -0.03169 0.03346 0.00861
Cl27 -0.00023 0.00070 0.00060
Cl28 -0.00134 0.00123 0.00040
Cl29 0.00213 0.00023 -0.00074
Cl30 -0.00034 -0.00032 -0.00106
Cl31 -0.00068 0.00073 -0.00085
Cl32 -0.00275 -0.00039 0.00066
In1 -0.00055 0.03648 0.00008
In2 -0.00004 0.01783 -0.00048
In3 -0.00123 -0.00039 -0.00042
In4 0.00003 -0.00262 0.00038
In5 0.00039 0.00002 0.00013
In6 0.00010 -0.16275 0.00062
In7 0.00101 0.00199 0.00007
In8 0.00150 0.00022 0.00052
Te1 0.00090 0.00358 0.00186
Te2 0.00174 -0.00363 0.00165

In6 moved by -0.01433 0.00443 -0.00001
Cl1 -0.00284 -0.00306 -0.00226
Cl2 -0.00486 -0.00250 0.00159
Cl3 0.00155 -0.00069 -0.00069
Cl4 0.00197 0.00122 0.00025
Cl5 -0.02528 -0.01546 0.00338
Cl6 -0.03057 0.01008 -0.02262
Cl7 0.00158 0.00006 0.00067
Cl8 0.00159 -0.00016 0.00098
Cl9 0.00305 -0.00043 -0.00095
Cl10 -0.00129 -0.00088 0.00009
Cl11 0.00092 -0.00019 0.00146
Cl12 0.00124 0.00068 0.00104
Cl13 -0.00008 -0.00024 -0.00005
Cl14 0.00107 0.00032 0.00000
Cl15 -0.00323 -0.00497 -0.00214
Cl16 -0.00238 0.00064 -0.00059
Cl17 -0.04328 0.02392 0.02108
Cl18 -0.00482 0.00018 -0.00187
Cl19 -0.02807 -0.00372 -0.02557
Cl20 -0.02538 -0.00833 0.01194
Cl21 -0.00011 0.00032 -0.00024
Cl22 0.00058 -0.00113 -0.00055
Cl23 0.00189 0.00044 -0.00003
Cl24 0.00216 -0.00062 -0.00041
Cl25 -0.00365 -0.00116 -0.00074
Cl26 -0.04378 0.03641 0.00989
Cl27 0.00152 -0.00052 0.00087
Cl28 0.00033 0.00133 -0.00002
Cl29 0.00432 0.00246 -0.00181
Cl30 0.00183 0.00065 0.00077
Cl31 0.00081 0.00156 -0.00009
Cl32 -0.00123 0.00140 -0.00006
In1 0.02798 0.01176 -0.00959
In2 0.01055 0.00553 0.00157
In3 -0.00436 0.00160 0.00021
In4 -0.00406 -0.00153 -0.00095
In5 0.04237 -0.00027 0.01782
In6 0.13672 -0.04914 -0.00191
In7 -0.00215 0.00077 0.00045
In8 -0.00247 -0.00130 -0.00052
Te1 -0.00387 -0.00007 -0.00002
Te2 -0.00628 -0.00491 -0.00039

In6 moved by 0.01433 -0.00443 0.00001
Cl1 0.00158 0.00437 0.00176
Cl2 0.00379 0.00234 -0.00041
Cl3 -0.00061 0.00054 -0.00015
Cl4 -0.00071 0.00009 0.00025
Cl5 0.02371 0.01577 -0.00477
Cl6 0.02919 -0.00990 0.02302
Cl7 -0.00009 0.00001 -0.00024
Cl8 -0.00006 0.00008 0.00025
Cl9 0.00175 0.00051 -0.00028
Cl10 -0.00373 0.00101 0.00131
Cl11 -0.00180 -0.00021 -0.00126
Cl12 -0.00031 0.00068 -0.00036
Cl13 -0.00099 -0.00038 0.00000
Cl14 -0.00229 -0.00086 -0.00080
Cl15 0.00441 0.00539 0.00191
Cl16 0.00326 -0.00016 0.00069
Cl17 0.04407 -0.02651 -0.02148
Cl18 0.00355 -0.00065 0.00156
Cl19 0.02878 0.00450 0.02470
Cl20 0.02665 0.00817 -0.01137
Cl21 -0.00081 0.00057 0.00011
Cl22 -0.00176 0.00130 0.00009
Cl23 -0.00063 -0.00093 0.00033
Cl24 -0.00107 0.00044 -0.00076
Cl25 0.00488 0.00062 0.00153
Cl26 0.04318 -0.03468 -0.00844
Cl27 -0.00238 0.00101 -0.00096
Cl28 -0.00154 -0.00091 0.00026
Cl29 0.00070 -0.00234 0.00041
Cl30 -0.00097 -0.00106 -0.00098
Cl31 -0.00172 -0.00020 -0.00059
Cl32 -0.00357 -0.00132 0.00128
In1 -0.02882 -0.01159 0.00879
In2 -0.01118 -0.00542 -0.00235
In3 0.00507 -0.00139 0.00063
In4 0.00468 0.00164 0.00170
In5 -0.04193 -0.00014 -0.01686
In6 -0.13732 0.04775 0.00164
In7 0.00274 -0.00222 -0.00026
In8 0.00214 0.00096 -0.00032
Te1 0.00386 0.00318 0.00001
Te2 0.00628 -0.00010 0.00040

Te1 moved by -0.01433 0.00443 -0.00001
Cl1 0.00207 -0.00057 0.00080
Cl2 0.00175 -0.00002 0.00165
Cl3 0.00140 0.00010 -0.00046
Cl4 0.00259 0.00176 0.00052
Cl5 0.00031 0.00095 -0.00109
Cl6 -0.00032 0.00041 -0.00016
Cl7 0.00235 -0.00007 0.00064
Cl8 0.00250 -0.00115 0.00070
Cl9 -0.08886 0.09326 0.04574
Cl10 -0.01003 0.00677 0.00244
Cl11 -0.02550 0.00656 -0.01582
Cl12 -0.03655 0.02036 -0.01997
Cl13 0.00129 -0.00013 0.00049
Cl14 0.00129 0.00061 0.00001
Cl15 0.00293 0.00092 -0.00074
Cl16 0.00259 0.00070 0.00039
Cl17 0.00036 -0.00140 0.00043
Cl18 0.00206 0.00131 -0.00103
Cl19 0.00189 0.00098 0.00060
Cl20 0.00196 -0.00061 -0.00002
Cl21 0.00144 -0.00037 0.00035
Cl22 0.00083 0.00018 -0.00049
Cl23 0.00335 -0.00035 -0.00061
Cl24 0.00176 -0.00005 0.00002
Cl25 0.00300 -0.00153 0.00064
Cl26 0.00194 -0.00015 0.00065
Cl27 0.00133 0.00007 0.00038
Cl28 0.00165 0.00006 -0.00048
Cl29 -0.00549 -0.00730 0.00162
Cl30 -0.01905 -0.00241 -0.01348
Cl31 -0.03374 -0.00874 -0.01833
Cl32 -0.05437 -0.03510 0.02209
In1 -0.00664 0.00363 -0.00115
In2 -0.00780 0.00025 -0.00176
In3 -0.00457 -0.00188 0.00034
In4 -0.00576 -0.00159 -0.00035
In5 -0.00458 -0.00380 0.00050
In6 -0.00374 -0.00099 0.00030
In7 -0.00453 0.00072 -0.00018
In8 -0.00619 0.00173 -0.00084
Te1 0.21380 -0.07001 -0.02741
Te2 0.06131 -0.00311 0.02304

Te1 moved by 0.01433 -0.00443 0.00001
Cl1 -0.00329 0.00186 -0.00128
Cl2 -0.00284 -0.00016 -0.00047
Cl3 -0.00046 -0.00025 -0.00039
Cl4 -0.00134 -0.00046 -0.00002
Cl5 -0.00184 -0.00102 -0.00014
Cl6 -0.00118 -0.00034 -0.00028
Cl7 -0.00086 0.00014 -0.00021
Cl8 -0.00098 0.00108 0.00052
Cl9 0.08944 -0.08761 -0.04371
Cl10 0.00507 -0.00675 -0.00112
Cl11 0.02524 -0.00760 0.01586
Cl12 0.03711 -0.01920 0.01964
Cl13 -0.00235 -0.00049 -0.00054
Cl14 -0.00250 -0.00115 -0.00081
Cl15 -0.00172 -0.00049 0.00050
Cl16 -0.00171 -0.00021 -0.00029
Cl17 -0.00130 0.00123 0.00041
Cl18 -0.00331 -0.00179 0.00071
Cl19 -0.00097 -0.00010 -0.00048
Cl20 -0.00078 0.00079 0.00048
Cl21 -0.00235 0.00125 -0.00047
Cl22 -0.00200 0.00001 0.00003
Cl23 -0.00208 -0.00015 0.00091
Cl24 -0.00066 -0.00013 -0.00119
Cl25 -0.00177 0.00098 0.00016
Cl26 -0.00088 -0.00046 -0.00061
Cl27 -0.00220 0.00042 -0.00048
Cl28 -0.00285 0.00036 0.00072
Cl29 0.01048 0.00735 -0.00296
Cl30 0.01989 0.00185 0.01341
Cl31 0.03329 0.01003 0.01870
Cl32 0.04995 0.03641 -0.02145
In1 0.00590 -0.00341 0.00033
In2 0.00716 -0.00013 0.00095
In3 0.00528 0.00207 0.00048
In4 0.00637 0.00174 0.00114
In5 0.00492 0.00345 0.00034
In6 0.00315 -0.00048 -0.00049
In7 0.00512 -0.00220 0.00037
In8 0.00585 -0.00207 0.00001
Te1 -0.21044 0.06724 0.02498
Te2 -0.06157 -0.00160 -0.02329

Te1 moved by 0.00111 0.00000 -0.01496
Cl1 -0.00041 -0.00021 -0.00116
Cl2 -0.00160 -0.00060 0.00057
Cl3 0.00005 -0.00033 -0.00032
Cl4 0.00083 0.00150 -0.00066
Cl5 0.00009 0.00100 -0.00081
Cl6 -0.00146 0.00049 -0.00017
Cl7 0.00003 -0.00041 0.00026
Cl8 0.00161 -0.00107 0.00042
Cl9 0.03777 -0.04124 -0.03933
Cl10 -0.00732 0.00590 0.00502
Cl11 0.00727 -0.00059 0.00449
Cl12 -0.02681 0.01890 -0.03062
Cl13 -0.00038 -0.00049 -0.00021
Cl14 -0.00059 -0.00018 -0.00008
Cl15 0.00076 -0.00003 -0.00017
Cl16 0.00046 -0.00005 -0.00003
Cl17 -0.00088 0.00017 0.00053
Cl18 0.00106 -0.00070 0.00025
Cl19 0.00079 0.00075 0.00032
Cl20 0.00040 0.00025 0.00021
Cl21 -0.00013 0.00013 0.00020
Cl22 -0.00077 -0.00007 -0.00025
Cl23 0.00232 0.00020 0.00055
Cl24 -0.00049 0.00042 -0.00060
Cl25 0.00064 -0.00036 0.00072
Cl26 0.00068 -0.00013 -0.00016
Cl27 -0.00042 0.00053 -0.00013
Cl28 -0.00044 0.00045 0.00007
Cl29 -0.00232 -0.00580 0.00363
Cl30 0.00803 -0.00001 0.00450
Cl31 -0.02622 -0.01765 -0.02881
Cl32 0.03415 0.04268 -0.03836
In1 0.00009 0.00098 0.00058
In2 -0.00063 0.00205 -0.00066
In3 0.00080 -0.00079 0.00139
In4 -0.00001 -0.00191 0.00014
In5 -0.00078 -0.00127 -0.00039
In6 -0.00056 -0.00253 0.00081
In7 0.00002 0.00105 0.00099
In8 -0.00111 0.00093 -0.00122
Te1 -0.04378 0.00064 0.17544
Te2 0.01925 -0.00262 -0.05692

Te2 moved by -0.01433 0.00443 -0.00001
Cl1 0.00083 -0.00008 -0.00039
Cl2 0.00020 -0.00009 0.00072
Cl3 0.00260 -0.00182 -0.00097
Cl4 0.00123 0.00048 0.00016
Cl5 0.00170 0.00109 0.00012
Cl6 0.00134 -0.00046 0.00081
Cl7 0.00330 0.00127 0.00167
Cl8 0.00372 -0.00053 0.00167
Cl9 -0.00515 0.00681 0.00126
Cl10 -0.09006 0.08845 0.04380
Cl11 -0.03661 0.01953 -0.01906
Cl12 -0.02474 0.00754 -0.01543
Cl13 0.00188 0.00081 0.00012
Cl14 0.00062 -0.00029 0.00024
Cl15 0.00257 -0.00036 -0.00058
Cl16 0.00197 0.00042 0.00055
Cl17 0.00084 0.00084 0.00021
Cl18 0.00128 -0.00148 -0.00079
Cl19 0.00258 0.00129 0.00038
Cl20 0.00226 0.00075 -0.00011
Cl21 0.00183 -0.00030 0.00022
Cl22 0.00151 -0.00089 -0.00071
Cl23 0.00159 0.00158 -0.00024
Cl24 0.00115 -0.00055 -0.00080
Cl25 0.00214 -0.00070 0.00100
Cl26 0.00264 -0.00096 0.00027
Cl27 0.00083 -0.00003 0.00051
Cl28 0.00102 0.00111 -0.00019
Cl29 -0.04993 -0.03679 0.02126
Cl30 -0.03287 -0.00953 -0.01890
Cl31 -0.01973 -0.00115 -0.01377
Cl32 -0.01029 -0.00719 0.00290
In1 -0.00456 -0.00041 -0.00016
In2 -0.00496 0.00212 -0.00066
In3 -0.00366 0.00307 0.00066
In4 -0.00303 -0.00124 0.00066
In5 -0.00668 0.00058 -0.00062
In6 -0.00645 -0.00274 -0.00089
In7 -0.00714 0.00060 -0.00126
In8 -0.00718 -0.00319 -0.00167
Te1 0.06157 0.00064 0.02309
Te2 0.20985 -0.06821 -0.02508

Te2 moved by 0.01433 -0.00443 0.00001
Cl1 -0.00208 0.00138 -0.00011
Cl2 -0.00129 -0.00009 0.00046
Cl3 -0.00167 0.00167 0.00012
Cl4 0.00003 0.00083 0.00034
Cl5 -0.00323 -0.00116 -0.00136
Cl6 -0.00282 0.00054 -0.00123
Cl7 -0.00185 -0.00121 -0.00125
Cl8 -0.00220 0.00045 -0.00044
Cl9 0.00989 -0.00663 -0.00241
Cl10 0.08927 -0.09394 -0.04565
Cl11 0.03608 -0.01974 0.02027
Cl12 0.02504 -0.00556 0.01627
Cl13 -0.00294 -0.00143 -0.00017
Cl14 -0.00184 -0.00025 -0.00104
Cl15 -0.00137 0.00078 0.00034
Cl16 -0.00109 0.00007 -0.00044
Cl17 -0.00178 -0.00100 0.00064
Cl18 -0.00253 0.00098 0.00048
Cl19 -0.00167 -0.00040 -0.00026
Cl20 -0.00108 -0.00057 0.00057
Cl21 -0.00275 0.00118 -0.00033
Cl22 -0.00269 0.00108 0.00026
Cl23 -0.00033 -0.00209 0.00055
Cl24 -0.00007 0.00037 -0.00037
Cl25 -0.00092 0.00015 -0.00020
Cl26 -0.00158 0.00035 -0.00023
Cl27 -0.00171 0.00052 -0.00061
Cl28 -0.00222 -0.00070 0.00042
Cl29 0.05459 0.03569 -0.02209
Cl30 0.03329 0.00920 0.01765
Cl31 0.01885 0.00267 0.01295
Cl32 0.00552 0.00734 -0.00174
In1 0.00385 0.00061 -0.00068
In2 0.00434 -0.00198 -0.00012
In3 0.00438 -0.00290 0.00018
In4 0.00365 0.00138 0.00011
In5 0.00700 -0.00093 0.00146
In6 0.00587 0.00125 0.00068
In7 0.00774 -0.00208 0.00148
In8 0.00687 0.00288 0.00082
Te1 -0.06131 0.00215 -0.02284
Te2 -0.21324 0.06912 0.02752

Te2 moved by 0.00111 0.00000 -0.01496
Cl1 -0.00104 0.00062 -0.00056
Cl2 -0.00099 -0.00051 0.00070
Cl3 -0.00002 -0.00039 -0.00013
Cl4 0.00022 0.00068 -0.00006
Cl5 -0.00064 0.00023 0.00018
Cl6 0.00011 0.00033 -0.00033
Cl7 0.00156 -0.00025 0.00010
Cl8 0.00089 -0.00031 0.00141
Cl9 -0.00246 0.00597 0.00377
Cl10 0.03392 -0.04258 -0.03799
Cl11 -0.02571 0.01834 -0.02782
Cl12 0.00780 0.00072 0.00506
Cl13 -0.00045 -0.00046 0.00015
Cl14 -0.00081 -0.00020 -0.00051
Cl15 0.00109 -0.00009 -0.00035
Cl16 0.00041 -0.00011 0.00036
Cl17 -0.00096 0.00024 0.00072
Cl18 0.00009 -0.00129 -0.00064
Cl19 0.00079 0.00084 -0.00022
Cl20 0.00035 0.00039 0.00038
Cl21 -0.00013 0.00004 -0.00034
Cl22 -0.00083 -0.00021 -0.00008
Cl23 0.00134 0.00079 -0.00033
Cl24 0.00010 0.00033 -0.00047
Cl25 0.00040 -0.00035 0.00029
Cl26 0.00061 -0.00016 0.00020
Cl27 -0.00047 0.00059 0.00026
Cl28 -0.00011 0.00051 -0.00011
Cl29 0.03779 0.04137 -0.03915
Cl30 -0.02635 -0.01864 -0.03053
Cl31 0.00700 0.00083 0.00416
Cl32 -0.00723 -0.00586 0.00498
In1 0.00051 0.00043 -0.00061
In2 -0.00046 0.00214 0.00028
In3 0.00122 -0.00023 0.00023
In4 0.00017 -0.00200 0.00105
In5 -0.00110 -0.00046 0.00046
In6 -0.00068 -0.00226 -0.00070
In7 -0.00011 0.00078 -0.00049
In8 -0.00143 0.00013 -0.00040
Te1 0.01946 0.00165 -0.05690
Te2 -0.04385 -0.00161 0.17397
```

### The modes' shifts

Each relaxed mode's eigenvector was applied to the two cells' dynamical matrices, which gives its frequency in each to first order and keeps the modes paired. The bulk modulus from the two cells is 0.2533/0.02400 = 10.6 GPa. For the highest mode the slope is (355.43 − 355.15)/0.2533 = 1.11 cm⁻¹ per GPa, and its Grüneisen parameter, the modulus times the slope over the frequency, is 10.6 × 1.11/355.3 = 0.03. An error bar is half the difference between the slopes from squeezing and from stretching, so it holds both the noise and the curvature.

| cm⁻¹ | Symmetry | Squeezed | Stretched | Slope (cm⁻¹ per GPa) | Grüneisen parameter | Kinetic energy and motion |
| --- | --- | --- | --- | --- | --- | --- |
| 16.71 | A | 17.69 | 15.82 | 7.39 ± 0.08 | 4.67 | Cl 51%, Te 34%, In 15% |
| 17.77 | B | 18.64 | 16.95 | 6.66 ± 0.06 | 3.95 | In 52%, Cl 48% |
| 18.60 | B | 19.86 | 17.43 | 9.59 ± 0.09 | 5.44 | Cl 48%, Te 39% |
| 18.81 | A | 19.71 | 17.94 | 6.99 ± 0.09 | 3.92 | In 53%, Cl 46% |
| 31.76 | A | 32.50 | 31.12 | 5.47 ± 0.22 | 1.82 | Cl 52%, In 45% |
| 33.42 | B | 35.49 | 31.50 | 15.75 ± 0.07 | 4.98 | Cl 79%, Te 16% |
| 36.51 | B | 36.85 | 36.26 | 2.32 ± 0.28 | 0.67 | Cl 62%, In 33% |
| 37.05 | B | 39.35 | 34.93 | 17.47 ± 0.11 | 4.98 | Cl 50%, Te 31%, In 19% |
| 37.72 | A | 39.67 | 35.85 | 15.06 ± 0.21 | 4.21 | In 55%, Cl 45% |
| 42.95 | B | 43.85 | 42.20 | 6.50 ± 0.38 | 1.60 | Cl 69%, In 16% |
| 44.28 | A | 44.99 | 43.64 | 5.33 ± 0.10 | 1.27 | In 63%, Cl 37% |
| 47.18 | B | 47.22 | 47.21 | 0.05 ± 0.26 | 0.01 | Cl 57%, In 38% |
| 49.04 | B | 49.89 | 48.27 | 6.39 ± 0.10 | 1.38 | In 53%, Cl 46% |
| 51.39 | A | 51.99 | 50.87 | 4.42 ± 0.15 | 0.91 | In 57%, Cl 43% |
| 52.86 | B | 53.75 | 52.09 | 6.56 ± 0.29 | 1.31 | Cl 85% |
| 53.99 | B | 55.12 | 52.99 | 8.39 ± 0.25 | 1.64 | Cl 91% |
| 59.78 | A | 61.28 | 58.41 | 11.35 ± 0.16 | 2.00 | Cl 75%, Te 23% |
| 66.08 | A | 67.86 | 64.48 | 13.36 ± 0.26 | 2.13 | Cl 97% |
| 68.17 | B | 68.07 | 68.28 | -0.83 ± 0.07 | -0.13 | In 85% |
| 68.21 | A | 68.08 | 68.35 | -1.07 ± 0.06 | -0.17 | In 86% |
| 73.57 | B | 74.17 | 73.04 | 4.42 ± 0.10 | 0.63 | Cl 67%, Te 33% |
| 77.30 | A | 77.71 | 76.97 | 2.95 ± 0.19 | 0.40 | Cl 72%, Te 27% |
| 82.42 | A | 83.23 | 81.66 | 6.21 ± 0.01 | 0.79 | Cl 80%, In 19% |
| 82.99 | B | 83.82 | 82.21 | 6.35 ± 0.01 | 0.81 | Cl 81%, In 18% |
| 84.02 | B | 84.62 | 83.46 | 4.59 ± 0.05 | 0.58 | Cl 88% |
| 84.11 | A | 84.26 | 83.99 | 1.04 ± 0.05 | 0.13 | In 61%, Cl 39% |
| 85.04 | B | 85.62 | 84.50 | 4.40 ± 0.04 | 0.55 | Cl 79%, In 16% |
| 85.91 | A | 86.85 | 85.03 | 7.18 ± 0.02 | 0.88 | Cl 94% |
| 85.99 | B | 86.40 | 85.62 | 3.09 ± 0.05 | 0.38 | Cl 50%, In 50% |
| 87.52 | A | 88.70 | 86.40 | 9.06 ± 0.04 | 1.09 | Cl 99% |
| 89.31 | B | 89.38 | 89.28 | 0.39 ± 0.20 | 0.05 | Cl 52%, Te 47% |
| 91.44 | A | 92.35 | 90.57 | 7.02 ± 0.03 | 0.81 | Cl 92% |
| 91.56 | B | 92.54 | 90.63 | 7.57 ± 0.04 | 0.87 | Cl 96% |
| 95.68 | A | 95.93 | 95.44 | 1.92 ± 0.02 | 0.21 | Cl 68%, In 32% |
| 97.75 | B | 98.41 | 97.14 | 5.02 ± 0.02 | 0.54 | Cl 54%, In 45% |
| 97.93 | A | 98.63 | 97.28 | 5.37 ± 0.01 | 0.58 | Cl 55%, In 45% |
| 98.50 | B | 99.20 | 97.86 | 5.28 ± 0.08 | 0.57 | Cl 74%, In 26% |
| 98.92 | B | 99.86 | 98.05 | 7.14 ± 0.03 | 0.76 | Cl 88% |
| 100.10 | A | 101.23 | 99.05 | 8.59 ± 0.02 | 0.91 | Cl 95% |
| 101.27 | A | 102.40 | 100.23 | 8.56 ± 0.03 | 0.89 | Cl 95% |
| 102.59 | B | 103.86 | 101.41 | 9.65 ± 0.05 | 0.99 | Cl 84% |
| 107.89 | A | 108.56 | 107.25 | 5.18 ± 0.05 | 0.51 | Cl 87% |
| 109.04 | A | 110.11 | 108.01 | 8.30 ± 0.11 | 0.80 | Cl 90% |
| 110.06 | B | 110.93 | 109.24 | 6.65 ± 0.04 | 0.64 | Cl 88% |
| 114.06 | B | 115.50 | 112.68 | 11.10 ± 0.17 | 1.03 | Cl 90% |
| 117.07 | B | 117.80 | 116.38 | 5.60 ± 0.06 | 0.51 | Cl 80%, In 19% |
| 117.84 | A | 118.66 | 117.07 | 6.27 ± 0.01 | 0.56 | Cl 81%, In 19% |
| 118.09 | A | 119.02 | 117.21 | 7.13 ± 0.04 | 0.64 | Cl 81%, In 18% |
| 118.13 | B | 119.04 | 117.28 | 6.94 ± 0.01 | 0.62 | Cl 80%, In 20% |
| 119.79 | A | 120.82 | 118.85 | 7.76 ± 0.11 | 0.68 | Cl 96% |
| 122.47 | B | 123.93 | 121.06 | 11.33 ± 0.12 | 0.98 | Cl 92% |
| 125.06 | A | 126.88 | 123.31 | 14.09 ± 0.21 | 1.19 | Cl 97% |
| 126.17 | B | 127.28 | 125.16 | 8.39 ± 0.12 | 0.70 | Cl 75%, Te 24% |
| 131.29 | A | 131.38 | 131.22 | 0.66 ± 0.05 | 0.05 | In 80%, Cl 20% |
| 131.34 | B | 131.41 | 131.29 | 0.46 ± 0.03 | 0.04 | In 81%, Cl 19% |
| 131.51 | A | 131.58 | 131.45 | 0.49 ± 0.03 | 0.04 | In 81%, Cl 19% |
| 131.52 | B | 131.57 | 131.48 | 0.34 ± 0.03 | 0.03 | In 80%, Cl 20% |
| 133.72 | B | 133.96 | 133.55 | 1.64 ± 0.21 | 0.13 | Cl 90% |
| 135.47 | B | 135.85 | 135.16 | 2.75 ± 0.18 | 0.21 | Cl 70%, In 29% |
| 136.43 | A | 137.30 | 135.66 | 6.45 ± 0.16 | 0.50 | Cl 92% |
| 137.92 | B | 138.55 | 137.37 | 4.66 ± 0.19 | 0.36 | Cl 70%, In 28% |
| 138.09 | A | 138.58 | 137.63 | 3.75 ± 0.05 | 0.29 | In 58%, Cl 42% |
| 142.27 | A | 143.11 | 141.51 | 6.32 ± 0.15 | 0.47 | Cl 93% |
| 144.50 | A | 145.58 | 143.51 | 8.17 ± 0.07 | 0.60 | Cl 90% |
| 146.47 | B | 147.78 | 145.23 | 10.06 ± 0.05 | 0.72 | Cl 84%, In 16% |
| 146.78 | A | 147.71 | 145.93 | 7.02 ± 0.09 | 0.51 | Cl 77%, Te 22% |
| 177.74 | B | 178.93 | 176.57 | 9.31 ± 0.29 | 0.55 | Cl 100% |
| 178.60 | B | 179.78 | 177.42 | 9.33 ± 0.32 | 0.55 | Cl 100% |
| 178.68 | A | 179.85 | 177.50 | 9.28 ± 0.32 | 0.55 | Cl 100% |
| 179.10 | A | 180.27 | 177.93 | 9.24 ± 0.29 | 0.54 | Cl 99% |
| 181.29 | A | 182.60 | 179.99 | 10.32 ± 0.32 | 0.60 | Cl 99% |
| 184.34 | B | 185.76 | 182.91 | 11.25 ± 0.37 | 0.64 | Cl 99% |
| 185.60 | A | 186.21 | 185.00 | 4.80 ± 0.15 | 0.27 | Cl 88% |
| 189.38 | A | 190.21 | 188.57 | 6.44 ± 0.15 | 0.36 | Cl 87% |
| 190.60 | B | 191.62 | 189.57 | 8.10 ± 0.29 | 0.45 | Cl 95% |
| 211.24 | B | 212.09 | 210.39 | 6.70 ± 0.22 | 0.33 | Cl 96% |
| 211.97 | A | 212.98 | 210.98 | 7.90 ± 0.20 | 0.39 | Cl 97% |
| 214.56 | B | 215.69 | 213.45 | 8.83 ± 0.27 | 0.43 | Cl 96% |
| 216.29 | A | 217.60 | 215.01 | 10.25 ± 0.25 | 0.50 | Cl 97% |
| 222.70 | B | 223.47 | 221.94 | 6.03 ± 0.17 | 0.29 | Cl 90% |
| 222.80 | A | 223.74 | 221.88 | 7.35 ± 0.20 | 0.35 | Cl 97% |
| 227.36 | B | 228.11 | 226.63 | 5.84 ± 0.15 | 0.27 | Cl 86% |
| 229.40 | B | 230.45 | 228.39 | 8.10 ± 0.14 | 0.37 | Cl 84% |
| 230.24 | A | 231.44 | 229.07 | 9.33 ± 0.18 | 0.43 | Cl 97% |
| 234.07 | A | 235.42 | 232.74 | 10.59 ± 0.30 | 0.48 | Cl 77%, In 23% |
| 234.15 | B | 235.56 | 232.76 | 11.06 ± 0.27 | 0.50 | Cl 78%, In 20% |
| 234.58 | A | 235.69 | 233.45 | 8.86 ± 0.33 | 0.40 | Cl 82%, In 18% |
| 235.88 | B | 237.17 | 234.59 | 10.17 ± 0.32 | 0.46 | Cl 81%, In 19% |
| 237.23 | A | 238.88 | 235.59 | 12.96 ± 0.37 | 0.58 | Cl 78%, In 22% |
| 237.92 | B | 239.55 | 236.31 | 12.77 ± 0.37 | 0.57 | Cl 79%, In 19% |
| 244.02 | B | 244.55 | 243.52 | 4.08 ± 0.05 | 0.18 | Cl 72%, Te 25%; stretches Te–Cl |
| 249.97 | A | 250.57 | 249.38 | 4.72 ± 0.15 | 0.20 | Cl 98%; stretches Te–Cl |
| 252.43 | A | 253.21 | 251.66 | 6.11 ± 0.18 | 0.26 | Cl 96%; stretches Te–Cl |
| 252.97 | A | 254.09 | 251.85 | 8.84 ± 0.33 | 0.37 | Cl 87% |
| 253.21 | B | 254.37 | 252.05 | 9.17 ± 0.36 | 0.38 | Cl 86% |
| 254.60 | A | 255.50 | 253.70 | 7.07 ± 0.23 | 0.29 | Cl 74%, In 26% |
| 256.55 | A | 257.85 | 255.26 | 10.25 ± 0.31 | 0.42 | Cl 78%, In 22% |
| 256.74 | B | 258.15 | 255.35 | 11.08 ± 0.30 | 0.46 | Cl 76%, In 24% |
| 261.94 | B | 262.73 | 261.14 | 6.28 ± 0.24 | 0.25 | Cl 75%, In 24% |
| 262.64 | A | 263.60 | 261.68 | 7.59 ± 0.23 | 0.31 | Cl 75%, In 25% |
| 267.05 | B | 268.08 | 266.04 | 8.05 ± 0.21 | 0.32 | Cl 78%, In 22% |
| 268.51 | B | 269.29 | 267.77 | 5.99 ± 0.07 | 0.24 | Cl 99% |
| 271.03 | A | 272.02 | 270.09 | 7.62 ± 0.06 | 0.30 | Cl 99% |
| 273.18 | A | 274.07 | 272.30 | 6.97 ± 0.19 | 0.27 | Cl 98% |
| 273.58 | A | 274.48 | 272.70 | 7.05 ± 0.18 | 0.27 | Cl 98% |
| 273.67 | B | 274.45 | 272.88 | 6.23 ± 0.22 | 0.24 | Cl 100% |
| 274.01 | B | 274.97 | 273.06 | 7.54 ± 0.18 | 0.29 | Cl 100% |
| 274.08 | A | 274.95 | 273.21 | 6.87 ± 0.20 | 0.26 | Cl 99% |
| 276.51 | B | 277.56 | 275.49 | 8.16 ± 0.15 | 0.31 | Cl 90% |
| 282.79 | A | 283.66 | 281.95 | 6.74 ± 0.18 | 0.25 | Cl 71%, In 29% |
| 282.88 | B | 283.64 | 282.13 | 5.95 ± 0.22 | 0.22 | Cl 62%, In 37% |
| 286.67 | B | 287.58 | 285.79 | 7.05 ± 0.16 | 0.26 | Cl 80%, In 20% |
| 286.91 | A | 287.86 | 285.99 | 7.37 ± 0.16 | 0.27 | Cl 82%, In 18% |
| 288.30 | B | 289.48 | 287.17 | 9.12 ± 0.16 | 0.33 | Cl 78%, In 22% |
| 288.49 | B | 289.62 | 287.38 | 8.82 ± 0.22 | 0.32 | Cl 79%, In 21% |
| 288.56 | A | 289.70 | 287.44 | 8.91 ± 0.19 | 0.33 | Cl 82%, In 18% |
| 290.73 | B | 291.97 | 289.52 | 9.65 ± 0.22 | 0.35 | Cl 72%, In 27% |
| 290.82 | A | 292.05 | 289.62 | 9.58 ± 0.20 | 0.35 | Cl 77%, In 23% |
| 303.18 | A | 304.53 | 301.84 | 10.63 ± 0.27 | 0.37 | Cl 59%, In 41% |
| 337.69 | B | 337.76 | 337.64 | 0.46 ± 0.07 | 0.01 | Cl 76%, Te 24%; stretches Te–Cl |
| 352.04 | A | 352.16 | 351.93 | 0.88 ± 0.04 | 0.03 | Cl 81%, Te 19%; stretches Te–Cl |
| 352.07 | B | 352.09 | 352.06 | 0.11 ± 0.05 | 0.00 | Cl 72%, Te 27%; stretches Te–Cl |
| 355.28 | A | 355.43 | 355.15 | 1.11 ± 0.01 | 0.03 | Cl 81%, Te 19%; stretches Te–Cl |

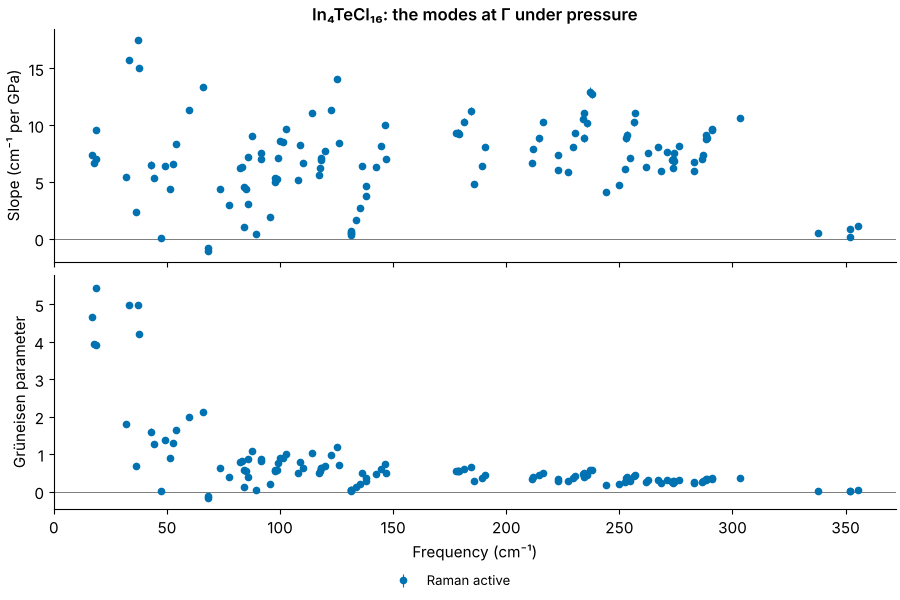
The slope with pressure (top) and the Grüneisen parameter (bottom) of each mode at Γ of polymorph S8 of In4TeCl16. An error bar is half the difference between the slopes from squeezing and from stretching.

The error bars are numerical, and rounded up. They leave out the functional's own error, which is usually the larger, and all effects of temperature.


```
Our DFT code, r²SCAN+rVV10, the forces in the squeezed cell: 42 atoms (C2 at rest), 4×2×2 k-points, 500 eV, 4 s (median of 127 runs) on one NVIDIA H100 GPU
Our DFT code, r²SCAN+rVV10, the forces in the stretched cell: 42 atoms (C2 at rest), 4×2×2 k-points, 500 eV, 4 s (median of 127 runs) on one NVIDIA H100 GPU
```

## Optical properties of In4TeCl16 in polymorph S8

It is one ordered structure, in space group C2.

#### Set-up

The cell has 42 atoms, and these vectors in Å, which fix the axes x, y and z and all fractional coordinates: a₁ = (0.4825, 0.0000, -6.4153); a₂ = (0.0000, -11.0292, 0.0000); a₃ = (-17.6994, 5.5146, -0.0209). The ground state is that of r²SCAN+rVV10 in VASP, at 600 eV on a 3×2×1 mesh, with 340 valence electrons.

```
       N       E                     dE             d eps       ncg     rms          rms(c)
DAV:   1    -0.465698769362E+03   -0.46570E+03   -0.14513E+01  3048   0.550E+01    0.615E+00
DAV:   2    -0.465431138023E+03    0.26763E+00   -0.22484E+00  3176   0.259E+01    0.958E+00
DAV:   3    -0.465469889141E+03   -0.38751E-01   -0.21597E-01  3320   0.391E+00    0.990E+00
DAV:   4    -0.465446818640E+03    0.23071E-01   -0.39728E-02  3320   0.177E+00    0.953E+00
DAV:   5    -0.465448545385E+03   -0.17267E-02   -0.57930E-01  3112   0.666E+00    0.603E+00
DAV:   6    -0.465445627309E+03    0.29181E-02   -0.10710E-01  3120   0.315E+00    0.542E+00
DAV:   7    -0.465440704586E+03    0.49227E-02   -0.11299E-02  3312   0.810E-01    0.527E+00
DAV:   8    -0.465424151687E+03    0.16553E-01   -0.66689E-03  2944   0.150E+00    0.450E+00
DAV:   9    -0.465389006545E+03    0.35145E-01   -0.14984E-01  3136   0.400E+00    0.238E+00
DAV:  10    -0.465393214409E+03   -0.42079E-02   -0.53041E-02  3040   0.215E+00    0.235E+00
DAV:  11    -0.465394972702E+03   -0.17583E-02   -0.39540E-03  3168   0.566E-01    0.230E+00
DAV:  12    -0.465395049570E+03   -0.76868E-04   -0.34494E-04  2792   0.191E-01    0.230E+00
DAV:  13    -0.465396080902E+03   -0.10313E-02   -0.76783E-04  2784   0.333E-01    0.234E+00
DAV:  14    -0.465395643767E+03    0.43714E-03   -0.64524E-04  2560   0.251E-01    0.208E+00
DAV:  15    -0.465401365420E+03   -0.57217E-02   -0.23178E-02  3168   0.113E+00    0.168E+00
DAV:  16    -0.465403067303E+03   -0.17019E-02   -0.88019E-03  3056   0.540E-01    0.167E+00
DAV:  17    -0.465402725299E+03    0.34200E-03   -0.49836E-04  3048   0.287E-01    0.167E+00
DAV:  18    -0.465403112341E+03   -0.38704E-03   -0.26445E-05  1448   0.903E-02    0.168E+00
DAV:  19    -0.465401295566E+03    0.18168E-02   -0.20525E-03  3104   0.578E-01    0.179E+00
DAV:  20    -0.465398194473E+03    0.31011E-02   -0.99970E-03  3000   0.920E-01    0.163E+00
DAV:  21    -0.465396722834E+03    0.14716E-02   -0.45765E-03  3296   0.408E-01    0.140E+00
DAV:  22    -0.465396539549E+03    0.18328E-03   -0.82723E-04  2944   0.167E-01    0.132E+00
DAV:  23    -0.465395864517E+03    0.67503E-03   -0.11216E-03  3048   0.293E-01    0.107E+00
DAV:  24    -0.465395351100E+03    0.51342E-03   -0.51658E-03  3016   0.422E-01    0.558E-01
DAV:  25    -0.465395692901E+03   -0.34180E-03   -0.28781E-03  3080   0.397E-01    0.363E-01
DAV:  26    -0.465395999295E+03   -0.30639E-03   -0.68847E-04  2880   0.149E-01    0.293E-01
DAV:  27    -0.465396081570E+03   -0.82275E-04   -0.23893E-04  2504   0.196E-01    0.284E-01
DAV:  28    -0.465396211835E+03   -0.13026E-03   -0.15000E-05  1336   0.822E-02    0.284E-01
DAV:  29    -0.465396454996E+03   -0.24316E-03   -0.14052E-04  1872   0.215E-01    0.334E-01
DAV:  30    -0.465396607255E+03   -0.15226E-03   -0.24517E-04  2056   0.203E-01    0.383E-01
DAV:  31    -0.465396619689E+03   -0.12434E-04   -0.11552E-04  1792   0.938E-02
   1 F= -.46539662E+03 E0= -.46539662E+03  d E =-.494719E-12
```

Its density was then held while many empty bands were found on other meshes. ε₂ is the sum of the squared dipoles of all the vertical transitions at each energy, integrated by tetrahedra, and ε₁ follows from it by the Kramers–Kronig relation. This treats electrons and holes as independent, so it has no excitons, no local fields and no transitions that need a phonon. These are the optical run's main settings.

```
ENCUT = 600
NBANDS = 516
ISMEAR = -5
SIGMA = 0.03
METAGGA = R2SCAN
LUSE_VDW = True
BPARAM = 11.95
CPARAM = 0.0093
ICHARG = 11
LOPTICS = True
OMEGAMAX = 120
NEDOS = 12001
CSHIFT = 1e-06
```

#### Convergence

On the 2×2×2 mesh VASP's real part begins with the static tensor:

```
  frequency dependent      REAL DIELECTRIC FUNCTION (independent particle, no local field effects) density-density
     E(ev)        X           Y           Z          XY          YZ          ZX
    0.000000    3.511848    3.501411    3.668815   -0.000000   -0.000000    0.043345
```

On the 4×2×2 mesh VASP's real part begins with the static tensor:

```
  frequency dependent      REAL DIELECTRIC FUNCTION (independent particle, no local field effects) density-density
     E(ev)        X           Y           Z          XY          YZ          ZX
    0.000000    3.497448    3.500370    3.650130   -0.000000   -0.000000    0.041163
```

| Mesh | Distinct points | Bands | Complete to (eV) | Least direct gap (eV) | ε₁(0) along x | Along y | Along z | Mean |
| --- | --- | --- | --- | --- | --- | --- | --- | --- |
| 2×2×2 | 6 | 528 | 25.3 | 3.341 | 3.512 | 3.501 | 3.669 | 3.561 |
| 4×2×2 | 9 | 528 | 25.32 | 3.341 | 3.497 | 3.500 | 3.650 | 3.549 |

A run is complete up to its top band's lowest level, measured from the valence top. VASP rounds the number of bands up to suit its processors, so two meshes can have unlike numbers. The finer mesh is the one used from here on. As a check, the static limit was also summed directly from the dipoles at the mesh's points, as ε = 1 + (8π e²/V) Σ w r²/ΔE, where r² is the squared dipole as a mean over x, y and z, with e² = 14.400 eV Å, V = 1252.45 Å³ and w each point's weight with its spins. That gives 3.556, against 3.549 from VASP. Up to 23 eV, where both runs are complete, this sum is 3.529 on the coarser mesh and 3.523 on the finer. The table shows how this sum and the oscillator strengths build up with the transitions' energy.

| Up to (eV) | ε₁(0) so far | Electrons' worth of strength |
| --- | --- | --- |
| 4 | 1.162 | 2.02 |
| 5 | 1.395 | 6.45 |
| 6 | 1.735 | 15.69 |
| 7 | 1.930 | 23.05 |
| 8 | 2.147 | 34.41 |
| 9 | 2.417 | 52.05 |
| 10 | 2.616 | 68.38 |
| 11 | 2.805 | 87.28 |
| 12 | 2.983 | 108.64 |
| 14 | 3.249 | 148.92 |
| 16 | 3.371 | 173.50 |
| 18 | 3.440 | 191.48 |
| 20 | 3.481 | 204.78 |
| 22 | 3.512 | 217.40 |
| 24 | 3.530 | 226.07 |
| 26 | 3.540 | 231.64 |
| 28 | 3.545 | 234.46 |
| 30 | 3.548 | 236.65 |
| all | 3.556 | 246.07 |

A complete set of bands would give about the cell's 340 electrons, so 94 are missing, all in transitions above 25.32 eV. One electron's strength at the energy ΔE adds (4π e² ħ²/mV)/ΔE² = 1.10 eV²/ΔE² to the static permittivity. So the permittivity here is too low, by at most 94 × 1.10/25.32² = 0.16, and by less as far as those transitions lie higher.

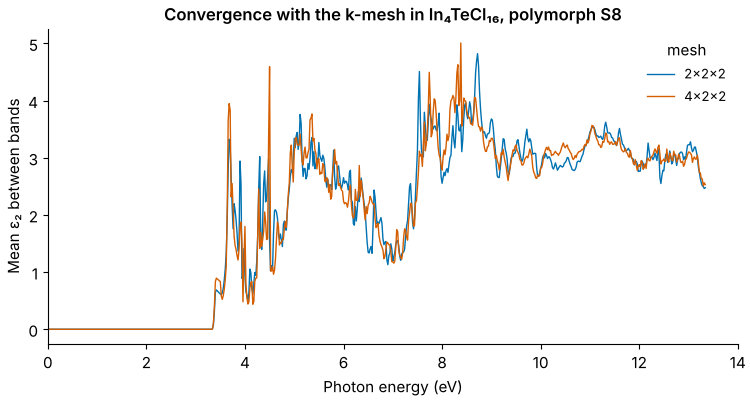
The mean ε₂ of transitions between bands on each k-mesh, as calculated, with no shift and no further smoothing.

#### The gap

The band edges were sought on the finer mesh and in a further run at the held density, at Γ and at the band edges' own points. These are VASP's levels in eV round the gap, where the edges and the least direct gap lie.

```
 k-point     2 :       0.0000    0.5000    0.0000
  band No.  band energies     occupation
    169      -0.2331      2.00000
    170       0.0388      2.00000
    171       3.4309      0.00000
    172       3.6794      0.00000
 k-point     1 :       0.0000    0.0000    0.5000
  band No.  band energies     occupation
    169      -0.2362      2.00000
    170       0.0320      2.00000
    171       3.3733      0.00000
    172       3.6045      0.00000
```

So r²SCAN+rVV10 has the valence top at (0, 0.5, 0) and the conduction bottom at (0, 0, 0.5), and its gap is 3.3733 − 0.0388 = 3.334 eV. The least direct gap is 3.341 eV, at (0, 0, 0.5).

A semilocal functional tends to make gaps too narrow, so the levels were calculated again in the hybrid HSE06. A gap needs fewer k-points than a spectrum does. It was run at 500 eV on a 2×2×1 mesh, with the band edges' own points added at no weight where the mesh lacks them. r²SCAN was run first with the same settings and no rVV10, to give the starting orbitals and a gap to compare with.

```
 k-point     3 :       0.0000    0.5000    0.0000
  band No.  band energies     occupation
    169      -0.2365      2.00000
    170       0.0348      2.00000
    171       3.4347      0.00000
    172       3.6818      0.00000
 k-point     5 :       0.0000    0.0000    0.5000
  band No.  band energies     occupation
    169      -0.2396      2.00000
    170       0.0285      2.00000
    171       3.3864      0.00000
    172       3.6272      0.00000
```

Its gap is 3.3864 − 0.0348 = 3.352 eV, and its least direct gap among these few points 3.358 eV. The hybrid then took these settings and cycles.

```
ENCUT = 500
NBANDS = 192
GGA = PE
LHFCALC = True
HFSCREEN = 0.20787
PRECFOCK = Fast
```

```
       N       E                     dE             d eps       ncg     rms          rms(c)
DAV:   1    -0.159609717476E+03   -0.15961E+03   -0.42713E+00  3664   0.222E+01    0.347E+00
DAV:   2    -0.159667032189E+03   -0.57315E-01   -0.45094E-01  3840   0.297E+00    0.351E+00
DAV:   3    -0.159668977657E+03   -0.19455E-02   -0.31326E-02  3792   0.192E+00    0.298E+00
DAV:   4    -0.159668194729E+03    0.78293E-03   -0.22542E-03  1760   0.653E-01    0.225E+00
DAV:   5    -0.159667844230E+03    0.35050E-03   -0.15847E-03  1600   0.497E-01    0.175E+00
DAV:   6    -0.159667706882E+03    0.13735E-03   -0.13243E-03  1360   0.430E-01    0.133E+00
DAV:   7    -0.159667647324E+03    0.59558E-04   -0.83081E-04  1248   0.434E-01
   1 F= -.15966765E+03 E0= -.15966765E+03  d E =-.842868E-15
```

These are its levels at every point that was run.

```
 k-point     1 :       0.0000    0.0000    0.0000
  band No.  band energies     occupation
    169      -0.6393      2.00000
    170      -0.3431      2.00000
    171       3.6216      0.00000
    172       3.7739      0.00000
 k-point     2 :       0.5000    0.0000    0.0000
  band No.  band energies     occupation
    169      -0.5838      2.00000
    170      -0.5342      2.00000
    171       3.7876      0.00000
    172       3.8183      0.00000
 k-point     3 :       0.0000    0.5000    0.0000
  band No.  band energies     occupation
    169      -0.6343      2.00000
    170      -0.3272      2.00000
    171       3.6405      0.00000
    172       3.9277      0.00000
 k-point     4 :       0.5000    0.5000    0.0000
  band No.  band energies     occupation
    169      -0.5779      2.00000
    170      -0.5338      2.00000
    171       3.7904      0.00000
    172       3.7989      0.00000
 k-point     5 :       0.0000    0.0000    0.5000
  band No.  band energies     occupation
    169      -0.6365      2.00000
    170      -0.3344      2.00000
    171       3.5812      0.00000
    172       3.8469      0.00000
```

The valence top lies at (0, 0.5, 0) and the conduction bottom at (0, 0, 0.5), so the gap is 3.5812 − (-0.3272) = 3.908 eV. Among these points the least direct gap is 3.916 eV, at (0, 0, 0.5). At the same settings the hybrid thus changes the gap by +0.557 eV. Those settings, with no rVV10, a lower cutoff and fewer points, take the gap from r²SCAN+rVV10's 3.334 to 3.352 eV, which no error bar here covers. Against the gap of the spectrum's own bands, HSE06's lies 3.9084 − 3.3345 = 0.5739 eV higher. Moving all their empty levels up by that puts their least direct gap at 3.341 + 0.574 = 3.92 eV.

For an error bar both were run again on a 2×1×1 mesh. First r²SCAN, then HSE06:

```
 k-point     3 :       0.0000    0.5000    0.0000
  band No.  band energies     occupation
    169      -0.2369      2.00000
    170       0.0345      2.00000
    171       3.4344      0.00000
    172       3.6819      0.00000
 k-point     4 :       0.0000    0.0000    0.5000
  band No.  band energies     occupation
    169      -0.2401      2.00000
    170       0.0282      2.00000
    171       3.3869      0.00000
    172       3.6305      0.00000
```

```
 k-point     3 :       0.0000    0.5000    0.0000
  band No.  band energies     occupation
    169      -0.6355      2.00000
    170      -0.3279      2.00000
    171       3.6370      0.00000
    172       3.9248      0.00000
 k-point     4 :       0.0000    0.0000    0.5000
  band No.  band energies     occupation
    169      -0.6405      2.00000
    170      -0.3379      2.00000
    171       3.5811      0.00000
    172       3.8521      0.00000
```

Here the gaps are 3.3869 − 0.0345 = 3.352 eV and 3.5811 − (-0.3279) = 3.909 eV, so the hybrid's change is +0.557 eV. HSE06's gaps on the two meshes differ by |3.9084 − 3.9090| = 0.0006 eV.

Heavy atoms' orbitals make up part of the band edges, so r²SCAN was also run with spinors and spin–orbit coupling, self-consistently on a 2×1×1 mesh with the band edges' own points added. These are the edges without the coupling, and then with it, where each level holds one electron.

```
 k-point     3 :       0.0000    0.5000    0.0000
  band No.  band energies     occupation
    169      -0.2366      2.00000
    170       0.0348      2.00000
    171       3.4347      0.00000
    172       3.6822      0.00000
 k-point     4 :       0.0000    0.0000    0.5000
  band No.  band energies     occupation
    169      -0.2397      2.00000
    170       0.0285      2.00000
    171       3.3872      0.00000
    172       3.6308      0.00000
```

```
 k-point     3 :       0.0000    0.5000    0.0000
  band No.  band energies     occupation
    337      -0.2311      1.00000
    338      -0.2311      1.00000
    339       0.0422      1.00000
    340       0.0423      1.00000
    341       3.1827      0.00000
    342       3.1829      0.00000
    343       3.5473      0.00000
    344       3.5474      0.00000
 k-point     4 :       0.0000    0.0000    0.5000
  band No.  band energies     occupation
    337      -0.2342      1.00000
    338      -0.2342      1.00000
    339       0.0360      1.00000
    340       0.0360      1.00000
    341       3.1710      0.00000
    342       3.1712      0.00000
    343       3.5410      0.00000
    344       3.5411      0.00000
```

The gap goes from 3.3872 − 0.0348 = 3.352 eV to 3.1710 − 0.0423 = 3.129 eV, a change of -0.224 eV. Added to HSE06's gap, that gives 3.68 eV. The spectrum below leaves the coupling out.

#### Which transitions are allowed

A transition's oscillator strength along an axis is f = ΔE |r|² / (ħ²/2m), with r the dipole between its two states, read from VASP's file WAVEDER. It is added up over degenerate levels, for one spin. ħ²/2m is 3.810 eV Å². Here and below, physical constants are CODATA's. V1 is the highest filled band and C1 the lowest empty one. Here a transition counts as allowed if f reaches 0.05 along some axis, as forbidden if it stays under 0.001, and as weak in between. These are the lowest at the points of the further run, among those from at most the 11 highest filled bands to at most the 7 lowest empty ones, with r²SCAN+rVV10's own energies.

At (0, 0, 0.5):

| ΔE (eV) | From | To | r² along x, y, z (Å²) | f along x | f along y | f along z | Kind |
| --- | --- | --- | --- | --- | --- | --- | --- |
| 3.341 | V1 (Cl p 74% and Te s 21%) | C1 (Te p 40%, Cl p 29% and In s 20%) | 0.8594, 0.0000, 0.0782 | 0.7537 | 0.0000 | 0.0686 | allowed |
| 3.572 | V1 (Cl p 74% and Te s 21%) | C2 (In s 51%, Cl p 26%, Te p 12% and Cl s 10%) | 0.0093, 0.0000, 0.0756 | 0.0087 | 0.0000 | 0.0709 | allowed |
| 3.610 | V2 (Cl p 74% and Te s 20%) | C1 (Te p 40%, Cl p 29% and In s 20%) | 0.0295, 0.0000, 0.0013 | 0.0279 | 0.0000 | 0.0013 | weak |
| 3.641 | V1 (Cl p 74% and Te s 21%) | C3 (Te p 51%, Cl p 32% and In s 12%) | 0.0000, 0.0000, 0.9983 | 0.0000 | 0.0000 | 0.9539 | allowed |
| 3.708 | V1 (Cl p 74% and Te s 21%) | C4 (Te p 47%, Cl p 34% and In s 14%) | 0.0041, 0.0000, 0.4427 | 0.0040 | 0.0000 | 0.4309 | allowed |
| 3.736 | V1 (Cl p 74% and Te s 21%) | C5 (Te p 33%, Cl p 31% and In s 29%) | 0.0000, 0.4246, 0.0000 | 0.0000 | 0.4164 | 0.0000 | allowed |
| 3.803 | V1 (Cl p 74% and Te s 21%) | C6 (In s 54%, Cl p 28% and Te p 13%) | 0.0000, 0.2074, 0.0000 | 0.0000 | 0.2071 | 0.0000 | allowed |
| 3.841 | V2 (Cl p 74% and Te s 20%) | C2 (In s 51%, Cl p 26%, Te p 12% and Cl s 10%) | 0.0049, 0.0000, 0.0060 | 0.0049 | 0.0000 | 0.0061 | weak |
| 3.893 | V1 (Cl p 74% and Te s 21%) | C7 (In s 57% and Cl p 27%) | 0.0000, 0.0117, 0.0000 | 0.0000 | 0.0120 | 0.0000 | weak |
| 3.909 | V2 (Cl p 74% and Te s 20%) | C3 (Te p 51%, Cl p 32% and In s 12%) | 0.0223, 0.0000, 0.1693 | 0.0229 | 0.0000 | 0.1737 | allowed |
| 3.976 | V2 (Cl p 74% and Te s 20%) | C4 (Te p 47%, Cl p 34% and In s 14%) | 0.1002, 0.0000, 0.1591 | 0.1046 | 0.0000 | 0.1660 | allowed |
| 4.004 | V2 (Cl p 74% and Te s 20%) | C5 (Te p 33%, Cl p 31% and In s 29%) | 0.0000, 0.0056, 0.0000 | 0.0000 | 0.0059 | 0.0000 | weak |

At (0, 0.5, 0):

| ΔE (eV) | From | To | r² along x, y, z (Å²) | f along x | f along y | f along z | Kind |
| --- | --- | --- | --- | --- | --- | --- | --- |
| 3.392 | V1 (Cl p 74% and Te s 21%) | C1 (Te p 56% and Cl p 33%) | 0.7446, 0.0004, 0.1418 | 0.6629 | 0.0004 | 0.1263 | allowed |
| 3.641 | V1 (Cl p 74% and Te s 21%) | C2 (Te p 47%, Cl p 32% and In s 15%) | 0.0008, 0.0892, 0.8620 | 0.0007 | 0.0852 | 0.8237 | allowed |
| 3.664 | V2 (Cl p 74% and Te s 19%) | C1 (Te p 56% and Cl p 33%) | 0.0130, 0.0000, 0.0049 | 0.0125 | 0.0001 | 0.0047 | weak |
| 3.668 | V1 (Cl p 74% and Te s 21%) | C3 (Te p 40%, Cl p 31% and In s 21%) | 0.0020, 0.4493, 0.3482 | 0.0019 | 0.4326 | 0.3353 | allowed |
| 3.712 | V1 (Cl p 74% and Te s 21%) | C4 (Te p 45%, Cl p 34% and In s 14%) | 0.0036, 0.0415, 0.2222 | 0.0035 | 0.0404 | 0.2164 | allowed |
| 3.805 | V1 (Cl p 74% and Te s 21%) | C5 (In s 62% and Cl p 27%) | 0.0001, 0.0012, 0.0044 | 0.0001 | 0.0012 | 0.0044 | weak |
| 3.859 | V1 (Cl p 74% and Te s 21%) | C6 (In s 46%, Cl p 30% and Te p 16%) | 0.0016, 0.1135, 0.0038 | 0.0016 | 0.1149 | 0.0038 | allowed |
| 3.912 | V2 (Cl p 74% and Te s 19%) | C2 (Te p 47%, Cl p 32% and In s 15%) | 0.0164, 0.0094, 0.1045 | 0.0169 | 0.0097 | 0.1073 | allowed |
| 3.940 | V2 (Cl p 74% and Te s 19%) | C3 (Te p 40%, Cl p 31% and In s 21%) | 0.0000, 0.0343, 0.0022 | 0.0000 | 0.0355 | 0.0022 | weak |
| 3.952 | V1 (Cl p 74% and Te s 21%) | C7 (In s 49%, Cl p 31% and Te p 16%) | 0.0012, 0.0193, 0.0017 | 0.0012 | 0.0200 | 0.0018 | weak |
| 3.984 | V2 (Cl p 74% and Te s 19%) | C4 (Te p 45%, Cl p 34% and In s 14%) | 0.1158, 0.0009, 0.1954 | 0.1211 | 0.0009 | 0.2043 | allowed |
| 4.077 | V2 (Cl p 74% and Te s 19%) | C5 (In s 62% and Cl p 27%) | 0.0030, 0.0069, 0.0343 | 0.0032 | 0.0074 | 0.0367 | weak |

At Γ:

| ΔE (eV) | From | To | r² along x, y, z (Å²) | f along x | f along y | f along z | Kind |
| --- | --- | --- | --- | --- | --- | --- | --- |
| 3.392 | V1 (Cl p 73% and Te s 22%) | C1 (Te p 55% and Cl p 33%) | 0.7518, 0.0000, 0.0913 | 0.6694 | 0.0000 | 0.0813 | allowed |
| 3.514 | V1 (Cl p 73% and Te s 22%) | C2 (In s 64%, Cl p 22% and Cl s 13%) | 0.0000, 0.0004, 0.0000 | 0.0000 | 0.0004 | 0.0000 | forbidden |
| 3.624 | V1 (Cl p 73% and Te s 22%) | C3 (Te p 35%, Cl p 30% and In s 30%) | 0.0005, 0.0000, 0.5151 | 0.0005 | 0.0000 | 0.4899 | allowed |
| 3.653 | V2 (Cl p 74% and Te s 20%) | C1 (Te p 55% and Cl p 33%) | 0.0219, 0.0000, 0.0014 | 0.0210 | 0.0000 | 0.0014 | weak |
| 3.697 | V1 (Cl p 73% and Te s 22%) | C4 (Te p 50%, Cl p 33% and In s 13%) | 0.0031, 0.0000, 0.9932 | 0.0030 | 0.0000 | 0.9638 | allowed |
| 3.764 | V1 (Cl p 73% and Te s 22%) | C5 (Te p 51% and Cl p 35%) | 0.0000, 0.6163, 0.0000 | 0.0000 | 0.6089 | 0.0000 | allowed |
| 3.774 | V2 (Cl p 74% and Te s 20%) | C2 (In s 64%, Cl p 22% and Cl s 13%) | 0.0000, 0.0054, 0.0000 | 0.0000 | 0.0053 | 0.0000 | weak |
| 3.884 | V2 (Cl p 74% and Te s 20%) | C3 (Te p 35%, Cl p 30% and In s 30%) | 0.0579, 0.0000, 0.2351 | 0.0590 | 0.0000 | 0.2397 | allowed |
| 3.903 | V1 (Cl p 73% and Te s 22%) | C6 (In s 46%, Cl p 31% and Te p 19%) | 0.0012, 0.0000, 0.0000 | 0.0012 | 0.0000 | 0.0000 | weak |
| 3.942 | V1 (Cl p 73% and Te s 22%) | C7 (In s 69% and Cl p 27%) | 0.0000, 0.0241, 0.0000 | 0.0000 | 0.0250 | 0.0000 | weak |
| 3.958 | V2 (Cl p 74% and Te s 20%) | C4 (Te p 50%, Cl p 33% and In s 13%) | 0.0399, 0.0000, 0.0352 | 0.0415 | 0.0000 | 0.0365 | weak |
| 4.024 | V2 (Cl p 74% and Te s 20%) | C5 (Te p 51% and Cl p 35%) | 0.0000, 0.0078, 0.0000 | 0.0000 | 0.0082 | 0.0000 | weak |

The lowest transition, at (0, 0, 0.5), goes from Cl p 74% and Te s 21% to Te p 40%, Cl p 29% and In s 20%. It is allowed, with f = 0.754 along x.

#### The spectrum

These are rows of VASP's imaginary part, every 0.1 eV and then every 0.5, on the 4×2×2 mesh, from just under the gap, before any shift.

```
  frequency dependent IMAGINARY DIELECTRIC FUNCTION (independent particle, no local field effects) density-density
     E(ev)      X         Y         Z        XY        YZ        ZX
    3.100000    0.000000    0.000000    0.000000    0.000000    0.000000    0.000000
    3.200000    0.000000    0.000000    0.000000    0.000000    0.000000    0.000000
    3.300000    0.000000    0.000000    0.000000    0.000000    0.000000    0.000000
    3.400000    2.465035    0.003385    0.259655   -0.000000   -0.000000    0.631835
    3.500000    2.380431    0.006606    0.127765   -0.000000   -0.000000    0.238122
    3.600000    0.999934    0.853430    0.722828   -0.000000    0.000000   -0.031009
    3.700000    1.914736    2.878217    6.761672    0.000000   -0.000000   -0.081604
    3.800000    0.553398    1.617358    2.258928    0.000000    0.000000   -0.119062
    3.900000    1.239470    0.656223    3.834596   -0.000000    0.000000   -0.585087
    4.000000    0.986124    0.149073    4.438788   -0.000000    0.000000   -1.422704
    4.100000    0.494328    0.449647    1.294594   -0.000000   -0.000000    0.384680
    4.200000    0.519828    1.578476    0.571825    0.000000   -0.000000    0.451966
    4.300000    0.963214    1.419795    1.377954    0.000000   -0.000000    0.692864
    4.400000    1.593541    2.384005    2.154562    0.000000   -0.000000    1.011404
    4.500000    6.784975    0.681942    6.418324   -0.000000   -0.000000    5.087199
    4.600000    0.985701    1.094026    0.969876    0.000000    0.000000   -0.082328
    4.700000    1.668534    1.209412    1.395202   -0.000000   -0.000000    0.190171
    4.800000    2.010768    1.664739    1.375294   -0.000000   -0.000000    0.395836
    4.900000    2.656675    3.018141    1.968743    0.000000   -0.000000    0.379194
    5.000000    3.118813    4.082232    2.332618    0.000000    0.000000    0.069677
    5.100000    3.021952    3.206662    3.335046    0.000000    0.000000   -0.177712
    5.200000    3.110646    3.244224    3.031457    0.000000   -0.000000    0.030923
    5.300000    2.810305    3.442825    2.975775    0.000000    0.000000   -0.186725
    5.400000    3.298875    2.780824    3.983519   -0.000000    0.000000   -0.295488
    5.500000    2.733796    2.719398    3.643367    0.000000    0.000000   -0.506874
    5.600000    2.643070    2.550772    3.537457   -0.000000   -0.000000    0.054182
    5.700000    2.271353    2.222548    2.491700   -0.000000   -0.000000    0.359980
    5.800000    3.148560    3.139684    2.299851   -0.000000   -0.000000    0.443864
    5.900000    2.636438    2.364548    2.388737   -0.000000   -0.000000    0.444859
    6.000000    1.996142    2.420617    2.198699    0.000000   -0.000000    0.091748
    6.100000    2.417140    1.719059    2.724691   -0.000000   -0.000000    0.012717
    6.200000    2.298324    1.402793    2.032524   -0.000000    0.000000   -0.155008
    6.300000    2.420091    2.198247    1.956553   -0.000000    0.000000   -0.113581
    6.400000    1.687353    2.359336    2.755454    0.000000   -0.000000    0.142663
    6.500000    1.838414    1.900098    2.652098    0.000000    0.000000   -0.187545
    6.600000    1.553242    2.830002    2.112413    0.000000   -0.000000    0.088308
    6.700000    0.964182    2.344749    2.333723    0.000000    0.000000   -0.155342
    6.800000    0.737709    1.849053    1.624138    0.000000    0.000000   -0.347700
    6.900000    0.619230    2.345264    1.548740    0.000000    0.000000   -0.437221
    7.000000    0.365877    1.340290    1.856449    0.000000    0.000000   -0.071654
    7.100000    0.398464    1.607111    3.405449    0.000000   -0.000000    0.201157
    7.200000    0.467501    1.795319    1.683748    0.000000    0.000000   -0.090326
    7.300000    0.781714    2.019751    1.767270    0.000000    0.000000   -0.080866
    7.400000    1.374366    2.491169    1.966062    0.000000    0.000000   -0.596811
    7.500000    2.349851    2.600133    2.687698    0.000000   -0.000000    0.033456
    7.600000    2.208278    3.122594    3.224063    0.000000   -0.000000    0.078589
    7.700000    3.653756    3.475425    2.920169   -0.000000   -0.000000    0.161885
    7.800000    2.680341    3.955059    3.616211    0.000000   -0.000000    0.205315
    7.900000    3.144309    3.788561    3.562186    0.000000    0.000000   -0.260636
    8.000000    1.828939    3.158983    3.290377    0.000000    0.000000   -0.243368
    8.100000    2.545324    4.122246    3.727228    0.000000    0.000000   -0.330118
    8.200000    3.001162    4.849420    4.119766    0.000000    0.000000   -0.673782
    8.300000    3.493639    5.466730    4.717932    0.000000    0.000000   -0.793521
    8.400000    3.660074    3.557275    3.368741   -0.000000    0.000000   -0.342246
    8.500000    4.000485    3.738862    3.635990   -0.000000    0.000000   -0.580347
    8.600000    3.855274    3.550447    3.640105   -0.000000    0.000000   -0.272316
    8.700000    3.392342    3.883712    4.275223    0.000000   -0.000000    0.339089
    8.800000    3.596842    3.357977    3.795448   -0.000000   -0.000000    0.245432
    8.900000    3.672649    2.588236    3.074862   -0.000000   -0.000000    0.152035
    9.000000    4.468690    2.793942    2.681514   -0.000000    0.000000   -0.092814
    9.100000    3.940610    2.827225    2.477495   -0.000000   -0.000000    0.393611
    9.200000    3.380964    3.221289    2.799462   -0.000000    0.000000   -0.158694
    9.300000    3.311673    2.682874    2.585969   -0.000000   -0.000000    0.130571
    9.400000    3.540506    2.623143    2.639813   -0.000000   -0.000000    0.317292
    9.500000    4.167706    2.539374    2.951660   -0.000000   -0.000000    0.165699
    9.600000    3.645910    2.495560    2.728480   -0.000000   -0.000000    0.308381
    9.700000    3.896686    2.518836    2.562380   -0.000000   -0.000000    0.108770
    9.800000    3.992438    2.461935    2.805296   -0.000000   -0.000000    0.261123
    9.900000    3.074954    2.366090    2.481183   -0.000000    0.000000   -0.032601
   10.000000    3.261123    2.705989    2.575410   -0.000000    0.000000   -0.088433
   10.100000    3.883630    2.745280    2.864043   -0.000000   -0.000000    0.070327
   10.200000    3.525744    2.911962    2.948708   -0.000000    0.000000   -0.066248
   10.300000    3.164736    3.209789    2.929239    0.000000   -0.000000    0.154390
   10.400000    2.887587    3.327364    3.108563    0.000000    0.000000   -0.127611
   10.500000    3.100512    3.328337    3.130801    0.000000    0.000000   -0.177094
   10.600000    3.121711    3.126495    3.013525    0.000000    0.000000   -0.101094
   10.700000    3.200072    3.044678    2.919034   -0.000000   -0.000000    0.040541
   10.800000    3.109724    3.046950    3.167033   -0.000000    0.000000   -0.126079
   10.900000    3.139148    3.056121    3.580663   -0.000000   -0.000000    0.000263
   11.000000    3.306549    3.487390    3.500557    0.000000    0.000000   -0.002193
   11.100000    3.390442    3.576803    3.278950    0.000000    0.000000   -0.048451
   11.200000    3.081201    3.604913    3.025313    0.000000    0.000000   -0.140538
   11.300000    3.134926    3.614901    3.227131    0.000000    0.000000   -0.213743
   11.400000    2.983680    3.642268    3.067815    0.000000    0.000000   -0.164932
   11.500000    3.185345    3.242020    3.266598    0.000000    0.000000   -0.343899
   11.600000    3.355924    3.241480    3.506573   -0.000000    0.000000   -0.318697
   11.700000    3.169521    3.120156    3.020264   -0.000000    0.000000   -0.133144
   11.800000    3.017274    3.296931    2.693926    0.000000    0.000000   -0.190637
   11.900000    2.850383    3.089067    2.791867    0.000000   -0.000000    0.107538
   12.000000    2.681806    2.879773    3.003367    0.000000    0.000000   -0.042881
   12.100000    2.626067    2.786213    2.990297    0.000000    0.000000   -0.161406
   12.200000    2.880855    3.094739    2.857027    0.000000   -0.000000    0.136590
   12.300000    3.362840    3.095431    2.775193   -0.000000   -0.000000    0.112311
   12.400000    3.728887    3.195741    2.907169   -0.000000   -0.000000    0.174137
   12.500000    3.043157    3.086002    2.812343    0.000000   -0.000000    0.125848
   12.600000    2.943872    3.095753    2.845344    0.000000   -0.000000    0.223649
   12.700000    3.256977    3.231296    2.923939   -0.000000   -0.000000    0.119753
   12.800000    2.740822    3.062474    3.365592    0.000000   -0.000000    0.058258
   12.900000    2.516119    2.648732    3.328633    0.000000   -0.000000    0.034598
   13.000000    2.978594    3.052418    3.414990    0.000000    0.000000   -0.138991
   13.100000    2.847793    3.089395    3.060557    0.000000    0.000000   -0.231330
   13.200000    3.037327    2.664189    2.953264   -0.000000    0.000000   -0.159674
   13.300000    2.454886    2.383393    2.631275   -0.000000   -0.000000    0.027915
   13.500000    2.462240    2.448236    2.234647   -0.000000    0.000000   -0.010122
   14.000000    1.922514    2.046008    2.004405    0.000000    0.000000   -0.088371
   14.500000    1.470287    1.653243    1.395033    0.000000    0.000000   -0.041534
   15.000000    1.445874    1.397012    1.348101   -0.000000   -0.000000    0.070112
   15.500000    1.240295    1.250717    1.225298    0.000000   -0.000000    0.095066
   16.000000    1.094584    1.138898    1.183222    0.000000   -0.000000    0.011115
   16.500000    0.974445    0.945506    0.967242   -0.000000    0.000000   -0.022125
   17.000000    0.912574    0.928667    0.880791    0.000000   -0.000000    0.010638
   17.500000    0.740098    0.906727    0.801007    0.000000    0.000000    0.001057
   18.000000    0.754886    0.750544    0.706556   -0.000000   -0.000000    0.042154
   18.500000    0.643561    0.716811    0.669842    0.000000    0.000000   -0.006303
   19.000000    0.629643    0.592740    0.574965   -0.000000   -0.000000    0.015002
   19.500000    0.492565    0.509447    0.513705    0.000000    0.000000   -0.012709
   20.000000    0.483731    0.480283    0.482804   -0.000000    0.000000   -0.016269
   20.500000    0.482041    0.483726    0.466379    0.000000    0.000000   -0.001932
   21.000000    0.615352    0.517145    0.521238   -0.000000   -0.000000    0.012785
   21.500000    0.489976    0.551046    0.570090    0.000000   -0.000000    0.020998
   22.000000    0.406907    0.443791    0.442080    0.000000   -0.000000    0.003975
   22.500000    0.387619    0.421153    0.417558    0.000000    0.000000   -0.007768
   23.000000    0.328317    0.286476    0.296137   -0.000000    0.000000   -0.004423
   23.500000    0.276000    0.237419    0.262793   -0.000000   -0.000000    0.011154
   24.000000    0.237530    0.215614    0.210638   -0.000000    0.000000   -0.001448
```

Every transition under 30 eV was moved up by the 0.574 eV that brings the gap to HSE06's, with its dipole kept, and ε₁ was found again. That takes the mean static permittivity from 3.55 to 3.37, with principal values from 3.32 to 3.47.

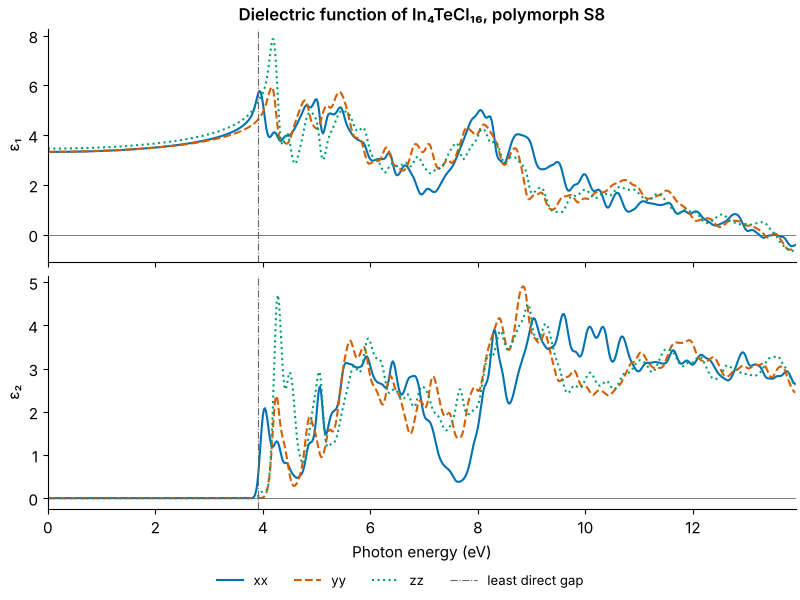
The real (top) and imaginary (bottom) diagonal parts of the dielectric tensor from independent transitions in r²SCAN+rVV10, moved up by 0.57 eV to HSE06's gap, smoothed by 0.05 eV.

The table gives the tensor that results, in the axes above, each value as a mean over 0.02 eV. The complex index is n + ik = √ε, the absorption coefficient is α = 4πk/λ, and the reflectance face on is |(√ε − 1)/(√ε + 1)|². In the table n, k and α are those of the mean of the tensor's diagonal, and R is the mean over its three principal polarisations.

| Energy (eV) | ε₁ xx | ε₁ yy | ε₁ zz | ε₁ xz | ε₂ xx | ε₂ yy | ε₂ zz | ε₂ xz | n | k | α (1/µm) | R (%) |
| --- | --- | --- | --- | --- | --- | --- | --- | --- | --- | --- | --- | --- |
| 0.0 | 3.32 | 3.33 | 3.46 | 0.04 | 0.00 | 0.00 | 0.00 | 0.00 | 1.836 | 0.000 | 0.00 | 8.7 |
| 0.5 | 3.33 | 3.34 | 3.47 | 0.04 | 0.00 | 0.00 | 0.00 | 0.00 | 1.839 | 0.000 | 0.00 | 8.7 |
| 1.0 | 3.36 | 3.37 | 3.50 | 0.04 | 0.00 | 0.00 | 0.00 | 0.00 | 1.847 | 0.000 | 0.00 | 8.9 |
| 1.5 | 3.42 | 3.42 | 3.57 | 0.04 | 0.00 | 0.00 | 0.00 | 0.00 | 1.862 | 0.000 | 0.00 | 9.1 |
| 2.0 | 3.50 | 3.50 | 3.66 | 0.05 | 0.00 | 0.00 | 0.00 | 0.00 | 1.885 | 0.000 | 0.00 | 9.4 |
| 2.5 | 3.63 | 3.61 | 3.81 | 0.05 | 0.00 | 0.00 | 0.00 | 0.00 | 1.919 | 0.000 | 0.00 | 9.9 |
| 3.0 | 3.83 | 3.79 | 4.04 | 0.07 | 0.00 | 0.00 | 0.00 | 0.00 | 1.971 | 0.000 | 0.00 | 10.7 |
| 3.1 | 3.88 | 3.83 | 4.10 | 0.07 | 0.00 | 0.00 | 0.00 | 0.00 | 1.984 | 0.000 | 0.00 | 10.9 |
| 3.2 | 3.94 | 3.88 | 4.17 | 0.08 | 0.00 | 0.00 | 0.00 | 0.00 | 1.999 | 0.000 | 0.00 | 11.1 |
| 3.3 | 4.01 | 3.94 | 4.25 | 0.08 | 0.00 | 0.00 | 0.00 | 0.00 | 2.017 | 0.000 | 0.00 | 11.4 |
| 3.4 | 4.09 | 4.00 | 4.34 | 0.09 | 0.00 | 0.00 | 0.00 | 0.00 | 2.036 | 0.000 | 0.00 | 11.6 |
| 3.5 | 4.20 | 4.08 | 4.45 | 0.10 | 0.00 | 0.00 | 0.00 | 0.00 | 2.059 | 0.000 | 0.00 | 12.0 |
| 3.6 | 4.32 | 4.16 | 4.58 | 0.11 | 0.00 | 0.00 | 0.00 | 0.00 | 2.087 | 0.000 | 0.00 | 12.4 |
| 3.7 | 4.50 | 4.27 | 4.74 | 0.13 | 0.00 | 0.00 | 0.00 | 0.00 | 2.122 | 0.000 | 0.00 | 12.9 |
| 3.8 | 4.78 | 4.40 | 4.96 | 0.17 | 0.00 | 0.00 | 0.00 | 0.00 | 2.171 | 0.000 | 0.00 | 13.6 |
| 3.9 | 5.51 | 4.58 | 5.28 | 0.29 | 0.00 | 0.00 | 0.00 | 0.00 | 2.264 | 0.000 | 0.00 | 14.9 |
| 4.0 | 5.34 | 4.87 | 5.64 | 0.05 | 2.44 | 0.00 | 0.23 | 0.53 | 2.306 | 0.193 | 7.83 | 16.4 |
| 4.1 | 3.52 | 5.54 | 6.42 | -0.24 | 1.46 | 0.17 | 0.05 | -0.02 | 2.275 | 0.124 | 5.15 | 15.5 |
| 4.2 | 4.23 | 6.72 | 9.22 | 0.04 | 0.93 | 1.53 | 1.73 | 0.02 | 2.607 | 0.268 | 11.41 | 19.7 |
| 4.3 | 3.81 | 3.38 | 3.53 | -0.20 | 0.98 | 1.10 | 5.09 | -0.16 | 1.985 | 0.601 | 26.20 | 15.1 |
| 4.4 | 4.12 | 3.65 | 3.65 | -0.01 | 0.67 | 1.36 | 2.06 | -0.23 | 1.981 | 0.344 | 15.35 | 12.3 |
| 4.5 | 3.73 | 3.73 | 3.28 | 0.52 | 0.48 | 0.36 | 4.44 | 0.19 | 1.946 | 0.452 | 20.64 | 14.0 |
| 4.6 | 4.09 | 4.56 | 1.76 | 1.28 | 0.33 | 0.25 | 1.57 | -0.01 | 1.873 | 0.191 | 8.90 | 11.2 |
| 4.7 | 4.76 | 5.04 | 3.47 | 0.58 | 0.66 | 0.59 | 1.23 | 0.29 | 2.112 | 0.195 | 9.30 | 13.1 |
| 4.8 | 5.52 | 5.40 | 4.74 | 0.87 | 0.70 | 1.16 | 0.83 | 0.37 | 2.293 | 0.195 | 9.51 | 15.6 |
| 4.9 | 4.93 | 4.21 | 5.04 | 0.25 | 1.00 | 2.17 | 1.69 | 0.52 | 2.205 | 0.368 | 18.26 | 15.5 |
| 5.0 | 5.46 | 3.84 | 4.61 | 0.37 | 1.34 | 1.63 | 2.37 | 0.66 | 2.191 | 0.406 | 20.59 | 15.3 |
| 5.1 | 2.10 | 4.84 | 1.41 | -2.72 | 1.09 | 0.75 | 1.23 | -0.09 | 1.695 | 0.301 | 15.55 | 23.9 |
| 5.2 | 5.21 | 5.54 | 3.88 | -0.33 | 1.59 | 1.47 | 0.97 | 0.03 | 2.228 | 0.302 | 15.90 | 15.1 |
| 5.3 | 4.88 | 5.11 | 4.14 | -0.30 | 2.19 | 1.20 | 1.17 | 0.40 | 2.197 | 0.345 | 18.56 | 15.1 |
| 5.4 | 4.97 | 5.65 | 4.83 | -0.47 | 2.02 | 2.07 | 1.47 | 0.17 | 2.305 | 0.402 | 22.01 | 16.8 |
| 5.5 | 5.11 | 5.42 | 5.02 | -0.45 | 3.73 | 3.34 | 2.30 | 0.55 | 2.370 | 0.658 | 36.71 | 19.8 |
| 5.6 | 4.24 | 4.78 | 4.99 | -0.43 | 3.34 | 3.80 | 2.87 | 0.15 | 2.282 | 0.731 | 41.49 | 19.4 |
| 5.7 | 3.86 | 3.80 | 4.22 | -0.45 | 3.27 | 3.38 | 3.35 | -0.31 | 2.137 | 0.780 | 45.05 | 18.2 |
| 5.8 | 3.72 | 3.90 | 4.04 | -0.25 | 3.32 | 3.25 | 2.82 | 0.22 | 2.106 | 0.743 | 43.67 | 17.5 |
| 5.9 | 3.95 | 3.21 | 4.48 | -0.69 | 3.49 | 3.91 | 3.61 | -0.39 | 2.148 | 0.855 | 51.12 | 19.3 |
| 6.0 | 2.93 | 2.88 | 3.08 | 0.13 | 2.98 | 2.63 | 3.73 | -0.21 | 1.906 | 0.818 | 49.72 | 16.3 |
| 6.1 | 3.03 | 2.95 | 2.92 | 0.46 | 2.64 | 2.52 | 3.01 | -0.22 | 1.870 | 0.727 | 44.97 | 14.8 |
| 6.2 | 3.16 | 2.81 | 2.68 | 0.23 | 2.52 | 2.23 | 3.02 | 0.03 | 1.838 | 0.704 | 44.24 | 14.1 |
| 6.3 | 2.99 | 3.61 | 2.40 | 0.19 | 2.44 | 2.65 | 2.28 | 0.30 | 1.854 | 0.662 | 42.28 | 13.6 |
| 6.4 | 3.21 | 2.64 | 2.95 | 0.16 | 3.64 | 3.07 | 2.50 | 0.61 | 1.895 | 0.810 | 52.53 | 16.1 |
| 6.5 | 2.33 | 2.84 | 2.70 | -0.36 | 2.58 | 2.46 | 2.54 | 0.50 | 1.770 | 0.714 | 47.04 | 13.7 |
| 6.6 | 2.88 | 2.44 | 2.79 | -0.56 | 2.28 | 1.93 | 2.39 | 0.06 | 1.758 | 0.626 | 41.86 | 12.2 |
| 6.7 | 2.99 | 2.70 | 2.81 | -0.45 | 2.86 | 1.65 | 2.86 | 0.28 | 1.814 | 0.677 | 45.99 | 13.6 |
| 6.8 | 2.72 | 3.71 | 2.85 | -0.14 | 2.81 | 1.67 | 1.95 | -0.13 | 1.852 | 0.579 | 39.89 | 12.8 |
| 6.9 | 1.68 | 3.53 | 3.20 | -0.23 | 2.95 | 2.45 | 2.69 | -0.31 | 1.830 | 0.738 | 51.59 | 15.0 |
| 7.0 | 1.76 | 3.10 | 2.60 | -0.41 | 1.70 | 1.97 | 2.41 | -0.07 | 1.687 | 0.601 | 42.64 | 11.2 |
| 7.1 | 1.89 | 4.15 | 2.17 | -0.08 | 1.82 | 2.54 | 2.38 | -0.05 | 1.772 | 0.634 | 45.60 | 12.6 |
| 7.2 | 1.60 | 2.80 | 2.48 | -0.31 | 1.44 | 2.87 | 2.04 | 0.00 | 1.646 | 0.643 | 46.89 | 11.1 |
| 7.3 | 2.02 | 2.58 | 2.50 | -0.36 | 0.84 | 2.14 | 1.85 | -0.09 | 1.616 | 0.498 | 36.84 | 8.8 |
| 7.4 | 2.40 | 3.00 | 2.98 | -0.30 | 0.68 | 1.65 | 1.41 | -0.37 | 1.711 | 0.364 | 27.32 | 8.6 |
| 7.5 | 2.64 | 2.73 | 3.49 | 0.23 | 0.63 | 2.13 | 1.68 | -0.27 | 1.768 | 0.418 | 31.77 | 10.0 |
| 7.6 | 3.08 | 3.24 | 3.87 | -0.01 | 0.32 | 1.31 | 1.88 | -0.08 | 1.869 | 0.312 | 24.04 | 10.4 |
| 7.7 | 3.59 | 3.74 | 2.62 | -0.24 | 0.36 | 1.25 | 2.46 | 0.06 | 1.858 | 0.365 | 28.51 | 11.5 |
| 7.8 | 4.19 | 4.51 | 3.41 | -0.19 | 0.58 | 2.34 | 2.04 | -0.03 | 2.050 | 0.404 | 31.90 | 13.7 |
| 7.9 | 4.84 | 4.26 | 3.80 | -0.50 | 1.22 | 2.66 | 1.93 | -0.39 | 2.123 | 0.456 | 36.51 | 14.8 |
| 8.0 | 4.91 | 3.82 | 3.90 | 0.17 | 1.35 | 2.19 | 1.89 | -0.42 | 2.097 | 0.431 | 34.91 | 14.5 |
| 8.1 | 5.08 | 4.59 | 4.39 | 0.52 | 2.75 | 3.05 | 2.79 | -0.35 | 2.256 | 0.634 | 52.08 | 18.1 |
| 8.2 | 4.88 | 4.46 | 3.81 | 0.02 | 2.57 | 3.67 | 3.85 | 0.17 | 2.226 | 0.755 | 62.78 | 19.1 |
| 8.3 | 4.50 | 4.05 | 3.97 | -0.18 | 4.95 | 4.02 | 3.22 | 0.01 | 2.236 | 0.909 | 76.43 | 20.7 |
| 8.4 | 3.42 | 3.45 | 3.66 | -0.26 | 2.93 | 4.68 | 4.01 | 0.20 | 2.090 | 0.926 | 78.87 | 19.6 |
| 8.5 | 2.58 | 2.69 | 2.79 | -0.33 | 2.44 | 3.60 | 3.39 | -0.21 | 1.847 | 0.851 | 73.31 | 16.2 |
| 8.6 | 3.65 | 3.30 | 3.22 | -0.25 | 2.31 | 3.36 | 3.46 | -0.23 | 1.992 | 0.764 | 66.59 | 16.5 |
| 8.7 | 4.09 | 3.50 | 3.12 | -0.38 | 2.66 | 3.65 | 3.68 | -0.34 | 2.055 | 0.810 | 71.38 | 17.8 |
| 8.8 | 4.02 | 2.58 | 2.75 | -0.12 | 3.18 | 5.00 | 4.06 | -0.76 | 2.031 | 1.004 | 89.57 | 20.6 |
| 8.9 | 3.87 | 1.05 | 2.56 | 0.21 | 3.57 | 5.46 | 4.20 | -0.74 | 1.944 | 1.134 | 102.29 | 22.8 |
| 9.0 | 3.86 | 1.70 | 1.62 | 0.07 | 4.18 | 3.69 | 3.60 | -0.48 | 1.858 | 1.029 | 93.87 | 20.0 |
| 9.1 | 2.69 | 1.53 | 1.85 | 0.43 | 3.93 | 3.64 | 3.64 | -0.53 | 1.771 | 1.055 | 97.31 | 19.7 |
| 9.2 | 2.65 | 1.91 | 2.08 | 0.76 | 3.44 | 3.66 | 3.76 | -0.19 | 1.797 | 1.008 | 93.99 | 19.2 |
| 9.3 | 2.70 | 0.95 | 1.11 | 0.41 | 3.26 | 3.67 | 3.97 | 0.29 | 1.667 | 1.091 | 102.80 | 20.4 |
| 9.4 | 2.70 | 0.95 | 0.80 | 0.11 | 3.61 | 3.24 | 3.48 | 0.12 | 1.617 | 1.064 | 101.34 | 19.8 |
| 9.5 | 3.02 | 1.34 | 0.99 | 0.13 | 3.93 | 2.55 | 3.11 | 0.19 | 1.649 | 0.969 | 93.29 | 17.6 |
| 9.6 | 2.24 | 1.56 | 0.88 | 0.34 | 4.59 | 2.83 | 2.55 | 0.00 | 1.617 | 1.028 | 100.03 | 18.2 |
| 9.7 | 1.58 | 1.58 | 1.47 | 0.01 | 3.61 | 2.79 | 2.40 | 0.24 | 1.558 | 0.941 | 92.53 | 16.0 |
| 9.8 | 2.15 | 1.44 | 1.50 | 0.25 | 3.46 | 3.07 | 2.73 | -0.09 | 1.615 | 0.955 | 94.88 | 16.7 |
| 9.9 | 2.05 | 1.25 | 1.64 | 0.28 | 3.02 | 2.54 | 2.46 | 0.20 | 1.547 | 0.864 | 86.72 | 14.6 |
| 10.0 | 2.56 | 1.47 | 1.87 | 0.01 | 3.78 | 2.71 | 2.74 | 0.41 | 1.676 | 0.918 | 93.01 | 16.2 |
| 10.1 | 1.85 | 1.39 | 1.60 | 0.00 | 4.04 | 2.35 | 2.98 | 0.08 | 1.601 | 0.975 | 99.83 | 16.8 |
| 10.2 | 1.77 | 1.73 | 1.42 | -0.16 | 3.49 | 2.51 | 2.63 | 0.16 | 1.573 | 0.914 | 94.48 | 15.5 |
| 10.3 | 1.75 | 1.67 | 1.63 | -0.06 | 3.97 | 2.49 | 2.59 | 0.13 | 1.603 | 0.941 | 98.27 | 16.1 |
| 10.4 | 0.81 | 1.70 | 1.59 | -0.22 | 3.73 | 2.32 | 2.86 | 0.30 | 1.523 | 0.975 | 102.72 | 16.8 |
| 10.5 | 1.41 | 2.02 | 1.64 | -0.24 | 3.09 | 2.39 | 2.48 | -0.07 | 1.555 | 0.855 | 90.95 | 14.4 |
| 10.6 | 1.87 | 2.01 | 1.90 | 0.07 | 3.41 | 2.60 | 2.54 | -0.08 | 1.638 | 0.870 | 93.44 | 15.1 |
| 10.7 | 1.19 | 2.22 | 1.86 | -0.14 | 3.81 | 2.76 | 2.95 | 0.07 | 1.640 | 0.967 | 104.84 | 17.2 |
| 10.8 | 0.81 | 2.22 | 1.76 | 0.06 | 3.23 | 3.01 | 2.89 | 0.09 | 1.587 | 0.959 | 104.98 | 17.1 |
| 10.9 | 0.97 | 1.90 | 1.86 | -0.28 | 3.10 | 3.08 | 3.05 | 0.06 | 1.587 | 0.970 | 107.15 | 17.2 |
| 11.0 | 1.26 | 1.93 | 1.69 | -0.23 | 2.89 | 3.42 | 3.23 | -0.20 | 1.613 | 0.986 | 109.92 | 17.4 |
| 11.1 | 1.36 | 1.49 | 1.46 | -0.10 | 3.18 | 3.29 | 3.17 | -0.22 | 1.574 | 1.020 | 114.79 | 17.9 |
| 11.2 | 1.23 | 1.43 | 1.31 | 0.05 | 3.12 | 3.10 | 2.93 | -0.05 | 1.525 | 1.001 | 113.63 | 17.3 |
| 11.3 | 1.21 | 1.51 | 1.70 | -0.14 | 3.20 | 2.93 | 2.94 | -0.01 | 1.555 | 0.972 | 111.35 | 16.8 |
| 11.4 | 1.20 | 1.56 | 1.65 | -0.07 | 3.14 | 3.01 | 3.25 | -0.22 | 1.570 | 0.998 | 115.29 | 17.4 |
| 11.5 | 1.22 | 1.88 | 1.28 | 0.03 | 3.09 | 3.19 | 3.45 | -0.01 | 1.583 | 1.024 | 119.34 | 18.1 |
| 11.6 | 1.32 | 1.69 | 1.08 | -0.10 | 3.48 | 3.54 | 3.46 | 0.00 | 1.599 | 1.093 | 128.49 | 19.6 |
| 11.7 | 0.74 | 1.34 | 0.83 | -0.11 | 3.28 | 3.63 | 3.18 | -0.03 | 1.495 | 1.124 | 133.34 | 20.3 |
| 11.8 | 0.98 | 1.18 | 0.92 | -0.08 | 3.01 | 3.61 | 2.93 | -0.14 | 1.479 | 1.077 | 128.78 | 19.0 |
| 11.9 | 0.88 | 1.01 | 0.94 | -0.06 | 3.36 | 3.69 | 3.22 | -0.18 | 1.499 | 1.143 | 137.80 | 20.6 |
| 12.0 | 0.89 | 0.63 | 0.99 | -0.05 | 3.05 | 3.70 | 3.06 | -0.14 | 1.451 | 1.127 | 137.06 | 20.2 |
| 12.1 | 0.92 | 0.57 | 0.78 | 0.02 | 3.32 | 3.22 | 3.25 | -0.34 | 1.434 | 1.138 | 139.56 | 20.5 |
| 12.2 | 0.59 | 0.62 | 0.37 | 0.19 | 3.30 | 3.15 | 3.14 | -0.25 | 1.372 | 1.164 | 143.94 | 21.4 |
| 12.3 | 0.54 | 0.67 | 0.42 | 0.21 | 3.32 | 3.19 | 2.91 | -0.19 | 1.366 | 1.150 | 143.42 | 21.1 |
| 12.4 | 0.37 | 0.45 | 0.65 | 0.33 | 3.12 | 3.42 | 2.74 | -0.06 | 1.345 | 1.149 | 144.43 | 21.2 |
| 12.5 | 0.43 | 0.25 | 0.76 | 0.11 | 2.87 | 3.15 | 2.80 | 0.11 | 1.315 | 1.118 | 141.59 | 20.4 |
| 12.6 | 0.54 | 0.41 | 0.84 | 0.08 | 2.77 | 2.75 | 3.11 | -0.08 | 1.330 | 1.081 | 138.06 | 19.4 |
| 12.7 | 0.73 | 0.65 | 0.51 | 0.30 | 2.72 | 2.86 | 3.02 | -0.20 | 1.334 | 1.074 | 138.28 | 19.2 |
| 12.8 | 0.88 | 0.47 | 0.53 | 0.15 | 2.99 | 2.89 | 3.01 | 0.09 | 1.353 | 1.097 | 142.27 | 19.8 |
| 12.9 | 0.57 | 0.47 | 0.44 | 0.09 | 3.45 | 3.09 | 2.88 | 0.13 | 1.355 | 1.160 | 151.61 | 21.4 |
| 13.0 | -0.11 | 0.25 | 0.45 | -0.05 | 3.16 | 2.97 | 2.89 | 0.14 | 1.267 | 1.187 | 156.41 | 22.6 |
| 13.1 | 0.26 | 0.37 | 0.41 | 0.04 | 2.92 | 3.04 | 2.84 | 0.07 | 1.286 | 1.142 | 151.65 | 21.2 |
| 13.2 | 0.04 | 0.20 | 0.55 | -0.02 | 3.12 | 3.16 | 2.90 | 0.27 | 1.291 | 1.186 | 158.70 | 22.4 |
| 13.3 | -0.29 | 0.12 | 0.53 | -0.04 | 3.00 | 3.27 | 2.88 | 0.09 | 1.259 | 1.210 | 163.15 | 23.5 |
| 13.4 | 0.04 | -0.25 | 0.21 | -0.13 | 2.78 | 2.88 | 3.33 | 0.02 | 1.224 | 1.223 | 166.16 | 24.1 |
| 13.5 | 0.12 | 0.15 | 0.00 | -0.29 | 2.73 | 2.67 | 3.34 | 0.02 | 1.225 | 1.188 | 162.56 | 22.9 |
| 13.6 | -0.12 | -0.06 | -0.24 | -0.12 | 2.85 | 3.04 | 3.39 | -0.28 | 1.215 | 1.272 | 175.35 | 25.5 |
| 13.7 | -0.06 | -0.45 | -0.44 | 0.13 | 2.93 | 3.15 | 2.92 | -0.17 | 1.163 | 1.291 | 179.29 | 26.7 |
| 13.8 | -0.51 | -0.58 | -0.77 | 0.06 | 2.86 | 2.62 | 2.74 | -0.15 | 1.046 | 1.310 | 183.17 | 29.1 |
| 13.9 | -0.36 | -0.57 | -0.63 | 0.01 | 2.64 | 2.39 | 2.63 | -0.02 | 1.021 | 1.250 | 176.10 | 27.7 |
| 14.0 | -0.70 | -0.33 | -0.73 | 0.05 | 2.63 | 2.39 | 2.42 | -0.04 | 0.991 | 1.252 | 177.68 | 28.3 |
| 14.5 | -0.62 | -0.35 | -0.57 | -0.02 | 2.04 | 2.40 | 2.09 | 0.02 | 0.929 | 1.172 | 172.29 | 27.3 |
| 15.0 | -0.41 | -0.41 | -0.58 | 0.00 | 1.52 | 1.56 | 1.45 | 0.05 | 0.747 | 1.011 | 153.77 | 26.8 |
| 15.5 | -0.38 | -0.32 | -0.28 | 0.03 | 1.52 | 1.36 | 1.34 | 0.06 | 0.747 | 0.941 | 147.83 | 24.1 |
| 16.0 | -0.20 | -0.32 | -0.28 | 0.07 | 1.40 | 1.34 | 1.26 | 0.09 | 0.739 | 0.903 | 146.38 | 23.2 |
| 16.5 | -0.30 | -0.33 | -0.19 | -0.06 | 1.01 | 1.19 | 1.09 | -0.04 | 0.654 | 0.837 | 139.93 | 24.0 |
| 17.0 | -0.27 | -0.22 | -0.21 | 0.00 | 1.01 | 1.04 | 1.01 | 0.00 | 0.638 | 0.799 | 137.63 | 23.2 |
| 17.5 | -0.17 | -0.15 | -0.19 | 0.00 | 0.94 | 0.94 | 0.86 | 0.01 | 0.615 | 0.742 | 131.56 | 22.1 |
| 18.0 | -0.17 | -0.13 | -0.07 | 0.01 | 0.82 | 0.85 | 0.80 | 0.00 | 0.596 | 0.691 | 126.08 | 21.2 |
| 18.5 | -0.06 | -0.05 | -0.05 | 0.01 | 0.82 | 0.78 | 0.76 | 0.01 | 0.607 | 0.647 | 121.37 | 19.1 |
| 19.0 | 0.02 | 0.00 | 0.00 | 0.01 | 0.64 | 0.75 | 0.70 | -0.01 | 0.594 | 0.590 | 113.53 | 17.8 |
| 19.5 | 0.05 | -0.08 | -0.02 | 0.00 | 0.61 | 0.63 | 0.64 | 0.01 | 0.552 | 0.566 | 111.94 | 19.1 |
| 20.0 | 0.09 | 0.09 | 0.08 | 0.00 | 0.55 | 0.49 | 0.50 | -0.03 | 0.551 | 0.465 | 94.30 | 16.0 |
| 20.5 | 0.18 | 0.16 | 0.18 | 0.03 | 0.50 | 0.50 | 0.47 | -0.01 | 0.589 | 0.416 | 86.47 | 12.7 |
| 21.0 | 0.28 | 0.23 | 0.24 | 0.01 | 0.45 | 0.47 | 0.44 | -0.01 | 0.620 | 0.367 | 78.10 | 10.1 |
| 21.5 | 0.19 | 0.24 | 0.26 | 0.00 | 0.60 | 0.55 | 0.51 | 0.00 | 0.645 | 0.428 | 93.20 | 10.7 |
| 22.0 | 0.15 | 0.22 | 0.28 | 0.01 | 0.49 | 0.60 | 0.57 | -0.01 | 0.635 | 0.435 | 97.05 | 11.5 |
| 22.5 | 0.14 | 0.11 | 0.13 | 0.00 | 0.43 | 0.51 | 0.49 | -0.01 | 0.559 | 0.429 | 97.92 | 14.5 |
| 23.0 | 0.21 | 0.15 | 0.16 | -0.01 | 0.36 | 0.39 | 0.40 | 0.00 | 0.545 | 0.350 | 81.49 | 13.1 |
| 23.5 | 0.19 | 0.16 | 0.15 | 0.00 | 0.36 | 0.30 | 0.32 | 0.00 | 0.516 | 0.317 | 75.48 | 14.0 |
| 24.0 | 0.21 | 0.22 | 0.22 | 0.01 | 0.31 | 0.25 | 0.27 | 0.01 | 0.534 | 0.259 | 63.02 | 11.7 |
| 24.5 | 0.28 | 0.29 | 0.27 | 0.00 | 0.24 | 0.21 | 0.22 | 0.00 | 0.563 | 0.198 | 49.28 | 9.3 |
| 25.0 | 0.28 | 0.31 | 0.32 | 0.00 | 0.23 | 0.21 | 0.21 | 0.01 | 0.581 | 0.186 | 47.14 | 8.3 |

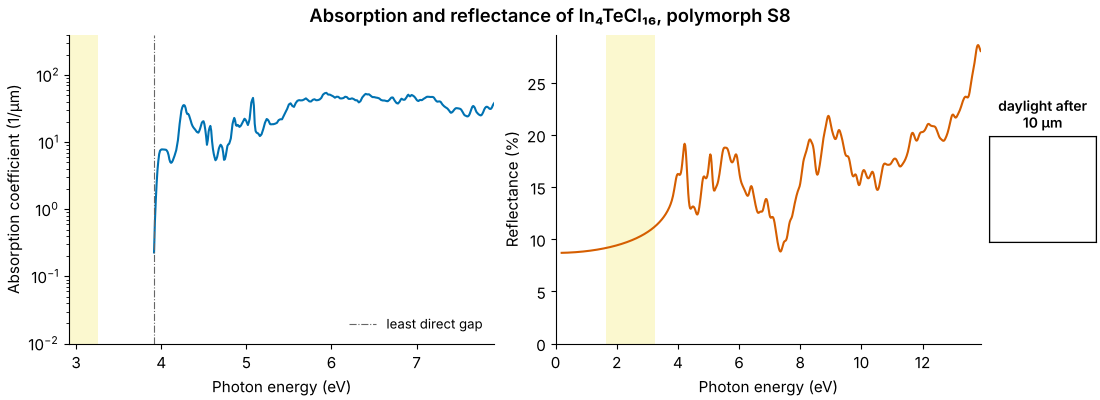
The absorption coefficient of the mean permittivity (left), and the reflectance face on as a mean over polarisations, smoothed by 0.05 eV (middle), moved up by 0.57 eV to HSE06's gap. Yellow marks the visible range. The square is the colour of daylight after 10 µm of the crystal, with no loss to reflection.

Daylight that has passed 10 µm of the crystal has the CIELAB coordinates L* 100, a* 0, b* 0, which is colourless. With no shift it has L* 100, a* 0, b* 0, which is colourless. Daylight and the eye are the CIE's standards, D65 and the observer of 1931. Excitons, which are left out, absorb below the gap, and so could colour it.

These are the most prominent peaks of the mean ε₂ between bands below 14 eV, after smoothing by 0.1 eV. The shares are those of the transitions within 0.25 eV of each, by the shells on which they start and end.

| Energy (eV) | ε₂ | Largest shares |
| --- | --- | --- |
| 4.30 | 2.08 | Cl p → Te p 33%, Cl p → Cl p 24% and Cl p → In s 12% |
| 5.90 | 3.23 | Cl p → In s 32%, Cl p → Cl p 29% and Cl p → Te p 27% |
| 8.36 | 3.62 | Cl p → In p 29%, Cl p → In s 23% and Cl p → Cl p 17% |
| 8.92 | 4.06 | Cl p → In p 48%, Cl p → Cl p 16% and Cl p → Cl s 11% |
| 11.64 | 3.37 | Cl p → Cl p 28%, Cl p → In p 28% and Cl p → In d 17% |

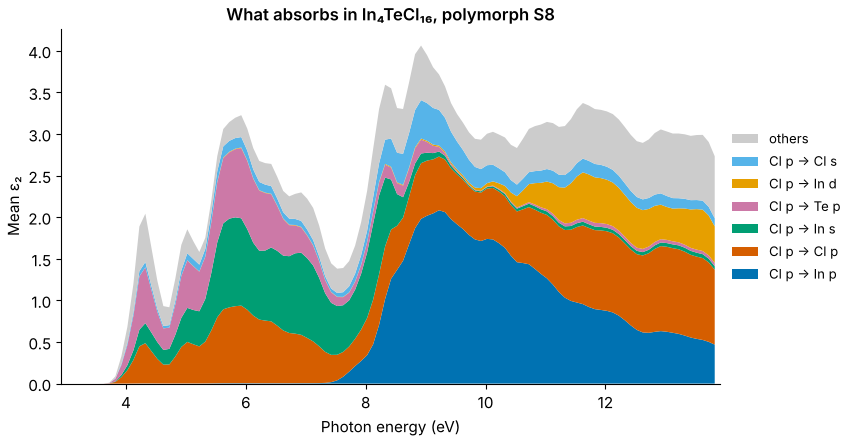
The mean ε₂, moved up by 0.57 eV to HSE06's gap, smoothed by 0.1 eV and split by the shells on which its transitions start and end. The shares are those at the coarser mesh's points, by the states' weights in the atoms' spheres.

#### Energy loss and films

A fast electron loses energy in proportion to −Im(1/ε), which peaks at a plasmon, where ε₁ passes through zero. A peak at which ε₁ stays far from zero comes from transitions between bands, and the main plasmon can lie above the range shown. Local fields, which are left out, move such peaks, and transitions above 30 eV count here only by their static part. The curve is highest near the end of its range, and isn't reliable there, since local fields can damp such a rise strongly and the calculated bands are running out.

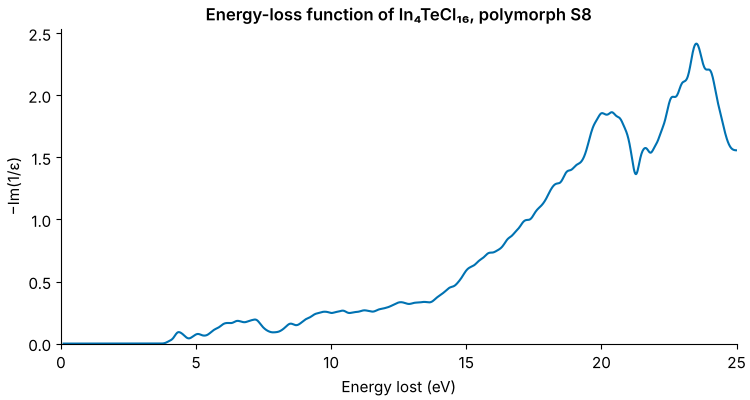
The loss function of the mean permittivity, as fast electrons would see it at small angles, moved up by 0.57 eV to HSE06's gap, smoothed by 0.1 eV.

| Peak (eV) | −Im(1/ε) | ε₁ there | ε₂ there |
| --- | --- | --- | --- |
| 20.38 | 1.86 | 0.13 | 0.49 |
| 23.52 | 2.42 | 0.17 | 0.32 |

A free-standing film of thickness d passes the share |(1 − r²) e^(iδ) / (1 − r² e^(2iδ))|² of the light, with r = (√ε − 1)/(√ε + 1) and δ = 2π √ε d/λ. The table gives it in %, for the mean permittivity.

| Wavelength (nm) | 50 nm | 200 nm | 1000 nm |
| --- | --- | --- | --- |
| 193 | 6.6 | 0.0 | 0.0 |
| 248 | 29.4 | 1.2 | 0.0 |
| 355 | 63.3 | 69.6 | 63.8 |
| 405 | 64.8 | 98.9 | 81.0 |
| 486 | 69.4 | 68.5 | 96.7 |
| 589 | 75.1 | 78.0 | 69.6 |
| 656 | 78.2 | 91.8 | 79.7 |
| 1064 | 89.6 | 77.7 | 70.0 |
| 1550 | 94.7 | 70.4 | 73.3 |
| 2500 | 97.8 | 78.9 | 70.6 |

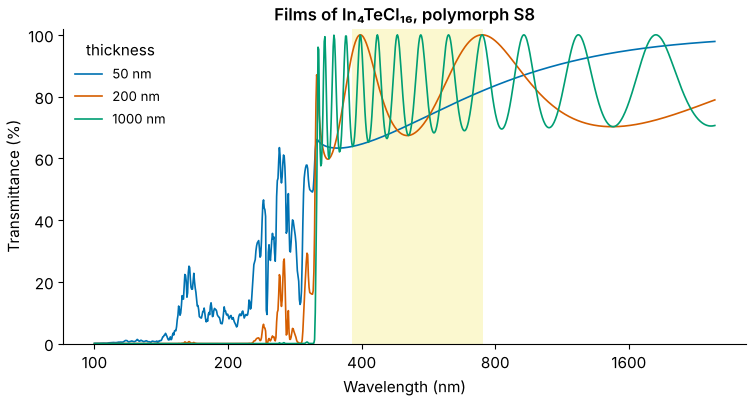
The transmittance of free-standing films of fine grains, with their interference fringes, moved up by 0.57 eV to HSE06's gap. Yellow marks the visible range.

#### Refractive index

Under the gap the principal indices are the roots of the tensor's eigenvalues, and the birefringence is the greatest less the least. The lattice's part, which lowers the index in the infrared, is left out.

| Wavelength (nm) | Least | Middle | Greatest | Mean | Birefringence |
| --- | --- | --- | --- | --- | --- |
| 355 | 2.018 | 2.038 | 2.115 | 2.057 | 0.097 |
| 405 | 1.953 | 1.959 | 2.024 | 1.978 | 0.071 |
| 486 | 1.905 | 1.905 | 1.960 | 1.923 | 0.056 |
| 589 | 1.874 | 1.876 | 1.924 | 1.891 | 0.050 |
| 656 | 1.863 | 1.865 | 1.910 | 1.879 | 0.048 |
| 1064 | 1.836 | 1.839 | 1.879 | 1.851 | 0.044 |
| 1550 | 1.828 | 1.831 | 1.870 | 1.843 | 0.042 |
| 2500 | 1.824 | 1.827 | 1.865 | 1.839 | 0.042 |
| 5000 | 1.822 | 1.825 | 1.863 | 1.837 | 0.041 |

The Abbe number is (n₅₈₉ − 1)/(n₄₈₆ − n₆₅₆) = 0.8912/0.04401 = 20. Infrared phonons and excitons, which are missing, would both lower it.

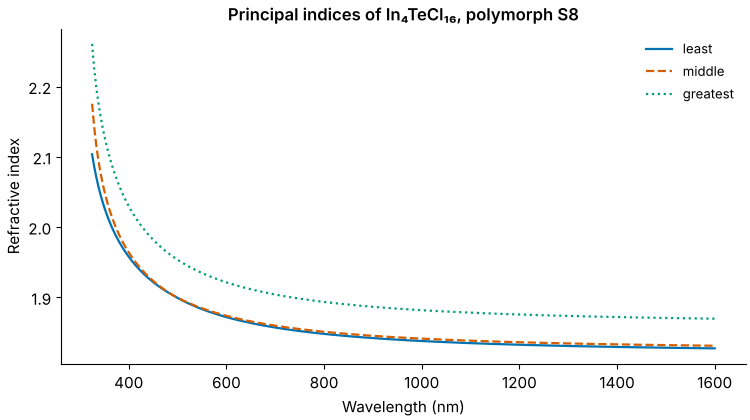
The three principal refractive indices where the crystal doesn't absorb by direct transitions, moved up by 0.57 eV to HSE06's gap. The lattice's part is left out.

Up to 2.94 eV the mean permittivity fits Sellmeier's form n² = 2.1891 + 1.1824 λ²/(λ² − 0.05141), with λ in µm, and misses by 4.2e-04 as a root mean square. From it come the group index, n − λ dn/dλ, and the dispersion of the group velocity, λ³/(2πc²) d²n/dλ². The lattice's part, which turns the dispersion negative in the infrared, is left out.

| Wavelength (nm) | Index | Group index | Dispersion (fs²/mm) |
| --- | --- | --- | --- |
| 486 | 1.924 | 2.142 | 752 |
| 589 | 1.891 | 2.019 | 483 |
| 656 | 1.879 | 1.976 | 393 |
| 1064 | 1.851 | 1.883 | 190 |
| 1550 | 1.843 | 1.858 | 121 |
| 2500 | 1.839 | 1.844 | 72 |

#### Excitons

The gap is indirect, so this is the exciton between the two band edges, and not the one that light makes directly. The band structure's run gave the edges' curvatures along x, y and z, as inverse masses in units of the free electron's: 0.000, 0.094, 0.136 for holes and 0.598, 0.588, 0.934 for electrons. Their means are 0.077 and 0.707, so the reduced mass is μ = 1/(0.077 + 0.707) = 1.277. With the electronic permittivity ε = 3.37, the hydrogen model binds an exciton by 13.606 eV × μ/ε² = 1528 meV, at a radius of 0.529 Å × ε/μ = 1.4 Å. That radius is under 8 Å, the least at which the model is trusted here, so the number only says that the exciton is tightly bound.

#### As a solar absorber

A film of thickness d with a mirror behind it absorbs the share 1 − exp(−2αd) of each energy in the standard spectrum AM1.5G (ASTM G173, 1000 W/m²), which gives its short-circuit current J. Its dark current is taken as the emission of a perfect absorber with its gap of 3.9084 eV, without spin–orbit coupling, at 300 K: J₀ = 2πq (kT)³ (x² + 2x + 2) exp(−x)/(h³c²) = 1.39e-59 mA/cm², with q the electron's charge and x the gap over kT. So a weak edge lowers the current, and isn't allowed to raise the open-circuit voltage, V = kT ln(J/J₀ + 1)/q. The efficiency is the greatest power on the diode's curve, J × V × the fill factor, over the sunlight's. All the sunlight above the gap would give 0.0 mA/cm² and 0.1%, which is Shockley and Queisser's limit. Defects, reflection and transport are left out.

| Thickness (nm) | J (mA/cm²) | Share of the light above the gap (%) | V (V) | Fill factor | Efficiency (%) |
| --- | --- | --- | --- | --- | --- |
| 50 | 0.01 | 29 | 3.377 | 0.955 | 0.0 |
| 100 | 0.01 | 46 | 3.388 | 0.955 | 0.0 |
| 200 | 0.02 | 62 | 3.396 | 0.956 | 0.1 |
| 500 | 0.02 | 76 | 3.401 | 0.956 | 0.1 |
| 1000 | 0.02 | 82 | 3.403 | 0.956 | 0.1 |
| 2000 | 0.02 | 87 | 3.405 | 0.956 | 0.1 |
| 5000 | 0.02 | 89 | 3.405 | 0.956 | 0.1 |

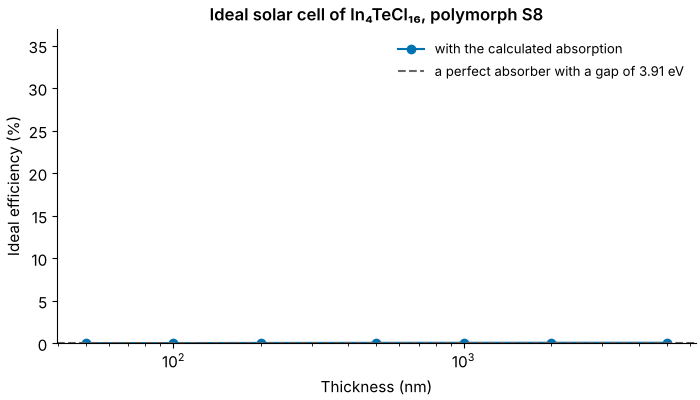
An ideal solar cell's efficiency against the film's thickness, with two passes of the light and a perfect absorber's dark current.

#### Error bars

Each value was found again from the coarser mesh's spectrum, and with the gap raised by its own error bar. Its error bar is the root of the sum of the two changes' squares. That covers the sampling of the Brillouin zone alone, and not along a₂ and a₃, where both meshes have the same count. The last column has each value with r²SCAN+rVV10's own gap, and so shows how much it hangs on the functional. Neither covers excitons, local fields or the lattice's motion.

|  | Finer mesh | Coarser mesh | Gap raised by its error bar | ± | With no shift |
| --- | --- | --- | --- | --- | --- |
| Mean electronic permittivity after the shift | 3.371 | 3.381 | 3.371 | 0.010 | 3.549 |
| Least principal permittivity | 3.316 | 3.328 | 3.316 | 0.012 | 3.487 |
| Greatest principal permittivity | 3.468 | 3.485 | 3.467 | 0.017 | 3.661 |
| Mean index at 589 nm | 1.8912 | 1.8945 | 1.8912 | 0.0033 | 1.9604 |
| Birefringence at 589 nm without local fields | 0.0499 | 0.0531 | 0.0499 | 0.0032 | 0.0599 |
| Abbe number | 20.3 | 20.1 | 20.3 | 0.1 | 14.3 |
| Energy at which absorption first reaches 1 per µm (eV) | 3.930 | 3.934 | 3.931 | 0.004 | 3.362 |
| Absorption 0.5 eV above the least direct gap (1/µm) | 14.40 | 18.12 | 14.40 | 3.72 | 12.39 |
| Absorption 1 eV above the least direct gap (1/µm) | 17.11 | 17.22 | 17.06 | 0.12 | 14.46 |
| Ideal solar efficiency of a 500 nm film (%) | 0.06 | 0.06 | 0.06 | 0.00 | 1.92 |
| Ideal solar efficiency of a 2 µm film (%) | 0.07 | 0.07 | 0.07 | 0.00 | 2.00 |
| Solar limit of a perfect absorber with the same gap (%) | 0.08 | 0.08 | 0.08 | 0.00 | 2.08 |
| Reflectance at 589 nm (%) | 9.50 | 9.55 | 9.50 | 0.05 | 10.52 |

The error bar of HSE06's gaps is the 0.0006 eV between its two meshes, and covers the mesh alone.

#### Limits

The shift rests on HSE06. Another hybrid can give another gap, which the error bars don't cover.

The exciton's radius is too small for the hydrogen model, so its binding is only a rough size.

Local fields differ between the axes, so they can change the birefringence by far more than its error bar here. A self-consistent response to a field includes them, and this spectrum doesn't.



Further known sources of error: the limited number of empty bands.

## The gap against temperature of In4TeCl16 in polymorph S8

Structure: S8 (C2), 42 atoms

Atoms move even at 0 K, and that moves the band edges. The shift is found here by freezing the motion. In a supercell every phonon is given its root mean square amplitude at a temperature, with a random sign, and DFT gives the levels of that one arrangement. Each pattern of signs is calculated forward and reversed, which cancels every term that is odd in the displacements, and several patterns show how much is left of the cross terms between modes. The same signs serve at every temperature. Freezing the atoms is sound between levels that lie far more than a phonon's energy apart, and is rough for closer ones.

The levels are from VASP with r²SCAN+rVV10 at a cutoff of 500 eV. The density is summed at the one wave vector (¼, ¼, ¼) of the supercell, which can split degenerate levels a little, and the wave vectors of the band edges are added with no weight. The weighted point alone sets the Fermi level, so the occupations that VASP prints at the others mean nothing, and the edges are found by counting bands. Only differences from the same supercell at rest are used. A single edge's shift is measured from the cell's mean electrostatic potential, and only the gap's is free of that reference.

### The supercells and their phonons

A displaced supercell samples only the phonons whose waves fit it, so it should be wide in every direction. Among the multiples of the cell of its size, the roundest was taken, and a smaller one to show how much the size matters.

| Supercell | Atoms | Rows, in the cell's vectors | Lengths (Å) | Volume (Å³) |
| --- | --- | --- | --- | --- |
| Main | 84 | −1 −1 0; −1 1 0; 0 −1 −1 | 12.77, 12.77, 18.54 | 2505 |
| Small | 42 | 1 0 0; 0 1 0; 0 1 1 | 6.43, 11.03, 18.54 | 1252 |

The phonons come from PET-MAD, a potential learned from r²SCAN, which is the one meant here unless another is named, by displacements of 0.02 Å at DFT's lattice. Its atoms were first relaxed, and moved by at most 0.055 Å. The modes are then laid on DFT's own positions. The main supercell has 249 modes besides the translations, all real. Their frequencies in THz are:

```
0.52 0.53 0.56 0.57 0.80 0.81 0.94 0.99 1.01 1.01 1.06 1.07 1.07 1.13 1.14 1.20
1.21 1.25 1.28 1.32 1.33 1.34 1.37 1.41 1.42 1.44 1.52 1.53 1.53 1.55 1.57 1.59
1.59 1.61 1.79 1.79 1.80 1.97 2.00 2.01 2.02 2.04 2.13 2.26 2.38 2.42 2.42 2.47
2.47 2.49 2.50 2.50 2.50 2.51 2.52 2.54 2.55 2.56 2.56 2.56 2.57 2.61 2.65 2.66
2.67 2.77 2.78 2.78 2.80 2.82 2.85 2.86 2.89 2.89 2.90 2.91 2.92 2.94 2.94 2.95
2.95 2.96 2.97 2.97 2.98 3.03 3.05 3.26 3.27 3.28 3.30 3.30 3.30 3.32 3.36 3.36
3.40 3.42 3.43 3.47 3.50 3.53 3.53 3.54 3.57 3.62 3.63 3.72 3.73 3.83 3.86 3.86
3.92 3.92 3.93 3.93 3.99 3.99 4.05 4.07 4.08 4.09 4.12 4.12 4.13 4.14 4.15 4.25
4.32 4.33 4.33 4.36 4.37 4.38 4.87 4.93 5.30 5.33 5.35 5.36 5.40 5.41 5.42 5.46
5.49 5.49 5.53 5.63 5.63 5.68 5.69 5.70 5.75 6.37 6.39 6.48 6.52 6.65 6.69 6.69
6.70 6.75 6.76 6.76 6.80 6.81 6.85 6.87 6.89 6.90 6.97 6.98 7.01 7.04 7.07 7.07
7.11 7.12 7.13 7.15 7.23 7.24 7.24 7.37 7.54 7.55 7.61 7.62 7.63 7.63 7.64 7.65
7.67 7.67 7.68 7.71 7.73 7.75 7.84 7.84 7.85 7.90 7.95 7.98 8.01 8.02 8.04 8.06
8.07 8.12 8.12 8.18 8.18 8.20 8.21 8.23 8.24 8.24 8.25 8.26 8.26 8.29 8.30 8.42
8.44 8.47 8.49 8.53 8.54 8.56 8.58 8.59 8.61 8.62 8.63 8.64 8.66 8.67 8.68 8.68
9.03 9.89 10.02 10.05 10.40 10.53 10.55 10.61 10.63
```

A mode of angular frequency ω has the mean square amplitude σ² = (ħ/2ω) coth(ħω/2kT), in coordinates weighted by the square root of the mass. Summed over the modes, that gives each element's root mean square displacement along one axis, in pm:

| T (K) | Cl | In | Te |
| --- | --- | --- | --- |
| 0 | 6.4 | 4.3 | 4.5 |
| 75 | 8.9 | 6.7 | 8.1 |
| 150 | 11.8 | 9.1 | 11.2 |
| 300 | 16.4 | 12.7 | 15.7 |
| 600 | 23.1 | 18.0 | 22.2 |

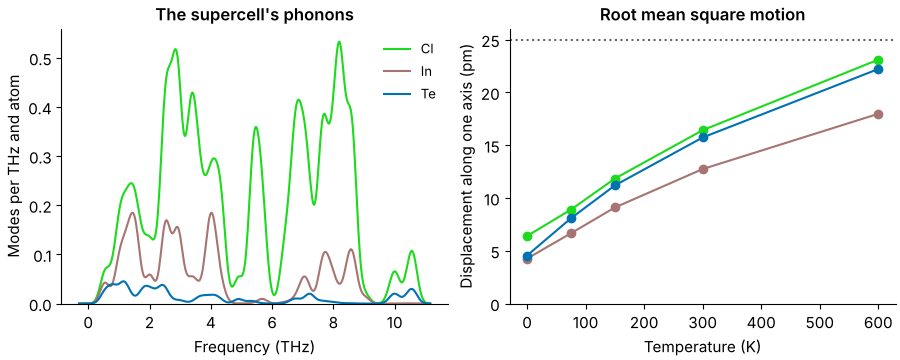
The phonons from which the supercell of 84 atoms is displaced, divided among the elements by their shares of each mode's kinetic energy (left), and each element's harmonic motion (right). Temperatures at which any element passes the dotted line aren't used.

Harmonic motion is taken as a guide only up to 25 pm, and the supercells are displaced as at 0, 300 and 600 K.

### The main supercell, of 84 atoms

At rest its 680 electrons fill 340 bands. VASP's settings, its cycles and its levels round the gap were:

```
ENCUT = 500
EDIFF = 2.52e-05
NBANDS = 416
ISMEAR = 0
SIGMA = 0.02
METAGGA = R2SCAN
LUSE_VDW = True
BPARAM = 11.95
CPARAM = 0.0093
ISYM = -1
```

```
       N       E                     dE             d eps       ncg     rms          rms(c)
DAV:   1    -0.931089119655E+03   -0.93109E+03   -0.24602E+01  4635   0.341E+01    0.912E+00
DAV:   2    -0.930761456749E+03    0.32766E+00   -0.28365E+00  4905   0.169E+01    0.123E+01
DAV:   3    -0.930798373289E+03   -0.36917E-01   -0.25722E-01  4965   0.343E+00    0.129E+01
DAV:   4    -0.930749401025E+03    0.48972E-01   -0.11903E-01  4845   0.293E+00    0.128E+01
DAV:   5    -0.930835646089E+03   -0.86245E-01   -0.84014E-01  4560   0.102E+01    0.126E+01
DAV:   6    -0.930838533378E+03   -0.28873E-02   -0.26764E-01  4860   0.244E+00    0.125E+01
DAV:   7    -0.930827917360E+03    0.10616E-01   -0.18257E-02  5040   0.726E-01    0.122E+01
DAV:   8    -0.930820156500E+03    0.77609E-02   -0.21715E-03  5025   0.438E-01    0.120E+01
DAV:   9    -0.930672304295E+03    0.14785E+00   -0.33432E-01  4410   0.952E+00    0.877E+00
DAV:  10    -0.930684191850E+03   -0.11888E-01   -0.12532E-01  4710   0.279E+00    0.921E+00
DAV:  11    -0.930698703113E+03   -0.14511E-01   -0.95650E-03  4800   0.131E+00    0.953E+00
DAV:  12    -0.930702272447E+03   -0.35693E-02   -0.49197E-03  4755   0.378E-01    0.955E+00
DAV:  13    -0.930703677102E+03   -0.14047E-02   -0.36302E-04  3660   0.224E-01    0.959E+00
DAV:  14    -0.930729486140E+03   -0.25809E-01   -0.20016E-02  4485   0.229E+00    0.101E+01
DAV:  15    -0.930726905570E+03    0.25806E-02   -0.75211E-03  4755   0.696E-01    0.984E+00
DAV:  16    -0.930719718464E+03    0.71871E-02   -0.70780E-04  3765   0.452E-01    0.964E+00
DAV:  17    -0.930715236343E+03    0.44821E-02   -0.24808E-03  4560   0.437E-01    0.939E+00
DAV:  18    -0.930715223434E+03    0.12909E-04   -0.11870E-03  4395   0.393E-01    0.897E+00
DAV:  19    -0.930711694589E+03    0.35288E-02   -0.22626E-03  4515   0.579E-01    0.852E+00
DAV:  20    -0.930712655944E+03   -0.96135E-03   -0.14904E-03  4740   0.252E-01    0.823E+00
DAV:  21    -0.930711923138E+03    0.73281E-03   -0.29206E-04  3150   0.221E-01    0.803E+00
DAV:  22    -0.930713490335E+03   -0.15672E-02   -0.65307E-04  4140   0.169E-01    0.768E+00
DAV:  23    -0.930715109480E+03   -0.16191E-02   -0.13919E-03  4005   0.631E-01    0.673E+00
DAV:  24    -0.930714516232E+03    0.59325E-03   -0.36563E-03  4785   0.493E-01    0.608E+00
DAV:  25    -0.930713740208E+03    0.77602E-03   -0.85509E-04  4275   0.214E-01    0.590E+00
DAV:  26    -0.930713627723E+03    0.11248E-03   -0.18026E-04  2835   0.824E-02    0.583E+00
DAV:  27    -0.930709246110E+03    0.43816E-02   -0.22953E-03  4080   0.723E-01    0.526E+00
DAV:  28    -0.930701572193E+03    0.76739E-02   -0.20912E-02  4395   0.196E+00    0.351E+00
DAV:  29    -0.930701740280E+03   -0.16809E-03   -0.17395E-02  4695   0.638E-01    0.300E+00
DAV:  30    -0.930702424152E+03   -0.68387E-03   -0.19465E-03  4845   0.309E-01    0.270E+00
DAV:  31    -0.930702359312E+03    0.64839E-04   -0.89150E-04  4605   0.147E-01    0.264E+00
DAV:  32    -0.930702410731E+03   -0.51419E-04   -0.52745E-05  2250   0.931E-02    0.259E+00
DAV:  33    -0.930703830473E+03   -0.14197E-02   -0.80843E-03  4350   0.118E+00    0.188E+00
DAV:  34    -0.930705140035E+03   -0.13096E-02   -0.62914E-03  4755   0.424E-01    0.171E+00
DAV:  35    -0.930705938356E+03   -0.79832E-03   -0.50802E-04  4170   0.180E-01    0.148E+00
DAV:  36    -0.930706485069E+03   -0.54671E-03   -0.33475E-04  3855   0.137E-01    0.112E+00
DAV:  37    -0.930706912183E+03   -0.42711E-03   -0.28631E-04  2925   0.182E-01    0.692E-01
DAV:  38    -0.930707143571E+03   -0.23139E-03   -0.55320E-04  4050   0.202E-01    0.366E-01
DAV:  39    -0.930707163364E+03   -0.19793E-04   -0.43911E-05  2040   0.934E-02
   1 F= -.93070716E+03 E0= -.93070716E+03  d E =-.537781E-32
```

```
 k-point     2 :      -0.5000   -0.5000   -0.5000
  band No.  band energies     occupation
    335      -0.8295      2.00000
    336      -0.7841      2.00000
    337      -0.2322      2.00000
    338      -0.1999      2.00000
    339      -0.1443      2.00000
    340       0.0395      2.00000
    341       3.4340      0.00000
    342       3.5430      0.00000
    343       3.5783      0.00000
    344       3.6824      0.00000
    345       3.7100      0.00000
    346       3.7338      0.00000
 k-point     3 :       0.0000    0.0000   -0.5000
  band No.  band energies     occupation
    335      -0.8253      2.00000
    336      -0.7997      2.00000
    337      -0.2353      2.00000
    338      -0.1961      2.00000
    339      -0.1469      2.00000
    340       0.0327      2.00000
    341       3.3758      0.00000
    342       3.5480      0.00000
    343       3.5583      0.00000
    344       3.6060      0.00000
    345       3.6760      0.00000
    346       3.6920      0.00000
```

In the supercell's zone the valence edge lies at (−0.5, −0.5, −0.5), and the conduction edge at (0, 0, −0.5). The gap at rest is 3.3758 − 0.0395 = 3.3363 eV, the energy is −930.7072 eV, and the root mean square force 0.004 eV/Å.

Vibrations mix levels that are closer than a phonon's energy, which here reaches 44 meV. So each edge is followed as the mean of a group of levels, cut off at the widest spacing that starts within 44 meV of the edge and ends beyond 35 meV. That is one level for the valence edge, at 0.0395 eV, and one level for the conduction edge, at 3.3758 eV. Their separation at rest is 3.3363 eV, and its change is taken as the gap's shift.

#### Main supercell at 0 K

Pattern 1, forward: 17 cycles, energy −929.4369 eV, root mean square force 0.311 eV/Å.

```
 k-point     2 :      -0.5000   -0.5000   -0.5000
  band No.  band energies     occupation
    335      -0.6979      2.00000
    336      -0.5975      2.00000
    337      -0.2616      2.00000
    338      -0.1537      2.00000
    339      -0.0932      2.00000
    340       0.0626      2.00000
    341       3.2353      0.00000
    342       3.3481      0.00000
    343       3.4973      0.00000
    344       3.5341      0.00000
    345       3.6511      0.00000
    346       3.6730      0.00000
 k-point     3 :       0.0000    0.0000   -0.5000
  band No.  band energies     occupation
    335      -0.6848      2.00000
    336      -0.5988      2.00000
    337      -0.2645      2.00000
    338      -0.1556      2.00000
    339      -0.0902      2.00000
    340       0.0551      2.00000
    341       3.2222      0.00000
    342       3.3437      0.00000
    343       3.4151      0.00000
    344       3.5263      0.00000
    345       3.5391      0.00000
    346       3.5887      0.00000
```

Pattern 1, reversed: 12 cycles, energy −929.3955 eV, root mean square force 0.329 eV/Å.

```
 k-point     2 :      -0.5000   -0.5000   -0.5000
  band No.  band energies     occupation
    335      -0.7101      2.00000
    336      -0.6546      2.00000
    337      -0.2899      2.00000
    338      -0.2652      2.00000
    339      -0.0520      2.00000
    340       0.0827      2.00000
    341       3.0778      0.00000
    342       3.3535      0.00000
    343       3.5503      0.00000
    344       3.5902      0.00000
    345       3.6155      0.00000
    346       3.6493      0.00000
 k-point     3 :       0.0000    0.0000   -0.5000
  band No.  band energies     occupation
    335      -0.6968      2.00000
    336      -0.6625      2.00000
    337      -0.2882      2.00000
    338      -0.2669      2.00000
    339      -0.0544      2.00000
    340       0.0767      2.00000
    341       3.0726      0.00000
    342       3.3200      0.00000
    343       3.4942      0.00000
    344       3.5476      0.00000
    345       3.5908      0.00000
    346       3.6152      0.00000
```

Pattern 2, forward: 34 cycles, energy −929.4112 eV, root mean square force 0.320 eV/Å.

```
 k-point     2 :      -0.5000   -0.5000   -0.5000
  band No.  band energies     occupation
    335      -0.6982      2.00000
    336      -0.6517      2.00000
    337      -0.1874      2.00000
    338      -0.1150      2.00000
    339      -0.0636      2.00000
    340       0.1000      2.00000
    341       3.2782      0.00000
    342       3.5152      0.00000
    343       3.5496      0.00000
    344       3.6436      0.00000
    345       3.6650      0.00000
    346       3.6860      0.00000
 k-point     3 :       0.0000    0.0000   -0.5000
  band No.  band energies     occupation
    335      -0.7026      2.00000
    336      -0.6548      2.00000
    337      -0.1892      2.00000
    338      -0.1155      2.00000
    339      -0.0620      2.00000
    340       0.0920      2.00000
    341       3.2486      0.00000
    342       3.4248      0.00000
    343       3.5062      0.00000
    344       3.5443      0.00000
    345       3.6258      0.00000
    346       3.6632      0.00000
```

Pattern 2, reversed: 12 cycles, energy −929.4299 eV, root mean square force 0.316 eV/Å.

```
 k-point     2 :      -0.5000   -0.5000   -0.5000
  band No.  band energies     occupation
    335      -0.7291      2.00000
    336      -0.6675      2.00000
    337      -0.3020      2.00000
    338      -0.2670      2.00000
    339      -0.1966      2.00000
    340      -0.0069      2.00000
    341       3.2326      0.00000
    342       3.2877      0.00000
    343       3.4405      0.00000
    344       3.5030      0.00000
    345       3.5419      0.00000
    346       3.5540      0.00000
 k-point     3 :       0.0000    0.0000   -0.5000
  band No.  band energies     occupation
    335      -0.7035      2.00000
    336      -0.6746      2.00000
    337      -0.3049      2.00000
    338      -0.2638      2.00000
    339      -0.2006      2.00000
    340      -0.0125      2.00000
    341       3.2221      0.00000
    342       3.2606      0.00000
    343       3.4482      0.00000
    344       3.4805      0.00000
    345       3.5166      0.00000
    346       3.5338      0.00000
```

Pattern 3, forward: 24 cycles, energy −929.4471 eV, root mean square force 0.304 eV/Å.

```
 k-point     2 :      -0.5000   -0.5000   -0.5000
  band No.  band energies     occupation
    335      -0.7202      2.00000
    336      -0.6877      2.00000
    337      -0.3205      2.00000
    338      -0.1626      2.00000
    339      -0.1041      2.00000
    340       0.0626      2.00000
    341       3.2752      0.00000
    342       3.3482      0.00000
    343       3.4574      0.00000
    344       3.5546      0.00000
    345       3.5993      0.00000
    346       3.6425      0.00000
 k-point     3 :       0.0000    0.0000   -0.5000
  band No.  band energies     occupation
    335      -0.7079      2.00000
    336      -0.6898      2.00000
    337      -0.3217      2.00000
    338      -0.1646      2.00000
    339      -0.1029      2.00000
    340       0.0548      2.00000
    341       3.2459      0.00000
    342       3.3282      0.00000
    343       3.4385      0.00000
    344       3.4768      0.00000
    345       3.5642      0.00000
    346       3.5951      0.00000
```

Pattern 3, reversed: 42 cycles, energy −929.4053 eV, root mean square force 0.329 eV/Å.

```
 k-point     2 :      -0.5000   -0.5000   -0.5000
  band No.  band energies     occupation
    335      -0.7168      2.00000
    336      -0.6591      2.00000
    337      -0.3194      2.00000
    338      -0.1370      2.00000
    339      -0.1040      2.00000
    340       0.0643      2.00000
    341       3.2461      0.00000
    342       3.4735      0.00000
    343       3.5083      0.00000
    344       3.5661      0.00000
    345       3.6197      0.00000
    346       3.7089      0.00000
 k-point     3 :       0.0000    0.0000   -0.5000
  band No.  band energies     occupation
    335      -0.6893      2.00000
    336      -0.6706      2.00000
    337      -0.3201      2.00000
    338      -0.1384      2.00000
    339      -0.1054      2.00000
    340       0.0594      2.00000
    341       3.2328      0.00000
    342       3.4160      0.00000
    343       3.4897      0.00000
    344       3.5535      0.00000
    345       3.6132      0.00000
    346       3.6447      0.00000
```

| Pattern | Separation, forward (eV) | Reversed (eV) | Their mean (eV) | Less that at rest (meV) | Valence edge's shift (meV) | Conduction edge's shift (meV) |
| --- | --- | --- | --- | --- | --- | --- |
| 1 | 3.1596 | 2.9899 | 3.0747 | −261.6 | +33.1 | −228.4 |
| 2 | 3.1486 | 3.2290 | 3.1888 | −147.5 | +7.1 | −140.4 |
| 3 | 3.1833 | 3.1685 | 3.1759 | −160.4 | +24.0 | −136.4 |

The mean shift of the gap is −189.8 meV, with a standard error of 36.1 meV over the 3 patterns.

#### Main supercell at 300 K

Pattern 1, forward: 17 cycles, energy −927.1713 eV, root mean square force 0.436 eV/Å.

```
 k-point     2 :      -0.5000   -0.5000   -0.5000
  band No.  band energies     occupation
    335      -0.5140      2.00000
    336      -0.4165      2.00000
    337      -0.3186      2.00000
    338      -0.0771      2.00000
    339      -0.0378      2.00000
    340       0.0708      2.00000
    341       3.0286      0.00000
    342       3.0882      0.00000
    343       3.3496      0.00000
    344       3.4681      0.00000
    345       3.4783      0.00000
    346       3.5371      0.00000
 k-point     3 :       0.0000    0.0000   -0.5000
  band No.  band energies     occupation
    335      -0.5162      2.00000
    336      -0.4227      2.00000
    337      -0.3160      2.00000
    338      -0.0795      2.00000
    339      -0.0351      2.00000
    340       0.0634      2.00000
    341       3.0204      0.00000
    342       3.0840      0.00000
    343       3.2803      0.00000
    344       3.3697      0.00000
    345       3.4441      0.00000
    346       3.4829      0.00000
```

Pattern 1, reversed: 23 cycles, energy −927.0082 eV, root mean square force 0.479 eV/Å.

```
 k-point     2 :      -0.5000   -0.5000   -0.5000
  band No.  band energies     occupation
    335      -0.5398      2.00000
    336      -0.5169      2.00000
    337      -0.3678      2.00000
    338      -0.3083      2.00000
    339      -0.0502      2.00000
    340       0.1496      2.00000
    341       2.5315      0.00000
    342       3.1921      0.00000
    343       3.4189      0.00000
    344       3.4586      0.00000
    345       3.4720      0.00000
    346       3.5586      0.00000
 k-point     3 :       0.0000    0.0000   -0.5000
  band No.  band energies     occupation
    335      -0.5299      2.00000
    336      -0.5169      2.00000
    337      -0.3670      2.00000
    338      -0.3119      2.00000
    339      -0.0537      2.00000
    340       0.1446      2.00000
    341       2.5308      0.00000
    342       3.1642      0.00000
    343       3.3589      0.00000
    344       3.4123      0.00000
    345       3.4659      0.00000
    346       3.5353      0.00000
```

Pattern 2, forward: 12 cycles, energy −926.9021 eV, root mean square force 0.476 eV/Å.

```
 k-point     2 :      -0.5000   -0.5000   -0.5000
  band No.  band energies     occupation
    335      -0.5504      2.00000
    336      -0.4779      2.00000
    337      -0.3094      2.00000
    338      -0.1116      2.00000
    339      -0.0288      2.00000
    340       0.0305      2.00000
    341       2.9077      0.00000
    342       3.1870      0.00000
    343       3.3147      0.00000
    344       3.4752      0.00000
    345       3.5396      0.00000
    346       3.5567      0.00000
 k-point     3 :       0.0000    0.0000   -0.5000
  band No.  band energies     occupation
    335      -0.5507      2.00000
    336      -0.4799      2.00000
    337      -0.3104      2.00000
    338      -0.1137      2.00000
    339      -0.0296      2.00000
    340       0.0234      2.00000
    341       2.9020      0.00000
    342       3.1835      0.00000
    343       3.2341      0.00000
    344       3.3552      0.00000
    345       3.5015      0.00000
    346       3.5347      0.00000
```

Pattern 2, reversed: 30 cycles, energy −926.9765 eV, root mean square force 0.482 eV/Å.

```
 k-point     2 :      -0.5000   -0.5000   -0.5000
  band No.  band energies     occupation
    335      -0.5573      2.00000
    336      -0.4698      2.00000
    337      -0.3887      2.00000
    338      -0.3290      2.00000
    339      -0.2178      2.00000
    340      -0.0460      2.00000
    341       2.9144      0.00000
    342       3.0902      0.00000
    343       3.2826      0.00000
    344       3.3511      0.00000
    345       3.3771      0.00000
    346       3.4201      0.00000
 k-point     3 :       0.0000    0.0000   -0.5000
  band No.  band energies     occupation
    335      -0.5653      2.00000
    336      -0.4656      2.00000
    337      -0.3933      2.00000
    338      -0.3301      2.00000
    339      -0.2196      2.00000
    340      -0.0513      2.00000
    341       2.9052      0.00000
    342       3.0825      0.00000
    343       3.2820      0.00000
    344       3.3528      0.00000
    345       3.3730      0.00000
    346       3.3881      0.00000
```

Pattern 3, forward: 12 cycles, energy −927.1339 eV, root mean square force 0.435 eV/Å.

```
 k-point     2 :      -0.5000   -0.5000   -0.5000
  band No.  band energies     occupation
    335      -0.5589      2.00000
    336      -0.5410      2.00000
    337      -0.3394      2.00000
    338      -0.2240      2.00000
    339      -0.0999      2.00000
    340       0.0253      2.00000
    341       3.0453      0.00000
    342       3.1105      0.00000
    343       3.2717      0.00000
    344       3.4045      0.00000
    345       3.4453      0.00000
    346       3.4513      0.00000
 k-point     3 :       0.0000    0.0000   -0.5000
  band No.  band energies     occupation
    335      -0.5517      2.00000
    336      -0.5356      2.00000
    337      -0.3432      2.00000
    338      -0.2268      2.00000
    339      -0.0987      2.00000
    340       0.0166      2.00000
    341       3.0339      0.00000
    342       3.0946      0.00000
    343       3.2634      0.00000
    344       3.3403      0.00000
    345       3.4247      0.00000
    346       3.4352      0.00000
```

Pattern 3, reversed: 12 cycles, energy −927.1847 eV, root mean square force 0.466 eV/Å.

```
 k-point     2 :      -0.5000   -0.5000   -0.5000
  band No.  band energies     occupation
    335      -0.5882      2.00000
    336      -0.5529      2.00000
    337      -0.3414      2.00000
    338      -0.2357      2.00000
    339      -0.1606      2.00000
    340       0.0995      2.00000
    341       2.9424      0.00000
    342       3.2276      0.00000
    343       3.3497      0.00000
    344       3.3964      0.00000
    345       3.4408      0.00000
    346       3.5222      0.00000
 k-point     3 :       0.0000    0.0000   -0.5000
  band No.  band energies     occupation
    335      -0.5651      2.00000
    336      -0.5583      2.00000
    337      -0.3475      2.00000
    338      -0.2388      2.00000
    339      -0.1616      2.00000
    340       0.0965      2.00000
    341       2.9392      0.00000
    342       3.2207      0.00000
    343       3.3002      0.00000
    344       3.3828      0.00000
    345       3.4292      0.00000
    346       3.5116      0.00000
```

| Pattern | Separation, forward (eV) | Reversed (eV) | Their mean (eV) | Less that at rest (meV) | Valence edge's shift (meV) | Conduction edge's shift (meV) |
| --- | --- | --- | --- | --- | --- | --- |
| 1 | 2.9496 | 2.3812 | 2.6654 | −670.9 | +70.7 | −600.2 |
| 2 | 2.8715 | 2.9512 | 2.9113 | −425.0 | −47.2 | −472.2 |
| 3 | 3.0086 | 2.8397 | 2.9242 | −412.2 | +22.9 | −389.2 |

The mean shift of the gap is −502.7 meV, with a standard error of 84.2 meV over the 3 patterns.

#### Main supercell at 600 K

Pattern 1, forward: 12 cycles, energy −923.8076 eV, root mean square force 0.616 eV/Å.

```
 k-point     2 :      -0.5000   -0.5000   -0.5000
  band No.  band energies     occupation
    335      -0.3091      2.00000
    336      -0.2955      2.00000
    337      -0.2026      2.00000
    338      -0.0111      2.00000
    339       0.0578      2.00000
    340       0.0786      2.00000
    341       2.7513      0.00000
    342       2.8647      0.00000
    343       3.1518      0.00000
    344       3.2258      0.00000
    345       3.3240      0.00000
    346       3.4171      0.00000
 k-point     3 :       0.0000    0.0000   -0.5000
  band No.  band energies     occupation
    335      -0.3207      2.00000
    336      -0.2873      2.00000
    337      -0.2042      2.00000
    338      -0.0127      2.00000
    339       0.0548      2.00000
    340       0.0775      2.00000
    341       2.7496      0.00000
    342       2.8556      0.00000
    343       3.0809      0.00000
    344       3.1708      0.00000
    345       3.3098      0.00000
    346       3.3536      0.00000
```

Pattern 1, reversed: 12 cycles, energy −923.4091 eV, root mean square force 0.704 eV/Å.

```
 k-point     2 :      -0.5000   -0.5000   -0.5000
  band No.  band energies     occupation
    335      -0.3996      2.00000
    336      -0.3529      2.00000
    337      -0.2958      2.00000
    338      -0.2540      2.00000
    339      -0.0518      2.00000
    340       0.2594      2.00000
    341       2.0393      0.00000
    342       3.0284      0.00000
    343       3.2528      0.00000
    344       3.2751      0.00000
    345       3.3331      0.00000
    346       3.4377      0.00000
 k-point     3 :       0.0000    0.0000   -0.5000
  band No.  band energies     occupation
    335      -0.3998      2.00000
    336      -0.3379      2.00000
    337      -0.2990      2.00000
    338      -0.2546      2.00000
    339      -0.0571      2.00000
    340       0.2550      2.00000
    341       2.0396      0.00000
    342       3.0015      0.00000
    343       3.1793      0.00000
    344       3.2557      0.00000
    345       3.3386      0.00000
    346       3.4363      0.00000
```

Pattern 2, forward: 12 cycles, energy −922.9417 eV, root mean square force 0.722 eV/Å.

```
 k-point     2 :      -0.5000   -0.5000   -0.5000
  band No.  band energies     occupation
    335      -0.3508      2.00000
    336      -0.3222      2.00000
    337      -0.2018      2.00000
    338      -0.1083      2.00000
    339      -0.0466      2.00000
    340       0.0893      2.00000
    341       2.5660      0.00000
    342       2.8519      0.00000
    343       3.0186      0.00000
    344       3.3031      0.00000
    345       3.3770      0.00000
    346       3.4020      0.00000
 k-point     3 :       0.0000    0.0000   -0.5000
  band No.  band energies     occupation
    335      -0.3413      2.00000
    336      -0.3227      2.00000
    337      -0.2059      2.00000
    338      -0.1128      2.00000
    339      -0.0517      2.00000
    340       0.0871      2.00000
    341       2.5641      0.00000
    342       2.8501      0.00000
    343       2.9709      0.00000
    344       3.1767      0.00000
    345       3.3576      0.00000
    346       3.3680      0.00000
```

Pattern 2, reversed: 25 cycles, energy −923.0527 eV, root mean square force 0.735 eV/Å.

```
 k-point     2 :      -0.5000   -0.5000   -0.5000
  band No.  band energies     occupation
    335      -0.3987      2.00000
    336      -0.3226      2.00000
    337      -0.2956      2.00000
    338      -0.2335      2.00000
    339      -0.0614      2.00000
    340      -0.0260      2.00000
    341       2.5269      0.00000
    342       2.8937      0.00000
    343       3.0768      0.00000
    344       3.1184      0.00000
    345       3.1617      0.00000
    346       3.2702      0.00000
 k-point     3 :       0.0000    0.0000   -0.5000
  band No.  band energies     occupation
    335      -0.3968      2.00000
    336      -0.3347      2.00000
    337      -0.2929      2.00000
    338      -0.2388      2.00000
    339      -0.0644      2.00000
    340      -0.0272      2.00000
    341       2.5194      0.00000
    342       2.8920      0.00000
    343       3.0729      0.00000
    344       3.1187      0.00000
    345       3.1612      0.00000
    346       3.2426      0.00000
```

Pattern 3, forward: 17 cycles, energy −923.7209 eV, root mean square force 0.620 eV/Å.

```
 k-point     2 :      -0.5000   -0.5000   -0.5000
  band No.  band energies     occupation
    335      -0.3994      2.00000
    336      -0.3551      2.00000
    337      -0.2698      2.00000
    338      -0.2377      2.00000
    339      -0.1004      2.00000
    340       0.0176      2.00000
    341       2.7962      0.00000
    342       2.8588      0.00000
    343       3.0701      0.00000
    344       3.1795      0.00000
    345       3.2426      0.00000
    346       3.2565      0.00000
 k-point     3 :       0.0000    0.0000   -0.5000
  band No.  band energies     occupation
    335      -0.3954      2.00000
    336      -0.3467      2.00000
    337      -0.2776      2.00000
    338      -0.2409      2.00000
    339      -0.1002      2.00000
    340       0.0083      2.00000
    341       2.7937      0.00000
    342       2.8440      0.00000
    343       3.0686      0.00000
    344       3.1708      0.00000
    345       3.1793      0.00000
    346       3.2558      0.00000
```

Pattern 3, reversed: 12 cycles, energy −923.9377 eV, root mean square force 0.661 eV/Å.

```
 k-point     2 :      -0.5000   -0.5000   -0.5000
  band No.  band energies     occupation
    335      -0.4462      2.00000
    336      -0.4209      2.00000
    337      -0.3066      2.00000
    338      -0.2514      2.00000
    339      -0.1782      2.00000
    340       0.1522      2.00000
    341       2.6108      0.00000
    342       2.9755      0.00000
    343       3.1366      0.00000
    344       3.2349      0.00000
    345       3.2627      0.00000
    346       3.3439      0.00000
 k-point     3 :       0.0000    0.0000   -0.5000
  band No.  band energies     occupation
    335      -0.4242      2.00000
    336      -0.4187      2.00000
    337      -0.3224      2.00000
    338      -0.2545      2.00000
    339      -0.1763      2.00000
    340       0.1498      2.00000
    341       2.6100      0.00000
    342       2.9724      0.00000
    343       3.1208      0.00000
    344       3.2033      0.00000
    345       3.2458      0.00000
    346       3.3405      0.00000
```

| Pattern | Separation, forward (eV) | Reversed (eV) | Their mean (eV) | Less that at rest (meV) | Valence edge's shift (meV) | Conduction edge's shift (meV) |
| --- | --- | --- | --- | --- | --- | --- |
| 1 | 2.6710 | 1.7802 | 2.2256 | −1110.7 | +129.5 | −981.2 |
| 2 | 2.4748 | 2.5454 | 2.5101 | −826.2 | −7.8 | −834.0 |
| 3 | 2.7761 | 2.4578 | 2.6170 | −719.3 | +45.4 | −674.0 |

The mean shift of the gap is −885.4 meV, with a standard error of 116.8 meV over the 3 patterns.

### The small supercell, of 42 atoms

At rest its 340 electrons fill 170 bands. VASP's settings, its cycles and its levels round the gap were:

```
ENCUT = 500
EDIFF = 1.26e-05
NBANDS = 208
ISMEAR = 0
SIGMA = 0.02
METAGGA = R2SCAN
LUSE_VDW = True
BPARAM = 11.95
CPARAM = 0.0093
ISYM = -1
```

```
       N       E                     dE             d eps       ncg     rms          rms(c)
DAV:   1    -0.466142037937E+03   -0.46614E+03   -0.13551E+01  2295   0.489E+01    0.627E+00
DAV:   2    -0.465479958071E+03    0.66208E+00   -0.19445E+00  2400   0.230E+01    0.484E+00
DAV:   3    -0.465381801465E+03    0.98157E-01   -0.49437E-01  2520   0.649E+00    0.357E+00
DAV:   4    -0.465347968523E+03    0.33833E-01   -0.19559E-01  2505   0.396E+00    0.137E+00
DAV:   5    -0.465352624894E+03   -0.46564E-02   -0.68071E-02  2520   0.200E+00    0.832E-01
DAV:   6    -0.465353135873E+03   -0.51098E-03   -0.11952E-02  2520   0.734E-01    0.689E-01
DAV:   7    -0.465352439330E+03    0.69654E-03   -0.20747E-03  2505   0.533E-01    0.414E-01
DAV:   8    -0.465352217604E+03    0.22173E-03   -0.16332E-03  2325   0.412E-01    0.946E-02
DAV:   9    -0.465352264383E+03   -0.46779E-04   -0.61488E-04  2415   0.181E-01    0.591E-02
DAV:  10    -0.465352276430E+03   -0.12047E-04   -0.63959E-05  1290   0.618E-02    0.519E-02
DAV:  11    -0.465352290229E+03   -0.13799E-04   -0.14831E-05  1035   0.119E-01    0.220E-02
DAV:  12    -0.465352314597E+03   -0.24368E-04   -0.15076E-04  1680   0.785E-02    0.216E-02
DAV:  13    -0.465352314624E+03   -0.26703E-07   -0.16586E-05   960   0.756E-02
   1 F= -.46535231E+03 E0= -.46535231E+03  d E =-.163063E-16
```

```
 k-point     2 :       0.0000   -0.5000   -0.5000
  band No.  band energies     occupation
    165      -0.9288      2.00000
    166      -0.8923      2.00000
    167      -0.8546      2.00000
    168      -0.7841      2.00000
    169      -0.2324      2.00000
    170       0.0395      2.00000
    171       3.4336      0.00000
    172       3.6822      0.00000
    173       3.7100      0.00000
    174       3.7534      0.00000
    175       3.8460      0.00000
    176       3.9006      0.00000
 k-point     3 :       0.0000    0.0000   -0.5000
  band No.  band energies     occupation
    165      -0.9004      2.00000
    166      -0.8711      2.00000
    167      -0.8538      2.00000
    168      -0.7994      2.00000
    169      -0.2355      2.00000
    170       0.0328      2.00000
    171       3.3756      0.00000
    172       3.6065      0.00000
    173       3.6757      0.00000
    174       3.7434      0.00000
    175       3.7708      0.00000
    176       3.8376      0.00000
```

In the supercell's zone the valence edge lies at (0, −0.5, −0.5), and the conduction edge at (0, 0, −0.5). The gap at rest is 3.3756 − 0.0395 = 3.3361 eV, the energy is −465.3523 eV, and the root mean square force 0.005 eV/Å.

Vibrations mix levels that are closer than a phonon's energy, which here reaches 44 meV. So each edge is followed as the mean of a group of levels, cut off at the widest spacing that starts within 44 meV of the edge and ends beyond 35 meV. That is one level for the valence edge, at 0.0395 eV, and one level for the conduction edge, at 3.3756 eV. Their separation at rest is 3.3361 eV, and its change is taken as the gap's shift.

#### Small supercell at 300 K

Pattern 1, forward: 12 cycles, energy −463.5409 eV, root mean square force 0.407 eV/Å.

```
 k-point     2 :       0.0000   -0.5000   -0.5000
  band No.  band energies     occupation
    165      -0.7501      2.00000
    166      -0.7016      2.00000
    167      -0.6945      2.00000
    168      -0.5583      2.00000
    169      -0.2580      2.00000
    170      -0.0237      2.00000
    171       3.0774      0.00000
    172       3.3363      0.00000
    173       3.3965      0.00000
    174       3.4844      0.00000
    175       3.5235      0.00000
    176       3.6172      0.00000
 k-point     3 :       0.0000    0.0000   -0.5000
  band No.  band energies     occupation
    165      -0.7407      2.00000
    166      -0.7316      2.00000
    167      -0.6785      2.00000
    168      -0.5670      2.00000
    169      -0.2627      2.00000
    170      -0.0281      2.00000
    171       3.0741      0.00000
    172       3.2119      0.00000
    173       3.3705      0.00000
    174       3.4328      0.00000
    175       3.5489      0.00000
    176       3.6258      0.00000
```

Pattern 1, reversed: 12 cycles, energy −463.6177 eV, root mean square force 0.448 eV/Å.

```
 k-point     2 :       0.0000   -0.5000   -0.5000
  band No.  band energies     occupation
    165      -0.7748      2.00000
    166      -0.7554      2.00000
    167      -0.7285      2.00000
    168      -0.6488      2.00000
    169      -0.1799      2.00000
    170       0.0439      2.00000
    171       3.3253      0.00000
    172       3.4211      0.00000
    173       3.5554      0.00000
    174       3.6680      0.00000
    175       3.7401      0.00000
    176       3.8778      0.00000
 k-point     3 :       0.0000    0.0000   -0.5000
  band No.  band energies     occupation
    165      -0.7526      2.00000
    166      -0.7492      2.00000
    167      -0.7339      2.00000
    168      -0.6377      2.00000
    169      -0.1851      2.00000
    170       0.0366      2.00000
    171       3.2889      0.00000
    172       3.4110      0.00000
    173       3.4360      0.00000
    174       3.6302      0.00000
    175       3.6694      0.00000
    176       3.8821      0.00000
```

Pattern 2, forward: 14 cycles, energy −463.6079 eV, root mean square force 0.423 eV/Å.

```
 k-point     2 :       0.0000   -0.5000   -0.5000
  band No.  band energies     occupation
    165      -0.7193      2.00000
    166      -0.7027      2.00000
    167      -0.6177      2.00000
    168      -0.5591      2.00000
    169      -0.3156      2.00000
    170      -0.0414      2.00000
    171       2.8492      0.00000
    172       3.2095      0.00000
    173       3.4531      0.00000
    174       3.5258      0.00000
    175       3.6504      0.00000
    176       3.7444      0.00000
 k-point     3 :       0.0000    0.0000   -0.5000
  band No.  band energies     occupation
    165      -0.7063      2.00000
    166      -0.6735      2.00000
    167      -0.5966      2.00000
    168      -0.5561      2.00000
    169      -0.3219      2.00000
    170      -0.0519      2.00000
    171       2.8421      0.00000
    172       3.2106      0.00000
    173       3.3330      0.00000
    174       3.4669      0.00000
    175       3.5906      0.00000
    176       3.6805      0.00000
```

Pattern 2, reversed: 15 cycles, energy −463.5295 eV, root mean square force 0.483 eV/Å.

```
 k-point     2 :       0.0000   -0.5000   -0.5000
  band No.  band energies     occupation
    165      -0.7473      2.00000
    166      -0.7319      2.00000
    167      -0.6637      2.00000
    168      -0.6179      2.00000
    169      -0.1989      2.00000
    170       0.1665      2.00000
    171       3.2746      0.00000
    172       3.4542      0.00000
    173       3.5383      0.00000
    174       3.6283      0.00000
    175       3.7159      0.00000
    176       3.8832      0.00000
 k-point     3 :       0.0000    0.0000   -0.5000
  band No.  band energies     occupation
    165      -0.7275      2.00000
    166      -0.7085      2.00000
    167      -0.6748      2.00000
    168      -0.6316      2.00000
    169      -0.2044      2.00000
    170       0.1628      2.00000
    171       3.2336      0.00000
    172       3.4236      0.00000
    173       3.4941      0.00000
    174       3.5800      0.00000
    175       3.6865      0.00000
    176       3.8831      0.00000
```

| Pattern | Separation, forward (eV) | Reversed (eV) | Their mean (eV) | Less that at rest (meV) | Valence edge's shift (meV) | Conduction edge's shift (meV) |
| --- | --- | --- | --- | --- | --- | --- |
| 1 | 3.0978 | 3.2450 | 3.1714 | −164.7 | −29.4 | −194.1 |
| 2 | 2.8835 | 3.0671 | 2.9753 | −360.8 | +23.1 | −337.8 |

The mean shift of the gap is −262.8 meV, with a standard error of 98.1 meV over the 2 patterns.

### Wider groups of levels

Displacements also make the edge's levels repel those a little further out. That narrows the gap in the real crystal too, but a supercell holds only a few of those levels, and one that happens to lie close can push far too hard. In a flat band the outermost level is also just that of the site which the displacements favour most. The mean of a wider group, cut off at the widest spacing between 0.15 and 0.35 eV from the edge, has none of these effects among its own levels, real or not, though it keeps those with deeper ones, and may take in other bands that move differently. Its difference from the edge's own shift is counted as an error. In the main supercell the wide groups have 4 and 1 of the valence and conduction levels, whose means lie 3.5100 eV apart at rest. In the small supercell the wide groups have 2 and 1 of the valence and conduction levels, whose means lie 3.4720 eV apart at rest.

| Supercell | T (K) | Pattern | Separation, forward (eV) | Reversed (eV) | Their mean less that at rest (meV) |
| --- | --- | --- | --- | --- | --- |
| Main | 0 | 1 | 3.3337 | 3.2037 | −241.3 |
| Main | 0 | 2 | 3.3151 | 3.4152 | −144.9 |
| Main | 0 | 3 | 3.3770 | 3.3568 | −143.1 |
| Main | 300 | 1 | 3.1111 | 2.6750 | −617.0 |
| Main | 300 | 2 | 3.0068 | 3.1506 | −431.3 |
| Main | 300 | 3 | 3.1934 | 3.0987 | −363.9 |
| Main | 600 | 1 | 2.7689 | 2.1252 | −1063.0 |
| Main | 600 | 2 | 2.6309 | 2.6735 | −857.8 |
| Main | 600 | 3 | 2.9413 | 2.7560 | −661.4 |
| Small | 300 | 1 | 3.2149 | 3.3569 | −186.1 |
| Small | 300 | 2 | 3.0206 | 3.2498 | −336.8 |

### The amplitudes against DFT's forces

The displaced supercells also test the amplitudes. DFT's forces F do the work W = −F·u against the displacements u, which for harmonic motion is twice the energy E above rest. So 2E − W/2 is the quadratic part of DFT's energy, which should equal the potential's harmonic energy, and W/2 − E is the quartic part.

| T (K) | Pattern | Potential's harmonic energy (eV) | E, mean of the pair (eV) | W, mean of the pair (eV) | Quadratic part (eV) | Quartic part (eV) |
| --- | --- | --- | --- | --- | --- | --- |
| 0 | 1 | 1.261 | 1.291 | 2.594 | 1.285 | 0.006 |
| 0 | 2 | 1.261 | 1.287 | 2.594 | 1.276 | 0.010 |
| 0 | 3 | 1.261 | 1.281 | 2.567 | 1.278 | 0.003 |
| 300 | 1 | 3.428 | 3.617 | 7.429 | 3.520 | 0.097 |
| 300 | 2 | 3.428 | 3.768 | 8.052 | 3.510 | 0.258 |
| 300 | 3 | 3.428 | 3.548 | 7.181 | 3.505 | 0.043 |
| 600 | 1 | 6.544 | 7.099 | 14.897 | 6.749 | 0.350 |
| 600 | 2 | 6.544 | 7.710 | 17.393 | 6.724 | 0.986 |
| 600 | 3 | 6.544 | 6.878 | 14.144 | 6.684 | 0.194 |

The mean work over twice the potential's mean harmonic energy is r = 1.025 at 0 K, r = 1.102 at 300 K and r = 1.183 at 600 K. A ratio above 1, from either part, means that DFT's own amplitudes would be smaller. Their squares, and with them the shift, go as 1/√r at 0 K and nearer to 1/r when warm.

### Polar waves longer than the supercell

A periodic supercell holds no wave longer than itself, and so misses the long-range field of those longitudinal optical phonons, which binds a free electron and a free hole. That part is added by Fröhlich's model, to lowest order, over a sphere of wave vectors with the volume of the supercell's zone. Its radius is q = (6π²/2505)^(1/3) = 0.2870 Å⁻¹. A phonon of energy ħω and strength s moves an edge of mass m into the gap by s (e²k/π) [(n + 1) arctan(q/k) + (n/2) ln|(q − k)/(q + k)|], where k = √(2mω/ħ), n is its Bose occupation and e² = 14.400 eV Å. The second term, for absorption, works against the first, so this part need not grow on warming. Its singularity at q = k is rounded off over a tenth of k.

The phonons and strengths are the poles of the inverse of the direction-averaged permittivity, from this structure's Born charges, modes at Γ and electronic permittivity, ε∞ = 2.996. Those three are taken from the calculation of the permittivity and Born charges, by perturbation theory and finite displacements. The strengths add up to 0.1697, which is 1/ε∞ less the inverse of the static permittivity. The bands' curvatures are second differences of VASP's r²SCAN levels in the relaxed structure, at each edge and 0.05 Å⁻¹ to either side of it:

| Inverse mass (1/mₑ) | Along x | Along y | Along z |
| --- | --- | --- | --- |
| Holes | 0.000 | 0.094 | 0.136 |
| Electrons | 0.598 | 0.588 | 0.934 |

The masses are the inverses of these, and are capped at 50 electron masses. An inverse mass under 0.1 means that the level moves by under 1 meV over that step, or the wrong way, so it shows little more than that the band is flat there. The formula is averaged over 400 directions d, along each of which the inverse mass is the sum of d²/m over x, y and z.

| Phonon (meV) | Strength s | Hole at 0 K (meV) | Electron at 0 K (meV) | Hole at 300 K (meV) | Electron at 300 K (meV) | Hole at 600 K (meV) | Electron at 600 K (meV) |
| --- | --- | --- | --- | --- | --- | --- | --- |
| 2.32 | 0.0016 | 0.8 | 0.3 | 7.2 | 3.5 | 13.8 | 6.7 |
| 5.33 | 0.0001 | 0.1 | 0.0 | 0.2 | 0.1 | 0.4 | 0.3 |
| 5.90 | 0.0020 | 1.5 | 0.6 | 3.9 | 2.8 | 6.5 | 5.2 |
| 6.09 | 0.0006 | 0.4 | 0.2 | 1.1 | 0.8 | 1.9 | 1.5 |
| 6.88 | 0.0094 | 7.1 | 3.1 | 14.8 | 11.8 | 23.7 | 21.8 |
| 12.28 | 0.0003 | 0.3 | 0.1 | 0.3 | 0.3 | 0.3 | 0.5 |
| 14.83 | 0.0001 | 0.1 | 0.1 | 0.1 | 0.1 | 0.1 | 0.2 |
| 15.08 | 0.0011 | 1.0 | 0.5 | 0.8 | 1.0 | 0.5 | 1.6 |
| 15.47 | 0.0022 | 2.0 | 1.0 | 1.6 | 2.0 | 1.0 | 3.2 |
| 15.51 | 0.0002 | 0.1 | 0.1 | 0.1 | 0.1 | 0.1 | 0.2 |
| 16.22 | 0.0076 | 7.2 | 3.6 | 5.4 | 6.8 | 3.0 | 11.1 |
| 16.29 | 0.0003 | 0.3 | 0.2 | 0.2 | 0.3 | 0.1 | 0.5 |
| 16.34 | 0.0033 | 3.1 | 1.5 | 2.3 | 2.9 | 1.3 | 4.8 |
| 16.63 | 0.0011 | 1.1 | 0.5 | 0.8 | 1.0 | 0.4 | 1.6 |
| 17.00 | 0.0024 | 2.3 | 1.1 | 1.7 | 2.1 | 0.8 | 3.4 |
| 17.53 | 0.0174 | 16.8 | 8.4 | 12.1 | 15.1 | 5.4 | 24.5 |
| 17.69 | 0.0090 | 8.7 | 4.3 | 6.2 | 7.8 | 2.7 | 12.6 |
| 17.95 | 0.0038 | 3.7 | 1.9 | 2.6 | 3.3 | 1.1 | 5.3 |
| 18.16 | 0.0002 | 0.2 | 0.1 | 0.1 | 0.2 | 0.0 | 0.2 |
| 18.20 | 0.0005 | 0.5 | 0.2 | 0.3 | 0.4 | 0.1 | 0.7 |
| 22.21 | 0.0001 | 0.1 | 0.1 | 0.1 | 0.1 | 0.0 | 0.2 |
| 23.05 | 0.0006 | 0.6 | 0.3 | 0.4 | 0.5 | 0.1 | 0.8 |
| 23.51 | 0.0005 | 0.5 | 0.3 | 0.4 | 0.4 | 0.1 | 0.6 |
| 26.40 | 0.0005 | 0.5 | 0.3 | 0.3 | 0.4 | 0.1 | 0.5 |
| 27.01 | 0.0046 | 4.8 | 2.6 | 3.3 | 3.6 | 0.8 | 5.3 |
| 28.49 | 0.0002 | 0.2 | 0.1 | 0.2 | 0.2 | 0.0 | 0.2 |
| 29.22 | 0.0003 | 0.3 | 0.2 | 0.2 | 0.2 | 0.1 | 0.3 |
| 29.95 | 0.0017 | 1.9 | 1.0 | 1.3 | 1.4 | 0.4 | 1.9 |
| 31.24 | 0.0014 | 1.5 | 0.8 | 1.1 | 1.1 | 0.4 | 1.5 |
| 31.38 | 0.0002 | 0.2 | 0.1 | 0.1 | 0.1 | 0.0 | 0.2 |
| 31.56 | 0.0002 | 0.2 | 0.1 | 0.2 | 0.2 | 0.1 | 0.2 |
| 31.80 | 0.0014 | 1.5 | 0.8 | 1.1 | 1.1 | 0.4 | 1.5 |
| 32.35 | 0.0156 | 16.8 | 9.5 | 12.6 | 12.0 | 4.7 | 16.7 |
| 32.54 | 0.0025 | 2.7 | 1.5 | 2.1 | 1.9 | 0.8 | 2.7 |
| 32.65 | 0.0160 | 17.3 | 9.8 | 13.0 | 12.3 | 5.0 | 17.1 |
| 33.30 | 0.0003 | 0.3 | 0.2 | 0.2 | 0.2 | 0.1 | 0.3 |
| 35.53 | 0.0003 | 0.3 | 0.2 | 0.2 | 0.2 | 0.1 | 0.3 |
| 35.71 | 0.0007 | 0.8 | 0.4 | 0.6 | 0.5 | 0.3 | 0.7 |
| 36.04 | 0.0002 | 0.3 | 0.2 | 0.2 | 0.2 | 0.1 | 0.3 |
| 36.75 | 0.0464 | 50.9 | 29.5 | 41.2 | 35.4 | 21.5 | 47.5 |
| 44.04 | 0.0004 | 0.4 | 0.2 | 0.4 | 0.3 | 0.3 | 0.3 |
| 44.21 | 0.0124 | 13.9 | 8.4 | 12.4 | 9.5 | 8.8 | 12.0 |
| Sum | 0.1697 | 173.6 | 94.5 | 153.6 | 144.0 | 107.2 | 217.2 |

Both edges move into the gap, so its shift is minus their sum. A band isn't parabolic over the whole sphere, so the sum is repeated with every mass halved and doubled, and the larger change is its error bar.

| T (K) | Shift of the gap (meV) | With the masses halved | Doubled | Error bar |
| --- | --- | --- | --- | --- |
| 0 | −268.0 | −222.7 | −311.8 | 45.3 |
| 300 | −297.6 | −284.9 | −318.4 | 20.9 |
| 600 | −324.4 | −364.5 | −320.8 | 40.0 |

Fröhlich's coupling constant, the sum of s e²k/2ħω averaged over directions, is 15.52 for holes and 5.00 for electrons with these masses. The carriers' calculation uses its own bands' thermally averaged masses and one effective phonon, so its constants differ.

### Thermal expansion

The expansion hasn't been calculated up to these temperatures, so the shifts are at a fixed lattice.

### Error bars and the sum

The sampling error is the standard error over the patterns. The error from the choice of levels is the difference from the wide groups' mean shifts, of −176.4 meV at 0 K, −470.8 meV at 300 K and −860.7 meV at 600 K. The error from the size is the difference between the two supercells' wide groups at 300 K, |−470.8 − (−261.5)| = 209.3 meV, or that difference's standard error of 106.8 meV if it is more. It includes the smaller supercell's sampling noise and its coarser sum over the electrons' wave vectors, and tests no direction in which the two are equally long. At another temperature it is multiplied by the ratio of the wide groups' shifts, capped at 2. The error from the amplitudes is the shift times |1/√r − 1| at 0 K, and times |1/r − 1| above.

| T (K) | Sampling (meV) | Choice of levels (meV) | Supercell's size, by the wider groups (meV) | Amplitudes (meV) | In quadrature (meV) | DFT's restoring work over the harmonic one |
| --- | --- | --- | --- | --- | --- | --- |
| 0 | 36.1 | 13.4 | 78.4 | 2.3 | 87.4 | 1.02 |
| 300 | 84.2 | 31.9 | 209.3 | 46.4 | 232.5 | 1.10 |
| 600 | 116.8 | 24.7 | 382.6 | 136.7 | 423.5 | 1.18 |

The parts add up as follows, and their bars in quadrature.

| T (K) | In the supercell (meV) | By longer polar waves (meV) | In all (meV) |
| --- | --- | --- | --- |
| 0 | −190 ± 87 | −268 ± 45 | −458 ± 98 |
| 300 | −503 ± 233 | −298 ± 21 | −801 ± 233 |
| 600 | −885 ± 423 | −324 ± 40 | −1209 ± 425 |

Between 300 and 600 K the slope is (−1209 − (−801))/300 = −1.360 meV/K. The patterns' own slopes in the supercell are −1.466, −1.338 and −1.024 meV/K, with a standard error of 0.131. The errors from the levels, the size and the amplitudes change between those temperatures by 0.024, 0.578 and 0.301 meV/K, and all four in quadrature give ±0.665 meV/K.

If one phonon of energy E did it all, the supercell's shift would be A coth(E/2kT). A least-squares fit to the three temperatures gives A = −196.6 meV and E = 23.0 meV, and misses by at most 31.1 meV. Fitted one at a time, the patterns give 25.7, 18.6 and 23.9 meV, a standard error of 2.1. Fitted in the same way, the wider groups of levels give 21.7. The supercell's mean phonon has 20.3 meV.

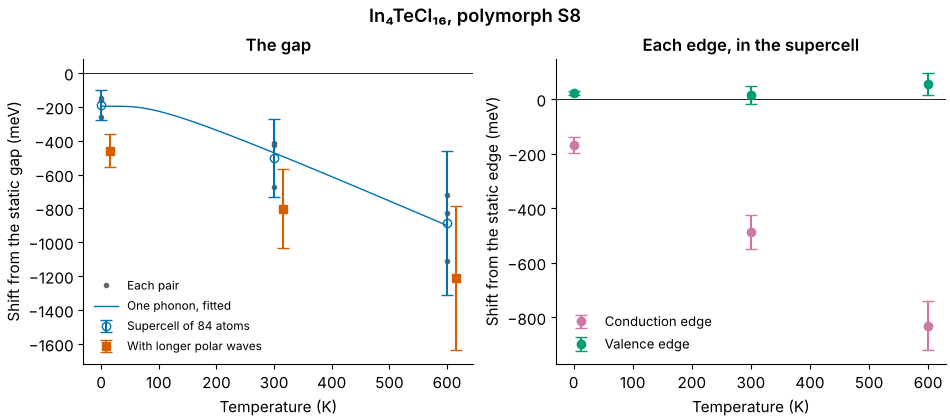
The gap's shift from its value with the atoms at rest, with its error bars (left), and each edge's shift in the main supercell, with its standard error (right). Points of one temperature are set a little apart.

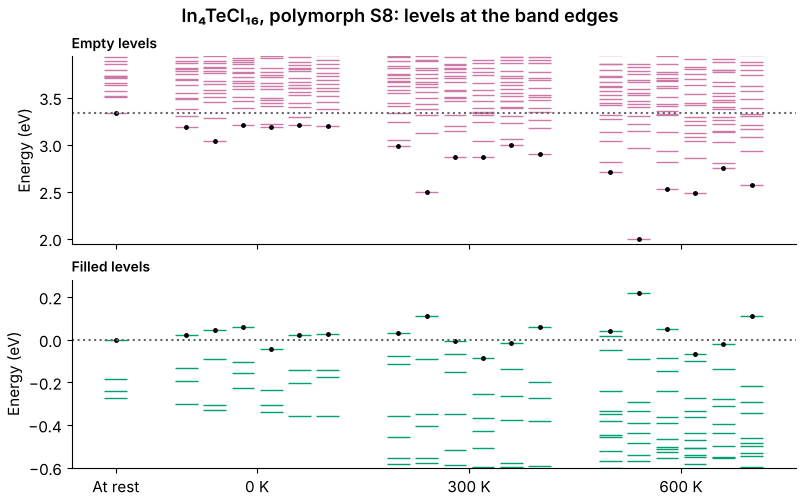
The levels at each band edge's wave vector in the main supercell, at rest and in each displaced arrangement that is used, measured from the highest filled level at rest. Black dots are the means that stand for the edges, and the dotted lines are those at rest.

### Limits

No bar covers the functional's error in the coupling. Self-trapping and spin–orbit coupling are left out. Each edge is followed at one wave vector, and another may pass it.

With spin–orbit coupling this polymorph's edges, and their masses, may not be those followed here, which no bar covers.

Fröhlich's coupling constant is 15.5 for holes and 5.0 for electrons, from the masses at the very edges and summed over all polar phonons (thermally averaged masses and one effective phonon, as used for mobility, give other values). The longer polar waves are taken only to lowest order, which no bar covers.

The longer polar waves' part is for a free electron and a free hole, and would be smaller for a bound pair. Its bar is from halving and doubling the masses.

Thermal expansion is left out.

### Wall time and hardware

Phonons by finite displacements in PET-MAD, supercells of 84 and 42 atoms: 86 s of wall time on 16 virtual x86-64 CPUs (AMD EPYC), loading included

## NMR shieldings of In4TeCl16, polymorph S8

A magnetic field drives currents in the electrons, whose own field at a nucleus is −σB. The shielding tensor σ has principal values σ₁₁ ≤ σ₂₂ ≤ σ₃₃. Their mean is the isotropic shielding, which places a line under fast spinning. The span σ₃₃ − σ₁₁ and the skew, 3(mean − σ₂₂)/span, give the shape of a powder's line at rest. A spectrum shows shifts and not shieldings, δ = σ(reference) − σ, so each reference here is calculated too.

VASP finds the currents by linear response with gauge-including projectors (GIPAW), at a cutoff of 600 eV and with scalar relativity. It has that response neither for hybrids nor with the kinetic-energy density, so the functional is r²SCAN-L, the form of r²SCAN that takes the density's Laplacian in its place, on the structures as r²SCAN+rVV10 relaxed them. Its gaps are too narrow, which tends to stretch the differences between sites. The k-meshes are moved off Γ, which makes them converge faster, and each crystal is run on two. Their difference is the error bar, which leaves out the functional's error, vibrations and spin–orbit coupling. That last omission matters at and beside In, Te.

VASP lists each atom's tensor without and with the field of the sample's own magnetisation. The first is used here, and that field is added for a sphere from the valence electrons' susceptibility, since spherical cores add nothing to another nucleus's isotropic shielding. VASP has two approximations to that susceptibility, and this is the one called vGv, whereas its own second column takes pGv. The tensors are then averaged over the crystal's symmetry, of which VASP may use only a part.

Polymorph S8 has the space group C2 and 42 atoms in its cell.

For reference, InCl3 and TeCl4 are relaxed in the same way and put through the same calculation. They made up the lowest mixture of competing phases at 0 K in the learned potential of the structure search. DFT may favour another mixture, so a sample that split could hold other phases, with other spectra.

### In4TeCl16, polymorph S8

Within 0.02 Å its space group is C2, and its cell of 42 atoms has these vectors in Å, which fix x, y and z: a₁ = (0.4750, 0.0000, -6.4159); a₂ = (0.0000, -11.0292, 0.0000); a₃ = (-17.6994, 5.5146, 0.0000). Each atom's number in VASP's tables for this cell (a supercell has its own), its site and its fractional coordinates are:

```
  1 Cl1   0.21479 0.76258 0.24995
  2 Cl2   0.71413 0.61455 0.24893
  3 Cl3   0.82074 0.18702 0.75095
  4 Cl1   0.78521 0.51264 0.75006
  5 Cl4   0.20786 0.11347 0.25235
  6 Cl5   0.70609 0.26851 0.25381
  7 Cl5   0.29391 0.01470 0.74619
  8 Cl4   0.79215 0.86112 0.74765
  9 Cl6   0.85935 0.68673 0.07909
 10 Cl7   0.63980 0.11383 0.92111
 11 Cl8   0.16393 0.95112 0.91452
 12 Cl9   0.33544 0.84871 0.08572
 13 Cl10  0.11028 0.78116 0.58477
 14 Cl11  0.60370 0.28029 0.58796
 15 Cl12  0.42062 0.01947 0.41511
 16 Cl13  0.89561 0.84543 0.41257
 17 Cl3   0.17926 0.43607 0.24905
 18 Cl14  0.68500 0.94133 0.25144
 19 Cl15  0.38901 0.34629 0.41496
 20 Cl16  0.92241 0.52284 0.41475
 21 Cl15  0.61099 0.93133 0.58504
 22 Cl16  0.07759 0.10809 0.58525
 23 Cl14  0.31501 0.68989 0.74856
 24 Cl2   0.28587 0.36562 0.75107
 25 Cl11  0.39630 0.69233 0.41204
 26 Cl10  0.88972 0.19639 0.41523
 27 Cl13  0.10439 0.43286 0.58743
 28 Cl12  0.57938 0.60435 0.58489
 29 Cl7   0.36020 0.19271 0.07889
 30 Cl8   0.83607 0.03660 0.08548
 31 Cl9   0.66456 0.76299 0.91428
 32 Cl6   0.14065 0.60764 0.92091
 33 In1   0.05395 0.64610 0.33130
 34 In2   0.55398 0.81254 0.33187
 35 In1   0.94605 0.31480 0.66870
 36 In2   0.44602 0.48067 0.66813
 37 In3   0.54894 0.14769 0.33379
 38 In4   0.04894 0.31274 0.33328
 39 In4   0.95106 0.97946 0.66672
 40 In3   0.45106 0.81390 0.66621
 41 Te1   0.00000 0.79074 0.00000
 42 Te2   0.50000 0.00926 0.00000
```

| Site | Atoms in the cell | Neighbours (within 1.2 times either atom's nearest, as they are or scaled by covalent radii, with no atom but hydrogen between; a cation among anions lists only those) |
| --- | --- | --- |
| Cl1 | 2 | 2 In at 2.52–2.53 Å |
| Cl2 | 2 | 2 In at 2.53 Å |
| Cl3 | 2 | 2 In at 2.53–2.54 Å |
| Cl4 | 2 | 2 In at 2.53–2.54 Å |
| Cl5 | 2 | 2 In at 2.53 Å |
| Cl6 | 2 | 1 Te at 2.34 Å |
| Cl7 | 2 | 1 Te at 2.34 Å |
| Cl8 | 2 | 1 Te at 2.55 Å; 1 Te at 2.94 Å |
| Cl9 | 2 | 1 Te at 2.55 Å; 1 Te at 2.95 Å |
| Cl10 | 2 | 2 In at 2.53–2.53 Å |
| Cl11 | 2 | 2 In at 2.53–2.54 Å |
| Cl12 | 2 | 2 In at 2.53 Å |
| Cl13 | 2 | 2 In at 2.53–2.53 Å |
| Cl14 | 2 | 2 In at 2.53 Å |
| Cl15 | 2 | 2 In at 2.53–2.53 Å |
| Cl16 | 2 | 2 In at 2.53 Å |
| In1 | 2 | 6 Cl at 2.52–2.54 Å |
| In2 | 2 | 6 Cl at 2.53–2.53 Å |
| In3 | 2 | 6 Cl at 2.53–2.54 Å |
| In4 | 2 | 6 Cl at 2.53–2.54 Å |
| Te1 | 1 | 4 Cl at 2.34–2.55 Å; 2 Cl at 2.94 Å |
| Te2 | 1 | 4 Cl at 2.34–2.55 Å; 2 Cl at 2.95 Å |

The main mesh makes the crystal repeat after at least 19.3 Å, with 12 k-points. On it r²SCAN-L's least direct gap is 3.24 eV. The ground state ran out of cycles before it met its tolerance, and is used because its last five changed the energy by at most 0.47 μeV per atom. VASP's susceptibility, in 10⁻⁶ cm³ per mole of cells, and its tensors, in ppm, are:

```
Approximate magnetic susceptibility, vGv (10^-6 cm^3/mole)
     1       -633.076064          0.000000         -0.441371
     2          0.000000       -628.008359          0.000000
     3         -0.590297          0.000000       -630.353165

CSA tensor (J. Mason, Solid State Nucl. Magn. Reson. 2, 285 (1993))
  for chemical shielding  (including the isotropic core contribution)
  BDIR labels direction of applied magnetic field (i.e. B0)
  For BDIR==1, B0 along x-axis, etc.
  Induced field listed along cartesian directions for each BDIR
 ------------------------------------------------------------------------------------------
                 EXCLUDING G=0 CONTRIBUTION              INCLUDING G=0 CONTRIBUTION
 ------------------------------------------------------------------------------------------
  ion  BDIR            X           Y           Z                X           Y           Z
          (   iso_shield        span        skew ) (   iso_shield        span        skew )
 ------------------------------------------------------------------------------------------
    1     1     597.4661   -139.5756     65.2098         606.8748   -139.5756     65.2173
          2    -132.7653    551.8380    100.0599        -132.7653    561.2358    100.0599
          3      60.1642    100.3900    689.6423          60.1591    100.3900    699.0540
          (     612.9821    352.8556     -0.7804 ) (     622.3882    352.8601     -0.7804 )
    2     1     602.5116    120.5612     56.3949         611.9203    120.5612     56.4024
          2     117.9155    561.2744    -97.7843         117.9155    570.6722    -97.7843
          3      52.9437    -96.5006    699.2018          52.9386    -96.5006    708.6135
          (     620.9959    331.8723     -0.6700 ) (     630.4020    331.8776     -0.6700 )
    3     1     633.1682     -4.2175   -126.5523         642.5769     -4.2175   -126.5448
          2      -4.3962    759.9974      1.9930          -4.3962    769.3952      1.9930
          3    -122.0149      2.8792    483.3077        -122.0200      2.8792    492.7194
          (     625.4911    347.3125     -0.6689 ) (     634.8972    347.2983     -0.6690 )
    4     1     597.4661    139.5756     65.2098         606.8748    139.5756     65.2173
          2     132.7653    551.8380   -100.0599         132.7653    561.2358   -100.0599
          3      60.1642   -100.3900    689.6423          60.1591   -100.3900    699.0540
          (     612.9821    352.8556     -0.7804 ) (     622.3882    352.8601     -0.7804 )
    5     1     600.0809    131.1290     58.8741         609.4896    131.1290     58.8816
          2     126.4276    555.8565    -97.2264         126.4276    565.2543    -97.2264
          3      55.9654    -97.3686    683.6551          55.9603    -97.3686    693.0668
          (     613.1975    335.3326     -0.7625 ) (     622.6036    335.3366     -0.7625 )
    6     1     590.5226   -116.8124     59.7985         599.9313   -116.8124     59.8060
          2    -119.5866    548.3177     87.4641        -119.5866    557.7155     87.4641
          3      56.0377     89.9884    682.1350          56.0326     89.9884    691.5468
          (     606.9918    317.5915     -0.7448 ) (     616.3979    317.5975     -0.7447 )
    7     1     590.5226    116.8124     59.7985         599.9313    116.8124     59.8060
          2     119.5866    548.3177    -87.4641         119.5866    557.7155    -87.4641
          3      56.0377    -89.9884    682.1350          56.0326    -89.9884    691.5468
          (     606.9918    317.5915     -0.7448 ) (     616.3979    317.5975     -0.7447 )
    8     1     600.0809   -131.1290     58.8741         609.4896   -131.1290     58.8816
          2    -126.4276    555.8565     97.2264        -126.4276    565.2543     97.2264
          3      55.9654     97.3686    683.6551          55.9603     97.3686    693.0668
          (     613.1975    335.3326     -0.7625 ) (     622.6036    335.3366     -0.7625 )
    9     1     561.5476   -170.8948   -122.0314         570.9563   -170.8948   -122.0239
          2    -130.4766    547.6630     86.4525        -130.4766    557.0608     86.4525
          3    -115.8155    101.7506    436.9149        -115.8206    101.7506    446.3267
          (     515.3752    408.4583      0.7892 ) (     524.7813    408.4507      0.7893 )
   10     1     552.3564   -169.8539   -121.1361         561.7651   -169.8539   -121.1286
          2    -128.3027    546.1411     85.0448        -128.3027    555.5388     85.0448
          3    -115.5062    103.3532    430.0710        -115.5113    103.3532    439.4828
          (     509.5228    407.9806      0.7703 ) (     518.9289    407.9729      0.7703 )
   11     1     549.7740     37.7617     72.5178         559.1827     37.7617     72.5252
          2      63.4435    473.7585     17.2292          63.4435    483.1563     17.2292
          3      73.0330      5.9310    618.9576          73.0279      5.9310    628.3694
          (     547.4967    227.1950      0.2898 ) (     556.9028    227.2055      0.2898 )
   12     1     554.0932     40.2071     75.4421         563.5019     40.2071     75.4495
          2      66.8182    479.1209     17.0229          66.8182    488.5187     17.0229
          3      73.9445      6.2126    619.0949          73.9394      6.2126    628.5067
          (     550.7697    229.2313      0.2817 ) (     560.1758    229.2414      0.2816 )
   13     1     599.3060    128.9776     61.8240         608.7147    128.9776     61.8314
          2     126.4603    560.7781    -92.2167         126.4603    570.1759    -92.2167
          3      58.6678    -93.2967    697.0402          58.6627    -93.2967    706.4520
          (     619.0414    335.2072     -0.7586 ) (     628.4475    335.2125     -0.7586 )
   14     1     599.0484    132.2937     59.4896         608.4571    132.2937     59.4970
          2     130.5949    564.4819    -97.1666         130.5949    573.8797    -97.1666
          3      58.9309    -98.6760    694.4504          58.9258    -98.6760    703.8622
          (     619.3269    343.4650     -0.7419 ) (     628.7330    343.4692     -0.7419 )
   15     1     627.4240     -3.1715   -127.5461         636.8327     -3.1715   -127.5386
          2      -2.6281    747.2304      1.0807          -2.6281    756.6282      1.0807
          3    -124.1677      1.2636    486.0144        -124.1728      1.2636    495.4262
          (     620.2229    335.0767     -0.7220 ) (     629.6290    335.0625     -0.7221 )
   16     1     603.0016    121.7662     56.2128         612.4103    121.7662     56.2203
          2     120.8817    562.9831    -91.5361         120.8817    572.3809    -91.5361
          3      55.0612    -93.5078    691.9006          55.0561    -93.5078    701.3124
          (     619.2951    322.6193     -0.7368 ) (     628.7012    322.6241     -0.7368 )
   17     1     633.1682      4.2175   -126.5523         642.5769      4.2175   -126.5448
          2       4.3962    759.9974     -1.9930           4.3962    769.3952     -1.9930
          3    -122.0149     -2.8792    483.3077        -122.0200     -2.8792    492.7194
          (     625.4911    347.3125     -0.6689 ) (     634.8972    347.2983     -0.6690 )
   18     1     618.2966     -7.0960   -118.9290         627.7053     -7.0960   -118.9216
          2      -6.1779    723.3228      4.5485          -6.1779    732.7206      4.5485
          3    -117.3240      3.6551    472.5021        -117.3291      3.6551    481.9138
          (     604.7072    318.2291     -0.7354 ) (     614.1133    318.2152     -0.7354 )
   19     1     600.4792    129.7676     59.0845         609.8879    129.7676     59.0920
          2     127.9219    564.7131    -95.4055         127.9219    574.1109    -95.4055
          3      55.4474    -96.9993    693.0326          55.4423    -96.9993    702.4444
          (     619.4083    336.7317     -0.7399 ) (     628.8144    336.7358     -0.7399 )
   20     1     626.6060      2.7249   -121.8871         636.0147      2.7249   -121.8796
          2       4.7924    744.7263     -2.0377           4.7924    754.1241     -2.0377
          3    -116.7638     -2.2290    483.4762        -116.7689     -2.2290    492.8879
          (     618.2695    329.1927     -0.6885 ) (     627.6756    329.1785     -0.6885 )
   21     1     600.4792   -129.7676     59.0845         609.8879   -129.7676     59.0920
          2    -127.9219    564.7131     95.4055        -127.9219    574.1109     95.4055
          3      55.4474     96.9993    693.0326          55.4423     96.9993    702.4444
          (     619.4083    336.7317     -0.7399 ) (     628.8144    336.7358     -0.7399 )
   22     1     626.6060     -2.7249   -121.8871         636.0147     -2.7249   -121.8796
          2      -4.7924    744.7263      2.0377          -4.7924    754.1241      2.0377
          3    -116.7638      2.2290    483.4762        -116.7689      2.2290    492.8879
          (     618.2695    329.1927     -0.6885 ) (     627.6756    329.1785     -0.6885 )
   23     1     618.2966      7.0960   -118.9290         627.7053      7.0960   -118.9216
          2       6.1779    723.3228     -4.5485           6.1779    732.7206     -4.5485
          3    -117.3240     -3.6551    472.5021        -117.3291     -3.6551    481.9138
          (     604.7072    318.2291     -0.7354 ) (     614.1133    318.2152     -0.7354 )
   24     1     602.5116   -120.5612     56.3949         611.9203   -120.5612     56.4024
          2    -117.9155    561.2744     97.7843        -117.9155    570.6722     97.7843
          3      52.9437     96.5006    699.2018          52.9386     96.5006    708.6135
          (     620.9959    331.8723     -0.6700 ) (     630.4020    331.8776     -0.6700 )
   25     1     599.0484   -132.2937     59.4896         608.4571   -132.2937     59.4970
          2    -130.5949    564.4819     97.1666        -130.5949    573.8797     97.1666
          3      58.9309     98.6760    694.4504          58.9258     98.6760    703.8622
          (     619.3269    343.4650     -0.7419 ) (     628.7330    343.4692     -0.7419 )
   26     1     599.3060   -128.9776     61.8240         608.7147   -128.9776     61.8314
          2    -126.4603    560.7781     92.2167        -126.4603    570.1759     92.2167
          3      58.6678     93.2967    697.0402          58.6627     93.2967    706.4520
          (     619.0414    335.2072     -0.7586 ) (     628.4475    335.2125     -0.7586 )
   27     1     603.0016   -121.7662     56.2128         612.4103   -121.7662     56.2203
          2    -120.8817    562.9831     91.5361        -120.8817    572.3809     91.5361
          3      55.0612     93.5078    691.9006          55.0561     93.5078    701.3124
          (     619.2951    322.6193     -0.7368 ) (     628.7012    322.6241     -0.7368 )
   28     1     627.4240      3.1715   -127.5461         636.8327      3.1715   -127.5386
          2       2.6281    747.2304     -1.0807           2.6281    756.6282     -1.0807
          3    -124.1677     -1.2636    486.0144        -124.1728     -1.2636    495.4262
          (     620.2229    335.0767     -0.7220 ) (     629.6290    335.0625     -0.7221 )
   29     1     552.3564    169.8539   -121.1361         561.7651    169.8539   -121.1286
          2     128.3027    546.1411    -85.0448         128.3027    555.5388    -85.0448
          3    -115.5062   -103.3532    430.0710        -115.5113   -103.3532    439.4828
          (     509.5228    407.9806      0.7703 ) (     518.9289    407.9729      0.7703 )
   30     1     549.7740    -37.7617     72.5178         559.1827    -37.7617     72.5252
          2     -63.4435    473.7585    -17.2292         -63.4435    483.1563    -17.2292
          3      73.0330     -5.9310    618.9576          73.0279     -5.9310    628.3694
          (     547.4967    227.1950      0.2898 ) (     556.9028    227.2055      0.2898 )
   31     1     554.0932    -40.2071     75.4421         563.5019    -40.2071     75.4495
          2     -66.8182    479.1209    -17.0229         -66.8182    488.5187    -17.0229
          3      73.9445     -6.2126    619.0949          73.9394     -6.2126    628.5067
          (     550.7697    229.2313      0.2817 ) (     560.1758    229.2414      0.2816 )
   32     1     561.5476    170.8948   -122.0314         570.9563    170.8948   -122.0239
          2     130.4766    547.6630    -86.4525         130.4766    557.0608    -86.4525
          3    -115.8155   -101.7506    436.9149        -115.8206   -101.7506    446.3267
          (     515.3752    408.4583      0.7892 ) (     524.7813    408.4507      0.7893 )
   33     1    3441.5370     -1.7032     -9.2242        3450.9457     -1.7032     -9.2167
          2      -2.4126   3488.1842      0.8657          -2.4126   3497.5820      0.8657
          3      -8.8848      1.4240   3480.8922          -8.8899      1.4240   3490.3040
          (    3470.2045     49.1774     -0.7474 ) (    3479.6106     49.1668     -0.7478 )
   34     1    3440.2644     -1.9025     -5.4078        3449.6731     -1.9025     -5.4003
          2      -2.0201   3485.4891      2.5100          -2.0201   3494.8869      2.5100
          3      -4.7476      2.0418   3484.7437          -4.7527      2.0418   3494.1555
          (    3470.1658     48.2869     -0.7944 ) (    3479.5718     48.2822     -0.7944 )
   35     1    3441.5370      1.7032     -9.2242        3450.9457      1.7032     -9.2167
          2       2.4126   3488.1842     -0.8657           2.4126   3497.5820     -0.8657
          3      -8.8848     -1.4240   3480.8922          -8.8899     -1.4240   3490.3040
          (    3470.2045     49.1774     -0.7474 ) (    3479.6106     49.1668     -0.7478 )
   36     1    3440.2644      1.9025     -5.4078        3449.6731      1.9025     -5.4003
          2       2.0201   3485.4891     -2.5100           2.0201   3494.8869     -2.5100
          3      -4.7476     -2.0418   3484.7437          -4.7527     -2.0418   3494.1555
          (    3470.1658     48.2869     -0.7944 ) (    3479.5718     48.2822     -0.7944 )
   37     1    3440.7313      0.9006     -7.2897        3450.1400      0.9006     -7.2823
          2       0.5907   3488.3527     -0.9057           0.5907   3497.7505     -0.9057
          3      -7.2374     -0.3263   3483.2164          -7.2425     -0.3263   3492.6282
          (    3470.7668     48.9763     -0.8285 ) (    3480.1729     48.9654     -0.8290 )
   38     1    3439.7666      0.9367     -5.2190        3449.1753      0.9367     -5.2116
          2       1.6475   3482.8944     -1.3835           1.6475   3492.2922     -1.3835
          3      -4.7568     -1.6290   3484.9218          -4.7619     -1.6290   3494.3335
          (    3469.1943     47.0741     -0.8239 ) (    3478.6003     47.0740     -0.8235 )
   39     1    3439.7666     -0.9367     -5.2190        3449.1753     -0.9367     -5.2116
          2      -1.6475   3482.8944      1.3835          -1.6475   3492.2922      1.3835
          3      -4.7568      1.6290   3484.9218          -4.7619      1.6290   3494.3335
          (    3469.1943     47.0741     -0.8239 ) (    3478.6003     47.0740     -0.8235 )
   40     1    3440.7313     -0.9006     -7.2897        3450.1400     -0.9006     -7.2823
          2      -0.5907   3488.3527      0.9057          -0.5907   3497.7505      0.9057
          3      -7.2374      0.3263   3483.2164          -7.2425      0.3263   3492.6282
          (    3470.7668     48.9763     -0.8285 ) (    3480.1729     48.9654     -0.8290 )
   41     1    1291.8279      0.0000    -64.2111        1301.2366      0.0000    -64.2036
          2       0.0000   1451.3056      0.0000           0.0000   1460.7034      0.0000
          3    -121.2529      0.0000   1103.3997        -121.2580      0.0000   1112.8114
          (    1282.1777    385.8869     -0.3703 ) (    1291.5838    385.8725     -0.3703 )
   42     1    1288.2794      0.0000    -57.9514        1297.6881      0.0000    -57.9440
          2       0.0000   1453.0813      0.0000           0.0000   1462.4791      0.0000
          3    -120.7043      0.0000   1106.7725        -120.7094      0.0000   1116.1842
          (    1282.7111    382.8961     -0.3303 ) (    1292.1172    382.8817     -0.3303 )
```

The susceptibility's mean is -630.5. For a cell of 1252.4 Å³ that is -0.836×10⁻⁶ by volume, so the sample's own field adds −(8π/3) × (-0.836) = 7.00 ppm. Atom 1's tensor without that term has the diagonal 597.47, 551.84, 689.64, whose mean is 612.98. With the term, and averaged over like atoms, Cl1 has 619.99 ppm. Like atoms differ by at most 0.00 ppm before they are averaged.

| Site | σ₁₁ | σ₂₂ | σ₃₃ | Isotropic |
| --- | --- | --- | --- | --- |
| Cl1 | 397.7 | 711.8 | 750.5 | 620.0 |
| Cl2 | 425.0 | 702.1 | 756.9 | 628.0 |
| Cl3 | 420.1 | 710.0 | 767.4 | 632.5 |
| Cl4 | 409.9 | 705.4 | 745.2 | 620.2 |
| Cl5 | 415.8 | 692.9 | 733.4 | 614.0 |
| Cl6 | 371.9 | 414.9 | 780.3 | 522.4 |
| Cl7 | 364.9 | 411.8 | 772.9 | 516.5 |
| Cl8 | 451.9 | 532.6 | 679.1 | 554.5 |
| Cl9 | 453.9 | 536.2 | 683.2 | 557.8 |
| Cl10 | 416.1 | 710.8 | 751.3 | 626.0 |
| Cl11 | 412.1 | 711.3 | 755.6 | 626.3 |
| Cl12 | 419.4 | 707.9 | 754.4 | 627.2 |
| Cl13 | 425.4 | 705.5 | 748.0 | 626.3 |
| Cl14 | 413.6 | 689.7 | 731.8 | 611.7 |
| Cl15 | 416.5 | 709.5 | 753.2 | 626.4 |
| Cl16 | 422.9 | 700.8 | 752.1 | 625.3 |
| In1 | 3446.5 | 3489.5 | 3495.6 | 3477.2 |
| In2 | 3446.7 | 3489.9 | 3494.9 | 3477.2 |
| In3 | 3446.5 | 3491.3 | 3495.5 | 3477.8 |
| In4 | 3446.2 | 3489.1 | 3493.3 | 3476.2 |
| Te1 | 1072.4 | 1336.8 | 1458.3 | 1289.2 |
| Te2 | 1077.2 | 1331.9 | 1460.1 | 1289.7 |

The coarser mesh makes the crystal repeat after at least 11 Å, with 4 k-points. On it r²SCAN-L's least direct gap is 3.30 eV. The ground state ran out of cycles before it met its tolerance, and is used because its last five changed the energy by at most 0.21 μeV per atom. VASP's susceptibility, in 10⁻⁶ cm³ per mole of cells, and its tensors, in ppm, are:

```
Approximate magnetic susceptibility, vGv (10^-6 cm^3/mole)
     1       -605.093966          0.000000        -19.616908
     2          0.000000       -624.698124          0.000000
     3        -17.125463          0.000000       -603.815237

CSA tensor (J. Mason, Solid State Nucl. Magn. Reson. 2, 285 (1993))
  for chemical shielding  (including the isotropic core contribution)
  BDIR labels direction of applied magnetic field (i.e. B0)
  For BDIR==1, B0 along x-axis, etc.
  Induced field listed along cartesian directions for each BDIR
 ------------------------------------------------------------------------------------------
                 EXCLUDING G=0 CONTRIBUTION              INCLUDING G=0 CONTRIBUTION
 ------------------------------------------------------------------------------------------
  ion  BDIR            X           Y           Z                X           Y           Z
          (   iso_shield        span        skew ) (   iso_shield        span        skew )
 ------------------------------------------------------------------------------------------
    1     1     646.0493   -134.3416     66.1672         655.1104   -134.3416     66.4260
          2    -132.3349    561.8843    100.4505        -132.3349    571.2317    100.4505
          3      70.6233    102.3338    710.8195          70.8313    102.3338    719.8935
          (     639.5843    348.3337     -0.8884 ) (     648.7452    348.3458     -0.8888 )
    2     1     647.7380    109.4256     55.6170         656.7991    109.4256     55.8757
          2     117.6583    572.1197    -99.5566         117.6583    581.4670    -99.5566
          3      62.7813    -98.0328    725.1432          62.9894    -98.0328    734.2172
          (     648.3336    330.3045     -0.7217 ) (     657.4944    330.3144     -0.7221 )
    3     1     711.4352     -7.7165   -135.0070         720.4964     -7.7165   -134.7482
          2      -5.2856    769.7050      1.5381          -5.2856    779.0524      1.5381
          3    -114.8320      3.8849    506.5203        -114.6240      3.8849    515.5943
          (     662.5535    329.7562     -0.9145 ) (     671.7143    329.6096     -0.9146 )
    4     1     646.0493    134.3416     66.1672         655.1104    134.3416     66.4260
          2     132.3349    561.8843   -100.4505         132.3349    571.2317   -100.4505
          3      70.6233   -102.3338    710.8195          70.8313   -102.3338    719.8935
          (     639.5843    348.3337     -0.8884 ) (     648.7452    348.3458     -0.8888 )
    5     1     646.9121    121.3884     59.1186         655.9732    121.3884     59.3774
          2     123.9976    562.7609    -95.3923         123.9976    572.1082    -95.3923
          3      62.2088    -97.3879    706.3891          62.4168    -97.3879    715.4631
          (     638.6873    326.2243     -0.8644 ) (     647.8482    326.2128     -0.8651 )
    6     1     635.1240   -106.0927     56.4445         644.1851   -106.0927     56.7032
          2    -118.6151    557.7951     89.3901        -118.6151    567.1424     89.3901
          3      61.9387     88.5575    703.3587          62.1468     88.5575    712.4327
          (     632.0926    311.1197     -0.7989 ) (     641.2534    311.1500     -0.7991 )
    7     1     635.1240    106.0927     56.4445         644.1851    106.0927     56.7032
          2     118.6151    557.7951    -89.3901         118.6151    567.1424    -89.3901
          3      61.9387    -88.5575    703.3587          62.1468    -88.5575    712.4327
          (     632.0926    311.1197     -0.7989 ) (     641.2534    311.1500     -0.7991 )
    8     1     646.9121   -121.3884     59.1186         655.9732   -121.3884     59.3774
          2    -123.9976    562.7609     95.3923        -123.9976    572.1082     95.3923
          3      62.2088     97.3879    706.3891          62.4168     97.3879    715.4631
          (     638.6873    326.2243     -0.8644 ) (     647.8482    326.2128     -0.8651 )
    9     1     558.2052   -188.3744   -136.3790         567.2664   -188.3744   -136.1202
          2    -132.8034    537.3515     81.2669        -132.8034    546.6988     81.2669
          3    -117.0232    103.6675    441.6043        -116.8152    103.6675    450.6783
          (     512.3870    421.3691      0.8168 ) (     521.5478    421.1080      0.8174 )
   10     1     545.5047   -187.7434   -139.7137         554.5658   -187.7434   -139.4549
          2    -131.4835    534.8126     77.5668        -131.4835    544.1599     77.5668
          3    -124.8947    106.7060    421.9859        -124.6866    106.7060    431.0599
          (     500.7677    435.5296      0.7432 ) (     509.9286    435.2782      0.7437 )
   11     1     543.0269     25.8151     78.5364         552.0881     25.8151     78.7952
          2      67.3126    472.2312     10.6993          67.3126    481.5785     10.6993
          3      75.3544      8.0434    625.5214          75.5625      8.0434    634.5954
          (     546.9265    232.4491      0.3509 ) (     556.0873    232.5227      0.3530 )
   12     1     546.9598     27.8654     78.3476         556.0210     27.8654     78.6064
          2      67.8439    471.4308     10.9722          67.8439    480.7782     10.9722
          3      73.5085      8.7081    626.8042          73.7165      8.7081    635.8782
          (     548.3983    234.1226      0.3260 ) (     557.5591    234.1856      0.3283 )
   13     1     648.4309    123.4771     62.0839         657.4921    123.4771     62.3427
          2     127.2490    573.7286    -93.7474         127.2490    583.0759    -93.7474
          3      68.1471    -92.5046    722.4684          68.3552    -92.5046    731.5424
          (     648.2093    332.4609     -0.8418 ) (     657.3701    332.4954     -0.8420 )
   14     1     644.0569    126.5114     59.2540         653.1180    126.5114     59.5128
          2     131.0969    577.0095    -97.2892         131.0969    586.3569    -97.2892
          3      69.9297    -99.5757    712.9756          70.1378    -99.5757    722.0496
          (     644.6807    335.9326     -0.8541 ) (     653.8415    335.9261     -0.8550 )
   15     1     709.6210     -4.9295   -136.3332         718.6821     -4.9295   -136.0744
          2      -3.1268    758.4707      0.2742          -3.1268    767.8181      0.2742
          3    -121.5879      2.1675    520.1381        -121.3799      2.1675    529.2121
          (     662.7433    321.0307     -0.8854 ) (     671.9041    320.6731     -0.8878 )
   16     1     650.0641    114.0400     54.9890         659.1253    114.0400     55.2478
          2     121.1826    576.0935    -92.6749         121.1826    585.4408    -92.6749
          3      62.6673    -92.9109    713.2478          62.8753    -92.9109    722.3218
          (     646.4685    315.0900     -0.8370 ) (     655.6293    315.0872     -0.8376 )
   17     1     711.4352      7.7165   -135.0070         720.4964      7.7165   -134.7482
          2       5.2856    769.7050     -1.5381           5.2856    779.0524     -1.5381
          3    -114.8320     -3.8849    506.5203        -114.6240     -3.8849    515.5943
          (     662.5535    329.7562     -0.9145 ) (     671.7143    329.6096     -0.9146 )
   18     1     698.7733     -7.1506   -121.0608         707.8344     -7.1506   -120.8020
          2      -5.6184    729.3009      3.6826          -5.6184    738.6483      3.6826
          3    -109.7486      4.8434    498.9690        -109.5406      4.8434    508.0430
          (     642.3477    307.6235     -0.8252 ) (     651.5086    307.3027     -0.8275 )
   19     1     649.3992    125.0311     59.6198         658.4603    125.0311     59.8786
          2     128.9112    577.5054    -95.6610         128.9112    586.8528    -95.6610
          3      66.3389    -96.6467    718.4420          66.5470    -96.6467    727.5160
          (     648.4489    332.1799     -0.8545 ) (     657.6097    332.1751     -0.8552 )
   20     1     707.5746      5.0040   -130.4511         716.6358      5.0040   -130.1924
          2       5.6558    756.2552     -1.2037           5.6558    765.6025     -1.2037
          3    -113.4698     -3.0525    513.4792        -113.2617     -3.0525    522.5532
          (     659.1030    314.3010     -0.9027 ) (     668.2638    314.0087     -0.9046 )
   21     1     649.3992   -125.0311     59.6198         658.4603   -125.0311     59.8786
          2    -128.9112    577.5054     95.6610        -128.9112    586.8528     95.6610
          3      66.3389     96.6467    718.4420          66.5470     96.6467    727.5160
          (     648.4489    332.1799     -0.8545 ) (     657.6097    332.1751     -0.8552 )
   22     1     707.5746     -5.0040   -130.4511         716.6358     -5.0040   -130.1924
          2      -5.6558    756.2552      1.2037          -5.6558    765.6025      1.2037
          3    -113.4698      3.0525    513.4792        -113.2617      3.0525    522.5532
          (     659.1030    314.3010     -0.9027 ) (     668.2638    314.0087     -0.9046 )
   23     1     698.7733      7.1506   -121.0608         707.8344      7.1506   -120.8020
          2       5.6184    729.3009     -3.6826           5.6184    738.6483     -3.6826
          3    -109.7486     -4.8434    498.9690        -109.5406     -4.8434    508.0430
          (     642.3477    307.6235     -0.8252 ) (     651.5086    307.3027     -0.8275 )
   24     1     647.7380   -109.4256     55.6170         656.7991   -109.4256     55.8757
          2    -117.6583    572.1197     99.5566        -117.6583    581.4670     99.5566
          3      62.7813     98.0328    725.1432          62.9894     98.0328    734.2172
          (     648.3336    330.3045     -0.7217 ) (     657.4944    330.3144     -0.7221 )
   25     1     644.0569   -126.5114     59.2540         653.1180   -126.5114     59.5128
          2    -131.0969    577.0095     97.2892        -131.0969    586.3569     97.2892
          3      69.9297     99.5757    712.9756          70.1378     99.5757    722.0496
          (     644.6807    335.9326     -0.8541 ) (     653.8415    335.9261     -0.8550 )
   26     1     648.4309   -123.4771     62.0839         657.4921   -123.4771     62.3427
          2    -127.2490    573.7286     93.7474        -127.2490    583.0759     93.7474
          3      68.1471     92.5046    722.4684          68.3552     92.5046    731.5424
          (     648.2093    332.4609     -0.8418 ) (     657.3701    332.4954     -0.8420 )
   27     1     650.0641   -114.0400     54.9890         659.1253   -114.0400     55.2478
          2    -121.1826    576.0935     92.6749        -121.1826    585.4408     92.6749
          3      62.6673     92.9109    713.2478          62.8753     92.9109    722.3218
          (     646.4685    315.0900     -0.8370 ) (     655.6293    315.0872     -0.8376 )
   28     1     709.6210      4.9295   -136.3332         718.6821      4.9295   -136.0744
          2       3.1268    758.4707     -0.2742           3.1268    767.8181     -0.2742
          3    -121.5879     -2.1675    520.1381        -121.3799     -2.1675    529.2121
          (     662.7433    321.0307     -0.8854 ) (     671.9041    320.6731     -0.8878 )
   29     1     545.5047    187.7434   -139.7137         554.5658    187.7434   -139.4549
          2     131.4835    534.8126    -77.5668         131.4835    544.1599    -77.5668
          3    -124.8947   -106.7060    421.9859        -124.6866   -106.7060    431.0599
          (     500.7677    435.5296      0.7432 ) (     509.9286    435.2782      0.7437 )
   30     1     543.0269    -25.8151     78.5364         552.0881    -25.8151     78.7952
          2     -67.3126    472.2312    -10.6993         -67.3126    481.5785    -10.6993
          3      75.3544     -8.0434    625.5214          75.5625     -8.0434    634.5954
          (     546.9265    232.4491      0.3509 ) (     556.0873    232.5227      0.3530 )
   31     1     546.9598    -27.8654     78.3476         556.0210    -27.8654     78.6064
          2     -67.8439    471.4308    -10.9722         -67.8439    480.7782    -10.9722
          3      73.5085     -8.7081    626.8042          73.7165     -8.7081    635.8782
          (     548.3983    234.1226      0.3260 ) (     557.5591    234.1856      0.3283 )
   32     1     558.2052    188.3744   -136.3790         567.2664    188.3744   -136.1202
          2     132.8034    537.3515    -81.2669         132.8034    546.6988    -81.2669
          3    -117.0232   -103.6675    441.6043        -116.8152   -103.6675    450.6783
          (     512.3870    421.3691      0.8168 ) (     521.5478    421.1080      0.8174 )
   33     1    3477.4414     -2.2391     11.1099        3486.5026     -2.2391     11.3687
          2      -3.2358   3489.6983      0.9098          -3.2358   3499.0456      0.9098
          3      10.7457      1.0622   3528.0149          10.9538      1.0622   3537.0889
          (    3498.3848     55.6489      0.4388 ) (    3507.5457     55.8347      0.4280 )
   34     1    3479.3932     -1.7565     17.6886        3488.4544     -1.7565     17.9474
          2      -1.4313   3487.0154      2.2459          -1.4313   3496.3627      2.2459
          3      17.6707      2.0900   3538.4229          17.8788      2.0900   3547.4969
          (    3501.6105     69.2077      0.6197 ) (    3510.7713     69.4505      0.6098 )
   35     1    3477.4414      2.2391     11.1099        3486.5026      2.2391     11.3687
          2       3.2358   3489.6983     -0.9098           3.2358   3499.0456     -0.9098
          3      10.7457     -1.0622   3528.0149          10.9538     -1.0622   3537.0889
          (    3498.3848     55.6489      0.4388 ) (    3507.5457     55.8347      0.4280 )
   36     1    3479.3932      1.7565     17.6886        3488.4544      1.7565     17.9474
          2       1.4313   3487.0154     -2.2459           1.4313   3496.3627     -2.2459
          3      17.6707     -2.0900   3538.4229          17.8788     -2.0900   3547.4969
          (    3501.6105     69.2077      0.6197 ) (    3510.7713     69.4505      0.6098 )
   37     1    3481.3214      1.2471     16.6939        3490.3826      1.2471     16.9527
          2       0.0732   3489.8744     -0.8661           0.0732   3499.2217     -0.8661
          3      15.9714     -0.2070   3539.4940          16.1795     -0.2070   3548.5680
          (    3503.5633     66.7653      0.6131 ) (    3512.7241     67.0049      0.6026 )
   38     1    3478.1850      0.8748     17.2070        3487.2461      0.8748     17.4658
          2       1.4555   3484.4256     -1.1728           1.4555   3493.7729     -1.1728
          3      16.8022     -1.8085   3537.8465          17.0102     -1.8085   3546.9205
          (    3500.1523     68.9046      0.6766 ) (    3509.3132     69.1415      0.6665 )
   39     1    3478.1850     -0.8748     17.2070        3487.2461     -0.8748     17.4658
          2      -1.4555   3484.4256      1.1728          -1.4555   3493.7729      1.1728
          3      16.8022      1.8085   3537.8465          17.0102      1.8085   3546.9205
          (    3500.1523     68.9046      0.6766 ) (    3509.3132     69.1415      0.6665 )
   40     1    3481.3214     -1.2471     16.6939        3490.3826     -1.2471     16.9527
          2      -0.0732   3489.8744      0.8661          -0.0732   3499.2217      0.8661
          3      15.9714      0.2070   3539.4940          16.1795      0.2070   3548.5680
          (    3503.5633     66.7653      0.6131 ) (    3512.7241     67.0049      0.6026 )
   41     1    1277.9642      0.0000    -56.5422        1287.0254      0.0000    -56.2835
          2       0.0000   1453.6647      0.0000           0.0000   1463.0120      0.0000
          3    -119.7065      0.0000   1103.3037        -119.4985      0.0000   1112.3777
          (    1278.3109    387.0972     -0.2820 ) (    1287.4717    387.2067     -0.2799 )
   42     1    1264.5490      0.0000    -45.9929        1273.6101      0.0000    -45.7341
          2       0.0000   1452.9340      0.0000           0.0000   1462.2813      0.0000
          3    -118.5339      0.0000   1111.0508        -118.3259      0.0000   1120.1248
          (    1276.1779    377.6405     -0.1917 ) (    1285.3387    377.7453     -0.1895 )
```

The susceptibility's mean is -611.2. For a cell of 1252.4 Å³ that is -0.810×10⁻⁶ by volume, so the sample's own field adds −(8π/3) × (-0.810) = 6.79 ppm. Atom 1's tensor without that term has the diagonal 646.05, 561.88, 710.82, whose mean is 639.58. With the term, and averaged over like atoms, Cl1 has 646.37 ppm. Like atoms differ by at most 0.00 ppm before they are averaged.

| Site | σ₁₁ | σ₂₂ | σ₃₃ | Isotropic |
| --- | --- | --- | --- | --- |
| Cl1 | 420.6 | 749.6 | 768.9 | 646.4 |
| Cl2 | 450.2 | 734.6 | 780.5 | 655.1 |
| Cl3 | 454.3 | 769.8 | 783.9 | 669.3 |
| Cl4 | 435.3 | 739.5 | 761.5 | 645.5 |
| Cl5 | 441.9 | 721.8 | 753.0 | 638.9 |
| Cl6 | 366.0 | 404.4 | 787.1 | 519.2 |
| Cl7 | 343.9 | 399.6 | 779.2 | 507.6 |
| Cl8 | 451.1 | 526.4 | 683.6 | 553.7 |
| Cl9 | 450.9 | 529.6 | 685.1 | 555.2 |
| Cl10 | 442.1 | 748.3 | 774.6 | 655.0 |
| Cl11 | 435.6 | 747.2 | 771.6 | 651.5 |
| Cl12 | 461.7 | 764.4 | 782.5 | 669.5 |
| Cl13 | 451.7 | 741.2 | 766.8 | 653.3 |
| Cl14 | 453.1 | 733.9 | 760.4 | 649.1 |
| Cl15 | 441.8 | 749.9 | 774.0 | 655.2 |
| Cl16 | 461.5 | 760.6 | 775.6 | 665.9 |
| In1 | 3481.3 | 3497.2 | 3537.1 | 3505.2 |
| In2 | 3480.8 | 3494.2 | 3550.2 | 3508.4 |
| In3 | 3483.6 | 3496.9 | 3550.6 | 3510.4 |
| In4 | 3480.1 | 3491.5 | 3549.2 | 3506.9 |
| Te1 | 1073.4 | 1321.3 | 1460.6 | 1285.1 |
| Te2 | 1082.2 | 1306.9 | 1459.9 | 1283.0 |

| Site | Atoms | Isotropic shielding (ppm) | Span (ppm) | Skew |
| --- | --- | --- | --- | --- |
| Cl1 | 2 | 620.0 ± 26.4 | 352.9 ± 4.5 | -0.78 |
| Cl2 | 2 | 628.0 ± 27.1 | 331.9 ± 1.6 | -0.67 |
| Cl3 | 2 | 632.5 ± 36.8 | 347.3 ± 17.6 | -0.67 |
| Cl4 | 2 | 620.2 ± 25.3 | 335.3 ± 9.1 | -0.76 |
| Cl5 | 2 | 614.0 ± 24.9 | 317.6 ± 6.4 | -0.74 |
| Cl6 | 2 | 522.4 ± 3.2 | 408.4 ± 12.7 | +0.79 |
| Cl7 | 2 | 516.5 ± 9.0 | 408.0 ± 27.3 | +0.77 |
| Cl8 | 2 | 554.5 ± 0.8 | 227.2 ± 5.3 | +0.29 |
| Cl9 | 2 | 557.8 ± 2.6 | 229.3 ± 4.9 | +0.28 |
| Cl10 | 2 | 626.0 ± 29.0 | 335.2 ± 2.7 | -0.76 |
| Cl11 | 2 | 626.3 ± 25.1 | 343.5 ± 7.5 | -0.74 |
| Cl12 | 2 | 627.2 ± 42.3 | 335.0 ± 14.3 | -0.72 |
| Cl13 | 2 | 626.3 ± 27.0 | 322.6 ± 7.5 | -0.74 |
| Cl14 | 2 | 611.7 ± 37.4 | 318.2 ± 10.8 | -0.74 |
| Cl15 | 2 | 626.4 ± 28.8 | 336.7 ± 4.6 | -0.74 |
| Cl16 | 2 | 625.3 ± 40.6 | 329.2 ± 15.1 | -0.69 |
| In1 | 2 | 3477.2 ± 28.0 | 49.1 ± 6.7 | -0.75 |
| In2 | 2 | 3477.2 ± 31.2 | 48.2 ± 21.2 | -0.79 |
| In3 | 2 | 3477.8 ± 32.6 | 48.9 ± 18.0 | -0.83 |
| In4 | 2 | 3476.2 ± 30.7 | 47.0 ± 22.1 | -0.82 |
| Te1 | 1 | 1289.2 ± 4.1 | 385.9 ± 1.3 | -0.37 |
| Te2 | 1 | 1289.7 ± 6.7 | 382.9 ± 5.1 | -0.33 |

### InCl3, a competing phase

Within 0.02 Å its space group is C2/m, and its cell of 8 atoms has these vectors in Å, which fix x, y and z: a₁ = (-2.0872, 0.0000, 5.9102); a₂ = (3.2033, -5.5421, 0.0000); a₃ = (3.2033, 5.5421, 0.0000). Each atom's number in VASP's tables for this cell (a supercell has its own), its site and its fractional coordinates are:

```
  1 Cl1   0.74225 0.92867 0.57888
  2 Cl1   0.25775 0.07133 0.42112
  3 Cl1   0.25775 0.42112 0.07133
  4 Cl1   0.74225 0.57888 0.92867
  5 Cl2   0.74584 0.22718 0.22719
  6 Cl2   0.25416 0.77282 0.77282
  7 In1   0.50000 0.83358 0.16642
  8 In1   0.50000 0.16642 0.83358
```

| Site | Atoms in the cell | Neighbours (within 1.2 times either atom's nearest, as they are or scaled by covalent radii, with no atom but hydrogen between; a cation among anions lists only those) |
| --- | --- | --- |
| Cl1 | 4 | 2 In at 2.53 Å |
| Cl2 | 2 | 2 In at 2.53 Å |
| In1 | 2 | 6 Cl at 2.53 Å |

The main mesh makes the crystal repeat after at least 31.3 Å, with 150 k-points. On it r²SCAN-L's least direct gap is 4.03 eV. VASP's susceptibility, in 10⁻⁶ cm³ per mole of cells, and its tensors, in ppm, are:

```
Approximate magnetic susceptibility, vGv (10^-6 cm^3/mole)
     1       -120.787403          0.000000          0.930692
     2          0.000000       -120.989505          0.000000
     3          0.904370          0.000000       -120.915897

CSA tensor (J. Mason, Solid State Nucl. Magn. Reson. 2, 285 (1993))
  for chemical shielding  (including the isotropic core contribution)
  BDIR labels direction of applied magnetic field (i.e. B0)
  For BDIR==1, B0 along x-axis, etc.
  Induced field listed along cartesian directions for each BDIR
 ------------------------------------------------------------------------------------------
                 EXCLUDING G=0 CONTRIBUTION              INCLUDING G=0 CONTRIBUTION
 ------------------------------------------------------------------------------------------
  ion  BDIR            X           Y           Z                X           Y           Z
          (   iso_shield        span        skew ) (   iso_shield        span        skew )
 ------------------------------------------------------------------------------------------
    1     1     681.3646    105.2093    -65.9940         691.9369    105.2093    -66.0173
          2     104.2974    562.4591    118.0033         104.2974    573.0421    118.0033
          3     -68.3433    119.9996    605.0190         -68.3784    119.9996    615.5775
          (     616.2809    335.2973     -0.7429 ) (     626.8522    335.3113     -0.7429 )
    2     1     681.3646    105.2093    -65.9940         691.9369    105.2093    -66.0173
          2     104.2974    562.4591    118.0033         104.2974    573.0421    118.0033
          3     -68.3433    119.9996    605.0190         -68.3784    119.9996    615.5775
          (     616.2809    335.2973     -0.7429 ) (     626.8522    335.3113     -0.7429 )
    3     1     681.3646   -105.2093    -65.9940         691.9369   -105.2093    -66.0173
          2    -104.2974    562.4591   -118.0033        -104.2974    573.0421   -118.0033
          3     -68.3433   -119.9996    605.0190         -68.3784   -119.9996    615.5775
          (     616.2809    335.2973     -0.7429 ) (     626.8522    335.3113     -0.7429 )
    4     1     681.3646   -105.2093    -65.9940         691.9369   -105.2093    -66.0173
          2    -104.2974    562.4591   -118.0033        -104.2974    573.0421   -118.0033
          3     -68.3433   -119.9996    605.0190         -68.3784   -119.9996    615.5775
          (     616.2809    335.2973     -0.7429 ) (     626.8522    335.3113     -0.7429 )
    5     1     501.6930      0.0000    129.8145         512.2652      0.0000    129.7913
          2      -0.0000    745.9428      0.0000          -0.0000    756.5258      0.0000
          3     134.3707     -0.0000    608.8442         134.3356     -0.0000    619.4027
          (     618.8266    333.2182     -0.7111 ) (     629.3979    333.2062     -0.7108 )
    6     1     501.6930      0.0000    129.8145         512.2652      0.0000    129.7913
          2      -0.0000    745.9428      0.0000          -0.0000    756.5258      0.0000
          3     134.3707     -0.0000    608.8442         134.3356     -0.0000    619.4027
          (     618.8266    333.2182     -0.7111 ) (     629.3979    333.2062     -0.7108 )
    7     1    3482.6424      0.0000      0.2585        3493.2147      0.0000      0.2353
          2       0.0000   3483.2771     -0.0000           0.0000   3493.8601     -0.0000
          3       0.1778      0.0000   3439.0518           0.1427      0.0000   3449.6103
          (    3468.3238     44.2263     -0.9714 ) (    3478.8950     44.2505     -0.9709 )
    8     1    3482.6424      0.0000      0.2585        3493.2147      0.0000      0.2353
          2       0.0000   3483.2771     -0.0000           0.0000   3493.8601     -0.0000
          3       0.1778      0.0000   3439.0518           0.1427      0.0000   3449.6103
          (    3468.3238     44.2263     -0.9714 ) (    3478.8950     44.2505     -0.9709 )
```

The susceptibility's mean is -120.9. For a cell of 209.9 Å³ that is -0.957×10⁻⁶ by volume, so the sample's own field adds −(8π/3) × (-0.957) = 8.01 ppm. Atom 1's tensor without that term has the diagonal 681.36, 562.46, 605.02, whose mean is 616.28. With the term, and averaged over like atoms, Cl1 has 624.30 ppm. Like atoms differ by at most 0.00 ppm before they are averaged.

| Site | σ₁₁ | σ₂₂ | σ₃₃ | Isotropic |
| --- | --- | --- | --- | --- |
| Cl1 | 415.1 | 707.4 | 750.4 | 624.3 |
| Cl2 | 420.8 | 705.8 | 754.0 | 626.8 |
| In1 | 3447.1 | 3490.7 | 3491.3 | 3476.3 |

The coarser mesh makes the crystal repeat after at least 22.2 Å, with 64 k-points. On it r²SCAN-L's least direct gap is 4.13 eV. VASP's susceptibility, in 10⁻⁶ cm³ per mole of cells, and its tensors, in ppm, are:

```
Approximate magnetic susceptibility, vGv (10^-6 cm^3/mole)
     1       -119.996528          0.000000          1.333422
     2          0.000000       -120.866632         -0.000000
     3          1.368144         -0.000000       -119.907273

CSA tensor (J. Mason, Solid State Nucl. Magn. Reson. 2, 285 (1993))
  for chemical shielding  (including the isotropic core contribution)
  BDIR labels direction of applied magnetic field (i.e. B0)
  For BDIR==1, B0 along x-axis, etc.
  Induced field listed along cartesian directions for each BDIR
 ------------------------------------------------------------------------------------------
                 EXCLUDING G=0 CONTRIBUTION              INCLUDING G=0 CONTRIBUTION
 ------------------------------------------------------------------------------------------
  ion  BDIR            X           Y           Z                X           Y           Z
          (   iso_shield        span        skew ) (   iso_shield        span        skew )
 ------------------------------------------------------------------------------------------
    1     1     682.0988    105.1622    -65.7103         692.5894    105.1622    -65.7699
          2     104.2484    562.4417    118.0030         104.2484    573.0070    118.0030
          3     -67.9960    119.9748    605.9718         -68.0686    119.9748    616.4267
          (     616.8375    335.1965     -0.7431 ) (     627.3410    335.2171     -0.7431 )
    2     1     682.0988    105.1622    -65.7103         692.5894    105.1622    -65.7699
          2     104.2484    562.4417    118.0030         104.2484    573.0070    118.0030
          3     -67.9960    119.9748    605.9718         -68.0686    119.9748    616.4267
          (     616.8375    335.1965     -0.7431 ) (     627.3410    335.2171     -0.7431 )
    3     1     682.0988   -105.1622    -65.7103         692.5894   -105.1622    -65.7699
          2    -104.2484    562.4417   -118.0030        -104.2484    573.0070   -118.0030
          3     -67.9960   -119.9748    605.9718         -68.0686   -119.9748    616.4267
          (     616.8375    335.1965     -0.7431 ) (     627.3410    335.2171     -0.7431 )
    4     1     682.0988   -105.1622    -65.7103         692.5894   -105.1622    -65.7699
          2    -104.2484    562.4417   -118.0030        -104.2484    573.0070   -118.0030
          3     -67.9960   -119.9748    605.9718         -68.0686   -119.9748    616.4267
          (     616.8375    335.1965     -0.7431 ) (     627.3410    335.2171     -0.7431 )
    5     1     502.5139      0.0000    130.0670         513.0045      0.0000    130.0074
          2       0.0000    746.0035     -0.0000           0.0000    756.5687     -0.0000
          3     134.8000     -0.0000    609.9756         134.7273     -0.0000    620.4305
          (     619.4976    332.6770     -0.7184 ) (     630.0012    332.7015     -0.7175 )
    6     1     502.5139      0.0000    130.0670         513.0045      0.0000    130.0074
          2       0.0000    746.0035     -0.0000           0.0000    756.5687     -0.0000
          3     134.8000     -0.0000    609.9756         134.7273     -0.0000    620.4305
          (     619.4976    332.6770     -0.7184 ) (     630.0012    332.7015     -0.7175 )
    7     1    3483.1788      0.0000      0.1174        3493.6694      0.0000      0.0578
          2       0.0000   3483.3596     -0.0000           0.0000   3493.9248     -0.0000
          3      -0.0443     -0.0000   3439.6763          -0.1170     -0.0000   3450.1311
          (    3468.7382     43.6834     -0.9917 ) (    3479.2418     43.7937     -0.9883 )
    8     1    3483.1788      0.0000      0.1174        3493.6694      0.0000      0.0578
          2       0.0000   3483.3596     -0.0000           0.0000   3493.9248     -0.0000
          3      -0.0443     -0.0000   3439.6763          -0.1170     -0.0000   3450.1311
          (    3468.7382     43.6834     -0.9917 ) (    3479.2418     43.7937     -0.9883 )
```

The susceptibility's mean is -120.3. For a cell of 209.9 Å³ that is -0.952×10⁻⁶ by volume, so the sample's own field adds −(8π/3) × (-0.952) = 7.97 ppm. Atom 1's tensor without that term has the diagonal 682.10, 562.44, 605.97, whose mean is 616.84. With the term, and averaged over like atoms, Cl1 has 624.81 ppm. Like atoms differ by at most 0.00 ppm before they are averaged.

| Site | σ₁₁ | σ₂₂ | σ₃₃ | Isotropic |
| --- | --- | --- | --- | --- |
| Cl1 | 415.7 | 707.9 | 750.9 | 624.8 |
| Cl2 | 421.4 | 707.0 | 754.0 | 627.5 |
| In1 | 3447.6 | 3491.1 | 3491.4 | 3476.7 |

| Site | Atoms | Isotropic shielding (ppm) | Span (ppm) | Skew |
| --- | --- | --- | --- | --- |
| Cl1 | 4 | 624.3 ± 0.5 | 335.3 ± 0.1 | -0.74 |
| Cl2 | 2 | 626.8 ± 0.6 | 333.2 ± 0.5 | -0.71 |
| In1 | 2 | 3476.3 ± 0.4 | 44.2 ± 0.5 | -0.97 |

### TeCl4, a competing phase

Within 0.02 Å its space group is C2/c, and its cell of 40 atoms has these vectors in Å, which fix x, y and z: a₁ = (8.3795, -5.1938, 0.0000); a₂ = (8.3795, 5.1938, 0.0000); a₃ = (1.6264, -5.1938, 13.3713). Each atom's number in VASP's tables for this cell (a supercell has its own), its site and its fractional coordinates are:

```
  1 Cl1   0.10900 0.01102 0.88046
  2 Cl2   0.30167 0.38004 0.55483
  3 Cl3   0.07028 0.88404 0.31250
  4 Cl4   0.48261 0.25501 0.75576
  5 Cl2   0.32521 0.85650 0.05483
  6 Cl1   0.36943 0.01054 0.61954
  7 Cl5   0.87071 0.50625 0.62353
  8 Cl1   0.63057 0.98946 0.38046
  9 Cl6   0.75945 0.73472 0.00960
 10 Cl7   0.43928 0.60955 0.68222
 11 Cl5   0.38272 0.49424 0.12353
 12 Cl6   0.22512 0.76905 0.50960
 13 Cl7   0.57268 0.87850 0.81778
 14 Cl1   0.89100 0.98898 0.11954
 15 Cl7   0.42732 0.12150 0.18222
 16 Cl3   0.07154 0.38278 0.81250
 17 Cl7   0.56073 0.39045 0.31778
 18 Cl8   0.81389 0.85366 0.55832
 19 Cl8   0.79533 0.37221 0.05832
 20 Cl4   0.99924 0.23838 0.25576
 21 Cl6   0.77488 0.23095 0.49040
 22 Cl8   0.20467 0.62779 0.94168
 23 Cl2   0.67479 0.14350 0.94517
 24 Cl3   0.92846 0.61722 0.18750
 25 Cl3   0.92972 0.11596 0.68750
 26 Cl2   0.69833 0.61996 0.44517
 27 Cl5   0.12929 0.49375 0.37647
 28 Cl4   0.00076 0.76162 0.74424
 29 Cl5   0.61728 0.50576 0.87647
 30 Cl4   0.51739 0.74499 0.24424
 31 Cl6   0.24055 0.26528 0.99040
 32 Cl8   0.18611 0.14634 0.44168
 33 Te1   0.15451 0.87984 0.67918
 34 Te2   0.66019 0.72992 0.60760
 35 Te2   0.37768 0.73221 0.89240
 36 Te2   0.62232 0.26779 0.10760
 37 Te1   0.70067 0.83368 0.17918
 38 Te2   0.33981 0.27008 0.39240
 39 Te1   0.29934 0.16632 0.82082
 40 Te1   0.84550 0.12016 0.32082
```

| Site | Atoms in the cell | Neighbours (within 1.2 times either atom's nearest, as they are or scaled by covalent radii, with no atom but hydrogen between; a cation among anions lists only those) |
| --- | --- | --- |
| Cl1 | 4 | 3 Te at 2.89–2.91 Å |
| Cl2 | 4 | 1 Te at 2.34 Å |
| Cl3 | 4 | 1 Te at 2.36 Å |
| Cl4 | 4 | 1 Te at 2.35 Å |
| Cl5 | 4 | 1 Te at 2.35 Å |
| Cl6 | 4 | 1 Te at 2.35 Å |
| Cl7 | 4 | 3 Te at 2.90–2.94 Å |
| Cl8 | 4 | 1 Te at 2.34 Å |
| Te1 | 4 | 3 Cl at 2.35–2.36 Å; 3 Cl at 2.89–2.91 Å |
| Te2 | 4 | 3 Cl at 2.34–2.35 Å; 3 Cl at 2.91–2.94 Å |

The main mesh makes the crystal repeat after at least 20.8 Å, with 16 k-points. On it r²SCAN-L's least direct gap is 3.14 eV. VASP's susceptibility, in 10⁻⁶ cm³ per mole of cells, and its tensors, in ppm, are:

```
Approximate magnetic susceptibility, vGv (10^-6 cm^3/mole)
     1       -580.189443          0.000000          0.637794
     2          0.000000       -578.713392          0.000000
     3          0.442785          0.000000       -582.495827

CSA tensor (J. Mason, Solid State Nucl. Magn. Reson. 2, 285 (1993))
  for chemical shielding  (including the isotropic core contribution)
  BDIR labels direction of applied magnetic field (i.e. B0)
  For BDIR==1, B0 along x-axis, etc.
  Induced field listed along cartesian directions for each BDIR
 ------------------------------------------------------------------------------------------
                 EXCLUDING G=0 CONTRIBUTION              INCLUDING G=0 CONTRIBUTION
 ------------------------------------------------------------------------------------------
  ion  BDIR            X           Y           Z                X           Y           Z
          (   iso_shield        span        skew ) (   iso_shield        span        skew )
 ------------------------------------------------------------------------------------------
    1     1     612.2975     11.9304     13.0649         622.1781     11.9304     13.0549
          2      11.1744    615.7880    -25.1603          11.1744    625.6756    -25.1603
          3      14.9333    -23.8292    598.2276          14.9228    -23.8292    608.1383
          (     608.7710     60.4531     -0.5793 ) (     618.6640     60.4433     -0.5786 )
    2     1     440.6374     29.2028    141.3958         450.5180     29.2028    141.3858
          2      10.0955    367.7035    -51.5757          10.0955    377.5911    -51.5757
          3     121.3814    -23.8018    663.7527         121.3709    -23.8018    673.6635
          (     490.6979    387.9215      0.6464 ) (     500.5908    387.9281      0.6464 )
    3     1     368.4884     59.4753    -18.0753         378.3691     59.4753    -18.0852
          2      33.2129    744.2459     27.2213          33.2129    754.1335     27.2213
          3     -23.2733     29.9460    407.3521         -23.2838     29.9460    417.2629
          (     506.6955    399.7052      0.6797 ) (     516.5885    399.7144      0.6796 )
    4     1     665.9661    -32.6301   -120.2877         675.8468    -32.6301   -120.2977
          2     -54.1328    404.5856     -7.5857         -54.1328    414.4731     -7.5857
          3    -147.1844    -21.1447    442.9861        -147.1949    -21.1447    452.8968
          (     504.5126    374.1507      0.6478 ) (     514.4056    374.1517      0.6478 )
    5     1     440.6374    -29.2028    141.3958         450.5180    -29.2028    141.3858
          2     -10.0955    367.7035     51.5757         -10.0955    377.5911     51.5757
          3     121.3814     23.8018    663.7527         121.3709     23.8018    673.6635
          (     490.6979    387.9215      0.6464 ) (     500.5908    387.9281      0.6464 )
    6     1     612.2975    -11.9304     13.0649         622.1781    -11.9304     13.0549
          2     -11.1744    615.7880     25.1603         -11.1744    625.6756     25.1603
          3      14.9333     23.8292    598.2276          14.9228     23.8292    608.1383
          (     608.7710     60.4531     -0.5793 ) (     618.6640     60.4433     -0.5786 )
    7     1     408.7088     32.2043     23.8844         418.5894     32.2043     23.8745
          2      12.3812    730.1915    -29.5712          12.3812    740.0790    -29.5712
          3      23.0438    -72.6482    379.4834          23.0334    -72.6482    389.3941
          (     506.1279    380.3977      0.6661 ) (     516.0209    380.3739      0.6663 )
    8     1     612.2975    -11.9304     13.0649         622.1781    -11.9304     13.0549
          2     -11.1744    615.7880     25.1603         -11.1744    625.6756     25.1603
          3      14.9333     23.8292    598.2276          14.9228     23.8292    608.1383
          (     608.7710     60.4531     -0.5793 ) (     618.6640     60.4433     -0.5786 )
    9     1     398.4015    -32.6385     55.7136         408.2821    -32.6385     55.7037
          2     -42.6240    402.5911    -23.3519         -42.6240    412.4787    -23.3519
          3      85.4353    -11.2249    715.8669          85.4248    -11.2249    725.7776
          (     505.6198    374.8910      0.6346 ) (     515.5128    374.9103      0.6346 )
   10     1     610.3679    -25.4718    -19.5491         620.2485    -25.4718    -19.5590
          2     -29.7760    598.9769    -10.4147         -29.7760    608.8644    -10.4147
          3     -14.6826    -14.8594    625.0121         -14.6931    -14.8594    634.9228
          (     611.4523     68.8715     -0.7118 ) (     621.3453     68.8917     -0.7115 )
   11     1     408.7088    -32.2043     23.8844         418.5894    -32.2043     23.8745
          2     -12.3812    730.1915     29.5712         -12.3812    740.0790     29.5712
          3      23.0438     72.6482    379.4834          23.0334     72.6482    389.3941
          (     506.1279    380.3977      0.6661 ) (     516.0209    380.3739      0.6663 )
   12     1     398.4015     32.6385     55.7136         408.2821     32.6385     55.7037
          2      42.6240    402.5911     23.3519          42.6240    412.4787     23.3519
          3      85.4353     11.2249    715.8669          85.4248     11.2249    725.7776
          (     505.6198    374.8910      0.6346 ) (     515.5128    374.9103      0.6346 )
   13     1     610.3679     25.4718    -19.5491         620.2485     25.4718    -19.5590
          2      29.7760    598.9769     10.4147          29.7760    608.8644     10.4147
          3     -14.6826     14.8594    625.0121         -14.6931     14.8594    634.9228
          (     611.4523     68.8715     -0.7118 ) (     621.3453     68.8917     -0.7115 )
   14     1     612.2975     11.9304     13.0649         622.1781     11.9304     13.0549
          2      11.1744    615.7880    -25.1603          11.1744    625.6756    -25.1603
          3      14.9333    -23.8292    598.2276          14.9228    -23.8292    608.1383
          (     608.7710     60.4531     -0.5793 ) (     618.6640     60.4433     -0.5786 )
   15     1     610.3679     25.4718    -19.5491         620.2485     25.4718    -19.5590
          2      29.7760    598.9769     10.4147          29.7760    608.8644     10.4147
          3     -14.6826     14.8594    625.0121         -14.6931     14.8594    634.9228
          (     611.4523     68.8715     -0.7118 ) (     621.3453     68.8917     -0.7115 )
   16     1     368.4884    -59.4753    -18.0753         378.3691    -59.4753    -18.0852
          2     -33.2129    744.2459    -27.2213         -33.2129    754.1335    -27.2213
          3     -23.2733    -29.9460    407.3521         -23.2838    -29.9460    417.2629
          (     506.6955    399.7052      0.6797 ) (     516.5885    399.7144      0.6796 )
   17     1     610.3679    -25.4718    -19.5491         620.2485    -25.4718    -19.5590
          2     -29.7760    598.9769    -10.4147         -29.7760    608.8644    -10.4147
          3     -14.6826    -14.8594    625.0121         -14.6931    -14.8594    634.9228
          (     611.4523     68.8715     -0.7118 ) (     621.3453     68.8917     -0.7115 )
   18     1     700.3700      1.2261    -86.1169         710.2507      1.2261    -86.1268
          2      33.5381    378.2860    -40.9848          33.5381    388.1736    -40.9848
          3     -65.5769    -39.4055    401.8512         -65.5874    -39.4055    411.7619
          (     493.5024    375.7380      0.6260 ) (     503.3954    375.7289      0.6260 )
   19     1     700.3700     -1.2261    -86.1169         710.2507     -1.2261    -86.1268
          2     -33.5381    378.2860     40.9848         -33.5381    388.1736     40.9848
          3     -65.5769     39.4055    401.8512         -65.5874     39.4055    411.7619
          (     493.5024    375.7380      0.6260 ) (     503.3954    375.7289      0.6260 )
   20     1     665.9661     32.6301   -120.2877         675.8468     32.6301   -120.2977
          2      54.1328    404.5856      7.5857          54.1328    414.4731      7.5857
          3    -147.1844     21.1447    442.9861        -147.1949     21.1447    452.8968
          (     504.5126    374.1507      0.6478 ) (     514.4056    374.1517      0.6478 )
   21     1     398.4015     32.6385     55.7136         408.2821     32.6385     55.7037
          2      42.6240    402.5911     23.3519          42.6240    412.4787     23.3519
          3      85.4353     11.2249    715.8669          85.4248     11.2249    725.7776
          (     505.6198    374.8910      0.6346 ) (     515.5128    374.9103      0.6346 )
   22     1     700.3700     -1.2261    -86.1169         710.2507     -1.2261    -86.1268
          2     -33.5381    378.2860     40.9848         -33.5381    388.1736     40.9848
          3     -65.5769     39.4055    401.8512         -65.5874     39.4055    411.7619
          (     493.5024    375.7380      0.6260 ) (     503.3954    375.7289      0.6260 )
   23     1     440.6374    -29.2028    141.3958         450.5180    -29.2028    141.3858
          2     -10.0955    367.7035     51.5757         -10.0955    377.5911     51.5757
          3     121.3814     23.8018    663.7527         121.3709     23.8018    673.6635
          (     490.6979    387.9215      0.6464 ) (     500.5908    387.9281      0.6464 )
   24     1     368.4884    -59.4753    -18.0753         378.3691    -59.4753    -18.0852
          2     -33.2129    744.2459    -27.2213         -33.2129    754.1335    -27.2213
          3     -23.2733    -29.9460    407.3521         -23.2838    -29.9460    417.2629
          (     506.6955    399.7052      0.6797 ) (     516.5885    399.7144      0.6796 )
   25     1     368.4884     59.4753    -18.0753         378.3691     59.4753    -18.0852
          2      33.2129    744.2459     27.2213          33.2129    754.1335     27.2213
          3     -23.2733     29.9460    407.3521         -23.2838     29.9460    417.2629
          (     506.6955    399.7052      0.6797 ) (     516.5885    399.7144      0.6796 )
   26     1     440.6374     29.2028    141.3958         450.5180     29.2028    141.3858
          2      10.0955    367.7035    -51.5757          10.0955    377.5911    -51.5757
          3     121.3814    -23.8018    663.7527         121.3709    -23.8018    673.6635
          (     490.6979    387.9215      0.6464 ) (     500.5908    387.9281      0.6464 )
   27     1     408.7088     32.2043     23.8844         418.5894     32.2043     23.8745
          2      12.3812    730.1915    -29.5712          12.3812    740.0790    -29.5712
          3      23.0438    -72.6482    379.4834          23.0334    -72.6482    389.3941
          (     506.1279    380.3977      0.6661 ) (     516.0209    380.3739      0.6663 )
   28     1     665.9661     32.6301   -120.2877         675.8468     32.6301   -120.2977
          2      54.1328    404.5856      7.5857          54.1328    414.4731      7.5857
          3    -147.1844     21.1447    442.9861        -147.1949     21.1447    452.8968
          (     504.5126    374.1507      0.6478 ) (     514.4056    374.1517      0.6478 )
   29     1     408.7088    -32.2043     23.8844         418.5894    -32.2043     23.8745
          2     -12.3812    730.1915     29.5712         -12.3812    740.0790     29.5712
          3      23.0438     72.6482    379.4834          23.0334     72.6482    389.3941
          (     506.1279    380.3977      0.6661 ) (     516.0209    380.3739      0.6663 )
   30     1     665.9661    -32.6301   -120.2877         675.8468    -32.6301   -120.2977
          2     -54.1328    404.5856     -7.5857         -54.1328    414.4731     -7.5857
          3    -147.1844    -21.1447    442.9861        -147.1949    -21.1447    452.8968
          (     504.5126    374.1507      0.6478 ) (     514.4056    374.1517      0.6478 )
   31     1     398.4015    -32.6385     55.7136         408.2821    -32.6385     55.7037
          2     -42.6240    402.5911    -23.3519         -42.6240    412.4787    -23.3519
          3      85.4353    -11.2249    715.8669          85.4248    -11.2249    725.7776
          (     505.6198    374.8910      0.6346 ) (     515.5128    374.9103      0.6346 )
   32     1     700.3700      1.2261    -86.1169         710.2507      1.2261    -86.1268
          2      33.5381    378.2860    -40.9848          33.5381    388.1736    -40.9848
          3     -65.5769    -39.4055    401.8512         -65.5874    -39.4055    411.7619
          (     493.5024    375.7380      0.6260 ) (     503.3954    375.7289      0.6260 )
   33     1    1239.2903    -98.1610     78.6744        1249.1709    -98.1610     78.6645
          2     -99.9194   1171.5849    -44.1050         -99.9194   1181.4725    -44.1050
          3      65.3680    -41.1827   1119.0008          65.3575    -41.1827   1128.9115
          (    1176.6253    256.5324      0.8539 ) (    1186.5183    256.5015      0.8541 )
   34     1    1160.8022    -53.2098    -63.5403        1170.6828    -53.2098    -63.5503
          2     -53.5813   1220.6072    105.3265         -53.5813   1230.4948    105.3265
          3     -60.0337    113.1750   1273.7992         -60.0441    113.1750   1283.7099
          (    1218.4028    259.5602      0.9397 ) (    1228.2958    259.5792      0.9396 )
   35     1    1160.8022     53.2098    -63.5403        1170.6828     53.2098    -63.5503
          2      53.5813   1220.6072   -105.3265          53.5813   1230.4948   -105.3265
          3     -60.0337   -113.1750   1273.7992         -60.0441   -113.1750   1283.7099
          (    1218.4028    259.5602      0.9397 ) (    1228.2958    259.5792      0.9396 )
   36     1    1160.8022     53.2098    -63.5403        1170.6828     53.2098    -63.5503
          2      53.5813   1220.6072   -105.3265          53.5813   1230.4948   -105.3265
          3     -60.0337   -113.1750   1273.7992         -60.0441   -113.1750   1283.7099
          (    1218.4028    259.5602      0.9397 ) (    1228.2958    259.5792      0.9396 )
   37     1    1239.2903     98.1610     78.6744        1249.1709     98.1610     78.6645
          2      99.9194   1171.5849     44.1050          99.9194   1181.4725     44.1050
          3      65.3680     41.1827   1119.0008          65.3575     41.1827   1128.9115
          (    1176.6253    256.5324      0.8539 ) (    1186.5183    256.5015      0.8541 )
   38     1    1160.8022    -53.2098    -63.5403        1170.6828    -53.2098    -63.5503
          2     -53.5813   1220.6072    105.3265         -53.5813   1230.4948    105.3265
          3     -60.0337    113.1750   1273.7992         -60.0441    113.1750   1283.7099
          (    1218.4028    259.5602      0.9397 ) (    1228.2958    259.5792      0.9396 )
   39     1    1239.2903     98.1610     78.6744        1249.1709     98.1610     78.6645
          2      99.9194   1171.5849     44.1050          99.9194   1181.4725     44.1050
          3      65.3680     41.1827   1119.0008          65.3575     41.1827   1128.9115
          (    1176.6253    256.5324      0.8539 ) (    1186.5183    256.5015      0.8541 )
   40     1    1239.2903    -98.1610     78.6744        1249.1709    -98.1610     78.6645
          2     -99.9194   1171.5849    -44.1050         -99.9194   1181.4725    -44.1050
          3      65.3680    -41.1827   1119.0008          65.3575    -41.1827   1128.9115
          (    1176.6253    256.5324      0.8539 ) (    1186.5183    256.5015      0.8541 )
```

The susceptibility's mean is -580.5. For a cell of 1163.9 Å³ that is -0.828×10⁻⁶ by volume, so the sample's own field adds −(8π/3) × (-0.828) = 6.94 ppm. Atom 1's tensor without that term has the diagonal 612.30, 615.79, 598.23, whose mean is 608.77. With the term, and averaged over like atoms, Cl1 has 615.71 ppm. Like atoms differ by at most 0.00 ppm before they are averaged.

| Site | σ₁₁ | σ₂₂ | σ₃₃ | Isotropic |
| --- | --- | --- | --- | --- |
| Cl1 | 579.7 | 627.4 | 640.1 | 615.7 |
| Cl2 | 345.5 | 414.0 | 733.4 | 497.6 |
| Cl3 | 359.1 | 423.1 | 758.7 | 513.6 |
| Cl4 | 364.8 | 430.7 | 738.9 | 511.5 |
| Cl5 | 365.1 | 428.6 | 745.5 | 513.1 |
| Cl6 | 364.8 | 433.2 | 739.7 | 512.6 |
| Cl7 | 575.8 | 634.7 | 644.7 | 618.4 |
| Cl8 | 351.8 | 422.0 | 727.5 | 500.4 |
| Te1 | 1091.8 | 1110.5 | 1348.3 | 1183.6 |
| Te2 | 1136.2 | 1144.0 | 1395.8 | 1225.3 |

The coarser mesh makes the crystal repeat after at least 15 Å, with 4 k-points. On it r²SCAN-L's least direct gap is 3.20 eV. VASP's susceptibility, in 10⁻⁶ cm³ per mole of cells, and its tensors, in ppm, are:

```
Approximate magnetic susceptibility, vGv (10^-6 cm^3/mole)
     1       -572.157757          0.000000          0.458237
     2          0.000000       -517.843219          0.000000
     3         -0.243594          0.000000       -576.958102

CSA tensor (J. Mason, Solid State Nucl. Magn. Reson. 2, 285 (1993))
  for chemical shielding  (including the isotropic core contribution)
  BDIR labels direction of applied magnetic field (i.e. B0)
  For BDIR==1, B0 along x-axis, etc.
  Induced field listed along cartesian directions for each BDIR
 ------------------------------------------------------------------------------------------
                 EXCLUDING G=0 CONTRIBUTION              INCLUDING G=0 CONTRIBUTION
 ------------------------------------------------------------------------------------------
  ion  BDIR            X           Y           Z                X           Y           Z
          (   iso_shield        span        skew ) (   iso_shield        span        skew )
 ------------------------------------------------------------------------------------------
    1     1     613.8436     14.8647     13.8952         623.6148     14.8647     13.8881
          2       5.1186    662.7031    -25.6408           5.1186    671.6652    -25.6408
          3      14.4274    -27.5276    595.7549          14.4278    -27.5276    605.5867
          (     624.1005     93.8267      0.0878 ) (     633.6222     93.1462      0.0802 )
    2     1     445.6571     28.2650    144.2325         455.4283     28.2650    144.2255
          2       6.0047    379.8450    -50.3669           6.0047    388.8071    -50.3669
          3     122.0249    -22.1544    664.9920         122.0253    -22.1544    674.8238
          (     496.8313    380.2516      0.6741 ) (     506.3531    380.7231      0.6741 )
    3     1     372.7922     61.7009    -16.2129         382.5634     61.7009    -16.2200
          2      37.1303    749.6893     26.2840          37.1303    758.6515     26.2840
          3     -20.0967     30.1960    408.9468         -20.0963     30.1960    418.7787
          (     510.4761    400.8483      0.7044 ) (     519.9979    400.0657      0.7035 )
    4     1     664.0322    -31.8866   -117.0713         673.8034    -31.8866   -117.0784
          2     -53.3695    426.9862     -4.8820         -53.3695    435.9484     -4.8820
          3    -143.8571    -20.3544    450.8188        -143.8567    -20.3544    460.6507
          (     513.9457    357.5745      0.6180 ) (     523.4675    357.7454      0.6205 )
    5     1     445.6571    -28.2650    144.2325         455.4283    -28.2650    144.2255
          2      -6.0047    379.8450     50.3669          -6.0047    388.8071     50.3669
          3     122.0249     22.1544    664.9920         122.0253     22.1544    674.8238
          (     496.8313    380.2516      0.6741 ) (     506.3531    380.7231      0.6741 )
    6     1     613.8436    -14.8647     13.8952         623.6148    -14.8647     13.8881
          2      -5.1186    662.7031     25.6408          -5.1186    671.6652     25.6408
          3      14.4274     27.5276    595.7549          14.4278     27.5276    605.5867
          (     624.1005     93.8267      0.0878 ) (     633.6222     93.1462      0.0802 )
    7     1     410.5249     32.4998     23.9930         420.2961     32.4998     23.9859
          2      11.0157    734.1796    -28.2668          11.0157    743.1418    -28.2668
          3      21.8526    -73.6359    379.1732          21.8530    -73.6359    389.0051
          (     507.9592    383.4215      0.6682 ) (     517.4810    382.5986      0.6676 )
    8     1     613.8436    -14.8647     13.8952         623.6148    -14.8647     13.8881
          2      -5.1186    662.7031     25.6408          -5.1186    671.6652     25.6408
          3      14.4274     27.5276    595.7549          14.4278     27.5276    605.5867
          (     624.1005     93.8267      0.0878 ) (     633.6222     93.1462      0.0802 )
    9     1     400.6653    -32.9156     59.7382         410.4365    -32.9156     59.7311
          2     -39.5712    420.6199    -26.3138         -39.5712    429.5821    -26.3138
          3      91.3240    -13.5702    718.5384          91.3244    -13.5702    728.3702
          (     513.2745    372.4145      0.6200 ) (     522.7963    372.6689      0.6223 )
   10     1     610.9030    -23.2517    -17.0944         620.6742    -23.2517    -17.1015
          2     -32.4735    696.8047    -13.2377         -32.4735    705.7668    -13.2377
          3      -4.1093    -17.0590    630.9468          -4.1089    -17.0590    640.7786
          (     646.2182    110.4634      0.2931 ) (     655.7399    109.7961      0.2866 )
   11     1     410.5249    -32.4998     23.9930         420.2961    -32.4998     23.9859
          2     -11.0157    734.1796     28.2668         -11.0157    743.1418     28.2668
          3      21.8526     73.6359    379.1732          21.8530     73.6359    389.0051
          (     507.9592    383.4215      0.6682 ) (     517.4810    382.5986      0.6676 )
   12     1     400.6653     32.9156     59.7382         410.4365     32.9156     59.7311
          2      39.5712    420.6199     26.3138          39.5712    429.5821     26.3138
          3      91.3240     13.5702    718.5384          91.3244     13.5702    728.3702
          (     513.2745    372.4145      0.6200 ) (     522.7963    372.6689      0.6223 )
   13     1     610.9030     23.2517    -17.0944         620.6742     23.2517    -17.1015
          2      32.4735    696.8047     13.2377          32.4735    705.7668     13.2377
          3      -4.1093     17.0590    630.9468          -4.1089     17.0590    640.7786
          (     646.2182    110.4634      0.2931 ) (     655.7399    109.7961      0.2866 )
   14     1     613.8436     14.8647     13.8952         623.6148     14.8647     13.8881
          2       5.1186    662.7031    -25.6408           5.1186    671.6652    -25.6408
          3      14.4274    -27.5276    595.7549          14.4278    -27.5276    605.5867
          (     624.1005     93.8267      0.0878 ) (     633.6222     93.1462      0.0802 )
   15     1     610.9030     23.2517    -17.0944         620.6742     23.2517    -17.1015
          2      32.4735    696.8047     13.2377          32.4735    705.7668     13.2377
          3      -4.1093     17.0590    630.9468          -4.1089     17.0590    640.7786
          (     646.2182    110.4634      0.2931 ) (     655.7399    109.7961      0.2866 )
   16     1     372.7922    -61.7009    -16.2129         382.5634    -61.7009    -16.2200
          2     -37.1303    749.6893    -26.2840         -37.1303    758.6515    -26.2840
          3     -20.0967    -30.1960    408.9468         -20.0963    -30.1960    418.7787
          (     510.4761    400.8483      0.7044 ) (     519.9979    400.0657      0.7035 )
   17     1     610.9030    -23.2517    -17.0944         620.6742    -23.2517    -17.1015
          2     -32.4735    696.8047    -13.2377         -32.4735    705.7668    -13.2377
          3      -4.1093    -17.0590    630.9468          -4.1089    -17.0590    640.7786
          (     646.2182    110.4634      0.2931 ) (     655.7399    109.7961      0.2866 )
   18     1     704.6330      2.2525    -84.7875         714.4042      2.2525    -84.7946
          2      36.9925    383.4327    -44.5417          36.9925    392.3949    -44.5417
          3     -63.8306    -40.8522    402.1203         -63.8302    -40.8522    411.9521
          (     496.7287    378.5089      0.6083 ) (     506.2504    378.9055      0.6085 )
   19     1     704.6330     -2.2525    -84.7875         714.4042     -2.2525    -84.7946
          2     -36.9925    383.4327     44.5417         -36.9925    392.3949     44.5417
          3     -63.8306     40.8522    402.1203         -63.8302     40.8522    411.9521
          (     496.7287    378.5089      0.6083 ) (     506.2504    378.9055      0.6085 )
   20     1     664.0322     31.8866   -117.0713         673.8034     31.8866   -117.0784
          2      53.3695    426.9862      4.8820          53.3695    435.9484      4.8820
          3    -143.8571     20.3544    450.8188        -143.8567     20.3544    460.6507
          (     513.9457    357.5745      0.6180 ) (     523.4675    357.7454      0.6205 )
   21     1     400.6653     32.9156     59.7382         410.4365     32.9156     59.7311
          2      39.5712    420.6199     26.3138          39.5712    429.5821     26.3138
          3      91.3240     13.5702    718.5384          91.3244     13.5702    728.3702
          (     513.2745    372.4145      0.6200 ) (     522.7963    372.6689      0.6223 )
   22     1     704.6330     -2.2525    -84.7875         714.4042     -2.2525    -84.7946
          2     -36.9925    383.4327     44.5417         -36.9925    392.3949     44.5417
          3     -63.8306     40.8522    402.1203         -63.8302     40.8522    411.9521
          (     496.7287    378.5089      0.6083 ) (     506.2504    378.9055      0.6085 )
   23     1     445.6571    -28.2650    144.2325         455.4283    -28.2650    144.2255
          2      -6.0047    379.8450     50.3669          -6.0047    388.8071     50.3669
          3     122.0249     22.1544    664.9920         122.0253     22.1544    674.8238
          (     496.8313    380.2516      0.6741 ) (     506.3531    380.7231      0.6741 )
   24     1     372.7922    -61.7009    -16.2129         382.5634    -61.7009    -16.2200
          2     -37.1303    749.6893    -26.2840         -37.1303    758.6515    -26.2840
          3     -20.0967    -30.1960    408.9468         -20.0963    -30.1960    418.7787
          (     510.4761    400.8483      0.7044 ) (     519.9979    400.0657      0.7035 )
   25     1     372.7922     61.7009    -16.2129         382.5634     61.7009    -16.2200
          2      37.1303    749.6893     26.2840          37.1303    758.6515     26.2840
          3     -20.0967     30.1960    408.9468         -20.0963     30.1960    418.7787
          (     510.4761    400.8483      0.7044 ) (     519.9979    400.0657      0.7035 )
   26     1     445.6571     28.2650    144.2325         455.4283     28.2650    144.2255
          2       6.0047    379.8450    -50.3669           6.0047    388.8071    -50.3669
          3     122.0249    -22.1544    664.9920         122.0253    -22.1544    674.8238
          (     496.8313    380.2516      0.6741 ) (     506.3531    380.7231      0.6741 )
   27     1     410.5249     32.4998     23.9930         420.2961     32.4998     23.9859
          2      11.0157    734.1796    -28.2668          11.0157    743.1418    -28.2668
          3      21.8526    -73.6359    379.1732          21.8530    -73.6359    389.0051
          (     507.9592    383.4215      0.6682 ) (     517.4810    382.5986      0.6676 )
   28     1     664.0322     31.8866   -117.0713         673.8034     31.8866   -117.0784
          2      53.3695    426.9862      4.8820          53.3695    435.9484      4.8820
          3    -143.8571     20.3544    450.8188        -143.8567     20.3544    460.6507
          (     513.9457    357.5745      0.6180 ) (     523.4675    357.7454      0.6205 )
   29     1     410.5249    -32.4998     23.9930         420.2961    -32.4998     23.9859
          2     -11.0157    734.1796     28.2668         -11.0157    743.1418     28.2668
          3      21.8526     73.6359    379.1732          21.8530     73.6359    389.0051
          (     507.9592    383.4215      0.6682 ) (     517.4810    382.5986      0.6676 )
   30     1     664.0322    -31.8866   -117.0713         673.8034    -31.8866   -117.0784
          2     -53.3695    426.9862     -4.8820         -53.3695    435.9484     -4.8820
          3    -143.8571    -20.3544    450.8188        -143.8567    -20.3544    460.6507
          (     513.9457    357.5745      0.6180 ) (     523.4675    357.7454      0.6205 )
   31     1     400.6653    -32.9156     59.7382         410.4365    -32.9156     59.7311
          2     -39.5712    420.6199    -26.3138         -39.5712    429.5821    -26.3138
          3      91.3240    -13.5702    718.5384          91.3244    -13.5702    728.3702
          (     513.2745    372.4145      0.6200 ) (     522.7963    372.6689      0.6223 )
   32     1     704.6330      2.2525    -84.7875         714.4042      2.2525    -84.7946
          2      36.9925    383.4327    -44.5417          36.9925    392.3949    -44.5417
          3     -63.8306    -40.8522    402.1203         -63.8302    -40.8522    411.9521
          (     496.7287    378.5089      0.6083 ) (     506.2504    378.9055      0.6085 )
   33     1    1240.4990   -100.1378     80.2045        1250.2702   -100.1378     80.1974
          2    -104.5135   1171.3078    -43.1836        -104.5135   1180.2700    -43.1836
          3      67.3513    -42.1698   1122.1694          67.3516    -42.1698   1132.0013
          (    1177.9921    260.8690      0.8663 ) (    1187.5138    260.6564      0.8700 )
   34     1    1161.3457    -52.7714    -66.2992        1171.1169    -52.7714    -66.3063
          2     -54.8519   1223.5079    106.8157         -54.8519   1232.4701    106.8157
          3     -63.3253    113.1869   1274.4858         -63.3249    113.1869   1284.3176
          (    1219.7798    262.4021      0.9514 ) (    1229.3015    262.3111      0.9529 )
   35     1    1161.3457     52.7714    -66.2992        1171.1169     52.7714    -66.3063
          2      54.8519   1223.5079   -106.8157          54.8519   1232.4701   -106.8157
          3     -63.3253   -113.1869   1274.4858         -63.3249   -113.1869   1284.3176
          (    1219.7798    262.4021      0.9514 ) (    1229.3015    262.3111      0.9529 )
   36     1    1161.3457     52.7714    -66.2992        1171.1169     52.7714    -66.3063
          2      54.8519   1223.5079   -106.8157          54.8519   1232.4701   -106.8157
          3     -63.3253   -113.1869   1274.4858         -63.3249   -113.1869   1284.3176
          (    1219.7798    262.4021      0.9514 ) (    1229.3015    262.3111      0.9529 )
   37     1    1240.4990    100.1378     80.2045        1250.2702    100.1378     80.1974
          2     104.5135   1171.3078     43.1836         104.5135   1180.2700     43.1836
          3      67.3513     42.1698   1122.1694          67.3516     42.1698   1132.0013
          (    1177.9921    260.8690      0.8663 ) (    1187.5138    260.6564      0.8700 )
   38     1    1161.3457    -52.7714    -66.2992        1171.1169    -52.7714    -66.3063
          2     -54.8519   1223.5079    106.8157         -54.8519   1232.4701    106.8157
          3     -63.3253    113.1869   1274.4858         -63.3249    113.1869   1284.3176
          (    1219.7798    262.4021      0.9514 ) (    1229.3015    262.3111      0.9529 )
   39     1    1240.4990    100.1378     80.2045        1250.2702    100.1378     80.1974
          2     104.5135   1171.3078     43.1836         104.5135   1180.2700     43.1836
          3      67.3513     42.1698   1122.1694          67.3516     42.1698   1132.0013
          (    1177.9921    260.8690      0.8663 ) (    1187.5138    260.6564      0.8700 )
   40     1    1240.4990   -100.1378     80.2045        1250.2702   -100.1378     80.1974
          2    -104.5135   1171.3078    -43.1836        -104.5135   1180.2700    -43.1836
          3      67.3513    -42.1698   1122.1694          67.3516    -42.1698   1132.0013
          (    1177.9921    260.8690      0.8663 ) (    1187.5138    260.6564      0.8700 )
```

The susceptibility's mean is -555.7. For a cell of 1163.9 Å³ that is -0.793×10⁻⁶ by volume, so the sample's own field adds −(8π/3) × (-0.793) = 6.64 ppm. Atom 1's tensor without that term has the diagonal 613.84, 662.70, 595.75, whose mean is 624.10. With the term, and averaged over like atoms, Cl1 has 630.74 ppm. Like atoms differ by at most 0.00 ppm before they are averaged.

| Site | σ₁₁ | σ₂₂ | σ₃₃ | Isotropic |
| --- | --- | --- | --- | --- |
| Cl1 | 585.4 | 628.2 | 678.7 | 630.7 |
| Cl2 | 355.9 | 417.9 | 736.6 | 503.5 |
| Cl3 | 363.9 | 423.2 | 764.2 | 517.1 |
| Cl4 | 378.7 | 446.7 | 736.4 | 520.6 |
| Cl5 | 365.8 | 429.4 | 748.6 | 514.6 |
| Cl6 | 372.2 | 442.7 | 744.9 | 519.9 |
| Cl7 | 603.2 | 642.3 | 713.1 | 652.9 |
| Cl8 | 352.4 | 426.5 | 731.2 | 503.4 |
| Te1 | 1092.1 | 1109.1 | 1352.8 | 1184.6 |
| Te2 | 1136.9 | 1143.1 | 1399.2 | 1226.4 |

| Site | Atoms | Isotropic shielding (ppm) | Span (ppm) | Skew |
| --- | --- | --- | --- | --- |
| Cl1 | 4 | 615.7 ± 15.0 | 60.4 ± 32.8 | -0.58 |
| Cl2 | 4 | 497.6 ± 5.8 | 387.9 ± 7.3 | +0.65 |
| Cl3 | 4 | 513.6 ± 3.5 | 399.7 ± 0.5 | +0.68 |
| Cl4 | 4 | 511.5 ± 9.1 | 374.2 ± 16.4 | +0.65 |
| Cl5 | 4 | 513.1 ± 1.5 | 380.4 ± 2.4 | +0.67 |
| Cl6 | 4 | 512.6 ± 7.4 | 374.9 ± 2.3 | +0.63 |
| Cl7 | 4 | 618.4 ± 34.5 | 68.9 ± 41.0 | -0.71 |
| Cl8 | 4 | 500.4 ± 2.9 | 375.7 ± 3.1 | +0.63 |
| Te1 | 4 | 1183.6 ± 1.1 | 256.5 ± 4.2 | +0.85 |
| Te2 | 4 | 1225.3 ± 1.1 | 259.6 ± 2.8 | +0.94 |

### Shifts

Cl's mean shielding in InCl3 is 625.1 ppm, so Cl1 has a shift of 625.1 − (620.0) = +5.2 ppm. The others follow in the same way.

| Element | Reference | Its mean shielding (ppm) |
| --- | --- | --- |
| Cl | InCl3 | 625.1 |
| In | InCl3 | 3476.3 |
| Te | TeCl4 | 1204.5 |

| Phase | Site | Reference | Shift (ppm) |
| --- | --- | --- | --- |
| S8 | Cl1 | InCl3 | +5.2 ± 25.8 |
| S8 | Cl2 | InCl3 | -2.9 ± 26.6 |
| S8 | Cl3 | InCl3 | -7.4 ± 36.3 |
| S8 | Cl4 | InCl3 | +4.9 ± 24.7 |
| S8 | Cl5 | InCl3 | +11.1 ± 24.3 |
| S8 | Cl6 | InCl3 | +102.8 ± 3.8 |
| S8 | Cl7 | InCl3 | +108.6 ± 9.5 |
| S8 | Cl8 | InCl3 | +70.6 ± 1.3 |
| S8 | Cl9 | InCl3 | +67.4 ± 3.1 |
| S8 | Cl10 | InCl3 | -0.9 ± 28.4 |
| S8 | Cl11 | InCl3 | -1.2 ± 24.6 |
| S8 | Cl12 | InCl3 | -2.1 ± 41.8 |
| S8 | Cl13 | InCl3 | -1.2 ± 26.4 |
| S8 | Cl14 | InCl3 | +13.4 ± 36.9 |
| S8 | Cl15 | InCl3 | -1.3 ± 28.3 |
| S8 | Cl16 | InCl3 | -0.1 ± 40.1 |
| InCl3 | Cl1 | InCl3 | +0.8 ± <0.1 |
| InCl3 | Cl2 | InCl3 | -1.7 ± 0.1 |
| TeCl4 | Cl1 | InCl3 | +9.4 ± 14.5 |
| TeCl4 | Cl2 | InCl3 | +127.5 ± 5.3 |
| TeCl4 | Cl3 | InCl3 | +111.5 ± 2.9 |
| TeCl4 | Cl4 | InCl3 | +113.7 ± 8.6 |
| TeCl4 | Cl5 | InCl3 | +112.1 ± 1.0 |
| TeCl4 | Cl6 | InCl3 | +112.6 ± 6.8 |
| TeCl4 | Cl7 | InCl3 | +6.8 ± 33.9 |
| TeCl4 | Cl8 | InCl3 | +124.7 ± 2.4 |
| S8 | In1 | InCl3 | -0.9 ± 27.6 |
| S8 | In2 | InCl3 | -0.8 ± 30.9 |
| S8 | In3 | InCl3 | -1.4 ± 32.2 |
| S8 | In4 | InCl3 | +0.1 ± 30.4 |
| S8 | Te1 | TeCl4 | -84.7 ± 5.2 |
| S8 | Te2 | TeCl4 | -85.3 ± 7.8 |
| TeCl4 | Te1 | TeCl4 | +20.9 ± <0.1 |
| TeCl4 | Te2 | TeCl4 | -20.9 ± <0.1 |

### Pictures

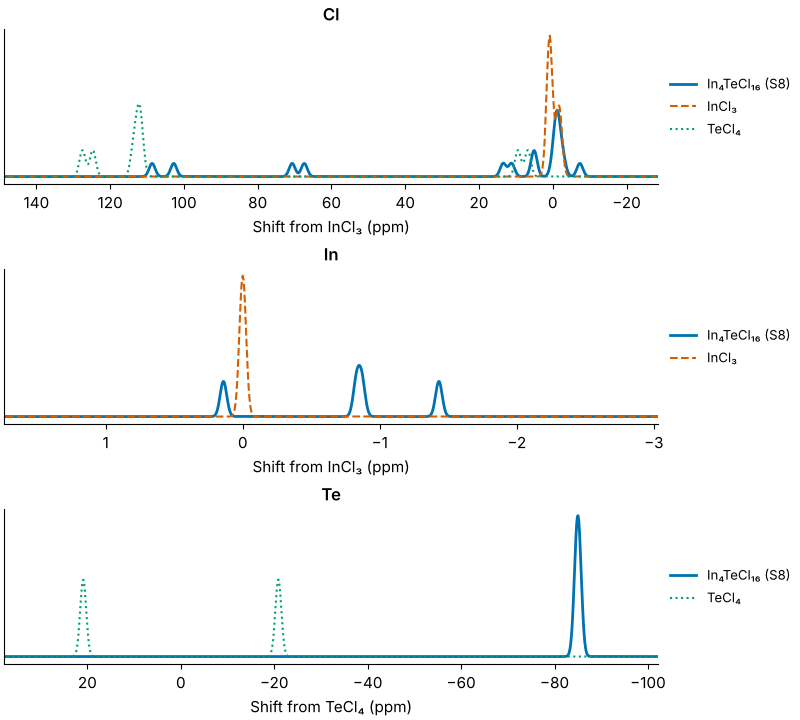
The isotropic NMR lines of In4TeCl16 (S8) and of its competing phases, as fast spinning would leave them, in r²SCAN-L. Areas follow the numbers of atoms. The widths are only for drawing, and quadrupolar shifts and broadening are left out.

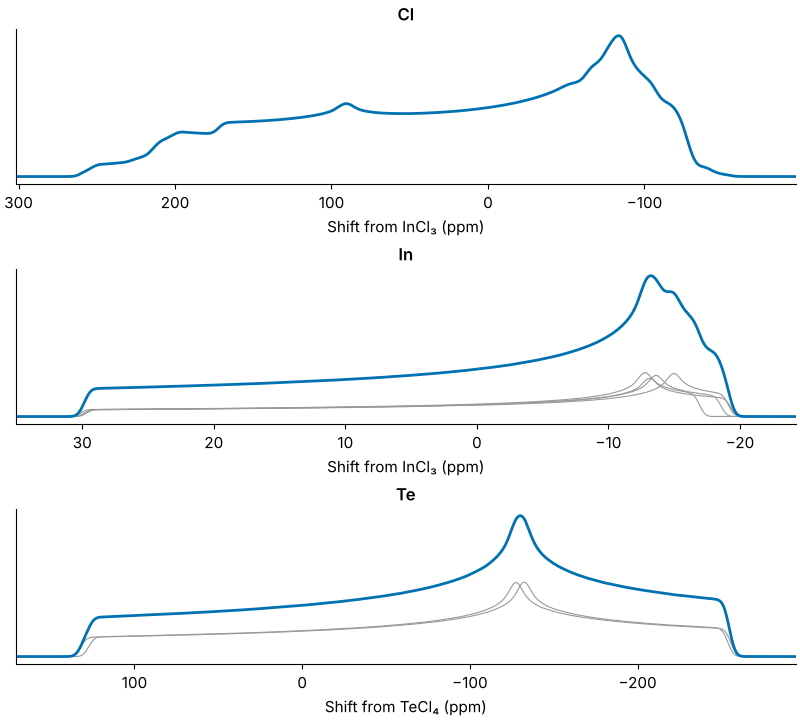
The lines of a powder of In4TeCl16 (S8) at rest, from the shieldings' anisotropy alone. Thick lines are the sums, and thin ones single sites. Quadrupolar and dipolar broadening are left out.


Each is the whole time from the start to the converged result. Like runs can differ several times over from one machine to another.

```
```

## Core-level photoemission of In4TeCl16, polymorph S8

A core electron's binding energy is the cost of taking it out, and has two parts. The first is the depth of its level in the ground state, which follows the electrostatic potential at the atom. The second is the energy that the other electrons gain as they screen the hole. The second's change between crystals can outweigh the first's, so both are calculated. What the hole adds to the depth is E(hole) − E(ground) + the level in that supercell + the images' correction, or in a metal less the Fermi level in place of that correction. Softer PAW files move the zero of all levels, so a supercell's level differs from that in the crystal's own cell.

The depths come from the crystal's own cell, in r²SCAN at a cutoff of 500 eV, on the structure that r²SCAN+rVV10 relaxed. They are repeated in LAK, a meta-GGA of another design, for an error bar. A level includes exchange and correlation, and feels the potential over its own shell, so its shifts differ from shell to shell, and from those of the electrostatic potential at the core. The holes are made one at a time in supercells, in the same functional at 450 eV with the atoms held, and with softer PAW files for the atoms that only screen. They are made on sites that are picked to differ in depth and in neighbours, and each other site takes the screening of the one that is most like it in both.

Every energy with a hole holds a constant of that atom's PAW file, so the sums below aren't binding energies, and only their differences between crystals or sites have meaning. Each crystal's energies are counted from its own valence top, or from its Fermi level if it has no gap. A spectrometer counts from the Fermi level, whose place in a gap depends on the sample, so a measurement would shift all of one insulator's lines together, and their spacings are the safer test. Spin–orbit partners, multiplets and satellites aren't calculated.

Polymorph S8 has the space group C2 and 42 atoms in its cell.

For reference, InCl3 and TeCl4 are relaxed in the same way and put through the same calculation. They made up the lowest mixture of competing phases at 0 K in the learned potential of the structure search. DFT may favour another mixture, so a sample that split could hold other phases, with other spectra.

### In4TeCl16, polymorph S8

Within 0.02 Å its space group is C2, and its cell of 42 atoms has these vectors in Å, which fix x, y and z: a₁ = (0.4825, 0.0000, -6.4153); a₂ = (0.0000, -11.0292, 0.0000); a₃ = (-17.6994, 5.5146, -0.0209). Each atom's number in VASP's tables for this cell (a supercell has its own), its site and its fractional coordinates are:

```
  1 Cl1   0.21478 0.76258 0.24995
  2 Cl2   0.71413 0.61455 0.24893
  3 Cl3   0.82074 0.18702 0.75095
  4 Cl1   0.78522 0.51264 0.75006
  5 Cl4   0.20786 0.11347 0.25235
  6 Cl5   0.70609 0.26851 0.25381
  7 Cl5   0.29391 0.01470 0.74619
  8 Cl4   0.79214 0.86112 0.74765
  9 Cl6   0.85935 0.68673 0.07909
 10 Cl7   0.63980 0.11383 0.92111
 11 Cl8   0.16393 0.95112 0.91452
 12 Cl9   0.33544 0.84871 0.08572
 13 Cl10  0.11028 0.78116 0.58477
 14 Cl11  0.60370 0.28029 0.58796
 15 Cl12  0.42062 0.01946 0.41511
 16 Cl13  0.89561 0.84543 0.41257
 17 Cl3   0.17926 0.43607 0.24905
 18 Cl14  0.68499 0.94133 0.25144
 19 Cl15  0.38901 0.34629 0.41496
 20 Cl16  0.92241 0.52284 0.41475
 21 Cl15  0.61099 0.93133 0.58504
 22 Cl16  0.07759 0.10809 0.58525
 23 Cl14  0.31501 0.68989 0.74856
 24 Cl2   0.28587 0.36562 0.75107
 25 Cl11  0.39630 0.69233 0.41204
 26 Cl10  0.88972 0.19639 0.41523
 27 Cl13  0.10439 0.43286 0.58743
 28 Cl12  0.57938 0.60435 0.58489
 29 Cl7   0.36020 0.19271 0.07889
 30 Cl8   0.83607 0.03660 0.08548
 31 Cl9   0.66456 0.76299 0.91428
 32 Cl6   0.14065 0.60764 0.92091
 33 In1   0.05395 0.64610 0.33130
 34 In2   0.55398 0.81254 0.33187
 35 In1   0.94605 0.31480 0.66870
 36 In2   0.44602 0.48067 0.66813
 37 In3   0.54894 0.14769 0.33379
 38 In4   0.04894 0.31274 0.33328
 39 In4   0.95106 0.97946 0.66672
 40 In3   0.45106 0.81390 0.66621
 41 Te1   0.00000 0.79074 0.00000
 42 Te2   0.50000 0.00926 0.00000
```

(This table is printed above, under “NMR shieldings of In4TeCl16, polymorph S8”.)

The ground state in r²SCAN, on a 4×2×2 mesh, where the highest filled level is at -0.4943 and the lowest empty one at 2.8553 eV. Its core levels, by atom, are:

```
       N       E                     dE             d eps       ncg     rms          rms(c)
DAV:  10    -0.475879359395E+03   -0.37385E-06   -0.10142E-05  2984   0.852E-02
   1 F= -.47587936E+03 E0= -.47587936E+03  d E =-.922902E-16

the core state eigenenergies are
   1-  1s  -2777.3457  2s   -255.3741  2p   -194.2642
   2-  1s  -2777.3499  2s   -255.3769  2p   -194.2671
   3-  1s  -2777.3515  2s   -255.3787  2p   -194.2689
   4-  1s  -2777.3457  2s   -255.3740  2p   -194.2641
   5-  1s  -2777.3405  2s   -255.3677  2p   -194.2579
   6-  1s  -2777.3174  2s   -255.3489  2p   -194.2388
   7-  1s  -2777.3173  2s   -255.3489  2p   -194.2387
   8-  1s  -2777.3404  2s   -255.3676  2p   -194.2578
   9-  1s  -2777.6326  2s   -255.6332  2p   -194.5259
  10-  1s  -2777.6475  2s   -255.6485  2p   -194.5412
  11-  1s  -2777.2113  2s   -255.2181  2p   -194.1104
  12-  1s  -2777.2023  2s   -255.2088  2p   -194.1011
  13-  1s  -2777.3275  2s   -255.3585  2p   -194.2484
  14-  1s  -2777.3460  2s   -255.3759  2p   -194.2659
  15-  1s  -2777.3422  2s   -255.3702  2p   -194.2603
  16-  1s  -2777.3486  2s   -255.3790  2p   -194.2689
  17-  1s  -2777.3515  2s   -255.3787  2p   -194.2689
  18-  1s  -2777.3432  2s   -255.3720  2p   -194.2621
  19-  1s  -2777.3454  2s   -255.3761  2p   -194.2660
  20-  1s  -2777.3445  2s   -255.3734  2p   -194.2635
  21-  1s  -2777.3453  2s   -255.3760  2p   -194.2659
  22-  1s  -2777.3445  2s   -255.3734  2p   -194.2635
  23-  1s  -2777.3432  2s   -255.3720  2p   -194.2621
  24-  1s  -2777.3499  2s   -255.3769  2p   -194.2671
  25-  1s  -2777.3460  2s   -255.3759  2p   -194.2659
  26-  1s  -2777.3275  2s   -255.3585  2p   -194.2484
  27-  1s  -2777.3486  2s   -255.3789  2p   -194.2689
  28-  1s  -2777.3422  2s   -255.3702  2p   -194.2603
  29-  1s  -2777.6475  2s   -255.6485  2p   -194.5412
  30-  1s  -2777.2113  2s   -255.2181  2p   -194.1104
  31-  1s  -2777.2023  2s   -255.2088  2p   -194.1011
  32-  1s  -2777.6326  2s   -255.6332  2p   -194.5259
  33-  1s -27858.6468  2s  -4191.9020  2p  -3768.0643  3s   -802.4578  3p   -662.4321
       3d   -445.0672  4s   -122.2270  4p    -80.0288
  34-  1s -27858.6406  2s  -4191.8959  2p  -3768.0583  3s   -802.4521  3p   -662.4264
       3d   -445.0615  4s   -122.2218  4p    -80.0237
  35-  1s -27858.6468  2s  -4191.9020  2p  -3768.0643  3s   -802.4578  3p   -662.4321
       3d   -445.0672  4s   -122.2270  4p    -80.0288
  36-  1s -27858.6406  2s  -4191.8959  2p  -3768.0583  3s   -802.4521  3p   -662.4264
       3d   -445.0615  4s   -122.2218  4p    -80.0237
  37-  1s -27858.6344  2s  -4191.8898  2p  -3768.0522  3s   -802.4459  3p   -662.4202
       3d   -445.0553  4s   -122.2156  4p    -80.0175
  38-  1s -27858.6351  2s  -4191.8904  2p  -3768.0528  3s   -802.4462  3p   -662.4205
       3d   -445.0557  4s   -122.2154  4p    -80.0173
  39-  1s -27858.6351  2s  -4191.8904  2p  -3768.0528  3s   -802.4462  3p   -662.4205
       3d   -445.0557  4s   -122.2154  4p    -80.0173
  40-  1s -27858.6344  2s  -4191.8898  2p  -3768.0521  3s   -802.4459  3p   -662.4202
       3d   -445.0553  4s   -122.2156  4p    -80.0175
  41-  1s -31743.0590  2s  -4892.3304  2p  -4397.9653  3s   -982.9195  3p   -821.0202
       3d   -576.4092  4s   -169.9911  4p   -119.2651  4d    -44.6388
  42-  1s -31743.0963  2s  -4892.3668  2p  -4398.0018  3s   -982.9544  3p   -821.0552
       3d   -576.4444  4s   -170.0235  4p   -119.2972  4d    -44.6699
```

The ground state in LAK, on a 4×2×2 mesh, where the highest filled level is at -0.4508 and the lowest empty one at 3.0708 eV. Its core levels, by atom, are:

```
       N       E                     dE             d eps       ncg     rms          rms(c)
DAV:  16     0.259244185036E+03    0.58597E-06   -0.47500E-06  2520   0.329E-02
   1 F= 0.25924419E+03 E0= 0.25924419E+03  d E =-.544709E-24

the core state eigenenergies are
   1-  1s  -2782.1694  2s   -258.0445  2p   -196.7841
   2-  1s  -2782.1731  2s   -258.0466  2p   -196.7863
   3-  1s  -2782.1765  2s   -258.0499  2p   -196.7896
   4-  1s  -2782.1694  2s   -258.0445  2p   -196.7841
   5-  1s  -2782.1685  2s   -258.0418  2p   -196.7815
   6-  1s  -2782.1434  2s   -258.0208  2p   -196.7602
   7-  1s  -2782.1433  2s   -258.0207  2p   -196.7601
   8-  1s  -2782.1683  2s   -258.0415  2p   -196.7813
   9-  1s  -2782.4886  2s   -258.3328  2p   -197.0744
  10-  1s  -2782.5025  2s   -258.3471  2p   -197.0887
  11-  1s  -2782.0408  2s   -257.8954  2p   -196.6365
  12-  1s  -2782.0301  2s   -257.8846  2p   -196.6257
  13-  1s  -2782.1586  2s   -258.0347  2p   -196.7742
  14-  1s  -2782.1763  2s   -258.0515  2p   -196.7911
  15-  1s  -2782.1714  2s   -258.0441  2p   -196.7839
  16-  1s  -2782.1783  2s   -258.0539  2p   -196.7934
  17-  1s  -2782.1765  2s   -258.0499  2p   -196.7896
  18-  1s  -2782.1672  2s   -258.0426  2p   -196.7822
  19-  1s  -2782.1744  2s   -258.0506  2p   -196.7901
  20-  1s  -2782.1714  2s   -258.0451  2p   -196.7848
  21-  1s  -2782.1743  2s   -258.0505  2p   -196.7900
  22-  1s  -2782.1715  2s   -258.0451  2p   -196.7848
  23-  1s  -2782.1672  2s   -258.0426  2p   -196.7821
  24-  1s  -2782.1731  2s   -258.0465  2p   -196.7863
  25-  1s  -2782.1763  2s   -258.0514  2p   -196.7910
  26-  1s  -2782.1585  2s   -258.0346  2p   -196.7741
  27-  1s  -2782.1782  2s   -258.0538  2p   -196.7934
  28-  1s  -2782.1714  2s   -258.0441  2p   -196.7839
  29-  1s  -2782.5024  2s   -258.3471  2p   -197.0887
  30-  1s  -2782.0410  2s   -257.8955  2p   -196.6366
  31-  1s  -2782.0300  2s   -257.8845  2p   -196.6256
  32-  1s  -2782.4886  2s   -258.3328  2p   -197.0745
  33-  1s -27880.5062  2s  -4203.8982  2p  -3781.1458  3s   -807.1596  3p   -667.2032
       3d   -450.2369  4s   -124.2114  4p    -81.9068
  34-  1s -27880.5012  2s  -4203.8932  2p  -3781.1409  3s   -807.1548  3p   -667.1983
       3d   -450.2320  4s   -124.2068  4p    -81.9023
  35-  1s -27880.5056  2s  -4203.8975  2p  -3781.1452  3s   -807.1589  3p   -667.2025
       3d   -450.2362  4s   -124.2107  4p    -81.9062
  36-  1s -27880.5007  2s  -4203.8927  2p  -3781.1404  3s   -807.1543  3p   -667.1978
       3d   -450.2315  4s   -124.2063  4p    -81.9018
  37-  1s -27880.4953  2s  -4203.8874  2p  -3781.1351  3s   -807.1492  3p   -667.1928
       3d   -450.2264  4s   -124.2016  4p    -81.8971
  38-  1s -27880.4937  2s  -4203.8858  2p  -3781.1335  3s   -807.1474  3p   -667.1910
       3d   -450.2247  4s   -124.1995  4p    -81.8950
  39-  1s -27880.4934  2s  -4203.8855  2p  -3781.1332  3s   -807.1471  3p   -667.1907
       3d   -450.2244  4s   -124.1992  4p    -81.8947
  40-  1s -27880.4951  2s  -4203.8873  2p  -3781.1349  3s   -807.1490  3p   -667.1926
       3d   -450.2263  4s   -124.2014  4p    -81.8969
  41-  1s -31766.7407  2s  -4905.7045  2p  -4412.4160  3s   -988.2442  3p   -826.4797
       3d   -582.5139  4s   -172.5997  4p   -121.7774  4d    -46.6607
  42-  1s -31766.7779  2s  -4905.7408  2p  -4412.4524  3s   -988.2791  3p   -826.5146
       3d   -582.5489  4s   -172.6319  4p   -121.8093  4d    -46.6914
```

A level's depth is the highest filled level less its own energy:

| Site | Shell | Depth in r²SCAN (eV) | Depth in LAK (eV) |
| --- | --- | --- | --- |
| Cl1 | 2p | 193.770 | 196.333 |
| Cl2 | 2p | 193.773 | 196.336 |
| Cl3 | 2p | 193.775 | 196.339 |
| Cl4 | 2p | 193.764 | 196.331 |
| Cl5 | 2p | 193.744 | 196.309 |
| Cl6 | 2p | 194.032 | 196.624 |
| Cl7 | 2p | 194.047 | 196.638 |
| Cl8 | 2p | 193.616 | 196.186 |
| Cl9 | 2p | 193.607 | 196.175 |
| Cl10 | 2p | 193.754 | 196.323 |
| Cl11 | 2p | 193.772 | 196.340 |
| Cl12 | 2p | 193.766 | 196.333 |
| Cl13 | 2p | 193.775 | 196.343 |
| Cl14 | 2p | 193.768 | 196.331 |
| Cl15 | 2p | 193.772 | 196.339 |
| Cl16 | 2p | 193.769 | 196.334 |
| In1 | 3d | 444.573 | 449.786 |
| In2 | 3d | 444.567 | 449.781 |
| In3 | 3d | 444.561 | 449.776 |
| In4 | 3d | 444.561 | 449.774 |
| Te1 | 3d | 575.915 | 582.063 |
| Te2 | 3d | 575.950 | 582.098 |

Its holes are made in a supercell of 84 atoms, in which a hole's images lie at least 12.8 Å away. The electron leaves the cell, whose charge a uniform background cancels.

The charge's images are screened by the electrons' permittivity, which r²SCAN gives, for independent particles and at zero frequency, as:

```
  frequency dependent      REAL DIELECTRIC FUNCTION (independent particle, no local field effects) density-density
     E(ev)        X           Y           Z
  ------------------------------------------------
    0.000000    3.476100    3.467016    3.619910
```

Only the diagonal is shown and used.

With it, Ewald's sum for a point charge in this supercell gives 0.406 eV, which the images have taken off the hole's energy and is added back.

A hole in Cl3's 2p shell, on a 2×2×1 mesh. The settings with the hole are below, and then the last cycles without it and with it.

```
ENCUT = 450
LREAL = Auto
NBANDS = 273
ISMEAR = 0
SIGMA = 0.03
METAGGA = R2SCAN
ICORELEVEL = 2
CLNT = 1
CLN = 2
CLL = 1
CLZ = 1
NELECT = 520.0

       N       E                     dE             d eps       ncg     rms          rms(c)
DAV:   7    -0.951770750630E+03   -0.91559E-04   -0.23203E-04  1414   0.343E-02    0.319E-02
DAV:   8    -0.951770765350E+03   -0.14720E-04   -0.87740E-05  1312   0.188E-02
   1 F= -.95177077E+03 E0= -.95177077E+03  d E =-.530069E-11
the core state eigenenergies are
   1-  1s  -2777.2075  2s   -255.2398  2p   -194.1295

       N       E                     dE             d eps       ncg     rms          rms(c)
DAV:  17    -0.103815807924E+04   -0.48312E-03   -0.50692E-03  2336   0.120E-01    0.235E-01
DAV:  18    -0.103815808254E+04   -0.33031E-05   -0.19342E-04  1432   0.298E-02
   1 F= -.10381581E+04 E0= -.10381581E+04  d E =-.466152E-24
```

VASP's list of core levels for the supercell without the hole has it at -194.1295 eV. So the hole adds (-1038.158) − (-951.771) + (-194.130) + 0.406 = -280.111 eV to the level's depth.

A hole in Cl7's 2p shell, on a 2×2×1 mesh. The settings with the hole are below, and then the last cycles without it and with it.

```
ENCUT = 450
LREAL = Auto
NBANDS = 273
ISMEAR = 0
SIGMA = 0.03
METAGGA = R2SCAN
ICORELEVEL = 2
CLNT = 1
CLN = 2
CLL = 1
CLZ = 1
NELECT = 520.0

       N       E                     dE             d eps       ncg     rms          rms(c)
DAV:   7    -0.951763828599E+03   -0.89919E-04   -0.23167E-04  1416   0.342E-02    0.314E-02
DAV:   8    -0.951763841808E+03   -0.13208E-04   -0.87124E-05  1312   0.186E-02
   1 F= -.95176384E+03 E0= -.95176384E+03  d E =-.436569E-11
the core state eigenenergies are
   1-  1s  -2777.5120  2s   -255.5152  2p   -194.4077

       N       E                     dE             d eps       ncg     rms          rms(c)
DAV:  19    -0.103818623452E+04   -0.12531E-02   -0.43420E-03  2424   0.141E-01    0.352E-01
DAV:  20    -0.103818620472E+04    0.29799E-04   -0.61783E-04  2208   0.498E-02
   1 F= -.10381862E+04 E0= -.10381862E+04  d E =-.361078E-24
```

VASP's list of core levels for the supercell without the hole has it at -194.4077 eV. So the hole adds (-1038.186) − (-951.764) + (-194.408) + 0.406 = -280.424 eV to the level's depth.

A hole in Cl9's 2p shell, on a 2×2×1 mesh. The settings with the hole are below, and then the last cycles without it and with it.

```
ENCUT = 450
LREAL = Auto
NBANDS = 273
ISMEAR = 0
SIGMA = 0.03
METAGGA = R2SCAN
ICORELEVEL = 2
CLNT = 1
CLN = 2
CLL = 1
CLZ = 1
NELECT = 520.0

       N       E                     dE             d eps       ncg     rms          rms(c)
DAV:   7    -0.951769349227E+03   -0.86805E-04   -0.22375E-04  1408   0.339E-02    0.320E-02
DAV:   8    -0.951769363852E+03   -0.14625E-04   -0.86644E-05  1312   0.185E-02
   1 F= -.95176936E+03 E0= -.95176936E+03  d E =-.392682E-11
the core state eigenenergies are
   1-  1s  -2777.0646  2s   -255.0724  2p   -193.9646

       N       E                     dE             d eps       ncg     rms          rms(c)
DAV:  18    -0.103888137968E+04   -0.16032E-03   -0.18545E-03  2328   0.797E-02    0.276E-01
DAV:  19    -0.103888136372E+04    0.15955E-04   -0.59156E-05  1288   0.165E-02
   1 F= -.10388814E+04 E0= -.10388814E+04  d E =-.238555E-21
```

VASP's list of core levels for the supercell without the hole has it at -193.9646 eV. So the hole adds (-1038.881) − (-951.769) + (-193.965) + 0.406 = -280.671 eV to the level's depth.

A hole in In4's 3d shell, on a 2×2×1 mesh. The settings with the hole are below, and then the last cycles without it and with it.

```
ENCUT = 450
LREAL = Auto
NBANDS = 278
ISMEAR = 0
SIGMA = 0.03
NELECT = 530.0
METAGGA = R2SCAN
ICORELEVEL = 2
CLNT = 2
CLN = 3
CLL = 2
CLZ = 1

       N       E                     dE             d eps       ncg     rms          rms(c)
DAV:   7    -0.951782599209E+03    0.19943E-03   -0.22237E-03  3510   0.144E-01    0.535E-01
DAV:   8    -0.951782653204E+03   -0.53995E-04   -0.33445E-04  1652   0.559E-02
   1 F= -.95178265E+03 E0= -.95178265E+03  d E =-.150937E-13
the core state eigenenergies are
  65-  1s -27858.4595  2s  -4191.7178  2p  -3767.8795  3s   -802.2837  3p   -662.2579
       3d   -444.8921  4s   -122.0673  4p    -79.8702

       N       E                     dE             d eps       ncg     rms          rms(c)
DAV:  15    -0.117043486527E+04   -0.24699E-03   -0.96333E-03  3272   0.254E-01    0.350E-01
DAV:  16    -0.117043491325E+04   -0.47973E-04   -0.49509E-04  2172   0.694E-02
   1 F= -.11704349E+04 E0= -.11704349E+04  d E =-.954011E-25
```

VASP's list of core levels for the supercell without the hole has it at -444.8921 eV. So the hole adds (-1170.435) − (-951.783) + (-444.892) + 0.406 = -663.139 eV to the level's depth.

A hole in Te2's 3d shell, on a 2×2×1 mesh. The settings with the hole are below, and then the last cycles without it and with it.

```
ENCUT = 450
LREAL = Auto
NBANDS = 273
ISMEAR = 0
SIGMA = 0.03
METAGGA = R2SCAN
ICORELEVEL = 2
CLNT = 3
CLN = 3
CLL = 2
CLZ = 1
NELECT = 520.0

       N       E                     dE             d eps       ncg     rms          rms(c)
DAV:   6    -0.951803337457E+03   -0.37449E-04   -0.95880E-04  2848   0.465E-02    0.294E-01
DAV:   7    -0.951803407862E+03   -0.70406E-04   -0.16103E-04  1310   0.328E-02
   1 F= -.95180341E+03 E0= -.95180341E+03  d E =-.167435E-12
the core state eigenenergies are
  81-  1s -31742.9597  2s  -4892.2297  2p  -4397.8648  3s   -982.8166  3p   -820.9173
       3d   -576.3066  4s   -169.8842  4p   -119.1578  4d    -44.5300

       N       E                     dE             d eps       ncg     rms          rms(c)
DAV:  18    -0.913920969222E+03    0.40274E-03   -0.14482E-03  2216   0.662E-02    0.205E-01
DAV:  19    -0.913920909182E+03    0.60039E-04   -0.71300E-05  1344   0.253E-02
   1 F= -.91392091E+03 E0= -.91392091E+03  d E =-.163875E-14
```

VASP's list of core levels for the supercell without the hole has it at -576.3066 eV. So the hole adds (-913.921) − (-951.803) + (-576.307) + 0.406 = -538.019 eV to the level's depth.

| Site | Depth (eV) | Hole taken from | What it adds (eV) | Sum (eV) |
| --- | --- | --- | --- | --- |
| Cl1 | 193.770 | Cl3 | -280.111 | -86.341 |
| Cl2 | 193.773 | Cl3 | -280.111 | -86.338 |
| Cl3 | 193.775 | Cl3 | -280.111 | -86.337 |
| Cl4 | 193.764 | Cl3 | -280.111 | -86.348 |
| Cl5 | 193.744 | Cl3 | -280.111 | -86.367 |
| Cl6 | 194.032 | Cl7 | -280.424 | -86.393 |
| Cl7 | 194.047 | Cl7 | -280.424 | -86.378 |
| Cl8 | 193.616 | Cl9 | -280.671 | -87.055 |
| Cl9 | 193.607 | Cl9 | -280.671 | -87.064 |
| Cl10 | 193.754 | Cl3 | -280.111 | -86.357 |
| Cl11 | 193.772 | Cl3 | -280.111 | -86.340 |
| Cl12 | 193.766 | Cl3 | -280.111 | -86.345 |
| Cl13 | 193.775 | Cl3 | -280.111 | -86.337 |
| Cl14 | 193.768 | Cl3 | -280.111 | -86.343 |
| Cl15 | 193.772 | Cl3 | -280.111 | -86.340 |
| Cl16 | 193.769 | Cl3 | -280.111 | -86.342 |
| In1 | 444.573 | In4 | -663.139 | -218.566 |
| In2 | 444.567 | In4 | -663.139 | -218.572 |
| In3 | 444.561 | In4 | -663.139 | -218.578 |
| In4 | 444.561 | In4 | -663.139 | -218.577 |
| Te1 | 575.915 | Te2 | -538.019 | 37.896 |
| Te2 | 575.950 | Te2 | -538.019 | 37.932 |

### InCl3, a competing phase

Within 0.02 Å its space group is C2/m, and its cell of 8 atoms has these vectors in Å, which fix x, y and z: a₁ = (-2.0842, 0.0000, 5.9113); a₂ = (3.2033, -5.5421, -0.0016); a₃ = (3.2033, 5.5421, -0.0016). Each atom's number in VASP's tables for this cell (a supercell has its own), its site and its fractional coordinates are:

```
  1 Cl1   0.74225 0.92867 0.57888
  2 Cl1   0.25775 0.07133 0.42112
  3 Cl1   0.25775 0.42112 0.07133
  4 Cl1   0.74225 0.57888 0.92867
  5 Cl2   0.74584 0.22718 0.22718
  6 Cl2   0.25416 0.77282 0.77282
  7 In1   0.50000 0.83358 0.16642
  8 In1   0.50000 0.16642 0.83358
```

(This table is printed above, under “NMR shieldings of In4TeCl16, polymorph S8”.)

The ground state in r²SCAN, on a 4×5×5 mesh, where the highest filled level is at -0.4863 and the lowest empty one at 3.6568 eV. Its core levels, by atom, are:

```
       N       E                     dE             d eps       ncg     rms          rms(c)
DAV:  12    -0.924497116257E+02   -0.72652E-06   -0.31856E-06  2576   0.520E-02
   1 F= -.92449712E+02 E0= -.92449712E+02  d E =-.608831E-12

the core state eigenenergies are
   1-  1s  -2776.5402  2s   -254.5707  2p   -193.4606
   2-  1s  -2776.5402  2s   -254.5707  2p   -193.4606
   3-  1s  -2776.5402  2s   -254.5707  2p   -193.4606
   4-  1s  -2776.5402  2s   -254.5707  2p   -193.4606
   5-  1s  -2776.5462  2s   -254.5738  2p   -193.4639
   6-  1s  -2776.5462  2s   -254.5738  2p   -193.4639
   7-  1s -27857.8363  2s  -4191.0919  2p  -3767.2542  3s   -801.6480  3p   -661.6223
       3d   -444.2574  4s   -121.4179  4p    -79.2198
   8-  1s -27857.8363  2s  -4191.0919  2p  -3767.2542  3s   -801.6480  3p   -661.6223
       3d   -444.2574  4s   -121.4179  4p    -79.2198
```

The ground state in LAK, on a 4×5×5 mesh, where the highest filled level is at -0.5165 and the lowest empty one at 3.9594 eV. Its core levels, by atom, are:

```
       N       E                     dE             d eps       ncg     rms          rms(c)
DAV:  20     0.498313804487E+02    0.63892E-06   -0.61098E-07  2144   0.233E-02
   1 F= 0.49831380E+02 E0= 0.49831380E+02  d E =-.146479E-11

the core state eigenenergies are
   1-  1s  -2781.3524  2s   -257.2290  2p   -195.9685
   2-  1s  -2781.3524  2s   -257.2290  2p   -195.9685
   3-  1s  -2781.3524  2s   -257.2290  2p   -195.9685
   4-  1s  -2781.3524  2s   -257.2290  2p   -195.9685
   5-  1s  -2781.3562  2s   -257.2295  2p   -195.9692
   6-  1s  -2781.3562  2s   -257.2295  2p   -195.9692
   7-  1s -27879.6820  2s  -4203.0741  2p  -3780.3218  3s   -806.3358  3p   -666.3793
       3d   -449.4130  4s   -123.3878  4p    -81.0834
   8-  1s -27879.6820  2s  -4203.0741  2p  -3780.3218  3s   -806.3358  3p   -666.3793
       3d   -449.4130  4s   -123.3878  4p    -81.0834
```

A level's depth is the highest filled level less its own energy:

| Site | Shell | Depth in r²SCAN (eV) | Depth in LAK (eV) |
| --- | --- | --- | --- |
| Cl1 | 2p | 192.974 | 195.452 |
| Cl2 | 2p | 192.978 | 195.453 |
| In1 | 3d | 443.771 | 448.897 |

Its holes are made in a supercell of 32 atoms, in which a hole's images lie at least 9.7 Å away. The electron leaves the cell, whose charge a uniform background cancels.

The charge's images are screened by the electrons' permittivity, which r²SCAN gives, for independent particles and at zero frequency, as:

```
  frequency dependent      REAL DIELECTRIC FUNCTION (independent particle, no local field effects) density-density
     E(ev)        X           Y           Z          XY          YZ          ZX
  --------------------------------------------------------------------------------------------------------------
    0.000000    3.472965    3.479384    3.389517    0.000000    0.000000   -0.005529
```

With it, Ewald's sum for a point charge in this supercell gives 0.636 eV, which the images have taken off the hole's energy and is added back.

A hole in Cl2's 2p shell, on a 2×2×2 mesh. The settings with the hole are below, and then the last cycles without it and with it.

```
ENCUT = 450
LREAL = Auto
NBANDS = 104
ISMEAR = 0
SIGMA = 0.03
METAGGA = R2SCAN
ICORELEVEL = 2
CLNT = 1
CLN = 2
CLL = 1
CLZ = 1
NELECT = 192.0

       N       E                     dE             d eps       ncg     rms          rms(c)
DAV:   6    -0.369806957132E+03   -0.38818E-04   -0.77891E-05   632   0.274E-02    0.191E-02
DAV:   7    -0.369806964427E+03   -0.72952E-05   -0.11743E-05   624   0.127E-02
   1 F= -.36980696E+03 E0= -.36980696E+03  d E =-.295272E-19
the core state eigenenergies are
   1-  1s  -2776.4084  2s   -254.4423  2p   -193.3319

       N       E                     dE             d eps       ncg     rms          rms(c)
DAV:  14    -0.457287104403E+03   -0.10997E-03   -0.10789E-04  1000   0.385E-02    0.346E-02
DAV:  15    -0.457287111466E+03   -0.70625E-05   -0.33860E-05   624   0.188E-02
   1 F= -.45728711E+03 E0= -.45728711E+03  d E =-.263670E-16
```

VASP's list of core levels for the supercell without the hole has it at -193.3319 eV. So the hole adds (-457.287) − (-369.807) + (-193.332) + 0.636 = -280.176 eV to the level's depth.

A hole in In1's 3d shell, on a 2×2×2 mesh. The settings with the hole are below, and then the last cycles without it and with it.

```
ENCUT = 450
LREAL = Auto
NBANDS = 109
ISMEAR = 0
SIGMA = 0.03
NELECT = 202.0
METAGGA = R2SCAN
ICORELEVEL = 2
CLNT = 2
CLN = 3
CLL = 2
CLZ = 1

       N       E                     dE             d eps       ncg     rms          rms(c)
DAV:   6    -0.369819525797E+03    0.19375E-04   -0.11662E-03  1867   0.195E-01    0.531E-02
DAV:   7    -0.369819522234E+03    0.35637E-05   -0.18403E-04  1461   0.124E-01
   1 F= -.36981952E+03 E0= -.36981952E+03  d E =-.179459E-20
the core state eigenenergies are
  25-  1s -27857.6625  2s  -4190.9208  2p  -3767.0825  3s   -801.4865  3p   -661.4607
       3d   -444.0949  4s   -121.2695  4p    -79.0723

       N       E                     dE             d eps       ncg     rms          rms(c)
DAV:  12    -0.589539141044E+03   -0.27559E-03   -0.32318E-03  2222   0.239E-01    0.139E-01
DAV:  13    -0.589539126563E+03    0.14480E-04   -0.25419E-04  1600   0.696E-02
   1 F= -.58953913E+03 E0= -.58953913E+03  d E =-.370504E-25
```

VASP's list of core levels for the supercell without the hole has it at -444.0949 eV. So the hole adds (-589.539) − (-369.820) + (-444.095) + 0.636 = -663.178 eV to the level's depth.

| Site | Depth (eV) | Hole taken from | What it adds (eV) | Sum (eV) |
| --- | --- | --- | --- | --- |
| Cl1 | 192.974 | Cl2 | -280.176 | -87.201 |
| Cl2 | 192.978 | Cl2 | -280.176 | -87.198 |
| In1 | 443.771 | In1 | -663.178 | -219.407 |

### TeCl4, a competing phase

Within 0.02 Å its space group is C2/c, and its cell of 40 atoms has these vectors in Å, which fix x, y and z: a₁ = (8.3795, -5.1938, 0.0165); a₂ = (8.3795, 5.1938, 0.0165); a₃ = (1.6000, -5.1938, 13.3745). Each atom's number in VASP's tables for this cell (a supercell has its own), its site and its fractional coordinates are:

```
  1 Cl1   0.10900 0.01102 0.88046
  2 Cl2   0.30167 0.38004 0.55483
  3 Cl3   0.07028 0.88404 0.31250
  4 Cl4   0.48261 0.25501 0.75576
  5 Cl2   0.32521 0.85650 0.05483
  6 Cl1   0.36943 0.01054 0.61954
  7 Cl5   0.87071 0.50625 0.62353
  8 Cl1   0.63057 0.98946 0.38046
  9 Cl6   0.75945 0.73472 0.00960
 10 Cl7   0.43928 0.60955 0.68222
 11 Cl5   0.38272 0.49424 0.12353
 12 Cl6   0.22512 0.76905 0.50960
 13 Cl7   0.57268 0.87850 0.81778
 14 Cl1   0.89100 0.98898 0.11954
 15 Cl7   0.42732 0.12150 0.18222
 16 Cl3   0.07154 0.38278 0.81250
 17 Cl7   0.56073 0.39045 0.31778
 18 Cl8   0.81389 0.85366 0.55832
 19 Cl8   0.79533 0.37221 0.05832
 20 Cl4   0.99924 0.23838 0.25576
 21 Cl6   0.77488 0.23095 0.49040
 22 Cl8   0.20467 0.62779 0.94168
 23 Cl2   0.67479 0.14350 0.94517
 24 Cl3   0.92846 0.61722 0.18750
 25 Cl3   0.92972 0.11596 0.68750
 26 Cl2   0.69833 0.61996 0.44517
 27 Cl5   0.12929 0.49375 0.37647
 28 Cl4   0.00076 0.76162 0.74424
 29 Cl5   0.61728 0.50576 0.87647
 30 Cl4   0.51739 0.74499 0.24424
 31 Cl6   0.24055 0.26528 0.99040
 32 Cl8   0.18611 0.14634 0.44168
 33 Te1   0.15451 0.87984 0.67918
 34 Te2   0.66019 0.72992 0.60760
 35 Te2   0.37768 0.73221 0.89240
 36 Te2   0.62232 0.26779 0.10760
 37 Te1   0.70067 0.83368 0.17918
 38 Te2   0.33981 0.27008 0.39240
 39 Te1   0.29933 0.16632 0.82082
 40 Te1   0.84550 0.12016 0.32082
```

(This table is printed above, under “NMR shieldings of In4TeCl16, polymorph S8”.)

The ground state in r²SCAN, on a 3×3×2 mesh, where the highest filled level is at 0.2266 and the lowest empty one at 3.4891 eV. Its core levels, by atom, are:

```
       N       E                     dE             d eps       ncg     rms          rms(c)
DAV:   8    -0.425491801193E+03   -0.19922E-05   -0.31248E-05  2908   0.194E-02
   1 F= -.42549180E+03 E0= -.42549180E+03  d E =-.121420E-12

the core state eigenenergies are
   1-  1s  -2776.4009  2s   -254.4117  2p   -193.3036
   2-  1s  -2776.9134  2s   -254.9160  2p   -193.8086
   3-  1s  -2776.8993  2s   -254.9009  2p   -193.7936
   4-  1s  -2776.9073  2s   -254.9100  2p   -193.8025
   5-  1s  -2776.9134  2s   -254.9160  2p   -193.8086
   6-  1s  -2776.4009  2s   -254.4117  2p   -193.3035
   7-  1s  -2776.8981  2s   -254.9020  2p   -193.7944
   8-  1s  -2776.4009  2s   -254.4117  2p   -193.3035
   9-  1s  -2776.8810  2s   -254.8838  2p   -193.7764
  10-  1s  -2776.3926  2s   -254.3982  2p   -193.2905
  11-  1s  -2776.8981  2s   -254.9020  2p   -193.7944
  12-  1s  -2776.8810  2s   -254.8838  2p   -193.7764
  13-  1s  -2776.3925  2s   -254.3982  2p   -193.2905
  14-  1s  -2776.4009  2s   -254.4117  2p   -193.3036
  15-  1s  -2776.3925  2s   -254.3982  2p   -193.2905
  16-  1s  -2776.8993  2s   -254.9009  2p   -193.7936
  17-  1s  -2776.3926  2s   -254.3982  2p   -193.2905
  18-  1s  -2776.8891  2s   -254.8950  2p   -193.7873
  19-  1s  -2776.8891  2s   -254.8950  2p   -193.7873
  20-  1s  -2776.9073  2s   -254.9100  2p   -193.8025
  21-  1s  -2776.8810  2s   -254.8838  2p   -193.7764
  22-  1s  -2776.8891  2s   -254.8950  2p   -193.7873
  23-  1s  -2776.9134  2s   -254.9160  2p   -193.8086
  24-  1s  -2776.8993  2s   -254.9009  2p   -193.7936
  25-  1s  -2776.8993  2s   -254.9009  2p   -193.7936
  26-  1s  -2776.9134  2s   -254.9160  2p   -193.8086
  27-  1s  -2776.8981  2s   -254.9020  2p   -193.7944
  28-  1s  -2776.9073  2s   -254.9100  2p   -193.8025
  29-  1s  -2776.8981  2s   -254.9020  2p   -193.7944
  30-  1s  -2776.9073  2s   -254.9100  2p   -193.8025
  31-  1s  -2776.8810  2s   -254.8838  2p   -193.7764
  32-  1s  -2776.8891  2s   -254.8950  2p   -193.7873
  33-  1s -31742.4033  2s  -4891.6748  2p  -4397.3096  3s   -982.2649  3p   -820.3656
       3d   -575.7546  4s   -169.3364  4p   -118.6099  4d    -43.9828
  34-  1s -31742.3799  2s  -4891.6526  2p  -4397.2871  3s   -982.2447  3p   -820.3454
       3d   -575.7343  4s   -169.3191  4p   -118.5928  4d    -43.9665
  35-  1s -31742.3799  2s  -4891.6526  2p  -4397.2871  3s   -982.2447  3p   -820.3454
       3d   -575.7343  4s   -169.3191  4p   -118.5928  4d    -43.9664
  36-  1s -31742.3799  2s  -4891.6526  2p  -4397.2871  3s   -982.2447  3p   -820.3454
       3d   -575.7343  4s   -169.3191  4p   -118.5928  4d    -43.9664
  37-  1s -31742.4033  2s  -4891.6748  2p  -4397.3096  3s   -982.2649  3p   -820.3656
       3d   -575.7546  4s   -169.3364  4p   -118.6099  4d    -43.9828
  38-  1s -31742.3799  2s  -4891.6526  2p  -4397.2871  3s   -982.2447  3p   -820.3454
       3d   -575.7343  4s   -169.3191  4p   -118.5928  4d    -43.9665
  39-  1s -31742.4033  2s  -4891.6748  2p  -4397.3096  3s   -982.2649  3p   -820.3656
       3d   -575.7546  4s   -169.3364  4p   -118.6099  4d    -43.9828
  40-  1s -31742.4033  2s  -4891.6748  2p  -4397.3096  3s   -982.2649  3p   -820.3656
       3d   -575.7546  4s   -169.3364  4p   -118.6099  4d    -43.9828
```

The ground state in LAK, on a 3×3×2 mesh, where the highest filled level is at 0.2563 and the lowest empty one at 3.6820 eV. Its core levels, by atom, are:

```
       N       E                     dE             d eps       ncg     rms          rms(c)
DAV:   8     0.237480425333E+03   -0.25378E-05   -0.43495E-05  3968   0.285E-02
   1 F= 0.23748043E+03 E0= 0.23748043E+03  d E =-.575260E-11

the core state eigenenergies are
   1-  1s  -2781.1828  2s   -257.0482  2p   -195.7886
   2-  1s  -2781.7885  2s   -257.6328  2p   -196.3745
   3-  1s  -2781.7742  2s   -257.6156  2p   -196.3575
   4-  1s  -2781.7786  2s   -257.6224  2p   -196.3641
   5-  1s  -2781.7885  2s   -257.6328  2p   -196.3745
   6-  1s  -2781.1829  2s   -257.0483  2p   -195.7887
   7-  1s  -2781.7753  2s   -257.6204  2p   -196.3620
   8-  1s  -2781.1829  2s   -257.0483  2p   -195.7887
   9-  1s  -2781.7540  2s   -257.5975  2p   -196.3393
  10-  1s  -2781.1767  2s   -257.0355  2p   -195.7764
  11-  1s  -2781.7752  2s   -257.6203  2p   -196.3619
  12-  1s  -2781.7540  2s   -257.5975  2p   -196.3393
  13-  1s  -2781.1767  2s   -257.0355  2p   -195.7764
  14-  1s  -2781.1828  2s   -257.0482  2p   -195.7886
  15-  1s  -2781.1767  2s   -257.0355  2p   -195.7764
  16-  1s  -2781.7742  2s   -257.6156  2p   -196.3575
  17-  1s  -2781.1767  2s   -257.0355  2p   -195.7764
  18-  1s  -2781.7627  2s   -257.6107  2p   -196.3520
  19-  1s  -2781.7627  2s   -257.6107  2p   -196.3520
  20-  1s  -2781.7785  2s   -257.6223  2p   -196.3640
  21-  1s  -2781.7540  2s   -257.5975  2p   -196.3393
  22-  1s  -2781.7627  2s   -257.6107  2p   -196.3520
  23-  1s  -2781.7885  2s   -257.6328  2p   -196.3745
  24-  1s  -2781.7742  2s   -257.6156  2p   -196.3575
  25-  1s  -2781.7742  2s   -257.6156  2p   -196.3575
  26-  1s  -2781.7885  2s   -257.6328  2p   -196.3745
  27-  1s  -2781.7753  2s   -257.6204  2p   -196.3620
  28-  1s  -2781.7785  2s   -257.6223  2p   -196.3640
  29-  1s  -2781.7752  2s   -257.6203  2p   -196.3619
  30-  1s  -2781.7786  2s   -257.6224  2p   -196.3641
  31-  1s  -2781.7540  2s   -257.5975  2p   -196.3393
  32-  1s  -2781.7627  2s   -257.6107  2p   -196.3520
  33-  1s -31766.1016  2s  -4905.0655  2p  -4411.7769  3s   -987.6057  3p   -825.8412
       3d   -581.8755  4s   -171.9604  4p   -121.1369  4d    -46.0169
  34-  1s -31766.0895  2s  -4905.0542  2p  -4411.7655  3s   -987.5962  3p   -825.8317
       3d   -581.8658  4s   -171.9533  4p   -121.1295  4d    -46.0091
  35-  1s -31766.0895  2s  -4905.0542  2p  -4411.7655  3s   -987.5962  3p   -825.8317
       3d   -581.8658  4s   -171.9533  4p   -121.1295  4d    -46.0091
  36-  1s -31766.0895  2s  -4905.0542  2p  -4411.7655  3s   -987.5962  3p   -825.8317
       3d   -581.8658  4s   -171.9533  4p   -121.1295  4d    -46.0091
  37-  1s -31766.1016  2s  -4905.0655  2p  -4411.7769  3s   -987.6057  3p   -825.8412
       3d   -581.8755  4s   -171.9604  4p   -121.1369  4d    -46.0169
  38-  1s -31766.0895  2s  -4905.0542  2p  -4411.7655  3s   -987.5962  3p   -825.8317
       3d   -581.8658  4s   -171.9533  4p   -121.1295  4d    -46.0091
  39-  1s -31766.1016  2s  -4905.0655  2p  -4411.7769  3s   -987.6057  3p   -825.8412
       3d   -581.8755  4s   -171.9604  4p   -121.1369  4d    -46.0169
  40-  1s -31766.1016  2s  -4905.0655  2p  -4411.7769  3s   -987.6057  3p   -825.8412
       3d   -581.8755  4s   -171.9604  4p   -121.1369  4d    -46.0169
```

A level's depth is the highest filled level less its own energy:

| Site | Shell | Depth in r²SCAN (eV) | Depth in LAK (eV) |
| --- | --- | --- | --- |
| Cl1 | 2p | 193.530 | 196.045 |
| Cl2 | 2p | 194.035 | 196.631 |
| Cl3 | 2p | 194.020 | 196.614 |
| Cl4 | 2p | 194.029 | 196.620 |
| Cl5 | 2p | 194.021 | 196.618 |
| Cl6 | 2p | 194.003 | 196.596 |
| Cl7 | 2p | 193.517 | 196.033 |
| Cl8 | 2p | 194.014 | 196.608 |
| Te1 | 3d | 575.981 | 582.132 |
| Te2 | 3d | 575.961 | 582.122 |

Its holes are made in a supercell of 40 atoms, in which a hole's images lie at least 9.9 Å away. The electron leaves the cell, whose charge a uniform background cancels.

The charge's images are screened by the electrons' permittivity, which r²SCAN gives, for independent particles and at zero frequency, as:

```
  frequency dependent      REAL DIELECTRIC FUNCTION (independent particle, no local field effects) density-density
     E(ev)        X           Y           Z          XY          YZ          ZX
  --------------------------------------------------------------------------------------------------------------
    0.000000    4.655832    4.667073    4.644723    0.000000   -0.000000    0.008813
```

With it, Ewald's sum for a point charge in this supercell gives 0.401 eV, which the images have taken off the hole's energy and is added back.

A hole in Cl2's 2p shell, on a 2×2×2 mesh. The settings with the hole are below, and then the last cycles without it and with it.

```
ENCUT = 450
LREAL = Auto
NBANDS = 144
ISMEAR = 0
SIGMA = 0.03
METAGGA = R2SCAN
ICORELEVEL = 2
CLNT = 1
CLN = 2
CLL = 1
CLZ = 1
NELECT = 272.0

       N       E                     dE             d eps       ncg     rms          rms(c)
DAV:   4    -0.425471406415E+03   -0.22822E-05   -0.57548E-06  1312   0.126E-02    0.274E-02
DAV:   5    -0.425471404048E+03    0.23671E-05   -0.30744E-06  1344   0.143E-02
   1 F= -.42547140E+03 E0= -.42547140E+03  d E =-.550317E-18
the core state eigenenergies are
   1-  1s  -2776.7172  2s   -254.7213  2p   -193.6137

       N       E                     dE             d eps       ncg     rms          rms(c)
DAV:  14    -0.512907561869E+03   -0.13184E-03   -0.20694E-03  2440   0.109E-01    0.301E-01
DAV:  15    -0.512907564186E+03   -0.23172E-05   -0.12138E-04  1720   0.325E-02
   1 F= -.51290756E+03 E0= -.51290756E+03  d E =-.111315E-16
```

VASP's list of core levels for the supercell without the hole has it at -193.6137 eV. So the hole adds (-512.908) − (-425.471) + (-193.614) + 0.401 = -280.649 eV to the level's depth.

A hole in Cl7's 2p shell, on a 2×2×2 mesh. The settings with the hole are below, and then the last cycles without it and with it.

```
ENCUT = 450
LREAL = Auto
NBANDS = 144
ISMEAR = 0
SIGMA = 0.03
METAGGA = R2SCAN
ICORELEVEL = 2
CLNT = 1
CLN = 2
CLL = 1
CLZ = 1
NELECT = 272.0

       N       E                     dE             d eps       ncg     rms          rms(c)
DAV:   4    -0.425480316093E+03   -0.95972E-06   -0.31603E-06  1312   0.618E-03    0.242E-02
DAV:   5    -0.425480315204E+03    0.88899E-06   -0.16940E-06  1344   0.715E-03
   1 F= -.42548032E+03 E0= -.42548032E+03  d E =-.325216E-18
the core state eigenenergies are
   1-  1s  -2776.1915  2s   -254.1981  2p   -193.0903

       N       E                     dE             d eps       ncg     rms          rms(c)
DAV:  15    -0.513683062311E+03   -0.73853E-05   -0.12007E-03  2664   0.905E-02    0.105E-01
DAV:  16    -0.513683081183E+03   -0.18873E-04   -0.10888E-04  1576   0.275E-02
   1 F= -.51368308E+03 E0= -.51368308E+03  d E =-.157326E-13
```

VASP's list of core levels for the supercell without the hole has it at -193.0903 eV. So the hole adds (-513.683) − (-425.480) + (-193.090) + 0.401 = -280.892 eV to the level's depth.

A hole in Te2's 3d shell, on a 2×2×2 mesh. The settings with the hole are below, and then the last cycles without it and with it.

```
ENCUT = 450
LREAL = Auto
NBANDS = 144
ISMEAR = 0
SIGMA = 0.03
METAGGA = R2SCAN
ICORELEVEL = 2
CLNT = 2
CLN = 3
CLL = 2
CLZ = 1
NELECT = 272.0

       N       E                     dE             d eps       ncg     rms          rms(c)
DAV:  27    -0.425511020594E+03    0.20453E-03   -0.19170E-03  2656   0.913E-02    0.318E-01
DAV:  28    -0.425511052459E+03   -0.31865E-04   -0.36715E-04  2280   0.472E-02
   1 F= -.42551105E+03 E0= -.42551105E+03  d E =-.372208E-11
the core state eigenenergies are
  33-  1s -31742.1626  2s  -4891.4360  2p  -4397.0704  3s   -982.0292  3p   -820.1299
       3d   -575.5187  4s   -169.1053  4p   -118.3792  4d    -43.7532

       N       E                     dE             d eps       ncg     rms          rms(c)
DAV:  18    -0.388532531762E+03    0.61484E-04   -0.44080E-04  2840   0.725E-02    0.661E-02
DAV:  19    -0.388532528978E+03    0.27843E-05   -0.18318E-04  2008   0.335E-02
   1 F= -.38853253E+03 E0= -.38853253E+03  d E =-.193781E-16
```

VASP's list of core levels for the supercell without the hole has it at -575.5187 eV. So the hole adds (-388.533) − (-425.511) + (-575.519) + 0.401 = -538.139 eV to the level's depth.

| Site | Depth (eV) | Hole taken from | What it adds (eV) | Sum (eV) |
| --- | --- | --- | --- | --- |
| Cl1 | 193.530 | Cl7 | -280.892 | -87.362 |
| Cl2 | 194.035 | Cl2 | -280.649 | -86.614 |
| Cl3 | 194.020 | Cl2 | -280.649 | -86.629 |
| Cl4 | 194.029 | Cl2 | -280.649 | -86.620 |
| Cl5 | 194.021 | Cl2 | -280.649 | -86.628 |
| Cl6 | 194.003 | Cl2 | -280.649 | -86.646 |
| Cl7 | 193.517 | Cl7 | -280.892 | -87.375 |
| Cl8 | 194.014 | Cl2 | -280.649 | -86.635 |
| Te1 | 575.981 | Te2 | -538.139 | 37.842 |
| Te2 | 575.961 | Te2 | -538.139 | 37.822 |

### Shifts

The mean of Cl's sums in InCl3, weighted by atoms, is -87.200 eV. So Cl1's line lies at -86.341 − (-87.200) = +0.86 eV from it. The column without the hole is the same difference of the depths alone, and the error bar is how much that changes in LAK.

| Element | Reference | Mean of its sums (eV) |
| --- | --- | --- |
| Cl | InCl3 | -87.200 |
| In | InCl3 | -219.407 |
| Te | TeCl4 | 37.832 |

| Line | Phase | Site | Atoms | Reference | Shift (eV) | That shell's level, without the hole (eV) | Own hole |
| --- | --- | --- | --- | --- | --- | --- | --- |
| Cl 2p | S8 | Cl1 | 2 | InCl3 | +0.86 ± 0.09 | +0.79 | no |
| Cl 2p | S8 | Cl2 | 2 | InCl3 | +0.86 ± 0.09 | +0.80 | no |
| Cl 2p | S8 | Cl3 | 2 | InCl3 | +0.86 ± 0.09 | +0.80 | yes |
| Cl 2p | S8 | Cl4 | 2 | InCl3 | +0.85 ± 0.09 | +0.79 | no |
| Cl 2p | S8 | Cl5 | 2 | InCl3 | +0.83 ± 0.09 | +0.77 | no |
| Cl 2p | S8 | Cl6 | 2 | InCl3 | +0.81 ± 0.12 | +1.06 | no |
| Cl 2p | S8 | Cl7 | 2 | InCl3 | +0.82 ± 0.11 | +1.07 | yes |
| Cl 2p | S8 | Cl8 | 2 | InCl3 | +0.15 ± 0.09 | +0.64 | no |
| Cl 2p | S8 | Cl9 | 2 | InCl3 | +0.14 ± 0.09 | +0.63 | yes |
| Cl 2p | S8 | Cl10 | 2 | InCl3 | +0.84 ± 0.09 | +0.78 | no |
| Cl 2p | S8 | Cl11 | 2 | InCl3 | +0.86 ± 0.09 | +0.80 | no |
| Cl 2p | S8 | Cl12 | 2 | InCl3 | +0.86 ± 0.09 | +0.79 | no |
| Cl 2p | S8 | Cl13 | 2 | InCl3 | +0.86 ± 0.09 | +0.80 | no |
| Cl 2p | S8 | Cl14 | 2 | InCl3 | +0.86 ± 0.09 | +0.79 | no |
| Cl 2p | S8 | Cl15 | 2 | InCl3 | +0.86 ± 0.09 | +0.80 | no |
| Cl 2p | S8 | Cl16 | 2 | InCl3 | +0.86 ± 0.09 | +0.79 | no |
| Cl 2p | InCl3 | Cl1 | 4 | InCl3 | +0.00 ± <0.01 | +0.00 | no |
| Cl 2p | InCl3 | Cl2 | 2 | InCl3 | +0.00 ± <0.01 | +0.00 | yes |
| Cl 2p | TeCl4 | Cl1 | 4 | InCl3 | -0.16 ± 0.04 | +0.55 | no |
| Cl 2p | TeCl4 | Cl2 | 4 | InCl3 | +0.59 ± 0.12 | +1.06 | yes |
| Cl 2p | TeCl4 | Cl3 | 4 | InCl3 | +0.57 ± 0.12 | +1.04 | no |
| Cl 2p | TeCl4 | Cl4 | 4 | InCl3 | +0.58 ± 0.11 | +1.05 | no |
| Cl 2p | TeCl4 | Cl5 | 4 | InCl3 | +0.57 ± 0.12 | +1.05 | no |
| Cl 2p | TeCl4 | Cl6 | 4 | InCl3 | +0.55 ± 0.12 | +1.03 | no |
| Cl 2p | TeCl4 | Cl7 | 4 | InCl3 | -0.17 ± 0.04 | +0.54 | yes |
| Cl 2p | TeCl4 | Cl8 | 4 | InCl3 | +0.57 ± 0.12 | +1.04 | no |
| In 3d | S8 | In1 | 2 | InCl3 | +0.84 ± 0.09 | +0.80 | no |
| In 3d | S8 | In2 | 2 | InCl3 | +0.84 ± 0.09 | +0.80 | no |
| In 3d | S8 | In3 | 2 | InCl3 | +0.83 ± 0.09 | +0.79 | no |
| In 3d | S8 | In4 | 2 | InCl3 | +0.83 ± 0.09 | +0.79 | yes |
| Te 3d | S8 | Te1 | 1 | TeCl4 | +0.06 ± 0.01 | -0.06 | no |
| Te 3d | S8 | Te2 | 1 | TeCl4 | +0.10 ± 0.01 | -0.02 | yes |
| Te 3d | TeCl4 | Te1 | 4 | TeCl4 | +0.01 ± 0.01 | +0.01 | no |
| Te 3d | TeCl4 | Te2 | 4 | TeCl4 | -0.01 ± 0.01 | -0.01 | yes |

The spacing of two elements' lines needs no valence top, and no correction for images while both holes stay compact, so its change from a competing phase is the surer mark. Its error bar is how much the same change, taken from the depths alone, differs in LAK.

| Lines | Phase | Competing phase | Difference of the mean sums (eV) | The same in the competing phase (eV) | Change (eV) |
| --- | --- | --- | --- | --- | --- |
| In 3d − Cl 2p | S8 | InCl3 | -132.134 | -132.207 | +0.07 ± <0.01 |
| Te 3d − Cl 2p | S8 | TeCl4 | 124.353 | 124.645 | -0.29 ± <0.01 |

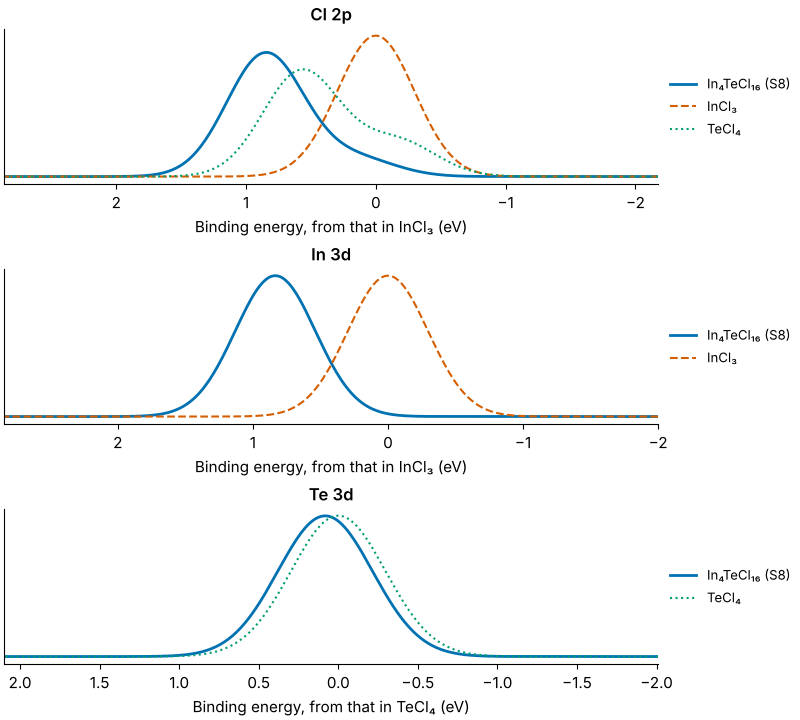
The core-level photoemission lines of In4TeCl16 (S8) and of its competing phases, with a core hole, in r²SCAN. Each crystal's energies are counted from its own valence top, or Fermi level if it has no gap, so unless both are metals, an offset between two crystals' lines includes the difference between those zeros. Each panel's zero is the mean line of the phase that its axis names. Lines are drawn 0.7 eV wide, without spin–orbit partners or satellites.


Each is the whole time from the start to the converged result. Like runs can differ several times over from one machine to another.

```
```

## Valence photoemission of In4TeCl16, polymorph S8

An X-ray ejects a valence electron from close to a nucleus, where its orbital is much as in the free atom. So the spectrum is the density of filled states, with each element's s, p, d and f parts weighted by that atomic shell's cross-section: I(E) = Σ (σ/s) × D(E), with s the share that is explained below. The weights fall at different rates as the photons harden, so two photon energies tell the orbitals apart.

The states are from r²SCAN, at a cutoff of 500 eV, on the structure that r²SCAN+rVV10 relaxed, and are repeated in LAK, a meta-GGA of another design, for an error bar. Their energies are Kohn–Sham levels, which put localised bands at too small a binding energy. Spin–orbit splitting, satellites, lifetimes and the angle of emission are left out. Spectra are broadened to 0.6 eV at half height.

A cross-section is for a whole electron, while D(E) counts only the part of each state that lies inside the atoms' spheres. So each cross-section is divided by the share of the free atom's orbital that lies inside the same sphere. That is rough where the share is small, as for a cation's empty outer shells.

Nothing bound by more than 34 eV is shown.

Polymorph S8 has the space group C2 and 42 atoms in its cell.

For reference, InCl3 and TeCl4 are relaxed in the same way and put through the same calculation. They made up the lowest mixture of competing phases at 0 K in the learned potential of the structure search. DFT may favour another mixture, so a sample that split could hold other phases, with other spectra.

The cross-sections are calculated for free atoms in their ground configurations, in the Hartree–Fock–Slater model, without relativity. For each electron of a shell l they are σ = (4π²αω/3)[l R(l − 1)² + (l + 1) R(l + 1)²]/(2l + 1), with R the radial dipole integral to the continuum. Each orbital is given the cross-section of the element's outermost shell of that kind. Where the filled s or p shell beneath is in the valence too, states within 6 eV of that deep band's peak are given the deep shell's cross-section instead. A d or f part with no such shell in the valence is mostly the neighbours' tails, and gets no weight.

| Shell | Level in the free atom (eV) | Barns per electron at 1.5 keV | Barns per electron at 6 keV | Radius set for the sphere (Å) | Share inside it |
| --- | --- | --- | --- | --- | --- |
| Cl 3s | -24.7 | 1230 | 44.4 | 1.1 | 0.851 |
| Cl 3p | -12.3 | 378 | 3.89 | 1.1 | 0.719 |
| In 5s | -10.2 | 504 | 34.4 | 1.42 | 0.597 |
| In 5p | -4.7 | 265 | 11.4 | 1.42 | 0.294 |
| In 4d | -26.2 | 3090 | 38.9 | 1.42 | 0.992 |
| Te 5s | -17.2 | 856 | 59 | 1.38 | 0.789 |
| Te 5p | -8.6 | 640 | 29.5 | 1.38 | 0.585 |

### In4TeCl16, polymorph S8

In r²SCAN, on a 4×3×2 mesh, the highest filled level is at 0.0401 eV. The settings and the last cycles are below, and then, as a sample of VASP's projections, those of the highest filled band at the first k-point. The atoms are 32 Cl, 8 In, 2 Te, in that order.

```
ENCUT = 500
ISMEAR = 0
SIGMA = 0.03
METAGGA = R2SCAN
LORBIT = 1
RWIGS = 1.1 1.42 1.38

       N       E                     dE             d eps       ncg     rms          rms(c)
DAV:   4    -0.476052349200E+03   -0.26049E-05   -0.26104E-05  4560   0.671E-02    0.619E-02
DAV:   5    -0.476052350159E+03   -0.95926E-06   -0.12445E-05  4592   0.106E-01
   1 F= -.47605235E+03 E0= -.47605235E+03  d E =-.953437E-13

band   170 # energy    0.02485208 # occ.  2.00000000
ion      s     py     pz     px    dxy    dyz    dz2    dxz  x2-y2  fy3x2   fxyz   fyz2    fz3   fxz2   fzx2    fx3    tot
    1  0.000  0.000  0.000  0.001  0.000  0.000  0.000  0.000  0.000  0.000  0.000  0.000  0.000  0.000  0.000  0.000  0.001
    2  0.000  0.000  0.000  0.001  0.000  0.000  0.000  0.000  0.000  0.000  0.000  0.000  0.000  0.000  0.000  0.000  0.002
    3  0.000  0.000  0.000  0.000  0.000  0.000  0.000  0.000  0.000  0.000  0.000  0.000  0.000  0.000  0.000  0.000  0.000
    4  0.000  0.000  0.000  0.001  0.000  0.000  0.000  0.000  0.000  0.000  0.000  0.000  0.000  0.000  0.000  0.000  0.001
    5  0.000  0.000  0.000  0.001  0.000  0.000  0.000  0.000  0.000  0.000  0.000  0.000  0.000  0.000  0.000  0.000  0.001
    6  0.000  0.001  0.000  0.002  0.000  0.000  0.000  0.000  0.000  0.000  0.000  0.000  0.000  0.000  0.000  0.000  0.003
    7  0.000  0.001  0.000  0.002  0.000  0.000  0.000  0.000  0.000  0.000  0.000  0.000  0.000  0.000  0.000  0.000  0.003
    8  0.000  0.000  0.000  0.001  0.000  0.000  0.000  0.000  0.000  0.000  0.000  0.000  0.000  0.000  0.000  0.000  0.001
    9  0.000  0.028  0.003  0.008  0.000  0.000  0.000  0.000  0.000  0.000  0.000  0.000  0.000  0.000  0.000  0.000  0.039
   10  0.000  0.018  0.004  0.005  0.000  0.000  0.000  0.000  0.000  0.000  0.000  0.000  0.000  0.000  0.000  0.000  0.028
   11  0.001  0.034  0.016  0.048  0.000  0.000  0.000  0.000  0.000  0.000  0.000  0.000  0.000  0.000  0.000  0.000  0.099
   12  0.001  0.025  0.036  0.047  0.000  0.000  0.000  0.000  0.000  0.000  0.000  0.000  0.000  0.000  0.000  0.000  0.110
   13  0.000  0.000  0.000  0.000  0.000  0.000  0.000  0.000  0.000  0.000  0.000  0.000  0.000  0.000  0.000  0.000  0.000
   14  0.000  0.000  0.000  0.000  0.000  0.000  0.000  0.000  0.000  0.000  0.000  0.000  0.000  0.000  0.000  0.000  0.000
   15  0.000  0.000  0.000  0.000  0.000  0.000  0.000  0.000  0.000  0.000  0.000  0.000  0.000  0.000  0.000  0.000  0.000
   16  0.000  0.000  0.000  0.000  0.000  0.000  0.000  0.000  0.000  0.000  0.000  0.000  0.000  0.000  0.000  0.000  0.000
   17  0.000  0.000  0.000  0.000  0.000  0.000  0.000  0.000  0.000  0.000  0.000  0.000  0.000  0.000  0.000  0.000  0.000
   18  0.000  0.000  0.003  0.002  0.000  0.000  0.000  0.000  0.000  0.000  0.000  0.000  0.000  0.000  0.000  0.000  0.005
   19  0.000  0.000  0.000  0.000  0.000  0.000  0.000  0.000  0.000  0.000  0.000  0.000  0.000  0.000  0.000  0.000  0.000
   20  0.000  0.000  0.000  0.000  0.000  0.000  0.000  0.000  0.000  0.000  0.000  0.000  0.000  0.000  0.000  0.000  0.000
   21  0.000  0.000  0.000  0.000  0.000  0.000  0.000  0.000  0.000  0.000  0.000  0.000  0.000  0.000  0.000  0.000  0.000
   22  0.000  0.000  0.000  0.000  0.000  0.000  0.000  0.000  0.000  0.000  0.000  0.000  0.000  0.000  0.000  0.000  0.000
   23  0.000  0.000  0.003  0.002  0.000  0.000  0.000  0.000  0.000  0.000  0.000  0.000  0.000  0.000  0.000  0.000  0.005
   24  0.000  0.000  0.000  0.001  0.000  0.000  0.000  0.000  0.000  0.000  0.000  0.000  0.000  0.000  0.000  0.000  0.002
   25  0.000  0.000  0.000  0.000  0.000  0.000  0.000  0.000  0.000  0.000  0.000  0.000  0.000  0.000  0.000  0.000  0.000
   26  0.000  0.000  0.000  0.000  0.000  0.000  0.000  0.000  0.000  0.000  0.000  0.000  0.000  0.000  0.000  0.000  0.000
   27  0.000  0.000  0.000  0.000  0.000  0.000  0.000  0.000  0.000  0.000  0.000  0.000  0.000  0.000  0.000  0.000  0.000
   28  0.000  0.000  0.000  0.000  0.000  0.000  0.000  0.000  0.000  0.000  0.000  0.000  0.000  0.000  0.000  0.000  0.000
   29  0.000  0.018  0.004  0.005  0.000  0.000  0.000  0.000  0.000  0.000  0.000  0.000  0.000  0.000  0.000  0.000  0.028
   30  0.001  0.034  0.016  0.048  0.000  0.000  0.000  0.000  0.000  0.000  0.000  0.000  0.000  0.000  0.000  0.000  0.099
   31  0.001  0.025  0.036  0.047  0.000  0.000  0.000  0.000  0.000  0.000  0.000  0.000  0.000  0.000  0.000  0.000  0.110
   32  0.000  0.028  0.003  0.008  0.000  0.000  0.000  0.000  0.000  0.000  0.000  0.000  0.000  0.000  0.000  0.000  0.039
   33  0.000  0.000  0.000  0.000  0.000  0.000  0.000  0.000  0.000  0.000  0.000  0.000  0.000  0.000  0.000  0.000  0.000
   34  0.000  0.000  0.000  0.000  0.000  0.000  0.000  0.000  0.000  0.000  0.000  0.000  0.000  0.000  0.000  0.000  0.000
   35  0.000  0.000  0.000  0.000  0.000  0.000  0.000  0.000  0.000  0.000  0.000  0.000  0.000  0.000  0.000  0.000  0.000
   36  0.000  0.000  0.000  0.000  0.000  0.000  0.000  0.000  0.000  0.000  0.000  0.000  0.000  0.000  0.000  0.000  0.000
   37  0.000  0.000  0.000  0.000  0.000  0.000  0.000  0.000  0.000  0.000  0.000  0.000  0.000  0.000  0.000  0.000  0.000
   38  0.000  0.000  0.000  0.000  0.000  0.000  0.000  0.000  0.000  0.000  0.000  0.000  0.000  0.000  0.000  0.000  0.000
   39  0.000  0.000  0.000  0.000  0.000  0.000  0.000  0.000  0.000  0.000  0.000  0.000  0.000  0.000  0.000  0.000  0.000
   40  0.000  0.000  0.000  0.000  0.000  0.000  0.000  0.000  0.000  0.000  0.000  0.000  0.000  0.000  0.000  0.000  0.000
   41  0.067  0.013  0.000  0.000  0.000  0.000  0.001  0.000  0.000  0.000  0.001  0.000  0.000  0.000  0.000  0.000  0.082
   42  0.044  0.007  0.000  0.000  0.000  0.000  0.001  0.000  0.000  0.000  0.001  0.000  0.000  0.000  0.000  0.000  0.054
tot    0.118  0.233  0.128  0.232  0.000  0.000  0.002  0.000  0.000  0.000  0.002  0.001  0.000  0.000  0.000  0.000  0.718
```

In LAK, on a 4×3×2 mesh, the highest filled level is at 0.0832 eV. The settings and the last cycles are below, and then, as a sample of VASP's projections, those of the highest filled band at the first k-point. The atoms are 32 Cl, 8 In, 2 Te, in that order.

```
ENCUT = 500
ISMEAR = 0
SIGMA = 0.03
METAGGA = LAK
LORBIT = 1
RWIGS = 1.1 1.42 1.38

       N       E                     dE             d eps       ncg     rms          rms(c)
DAV:  11     0.259353727815E+03   -0.19763E-03   -0.12314E-03  8648   0.191E-01    0.403E-02
DAV:  12     0.259353686044E+03   -0.41771E-04   -0.45474E-05  4656   0.103E-01
   1 F= 0.25935369E+03 E0= 0.25935369E+03  d E =-.940318E-14

band   170 # energy    0.06860376 # occ.  2.00000000
ion      s     py     pz     px    dxy    dyz    dz2    dxz  x2-y2  fy3x2   fxyz   fyz2    fz3   fxz2   fzx2    fx3    tot
    1  0.000  0.000  0.000  0.001  0.000  0.000  0.000  0.000  0.000  0.000  0.000  0.000  0.000  0.000  0.000  0.000  0.001
    2  0.000  0.000  0.000  0.001  0.000  0.000  0.000  0.000  0.000  0.000  0.000  0.000  0.000  0.000  0.000  0.000  0.001
    3  0.000  0.000  0.000  0.000  0.000  0.000  0.000  0.000  0.000  0.000  0.000  0.000  0.000  0.000  0.000  0.000  0.000
    4  0.000  0.000  0.000  0.001  0.000  0.000  0.000  0.000  0.000  0.000  0.000  0.000  0.000  0.000  0.000  0.000  0.001
    5  0.000  0.000  0.000  0.001  0.000  0.000  0.000  0.000  0.000  0.000  0.000  0.000  0.000  0.000  0.000  0.000  0.001
    6  0.000  0.001  0.000  0.002  0.000  0.000  0.000  0.000  0.000  0.000  0.000  0.000  0.000  0.000  0.000  0.000  0.003
    7  0.000  0.001  0.000  0.002  0.000  0.000  0.000  0.000  0.000  0.000  0.000  0.000  0.000  0.000  0.000  0.000  0.003
    8  0.000  0.000  0.000  0.001  0.000  0.000  0.000  0.000  0.000  0.000  0.000  0.000  0.000  0.000  0.000  0.000  0.001
    9  0.000  0.028  0.003  0.007  0.000  0.000  0.000  0.000  0.000  0.000  0.000  0.000  0.000  0.000  0.000  0.000  0.039
   10  0.000  0.018  0.004  0.005  0.000  0.000  0.000  0.000  0.000  0.000  0.000  0.000  0.000  0.000  0.000  0.000  0.028
   11  0.001  0.033  0.016  0.048  0.000  0.000  0.000  0.000  0.000  0.000  0.000  0.000  0.000  0.000  0.000  0.000  0.098
   12  0.001  0.025  0.036  0.048  0.000  0.000  0.000  0.000  0.000  0.000  0.000  0.000  0.000  0.000  0.000  0.000  0.109
   13  0.000  0.000  0.000  0.000  0.000  0.000  0.000  0.000  0.000  0.000  0.000  0.000  0.000  0.000  0.000  0.000  0.000
   14  0.000  0.000  0.000  0.000  0.000  0.000  0.000  0.000  0.000  0.000  0.000  0.000  0.000  0.000  0.000  0.000  0.000
   15  0.000  0.000  0.000  0.000  0.000  0.000  0.000  0.000  0.000  0.000  0.000  0.000  0.000  0.000  0.000  0.000  0.000
   16  0.000  0.000  0.000  0.000  0.000  0.000  0.000  0.000  0.000  0.000  0.000  0.000  0.000  0.000  0.000  0.000  0.000
   17  0.000  0.000  0.000  0.000  0.000  0.000  0.000  0.000  0.000  0.000  0.000  0.000  0.000  0.000  0.000  0.000  0.000
   18  0.000  0.000  0.003  0.002  0.000  0.000  0.000  0.000  0.000  0.000  0.000  0.000  0.000  0.000  0.000  0.000  0.005
   19  0.000  0.000  0.000  0.000  0.000  0.000  0.000  0.000  0.000  0.000  0.000  0.000  0.000  0.000  0.000  0.000  0.000
   20  0.000  0.000  0.000  0.000  0.000  0.000  0.000  0.000  0.000  0.000  0.000  0.000  0.000  0.000  0.000  0.000  0.000
   21  0.000  0.000  0.000  0.000  0.000  0.000  0.000  0.000  0.000  0.000  0.000  0.000  0.000  0.000  0.000  0.000  0.000
   22  0.000  0.000  0.000  0.000  0.000  0.000  0.000  0.000  0.000  0.000  0.000  0.000  0.000  0.000  0.000  0.000  0.000
   23  0.000  0.000  0.003  0.002  0.000  0.000  0.000  0.000  0.000  0.000  0.000  0.000  0.000  0.000  0.000  0.000  0.005
   24  0.000  0.000  0.000  0.001  0.000  0.000  0.000  0.000  0.000  0.000  0.000  0.000  0.000  0.000  0.000  0.000  0.001
   25  0.000  0.000  0.000  0.000  0.000  0.000  0.000  0.000  0.000  0.000  0.000  0.000  0.000  0.000  0.000  0.000  0.000
   26  0.000  0.000  0.000  0.000  0.000  0.000  0.000  0.000  0.000  0.000  0.000  0.000  0.000  0.000  0.000  0.000  0.000
   27  0.000  0.000  0.000  0.000  0.000  0.000  0.000  0.000  0.000  0.000  0.000  0.000  0.000  0.000  0.000  0.000  0.000
   28  0.000  0.000  0.000  0.000  0.000  0.000  0.000  0.000  0.000  0.000  0.000  0.000  0.000  0.000  0.000  0.000  0.000
   29  0.000  0.018  0.004  0.005  0.000  0.000  0.000  0.000  0.000  0.000  0.000  0.000  0.000  0.000  0.000  0.000  0.028
   30  0.001  0.033  0.016  0.048  0.000  0.000  0.000  0.000  0.000  0.000  0.000  0.000  0.000  0.000  0.000  0.000  0.098
   31  0.001  0.025  0.036  0.048  0.000  0.000  0.000  0.000  0.000  0.000  0.000  0.000  0.000  0.000  0.000  0.000  0.109
   32  0.000  0.028  0.003  0.007  0.000  0.000  0.000  0.000  0.000  0.000  0.000  0.000  0.000  0.000  0.000  0.000  0.039
   33  0.000  0.000  0.000  0.000  0.000  0.000  0.000  0.000  0.000  0.000  0.000  0.000  0.000  0.000  0.000  0.000  0.000
   34  0.000  0.000  0.000  0.000  0.000  0.000  0.000  0.000  0.000  0.000  0.000  0.000  0.000  0.000  0.000  0.000  0.000
   35  0.000  0.000  0.000  0.000  0.000  0.000  0.000  0.000  0.000  0.000  0.000  0.000  0.000  0.000  0.000  0.000  0.000
   36  0.000  0.000  0.000  0.000  0.000  0.000  0.000  0.000  0.000  0.000  0.000  0.000  0.000  0.000  0.000  0.000  0.000
   37  0.000  0.000  0.000  0.000  0.000  0.000  0.000  0.000  0.000  0.000  0.000  0.000  0.000  0.000  0.000  0.000  0.000
   38  0.000  0.000  0.000  0.000  0.000  0.000  0.000  0.000  0.000  0.000  0.000  0.000  0.000  0.000  0.000  0.000  0.000
   39  0.000  0.000  0.000  0.000  0.000  0.000  0.000  0.000  0.000  0.000  0.000  0.000  0.000  0.000  0.000  0.000  0.000
   40  0.000  0.000  0.000  0.000  0.000  0.000  0.000  0.000  0.000  0.000  0.000  0.000  0.000  0.000  0.000  0.000  0.000
   41  0.069  0.014  0.000  0.000  0.000  0.000  0.001  0.000  0.000  0.000  0.001  0.000  0.000  0.000  0.000  0.000  0.085
   42  0.046  0.008  0.000  0.000  0.000  0.000  0.001  0.000  0.000  0.000  0.001  0.000  0.000  0.000  0.000  0.000  0.056
tot    0.122  0.233  0.126  0.231  0.000  0.000  0.002  0.000  0.000  0.000  0.002  0.001  0.000  0.000  0.000  0.000  0.718
```

The filled states of r²SCAN, per eV and atom, summed from VASP's projections with a Gaussian of standard deviation 0.15 eV, and the two spectra in barns per eV and atom, are below. Rows with next to no filled states are left out.

| Binding energy (eV) | Cl s | Cl p | In s | In p | In d | In f | Te s | Te p | Te d | At 1.5 keV | At 6 keV |
| --- | --- | --- | --- | --- | --- | --- | --- | --- | --- | --- | --- |
| -0.4 | 0.000 | 0.001 | 0.000 | 0.000 | 0.000 | 0.000 | 0.000 | 0.000 | 0.000 | 7.61 | 0.212 |
| -0.2 | 0.000 | 0.018 | 0.000 | 0.000 | 0.000 | 0.000 | 0.003 | 0.001 | 0.000 | 25.3 | 0.706 |
| 0.0 | 0.000 | 0.076 | 0.000 | 0.000 | 0.000 | 0.000 | 0.014 | 0.003 | 0.000 | 50.6 | 1.4 |
| 0.2 | 0.000 | 0.112 | 0.000 | 0.000 | 0.000 | 0.000 | 0.021 | 0.005 | 0.000 | 65.2 | 1.73 |
| 0.4 | 0.000 | 0.060 | 0.000 | 0.000 | 0.000 | 0.000 | 0.010 | 0.003 | 0.000 | 79.3 | 1.59 |
| 0.6 | 0.000 | 0.086 | 0.000 | 0.000 | 0.001 | 0.000 | 0.001 | 0.000 | 0.000 | 171 | 2.13 |
| 0.8 | 0.000 | 0.608 | 0.000 | 0.001 | 0.007 | 0.002 | 0.000 | 0.000 | 0.000 | 403 | 4.38 |
| 1.0 | 0.001 | 1.396 | 0.000 | 0.003 | 0.021 | 0.004 | 0.000 | 0.001 | 0.001 | 682 | 7.35 |
| 1.2 | 0.001 | 1.574 | 0.000 | 0.005 | 0.035 | 0.005 | 0.001 | 0.001 | 0.002 | 836 | 9.1 |
| 1.4 | 0.001 | 1.428 | 0.001 | 0.006 | 0.040 | 0.005 | 0.001 | 0.002 | 0.003 | 811 | 8.95 |
| 1.6 | 0.002 | 1.073 | 0.001 | 0.006 | 0.028 | 0.004 | 0.001 | 0.002 | 0.004 | 674 | 7.59 |
| 1.8 | 0.003 | 0.778 | 0.001 | 0.009 | 0.015 | 0.003 | 0.001 | 0.002 | 0.005 | 535 | 6.22 |
| 2.0 | 0.004 | 0.743 | 0.001 | 0.017 | 0.011 | 0.004 | 0.000 | 0.001 | 0.007 | 450 | 5.45 |
| 2.2 | 0.004 | 0.687 | 0.001 | 0.022 | 0.008 | 0.003 | 0.000 | 0.001 | 0.007 | 385 | 4.89 |
| 2.4 | 0.003 | 0.462 | 0.001 | 0.025 | 0.006 | 0.003 | 0.000 | 0.001 | 0.004 | 310 | 4.19 |
| 2.6 | 0.003 | 0.324 | 0.000 | 0.030 | 0.006 | 0.002 | 0.000 | 0.000 | 0.001 | 253 | 3.74 |
| 2.8 | 0.004 | 0.320 | 0.000 | 0.037 | 0.006 | 0.002 | 0.000 | 0.000 | 0.000 | 238 | 3.78 |
| 3.0 | 0.005 | 0.362 | 0.001 | 0.045 | 0.006 | 0.002 | 0.000 | 0.001 | 0.000 | 242 | 4.03 |
| 3.2 | 0.006 | 0.326 | 0.001 | 0.046 | 0.005 | 0.001 | 0.000 | 0.001 | 0.000 | 243 | 4.2 |
| 3.4 | 0.007 | 0.320 | 0.000 | 0.051 | 0.004 | 0.001 | 0.000 | 0.001 | 0.000 | 241 | 4.33 |
| 3.6 | 0.007 | 0.348 | 0.000 | 0.059 | 0.003 | 0.001 | 0.000 | 0.001 | 0.000 | 233 | 4.35 |
| 3.8 | 0.006 | 0.280 | 0.000 | 0.048 | 0.002 | 0.000 | 0.000 | 0.005 | 0.000 | 202 | 4.09 |
| 4.0 | 0.006 | 0.154 | 0.000 | 0.017 | 0.000 | 0.000 | 0.001 | 0.033 | 0.001 | 163 | 3.85 |
| 4.2 | 0.007 | 0.116 | 0.000 | 0.002 | 0.000 | 0.000 | 0.001 | 0.055 | 0.002 | 143 | 3.98 |
| 4.4 | 0.007 | 0.101 | 0.002 | 0.000 | 0.000 | 0.000 | 0.001 | 0.054 | 0.001 | 156 | 4.82 |
| 4.6 | 0.015 | 0.150 | 0.020 | 0.000 | 0.000 | 0.000 | 0.001 | 0.069 | 0.001 | 199 | 6.6 |
| 4.8 | 0.029 | 0.213 | 0.075 | 0.000 | 0.001 | 0.000 | 0.000 | 0.060 | 0.001 | 233 | 8.18 |
| 5.0 | 0.027 | 0.171 | 0.097 | 0.000 | 0.002 | 0.000 | 0.000 | 0.019 | 0.000 | 216 | 8 |
| 5.2 | 0.013 | 0.094 | 0.069 | 0.000 | 0.001 | 0.000 | 0.000 | 0.002 | 0.000 | 176 | 6.89 |
| 5.4 | 0.011 | 0.126 | 0.101 | 0.000 | 0.001 | 0.000 | 0.000 | 0.000 | 0.000 | 148 | 6.07 |
| 5.6 | 0.006 | 0.099 | 0.082 | 0.000 | 0.001 | 0.000 | 0.000 | 0.000 | 0.000 | 111 | 4.64 |
| 5.8 | 0.001 | 0.027 | 0.023 | 0.000 | 0.000 | 0.000 | 0.000 | 0.000 | 0.000 | 57.5 | 2.43 |
| 6.0 | 0.000 | 0.002 | 0.002 | 0.000 | 0.000 | 0.000 | 0.000 | 0.000 | 0.000 | 18.4 | 0.782 |
| 9.6 | 0.001 | 0.000 | 0.000 | 0.000 | 0.000 | 0.000 | 0.002 | 0.000 | 0.000 | 20 | 1.06 |
| 9.8 | 0.013 | 0.004 | 0.000 | 0.000 | 0.000 | 0.000 | 0.023 | 0.000 | 0.000 | 53.1 | 2.82 |
| 10.0 | 0.032 | 0.009 | 0.000 | 0.000 | 0.000 | 0.000 | 0.057 | 0.000 | 0.000 | 87.1 | 4.66 |
| 10.2 | 0.029 | 0.008 | 0.000 | 0.000 | 0.000 | 0.000 | 0.057 | 0.000 | 0.000 | 97.7 | 5.27 |
| 10.4 | 0.024 | 0.007 | 0.000 | 0.000 | 0.000 | 0.000 | 0.052 | 0.000 | 0.000 | 81.2 | 4.42 |
| 10.6 | 0.011 | 0.003 | 0.000 | 0.000 | 0.000 | 0.000 | 0.026 | 0.000 | 0.000 | 48.9 | 2.68 |
| 10.8 | 0.001 | 0.000 | 0.000 | 0.000 | 0.000 | 0.000 | 0.003 | 0.000 | 0.000 | 19.3 | 1.06 |
| 12.4 | 0.005 | 0.000 | 0.000 | 0.000 | 0.007 | 0.000 | 0.000 | 0.000 | 0.000 | 207 | 3.76 |
| 12.6 | 0.069 | 0.000 | 0.000 | 0.000 | 0.103 | 0.000 | 0.000 | 0.000 | 0.000 | 618 | 11.2 |
| 12.8 | 0.235 | 0.002 | 0.000 | 0.001 | 0.357 | 0.000 | 0.000 | 0.000 | 0.000 | 1100 | 19.8 |
| 13.0 | 0.249 | 0.002 | 0.001 | 0.001 | 0.390 | 0.000 | 0.000 | 0.000 | 0.000 | 1260 | 22.5 |
| 13.2 | 0.116 | 0.002 | 0.000 | 0.001 | 0.202 | 0.000 | 0.000 | 0.000 | 0.000 | 1260 | 21.3 |
| 13.4 | 0.118 | 0.003 | 0.000 | 0.002 | 0.286 | 0.000 | 0.000 | 0.000 | 0.000 | 1980 | 29.6 |
| 13.6 | 0.151 | 0.004 | 0.001 | 0.003 | 0.881 | 0.000 | 0.000 | 0.000 | 0.000 | 4040 | 55.5 |
| 13.8 | 0.105 | 0.004 | 0.001 | 0.001 | 2.754 | 0.000 | 0.000 | 0.000 | 0.000 | 6180 | 82.9 |
| 14.0 | 0.165 | 0.004 | 0.001 | 0.000 | 2.445 | 0.000 | 0.000 | 0.001 | 0.001 | 5820 | 80.4 |
| 14.2 | 0.293 | 0.002 | 0.000 | 0.001 | 0.435 | 0.000 | 0.001 | 0.004 | 0.001 | 3390 | 54.1 |
| 14.4 | 0.491 | 0.002 | 0.000 | 0.005 | 0.027 | 0.001 | 0.001 | 0.006 | 0.001 | 1660 | 38.1 |
| 14.6 | 0.718 | 0.004 | 0.003 | 0.011 | 0.056 | 0.002 | 0.000 | 0.007 | 0.002 | 1350 | 39.2 |
| 14.8 | 0.753 | 0.006 | 0.008 | 0.011 | 0.189 | 0.001 | 0.000 | 0.005 | 0.001 | 1570 | 43.6 |
| 15.0 | 0.598 | 0.006 | 0.012 | 0.007 | 0.262 | 0.001 | 0.000 | 0.001 | 0.000 | 1790 | 45.1 |
| 15.2 | 0.659 | 0.007 | 0.017 | 0.003 | 0.409 | 0.000 | 0.000 | 0.000 | 0.000 | 1810 | 42.5 |
| 15.4 | 0.425 | 0.005 | 0.008 | 0.001 | 0.333 | 0.000 | 0.001 | 0.000 | 0.000 | 1400 | 31.7 |
| 15.6 | 0.104 | 0.002 | 0.001 | 0.000 | 0.069 | 0.000 | 0.008 | 0.001 | 0.000 | 745 | 17.6 |
| 15.8 | 0.096 | 0.003 | 0.000 | 0.000 | 0.003 | 0.000 | 0.029 | 0.002 | 0.000 | 319 | 9.38 |
| 16.0 | 0.094 | 0.003 | 0.000 | 0.000 | 0.000 | 0.000 | 0.032 | 0.002 | 0.000 | 159 | 6.05 |
| 16.2 | 0.032 | 0.001 | 0.000 | 0.000 | 0.000 | 0.000 | 0.012 | 0.001 | 0.000 | 80.3 | 3.34 |
| 16.4 | 0.003 | 0.000 | 0.000 | 0.000 | 0.000 | 0.000 | 0.001 | 0.000 | 0.000 | 28 | 1.19 |

The peaks at 1.5 keV are below. A peak's place in LAK is the energy that has the same share of the electrons above it.

| Phase | Binding energy (eV) | In LAK (eV) | Height (b/eV per atom) | Made of |
| --- | --- | --- | --- | --- |
| S8 | 1.3 ± 0.1 | 1.4 | 844 | Cl p 87%, In d 12% |
| S8 | 4.8 ± <0.1 | 4.8 | 233 | Cl p 39%, Te p 23%, In s 22%, Cl s 14% |
| S8 | 10.2 ± <0.1 | 10.2 | 97.7 | Te s 57%, Cl s 39% |
| S8 | 13.9 ± 0.2 | 14.1 | 6390 | In d 96% |
| S8 | 15.1 ± 0.3 | 15.4 | 1840 | In d 51%, Cl s 48% |

### InCl3, a competing phase

In r²SCAN, on a 5×5×5 mesh, the highest filled level is at 0.1081 eV. The settings and the last cycles are below, and then, as a sample of VASP's projections, those of the highest filled band at the first k-point. The atoms are 6 Cl, 2 In, in that order.

```
ENCUT = 500
ISMEAR = 0
SIGMA = 0.03
METAGGA = R2SCAN
LORBIT = 1
RWIGS = 1.1 1.42

       N       E                     dE             d eps       ncg     rms          rms(c)
DAV:   9    -0.924916295659E+02    0.13145E-04   -0.15394E-05  2912   0.289E-01    0.964E-03
DAV:  10    -0.924916330826E+02   -0.35167E-05   -0.40498E-05  3624   0.771E-02
   1 F= -.92491633E+02 E0= -.92491633E+02  d E =-.233535E-19

band    34 # energy    0.05534169 # occ.  2.00000000
ion      s     py     pz     px    dxy    dyz    dz2    dxz  x2-y2  fy3x2   fxyz   fyz2    fz3   fxz2   fzx2    fx3    tot
    1  0.000  0.005  0.131  0.013  0.000  0.000  0.000  0.000  0.000  0.000  0.000  0.000  0.000  0.000  0.000  0.000  0.149
    2  0.000  0.005  0.131  0.013  0.000  0.000  0.000  0.000  0.000  0.000  0.000  0.000  0.000  0.000  0.000  0.000  0.149
    3  0.000  0.005  0.131  0.013  0.000  0.000  0.000  0.000  0.000  0.000  0.000  0.000  0.000  0.000  0.000  0.000  0.149
    4  0.000  0.005  0.131  0.013  0.000  0.000  0.000  0.000  0.000  0.000  0.000  0.000  0.000  0.000  0.000  0.000  0.149
    5  0.000  0.000  0.030  0.010  0.000  0.000  0.000  0.000  0.000  0.000  0.000  0.000  0.000  0.000  0.000  0.000  0.040
    6  0.000  0.000  0.030  0.010  0.000  0.000  0.000  0.000  0.000  0.000  0.000  0.000  0.000  0.000  0.000  0.000  0.040
    7  0.000  0.000  0.001  0.000  0.001  0.001  0.000  0.000  0.000  0.000  0.000  0.000  0.002  0.000  0.000  0.003  0.006
    8  0.000  0.000  0.001  0.000  0.001  0.001  0.000  0.000  0.000  0.000  0.000  0.000  0.002  0.000  0.000  0.003  0.006
tot    0.000  0.022  0.584  0.071  0.001  0.001  0.001  0.000  0.000  0.000  0.000  0.000  0.003  0.000  0.000  0.005  0.689
```

In LAK, on a 5×5×5 mesh, the highest filled level is at 0.0895 eV. The settings and the last cycles are below, and then, as a sample of VASP's projections, those of the highest filled band at the first k-point. The atoms are 6 Cl, 2 In, in that order.

```
ENCUT = 500
ISMEAR = 0
SIGMA = 0.03
METAGGA = LAK
LORBIT = 1
RWIGS = 1.1 1.42

       N       E                     dE             d eps       ncg     rms          rms(c)
DAV:  10     0.498452901848E+02    0.12166E-04   -0.28892E-05  3576   0.668E-02    0.160E-02
DAV:  11     0.498452909108E+02    0.72594E-06   -0.40472E-06  2752   0.731E-02
   1 F= 0.49845291E+02 E0= 0.49845291E+02  d E =-.432350E-24

band    34 # energy    0.03229813 # occ.  2.00000000
ion      s     py     pz     px    dxy    dyz    dz2    dxz  x2-y2  fy3x2   fxyz   fyz2    fz3   fxz2   fzx2    fx3    tot
    1  0.000  0.006  0.130  0.012  0.000  0.000  0.000  0.000  0.000  0.000  0.000  0.000  0.000  0.000  0.000  0.000  0.148
    2  0.000  0.006  0.130  0.012  0.000  0.000  0.000  0.000  0.000  0.000  0.000  0.000  0.000  0.000  0.000  0.000  0.148
    3  0.000  0.006  0.130  0.012  0.000  0.000  0.000  0.000  0.000  0.000  0.000  0.000  0.000  0.000  0.000  0.000  0.148
    4  0.000  0.006  0.130  0.012  0.000  0.000  0.000  0.000  0.000  0.000  0.000  0.000  0.000  0.000  0.000  0.000  0.148
    5  0.000  0.000  0.030  0.011  0.000  0.000  0.000  0.000  0.000  0.000  0.000  0.000  0.000  0.000  0.000  0.000  0.041
    6  0.000  0.000  0.030  0.011  0.000  0.000  0.000  0.000  0.000  0.000  0.000  0.000  0.000  0.000  0.000  0.000  0.041
    7  0.000  0.000  0.001  0.000  0.001  0.001  0.000  0.000  0.000  0.000  0.000  0.000  0.002  0.000  0.000  0.003  0.006
    8  0.000  0.000  0.001  0.000  0.001  0.001  0.000  0.000  0.000  0.000  0.000  0.000  0.002  0.000  0.000  0.003  0.006
tot    0.001  0.024  0.579  0.071  0.001  0.001  0.001  0.000  0.000  0.000  0.000  0.000  0.003  0.000  0.000  0.005  0.687
```

The filled states of r²SCAN, per eV and atom, summed from VASP's projections with a Gaussian of standard deviation 0.15 eV, and the two spectra in barns per eV and atom, are below. Rows with next to no filled states are left out.

| Binding energy (eV) | Cl s | Cl p | In s | In p | In d | In f | At 1.5 keV | At 6 keV |
| --- | --- | --- | --- | --- | --- | --- | --- | --- |
| -0.4 | 0.000 | 0.002 | 0.000 | 0.000 | 0.000 | 0.000 | 34.1 | 0.364 |
| -0.2 | 0.000 | 0.070 | 0.000 | 0.000 | 0.001 | 0.000 | 148 | 1.59 |
| 0.0 | 0.000 | 0.564 | 0.000 | 0.001 | 0.009 | 0.003 | 397 | 4.27 |
| 0.2 | 0.001 | 1.356 | 0.000 | 0.004 | 0.028 | 0.007 | 699 | 7.58 |
| 0.4 | 0.002 | 1.633 | 0.001 | 0.007 | 0.046 | 0.008 | 882 | 9.65 |
| 0.6 | 0.002 | 1.510 | 0.001 | 0.008 | 0.051 | 0.008 | 860 | 9.54 |
| 0.8 | 0.002 | 1.046 | 0.002 | 0.009 | 0.036 | 0.006 | 700 | 7.94 |
| 1.0 | 0.003 | 0.741 | 0.002 | 0.012 | 0.022 | 0.005 | 535 | 6.33 |
| 1.2 | 0.004 | 0.666 | 0.002 | 0.022 | 0.014 | 0.005 | 433 | 5.42 |
| 1.4 | 0.004 | 0.588 | 0.001 | 0.029 | 0.011 | 0.005 | 365 | 4.88 |
| 1.6 | 0.004 | 0.424 | 0.001 | 0.032 | 0.008 | 0.004 | 313 | 4.48 |
| 1.8 | 0.004 | 0.394 | 0.001 | 0.042 | 0.007 | 0.003 | 292 | 4.47 |
| 2.0 | 0.005 | 0.425 | 0.001 | 0.050 | 0.008 | 0.003 | 297 | 4.78 |
| 2.2 | 0.006 | 0.435 | 0.001 | 0.055 | 0.008 | 0.003 | 306 | 5.09 |
| 2.4 | 0.008 | 0.418 | 0.001 | 0.059 | 0.007 | 0.002 | 310 | 5.33 |
| 2.6 | 0.009 | 0.427 | 0.001 | 0.067 | 0.006 | 0.002 | 311 | 5.51 |
| 2.8 | 0.009 | 0.436 | 0.000 | 0.074 | 0.005 | 0.001 | 294 | 5.31 |
| 3.0 | 0.007 | 0.369 | 0.000 | 0.065 | 0.003 | 0.001 | 232 | 4.24 |
| 3.2 | 0.003 | 0.154 | 0.000 | 0.028 | 0.001 | 0.000 | 135 | 2.5 |
| 3.4 | 0.000 | 0.022 | 0.000 | 0.004 | 0.000 | 0.000 | 57.7 | 1.19 |
| 3.6 | 0.001 | 0.006 | 0.003 | 0.000 | 0.000 | 0.000 | 41.3 | 1.35 |
| 3.8 | 0.008 | 0.038 | 0.026 | 0.000 | 0.001 | 0.000 | 87.2 | 3.35 |
| 4.0 | 0.026 | 0.135 | 0.091 | 0.000 | 0.002 | 0.001 | 162 | 6.31 |
| 4.2 | 0.033 | 0.185 | 0.127 | 0.000 | 0.002 | 0.001 | 205 | 8.08 |
| 4.4 | 0.017 | 0.124 | 0.092 | 0.000 | 0.001 | 0.000 | 204 | 8.22 |
| 4.6 | 0.014 | 0.159 | 0.127 | 0.000 | 0.002 | 0.001 | 189 | 7.8 |
| 4.8 | 0.009 | 0.136 | 0.112 | 0.000 | 0.001 | 0.000 | 148 | 6.21 |
| 5.0 | 0.002 | 0.041 | 0.035 | 0.000 | 0.000 | 0.000 | 80.4 | 3.39 |
| 5.2 | 0.000 | 0.003 | 0.003 | 0.000 | 0.000 | 0.000 | 27.1 | 1.15 |
| 11.6 | 0.006 | 0.000 | 0.000 | 0.000 | 0.008 | 0.000 | 262 | 4.76 |
| 11.8 | 0.086 | 0.001 | 0.000 | 0.000 | 0.128 | 0.000 | 793 | 14.4 |
| 12.0 | 0.303 | 0.003 | 0.001 | 0.001 | 0.459 | 0.000 | 1430 | 25.8 |
| 12.2 | 0.329 | 0.004 | 0.001 | 0.002 | 0.517 | 0.000 | 1650 | 29.5 |
| 12.4 | 0.155 | 0.002 | 0.001 | 0.002 | 0.268 | 0.000 | 1640 | 27.8 |
| 12.6 | 0.152 | 0.004 | 0.001 | 0.003 | 0.363 | 0.000 | 2540 | 37.9 |
| 12.8 | 0.199 | 0.006 | 0.001 | 0.004 | 1.106 | 0.001 | 5170 | 70.6 |
| 13.0 | 0.116 | 0.007 | 0.001 | 0.002 | 3.541 | 0.000 | 7960 | 104 |
| 13.2 | 0.055 | 0.007 | 0.001 | 0.001 | 3.305 | 0.000 | 7470 | 97.4 |
| 13.4 | 0.041 | 0.002 | 0.000 | 0.001 | 0.618 | 0.000 | 4160 | 57.6 |
| 13.6 | 0.290 | 0.001 | 0.000 | 0.007 | 0.036 | 0.001 | 1770 | 33.9 |
| 13.8 | 0.643 | 0.004 | 0.003 | 0.014 | 0.069 | 0.002 | 1370 | 36.9 |
| 14.0 | 0.800 | 0.006 | 0.010 | 0.014 | 0.240 | 0.002 | 1780 | 47.5 |
| 14.2 | 0.752 | 0.007 | 0.015 | 0.010 | 0.339 | 0.002 | 2220 | 54.8 |
| 14.4 | 0.856 | 0.010 | 0.022 | 0.005 | 0.525 | 0.001 | 2350 | 54.6 |
| 14.6 | 0.587 | 0.007 | 0.011 | 0.002 | 0.454 | 0.000 | 1840 | 41.1 |
| 14.8 | 0.116 | 0.001 | 0.002 | 0.000 | 0.102 | 0.000 | 928 | 20.2 |
| 15.0 | 0.005 | 0.000 | 0.000 | 0.000 | 0.005 | 0.000 | 277 | 5.91 |

The peaks at 1.5 keV are below. A peak's place in LAK is the energy that has the same share of the electrons above it.

| Phase | Binding energy (eV) | In LAK (eV) | Height (b/eV per atom) | Made of |
| --- | --- | --- | --- | --- |
| InCl3 | 0.5 ± <0.1 | 0.5 | 895 | Cl p 84%, In d 15% |
| InCl3 | 4.3 ± 0.1 | 4.2 | 208 | In s 44%, Cl p 38%, Cl s 16% |
| InCl3 | 13.1 ± 0.2 | 13.3 | 8240 | In d 98% |
| InCl3 | 14.4 ± 0.2 | 14.6 | 2350 | In d 55%, Cl s 44% |

### TeCl4, a competing phase

In r²SCAN, on a 4×3×2 mesh, the highest filled level is at 0.7963 eV. The settings and the last cycles are below, and then, as a sample of VASP's projections, those of the highest filled band at the first k-point. The atoms are 32 Cl, 8 Te, in that order.

```
ENCUT = 500
ISMEAR = 0
SIGMA = 0.03
METAGGA = R2SCAN
LORBIT = 1
RWIGS = 1.1 1.38

       N       E                     dE             d eps       ncg     rms          rms(c)
DAV:  12    -0.425504709046E+03    0.11073E-03   -0.81471E-04  5064   0.866E-02    0.178E-01
DAV:  13    -0.425504741316E+03   -0.32269E-04   -0.28329E-04  5152   0.387E-02
   1 F= -.42550474E+03 E0= -.42550474E+03  d E =-.362215E-11

band   136 # energy    0.75251210 # occ.  2.00000000
ion      s     py     pz     px    dxy    dyz    dz2    dxz  x2-y2    tot
    1  0.000  0.011  0.027  0.006  0.000  0.000  0.000  0.000  0.000  0.044
    2  0.000  0.000  0.013  0.000  0.000  0.000  0.000  0.000  0.000  0.013
    3  0.000  0.010  0.001  0.001  0.000  0.000  0.000  0.000  0.000  0.012
    4  0.000  0.000  0.000  0.012  0.000  0.000  0.000  0.000  0.000  0.012
    5  0.000  0.000  0.013  0.000  0.000  0.000  0.000  0.000  0.000  0.013
    6  0.000  0.011  0.027  0.006  0.000  0.000  0.000  0.000  0.000  0.044
    7  0.000  0.008  0.003  0.000  0.000  0.000  0.000  0.000  0.000  0.012
    8  0.000  0.011  0.027  0.006  0.000  0.000  0.000  0.000  0.000  0.044
    9  0.000  0.000  0.014  0.002  0.000  0.000  0.000  0.000  0.000  0.016
   10  0.000  0.011  0.003  0.012  0.000  0.000  0.000  0.000  0.000  0.027
   11  0.000  0.008  0.003  0.000  0.000  0.000  0.000  0.000  0.000  0.012
   12  0.000  0.000  0.014  0.002  0.000  0.000  0.000  0.000  0.000  0.016
   13  0.000  0.011  0.003  0.012  0.000  0.000  0.000  0.000  0.000  0.027
   14  0.000  0.011  0.027  0.006  0.000  0.000  0.000  0.000  0.000  0.044
   15  0.000  0.011  0.003  0.012  0.000  0.000  0.000  0.000  0.000  0.027
   16  0.000  0.010  0.001  0.001  0.000  0.000  0.000  0.000  0.000  0.012
   17  0.000  0.011  0.003  0.012  0.000  0.000  0.000  0.000  0.000  0.027
   18  0.000  0.000  0.008  0.004  0.000  0.000  0.000  0.000  0.000  0.012
   19  0.000  0.000  0.008  0.004  0.000  0.000  0.000  0.000  0.000  0.012
   20  0.000  0.000  0.000  0.012  0.000  0.000  0.000  0.000  0.000  0.012
   21  0.000  0.000  0.014  0.002  0.000  0.000  0.000  0.000  0.000  0.016
   22  0.000  0.000  0.008  0.004  0.000  0.000  0.000  0.000  0.000  0.012
   23  0.000  0.000  0.013  0.000  0.000  0.000  0.000  0.000  0.000  0.013
   24  0.000  0.010  0.001  0.001  0.000  0.000  0.000  0.000  0.000  0.012
   25  0.000  0.010  0.001  0.001  0.000  0.000  0.000  0.000  0.000  0.012
   26  0.000  0.000  0.013  0.000  0.000  0.000  0.000  0.000  0.000  0.013
   27  0.000  0.008  0.003  0.000  0.000  0.000  0.000  0.000  0.000  0.012
   28  0.000  0.000  0.000  0.012  0.000  0.000  0.000  0.000  0.000  0.012
   29  0.000  0.008  0.003  0.000  0.000  0.000  0.000  0.000  0.000  0.012
   30  0.000  0.000  0.000  0.012  0.000  0.000  0.000  0.000  0.000  0.012
   31  0.000  0.000  0.014  0.002  0.000  0.000  0.000  0.000  0.000  0.016
   32  0.000  0.000  0.008  0.004  0.000  0.000  0.000  0.000  0.000  0.012
   33  0.016  0.002  0.001  0.002  0.000  0.000  0.000  0.000  0.000  0.020
   34  0.011  0.001  0.001  0.000  0.000  0.000  0.000  0.000  0.000  0.014
   35  0.011  0.001  0.001  0.000  0.000  0.000  0.000  0.000  0.000  0.014
   36  0.011  0.001  0.001  0.000  0.000  0.000  0.000  0.000  0.000  0.014
   37  0.016  0.002  0.001  0.002  0.000  0.000  0.000  0.000  0.000  0.020
   38  0.011  0.001  0.001  0.000  0.000  0.000  0.000  0.000  0.000  0.014
   39  0.016  0.002  0.001  0.002  0.000  0.000  0.000  0.000  0.000  0.020
   40  0.016  0.002  0.001  0.002  0.000  0.000  0.000  0.000  0.000  0.020
tot    0.109  0.171  0.286  0.155  0.000  0.000  0.000  0.001  0.001  0.722
```

In LAK, on a 4×3×2 mesh, the highest filled level is at 0.8284 eV. The settings and the last cycles are below, and then, as a sample of VASP's projections, those of the highest filled band at the first k-point. The atoms are 32 Cl, 8 Te, in that order.

```
ENCUT = 500
ISMEAR = 0
SIGMA = 0.03
METAGGA = LAK
LORBIT = 1
RWIGS = 1.1 1.38

       N       E                     dE             d eps       ncg     rms          rms(c)
DAV:   8     0.237690194866E+03   -0.11835E-04   -0.77161E-04  5204   0.696E-02    0.141E-01
DAV:   9     0.237690179461E+03   -0.15405E-04   -0.40159E-05  2880   0.177E-02
   1 F= 0.23769018E+03 E0= 0.23769018E+03  d E =-.109058E-18

band   136 # energy    0.78331758 # occ.  2.00000000
ion      s     py     pz     px    dxy    dyz    dz2    dxz  x2-y2    tot
    1  0.000  0.010  0.027  0.006  0.000  0.000  0.000  0.000  0.000  0.044
    2  0.000  0.000  0.012  0.000  0.000  0.000  0.000  0.000  0.000  0.012
    3  0.000  0.010  0.001  0.001  0.000  0.000  0.000  0.000  0.000  0.012
    4  0.000  0.000  0.000  0.012  0.000  0.000  0.000  0.000  0.000  0.012
    5  0.000  0.000  0.012  0.000  0.000  0.000  0.000  0.000  0.000  0.012
    6  0.000  0.010  0.027  0.006  0.000  0.000  0.000  0.000  0.000  0.044
    7  0.000  0.008  0.003  0.000  0.000  0.000  0.000  0.000  0.000  0.011
    8  0.000  0.010  0.027  0.006  0.000  0.000  0.000  0.000  0.000  0.044
    9  0.000  0.000  0.014  0.002  0.000  0.000  0.000  0.000  0.000  0.016
   10  0.000  0.011  0.003  0.012  0.000  0.000  0.000  0.000  0.000  0.027
   11  0.000  0.008  0.003  0.000  0.000  0.000  0.000  0.000  0.000  0.011
   12  0.000  0.000  0.014  0.002  0.000  0.000  0.000  0.000  0.000  0.016
   13  0.000  0.011  0.003  0.012  0.000  0.000  0.000  0.000  0.000  0.027
   14  0.000  0.010  0.027  0.006  0.000  0.000  0.000  0.000  0.000  0.044
   15  0.000  0.011  0.003  0.012  0.000  0.000  0.000  0.000  0.000  0.027
   16  0.000  0.010  0.001  0.001  0.000  0.000  0.000  0.000  0.000  0.012
   17  0.000  0.011  0.003  0.012  0.000  0.000  0.000  0.000  0.000  0.027
   18  0.000  0.000  0.008  0.004  0.000  0.000  0.000  0.000  0.000  0.012
   19  0.000  0.000  0.008  0.004  0.000  0.000  0.000  0.000  0.000  0.011
   20  0.000  0.000  0.000  0.012  0.000  0.000  0.000  0.000  0.000  0.012
   21  0.000  0.000  0.014  0.002  0.000  0.000  0.000  0.000  0.000  0.016
   22  0.000  0.000  0.008  0.004  0.000  0.000  0.000  0.000  0.000  0.011
   23  0.000  0.000  0.012  0.000  0.000  0.000  0.000  0.000  0.000  0.012
   24  0.000  0.010  0.001  0.001  0.000  0.000  0.000  0.000  0.000  0.012
   25  0.000  0.010  0.001  0.001  0.000  0.000  0.000  0.000  0.000  0.012
   26  0.000  0.000  0.012  0.000  0.000  0.000  0.000  0.000  0.000  0.012
   27  0.000  0.008  0.003  0.000  0.000  0.000  0.000  0.000  0.000  0.011
   28  0.000  0.000  0.000  0.012  0.000  0.000  0.000  0.000  0.000  0.012
   29  0.000  0.008  0.003  0.000  0.000  0.000  0.000  0.000  0.000  0.011
   30  0.000  0.000  0.000  0.012  0.000  0.000  0.000  0.000  0.000  0.012
   31  0.000  0.000  0.014  0.002  0.000  0.000  0.000  0.000  0.000  0.016
   32  0.000  0.000  0.008  0.004  0.000  0.000  0.000  0.000  0.000  0.012
   33  0.017  0.002  0.001  0.002  0.000  0.000  0.000  0.000  0.000  0.021
   34  0.011  0.001  0.001  0.000  0.000  0.000  0.000  0.000  0.000  0.014
   35  0.011  0.001  0.001  0.000  0.000  0.000  0.000  0.000  0.000  0.014
   36  0.011  0.001  0.001  0.000  0.000  0.000  0.000  0.000  0.000  0.014
   37  0.017  0.002  0.001  0.002  0.000  0.000  0.000  0.000  0.000  0.021
   38  0.011  0.001  0.001  0.000  0.000  0.000  0.000  0.000  0.000  0.014
   39  0.017  0.002  0.001  0.002  0.000  0.000  0.000  0.000  0.000  0.021
   40  0.017  0.002  0.001  0.002  0.000  0.000  0.000  0.000  0.000  0.021
tot    0.112  0.170  0.284  0.154  0.000  0.000  0.000  0.001  0.001  0.723
```

The filled states of r²SCAN, per eV and atom, summed from VASP's projections with a Gaussian of standard deviation 0.15 eV, and the two spectra in barns per eV and atom, are below. Rows with next to no filled states are left out.

| Binding energy (eV) | Cl s | Cl p | Cl d | Te s | Te p | Te d | At 1.5 keV | At 6 keV |
| --- | --- | --- | --- | --- | --- | --- | --- | --- |
| -0.4 | 0.000 | 0.002 | 0.000 | 0.000 | 0.000 | 0.000 | 16.4 | 0.452 |
| -0.2 | 0.000 | 0.034 | 0.000 | 0.006 | 0.002 | 0.000 | 61.1 | 1.67 |
| 0.0 | 0.001 | 0.171 | 0.000 | 0.030 | 0.010 | 0.000 | 145 | 3.95 |
| 0.2 | 0.001 | 0.358 | 0.000 | 0.060 | 0.021 | 0.001 | 228 | 6.16 |
| 0.4 | 0.001 | 0.410 | 0.000 | 0.068 | 0.024 | 0.001 | 253 | 6.43 |
| 0.6 | 0.000 | 0.203 | 0.000 | 0.025 | 0.009 | 0.000 | 261 | 5.09 |
| 0.8 | 0.000 | 0.521 | 0.000 | 0.003 | 0.001 | 0.001 | 373 | 4.82 |
| 1.0 | 0.001 | 1.269 | 0.000 | 0.001 | 0.002 | 0.005 | 561 | 6.18 |
| 1.2 | 0.002 | 1.382 | 0.000 | 0.002 | 0.004 | 0.009 | 679 | 7.36 |
| 1.4 | 0.003 | 1.310 | 0.000 | 0.002 | 0.007 | 0.016 | 697 | 7.64 |
| 1.6 | 0.003 | 1.320 | 0.000 | 0.002 | 0.009 | 0.022 | 650 | 7.23 |
| 1.8 | 0.002 | 1.010 | 0.000 | 0.002 | 0.008 | 0.021 | 555 | 6.25 |
| 2.0 | 0.002 | 0.768 | 0.001 | 0.002 | 0.008 | 0.020 | 460 | 5.27 |
| 2.2 | 0.002 | 0.735 | 0.001 | 0.002 | 0.008 | 0.021 | 401 | 4.64 |
| 2.4 | 0.002 | 0.707 | 0.000 | 0.002 | 0.007 | 0.020 | 339 | 3.92 |
| 2.6 | 0.001 | 0.467 | 0.000 | 0.001 | 0.004 | 0.012 | 234 | 2.69 |
| 2.8 | 0.000 | 0.131 | 0.000 | 0.000 | 0.001 | 0.003 | 115 | 1.31 |
| 3.0 | 0.000 | 0.010 | 0.000 | 0.000 | 0.000 | 0.000 | 36.3 | 0.412 |
| 3.8 | 0.000 | 0.012 | 0.000 | 0.000 | 0.007 | 0.000 | 78.6 | 2.45 |
| 4.0 | 0.006 | 0.130 | 0.002 | 0.003 | 0.080 | 0.001 | 229 | 7.11 |
| 4.2 | 0.021 | 0.376 | 0.005 | 0.007 | 0.225 | 0.003 | 436 | 13.4 |
| 4.4 | 0.042 | 0.543 | 0.007 | 0.005 | 0.307 | 0.007 | 582 | 17.7 |
| 4.6 | 0.042 | 0.539 | 0.007 | 0.002 | 0.294 | 0.007 | 578 | 17.5 |
| 4.8 | 0.026 | 0.362 | 0.005 | 0.001 | 0.199 | 0.004 | 444 | 13.4 |
| 5.0 | 0.015 | 0.209 | 0.003 | 0.000 | 0.117 | 0.002 | 267 | 8.04 |
| 5.2 | 0.004 | 0.052 | 0.001 | 0.000 | 0.029 | 0.000 | 119 | 3.57 |
| 5.4 | 0.000 | 0.003 | 0.000 | 0.000 | 0.002 | 0.000 | 35 | 1.05 |
| 9.6 | 0.002 | 0.001 | 0.000 | 0.004 | 0.000 | 0.000 | 56.7 | 3 |
| 9.8 | 0.032 | 0.009 | 0.000 | 0.054 | 0.000 | 0.000 | 184 | 9.81 |
| 10.0 | 0.111 | 0.031 | 0.002 | 0.200 | 0.000 | 0.000 | 381 | 20.3 |
| 10.2 | 0.193 | 0.057 | 0.004 | 0.379 | 0.000 | 0.000 | 495 | 26.6 |
| 10.4 | 0.121 | 0.036 | 0.002 | 0.244 | 0.000 | 0.000 | 391 | 21.1 |
| 10.6 | 0.016 | 0.005 | 0.000 | 0.033 | 0.000 | 0.000 | 180 | 9.71 |
| 10.8 | 0.000 | 0.000 | 0.000 | 0.001 | 0.000 | 0.000 | 46.8 | 2.53 |
| 13.6 | 0.008 | 0.000 | 0.000 | 0.000 | 0.000 | 0.000 | 117 | 4.22 |
| 13.8 | 0.162 | 0.000 | 0.000 | 0.000 | 0.001 | 0.001 | 354 | 12.8 |
| 14.0 | 0.598 | 0.001 | 0.000 | 0.001 | 0.002 | 0.002 | 636 | 23 |
| 14.2 | 0.528 | 0.001 | 0.000 | 0.001 | 0.005 | 0.002 | 834 | 30.2 |
| 14.4 | 0.515 | 0.003 | 0.000 | 0.001 | 0.014 | 0.003 | 1110 | 40.2 |
| 14.6 | 1.348 | 0.009 | 0.001 | 0.000 | 0.044 | 0.012 | 1410 | 50.9 |
| 14.8 | 1.059 | 0.007 | 0.000 | 0.000 | 0.035 | 0.009 | 1210 | 43.7 |
| 15.0 | 0.174 | 0.001 | 0.000 | 0.000 | 0.006 | 0.001 | 605 | 21.9 |
| 15.2 | 0.006 | 0.000 | 0.000 | 0.000 | 0.000 | 0.000 | 174 | 6.34 |
| 15.6 | 0.017 | 0.001 | 0.000 | 0.006 | 0.000 | 0.000 | 162 | 6.87 |
| 15.8 | 0.201 | 0.008 | 0.001 | 0.070 | 0.005 | 0.000 | 404 | 17.2 |
| 16.0 | 0.483 | 0.018 | 0.002 | 0.169 | 0.012 | 0.000 | 578 | 24.6 |
| 16.2 | 0.286 | 0.010 | 0.001 | 0.101 | 0.006 | 0.000 | 471 | 20.1 |
| 16.4 | 0.049 | 0.002 | 0.000 | 0.017 | 0.001 | 0.000 | 221 | 9.44 |
| 16.6 | 0.002 | 0.000 | 0.000 | 0.001 | 0.000 | 0.000 | 60.3 | 2.57 |

The peaks at 1.5 keV are below. A peak's place in LAK is the energy that has the same share of the electrons above it.

| Phase | Binding energy (eV) | In LAK (eV) | Height (b/eV per atom) | Made of |
| --- | --- | --- | --- | --- |
| TeCl4 | 1.3 ± 0.1 | 1.4 | 698 | Cl p 98% |
| TeCl4 | 4.5 ± <0.1 | 4.5 | 600 | Te p 49%, Cl p 42% |
| TeCl4 | 10.2 ± <0.1 | 10.2 | 495 | Te s 57%, Cl s 39% |
| TeCl4 | 14.6 ± 0.3 | 14.9 | 1410 | Cl s 97% |
| TeCl4 | 16.0 ± 0.2 | 16.2 | 578 | Cl s 77%, Te s 20% |

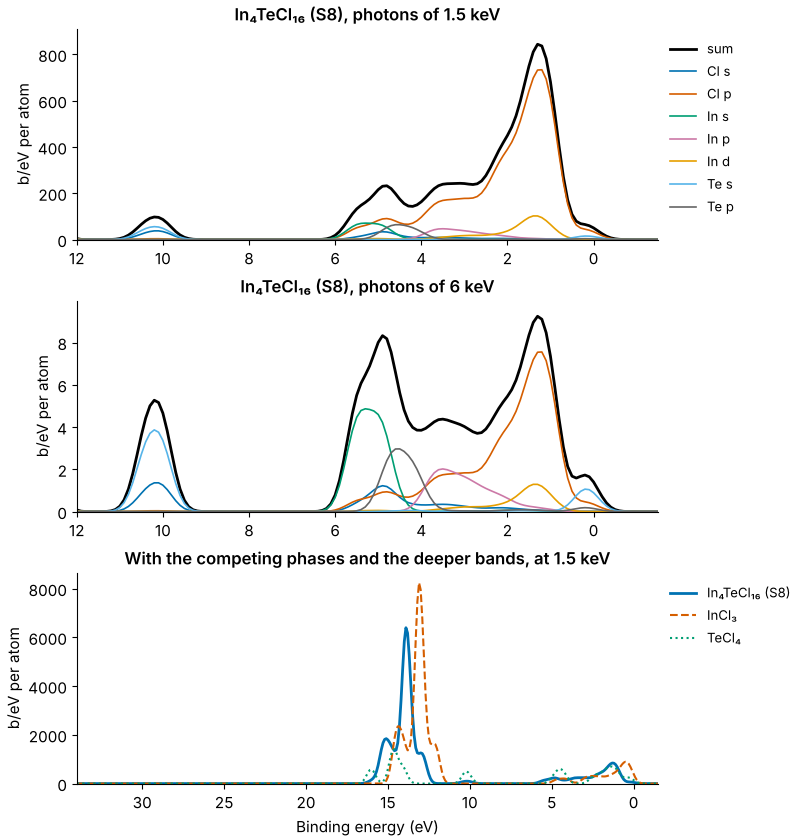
The valence photoemission of In4TeCl16 (S8) in r²SCAN without spin–orbit coupling, by orbital at two photon energies, and beside its competing phases. Each crystal's energies are counted from its own valence top, or Fermi level if it has no gap, and lines are drawn 0.6 eV wide. The first two panels are scaled to the upper band, so a deeper peak may run off them.


Each is the whole time from the start to the converged result. Like runs can differ several times over from one machine to another.

```
```

## X-ray absorption at the K edges of In4TeCl16, polymorph S8

At a K edge an X-ray lifts a 1s electron into the empty states that have p character at the same atom. The edge's place follows the atom's charge, and its shape the neighbours' arrangement, so it is a fingerprint of the site that needs no long-range order. An electron-loss spectrum at small angles has the same shape.

The hole pulls those states down, so it is put in. For each absorbing site a supercell is converged in r²SCAN at a cutoff of 450 eV, with the atoms held and one electron taken from that atom's 1s shell. With that density held, many more bands are found on a mesh at least as fine, and VASP sums the dipole transitions into the imaginary permittivity ε₂. It prints that multiplied by the factor CH_AMPLIFICATION, and the cross-section is σ = ωε₂V/c, with V the supercell's volume.

A transition's energy is the cost of making the hole, plus the empty level's own energy, which in a metal is counted from the Fermi level. That holds a constant of the absorber's PAW file, so only differences between crystals have meaning. The absorbing atom can have a fuller PAW file than the others, with its hole or without, so one supercell's energy and count of electrons can differ from one absorbing element to the next. The holes are made on sites that are picked to differ in the ground state's core levels and in neighbours, and each stands for the sites that are most like it in both. Quadrupole transitions, spin–orbit coupling, vibrations, multiplets and the hole's lifetime are left out.

Polymorph S8 has the space group C2 and 42 atoms in its cell.

For reference, InCl3 and TeCl4 are relaxed in the same way and put through the same calculation. They made up the lowest mixture of competing phases at 0 K in the learned potential of the structure search. DFT may favour another mixture, so a sample that split could hold other phases, with other spectra.

### In4TeCl16, polymorph S8

Within 0.02 Å its space group is C2, and its cell of 42 atoms has these vectors in Å, which fix x, y and z: a₁ = (0.4825, 0.0000, -6.4153); a₂ = (0.0000, -11.0292, 0.0000); a₃ = (-17.6994, 5.5146, -0.0209). Each atom's number in VASP's tables for this cell (a supercell has its own), its site and its fractional coordinates are:

(This output is printed above, under “Core-level photoemission of In4TeCl16, polymorph S8”.)

(This table is printed above, under “NMR shieldings of In4TeCl16, polymorph S8”.)

Its holes are made in a supercell of 84 atoms, in which a hole's images lie at least 12.8 Å away. The electron leaves the cell, whose charge a uniform background cancels.

With this electronic permittivity, from r²SCAN for independent particles, the images' energy is 0.406 eV.

```
  frequency dependent      REAL DIELECTRIC FUNCTION (independent particle, no local field effects) density-density
     E(ev)        X           Y           Z
  ------------------------------------------------
    0.000000    3.476100    3.467016    3.619910
```

Only the diagonal is shown and used.

A hole in Cl3's 1s shell, on a 2×2×1 mesh. The settings with the hole are below, and then the last cycles without it and with it.

```
ENCUT = 450
LREAL = Auto
NBANDS = 273
ISMEAR = 0
SIGMA = 0.03
METAGGA = R2SCAN
ICORELEVEL = 2
CLNT = 1
CLN = 1
CLL = 0
CLZ = 1
NELECT = 520.0

       N       E                     dE             d eps       ncg     rms          rms(c)
DAV:   5    -0.951770669192E+03   -0.14948E-03   -0.48119E-03  2490   0.120E-01    0.490E-01
DAV:   6    -0.951770687738E+03   -0.18546E-04   -0.51921E-04  2310   0.411E-02
   1 F= -.95177069E+03 E0= -.95177069E+03  d E =-.604016E-11
the core state eigenenergies are
   1-  1s  -2777.2039  2s   -255.2366  2p   -194.1263

       N       E                     dE             d eps       ncg     rms          rms(c)
DAV:  21    -0.925308890324E+03    0.43899E-03   -0.67475E-04  2460   0.547E-02    0.303E-01
DAV:  22    -0.925308814383E+03    0.75941E-04   -0.44570E-04  2295   0.357E-02
   1 F= -.92530881E+03 E0= -.92530881E+03  d E =-.730646E-15
```

The transitions use 1680 bands on a 3×3×2 mesh, and are amplified 300000 times. These are VASP's rows round the strongest, with the energy in eV on its own scale and ε₂ along xx, yy and zz, cut of the off-diagonal columns, which aren't used:

```
   2753.194737815754      0.001864304961      0.013787792043      0.000520252752
   2753.217783329027      0.012324313400      0.091927732767      0.003441536025
   2753.240828842300      0.055663808030      0.404226132876      0.015551842197
   2753.263874355573      0.178752623181      1.174291636826      0.049954980175
   2753.286919868846      0.436058183635      2.264419072280      0.121867721718
   2753.309965382119      0.862347689922      2.932843894005      0.241002042353
   2753.333010895392      1.388557986148      2.621274932248      0.388116893574
   2753.356056408665      1.712408236248      1.704551506825      0.478778570108
   2753.379101921938      1.510397744748      0.867778494569      0.422444856465
   2753.402147435211      0.912756119891      0.361425206530      0.255374388901
   2753.425192948484      0.370030895427      0.119282366559      0.103559356694
   2753.448238461757      0.099682320746      0.029017378117      0.027905207343
   2753.471283975030      0.017768116044      0.004913541406      0.004975256519
```

In the strongest row the mean of xx, yy and zz is 1.47, so before any further broadening σ = 2753.3 eV × (1.47/300000) × 2505 Å³/(ħc = 1973.3 eV Å) = 1.71 Mb, as 1 Å² is 100 Mb. The table's scale differs from the bands' by a constant, and on theirs that row is at 2.12 eV.

With the PAW file's arbitrary constant, the hole changes the energy by (-925.309) − (-951.771) = 26.462 eV, and the lowest empty level is at 2.083 eV. So on the scale with that constant, which isn't the photon's energy, the transitions begin at 28.545 eV. This site stands for Cl1, Cl2, Cl3, Cl4, Cl5, Cl10, Cl11, Cl12, Cl13, Cl14, Cl15, Cl16.

A hole in Cl7's 1s shell, on a 2×2×1 mesh. The settings with the hole are below, and then the last cycles without it and with it.

```
ENCUT = 450
LREAL = Auto
NBANDS = 273
ISMEAR = 0
SIGMA = 0.03
METAGGA = R2SCAN
ICORELEVEL = 2
CLNT = 1
CLN = 1
CLL = 0
CLZ = 1
NELECT = 520.0

       N       E                     dE             d eps       ncg     rms          rms(c)
DAV:   5    -0.951763748808E+03   -0.15112E-03   -0.48821E-03  2490   0.120E-01    0.494E-01
DAV:   6    -0.951763764426E+03   -0.15617E-04   -0.53459E-04  2355   0.415E-02
   1 F= -.95176376E+03 E0= -.95176376E+03  d E =-.402302E-11
the core state eigenenergies are
   1-  1s  -2777.5143  2s   -255.5181  2p   -194.4105

       N       E                     dE             d eps       ncg     rms          rms(c)
DAV:  21    -0.925324624822E+03   -0.17230E-03   -0.22703E-04  1770   0.274E-02    0.420E-02
DAV:  22    -0.925324705913E+03   -0.81091E-04   -0.26561E-05  1455   0.139E-02
   1 F= -.92532471E+03 E0= -.92532471E+03  d E =-.286141E-13
```

The transitions use 1680 bands on a 3×3×2 mesh, and are amplified 300000 times. These are VASP's rows round the strongest, with the energy in eV on its own scale and ε₂ along xx, yy and zz, cut of the off-diagonal columns, which aren't used:

```
   2751.996639649125      0.002066571646      0.002579624248      0.000804671483
   2752.019658266965      0.019814583977      0.024733648264      0.007715055415
   2752.042676884804      0.124357681192      0.155229082159      0.048418655266
   2752.065695502644      0.510873300085      0.637691966879      0.198902114933
   2752.088714120484      1.373746166391      1.714752776543      0.534833802955
   2752.111732738324      2.417977417263      3.018175968980      0.941349350712
   2752.134751356163      2.785801736944      3.477281347509      1.084513839963
   2752.157769974003      2.100874655952      2.622328483978      0.817845782149
   2752.180788591843      1.037055034639      1.294452425096      0.403700734802
   2752.203807209683      0.335084964569      0.418250611007      0.130436523266
   2752.226825827522      0.070869488781      0.088458243440      0.027586092594
   2752.249844445362      0.009811030474      0.012245908749      0.003818846579
   2752.272863063202      0.000889038681      0.001109671544      0.000346038979
```

In the strongest row the mean of xx, yy and zz is 2.45, so before any further broadening σ = 2752.1 eV × (2.45/300000) × 2505 Å³/(ħc = 1973.3 eV Å) = 2.85 Mb, as 1 Å² is 100 Mb. The table's scale differs from the bands' by a constant, and on theirs that row is at 0.92 eV.

With the PAW file's arbitrary constant, the hole changes the energy by (-925.325) − (-951.764) = 26.439 eV, and the lowest empty level is at 0.913 eV. So on the scale with that constant, which isn't the photon's energy, the transitions begin at 27.352 eV. This site stands for Cl6, Cl7.

A hole in Cl9's 1s shell, on a 2×2×1 mesh. The settings with the hole are below, and then the last cycles without it and with it.

```
ENCUT = 450
LREAL = Auto
NBANDS = 273
ISMEAR = 0
SIGMA = 0.03
METAGGA = R2SCAN
ICORELEVEL = 2
CLNT = 1
CLN = 1
CLL = 0
CLZ = 1
NELECT = 520.0

       N       E                     dE             d eps       ncg     rms          rms(c)
DAV:   5    -0.951769273018E+03   -0.14649E-03   -0.47767E-03  2490   0.119E-01    0.492E-01
DAV:   6    -0.951769288134E+03   -0.15116E-04   -0.52601E-04  2310   0.412E-02
   1 F= -.95176929E+03 E0= -.95176929E+03  d E =-.647213E-11
the core state eigenenergies are
   1-  1s  -2777.0664  2s   -255.0749  2p   -193.9670

       N       E                     dE             d eps       ncg     rms          rms(c)
DAV:  23    -0.926036795729E+03   -0.88207E-03   -0.20578E-03  2535   0.956E-02    0.450E-01
DAV:  24    -0.926036727676E+03    0.68053E-04   -0.40744E-04  2355   0.409E-02
   1 F= -.92603673E+03 E0= -.92603673E+03  d E =-.443813E-20
```

The transitions use 1680 bands on a 3×3×2 mesh, and are amplified 300000 times. These are VASP's rows round the strongest, with the energy in eV on its own scale and ε₂ along xx, yy and zz, cut of the off-diagonal columns, which aren't used:

```
   2752.705938537128      0.000354174770      0.000000461808      0.000644058543
   2752.728893761386      0.004049973292      0.000005262542      0.007363098684
   2752.751848985645      0.030431213077      0.000039407218      0.055313300890
   2752.774804209903      0.150248352221      0.000193908699      0.273038124889
   2752.797759434162      0.487429976737      0.000626979107      0.885586059278
   2752.820714658420      1.038995359494      0.001332090872      1.887291864536
   2752.843669882679      1.455120180656      0.001859637610      2.642612277005
   2752.866625106938      1.338910158465      0.001705780790      2.431070544458
   2752.889580331196      0.809381648182      0.001028024627      1.469310633659
   2752.912535555455      0.321429272655      0.000407054530      0.583394865003
   2752.935490779713      0.083854707437      0.000105889379      0.152168384296
   2752.958446003971      0.014370053709      0.000018096046      0.026072230033
   2752.981401228230      0.001617545831      0.000002031544      0.002934284837
```

In the strongest row the mean of xx, yy and zz is 1.37, so before any further broadening σ = 2752.8 eV × (1.37/300000) × 2505 Å³/(ħc = 1973.3 eV Å) = 1.59 Mb, as 1 Å² is 100 Mb. The table's scale differs from the bands' by a constant, and on theirs that row is at 1.63 eV.

With the PAW file's arbitrary constant, the hole changes the energy by (-926.037) − (-951.769) = 25.733 eV, and the lowest empty level is at 1.630 eV. So on the scale with that constant, which isn't the photon's energy, the transitions begin at 27.363 eV. This site stands for Cl8, Cl9.

A hole in In4's 1s shell, on a 2×2×1 mesh. The settings with the hole are below, and then the last cycles without it and with it.

```
ENCUT = 450
LREAL = Auto
NBANDS = 278
ISMEAR = 0
SIGMA = 0.03
NELECT = 530.0
METAGGA = R2SCAN
ICORELEVEL = 2
CLNT = 2
CLN = 1
CLL = 0
CLZ = 1

       N       E                     dE             d eps       ncg     rms          rms(c)
DAV:   6    -0.951782597616E+03    0.17105E-03   -0.10858E-03  2700   0.716E-02    0.330E-01
DAV:   7    -0.951782669174E+03   -0.71558E-04   -0.75292E-04  2580   0.682E-02
   1 F= -.95178267E+03 E0= -.95178267E+03  d E =-.193325E-14
the core state eigenenergies are
  65-  1s -27858.4576  2s  -4191.7160  2p  -3767.8777  3s   -802.2820  3p   -662.2562
       3d   -444.8904  4s   -122.0655  4p    -79.8684

       N       E                     dE             d eps       ncg     rms          rms(c)
DAV:  17    -0.672936805477E+03   -0.59301E-04   -0.11510E-03  2535   0.667E-02    0.208E-01
DAV:  18    -0.672936788428E+03    0.17049E-04   -0.47164E-05  1500   0.248E-02
   1 F= -.67293679E+03 E0= -.67293679E+03  d E =-.347494E-25
```

The transitions use 1680 bands on a 3×3×2 mesh, and are amplified 3e+07 times. These are VASP's rows round the strongest, with the energy in eV on its own scale and ε₂ along xx, yy and zz, cut of the off-diagonal columns, which aren't used:

```
  27752.846041582154      3.629721438640      0.041789529314      0.083528667467
  27752.870745531938      1.047983996936      0.333016456160      0.078851628181
  27752.895449481723      0.201469454477      1.675869841620      0.293258817213
  27752.920153431507      0.055218703526      5.197525011063      0.943260198549
  27752.944857381292      0.071095721027      9.959247912556      2.148143025633
  27752.969561331076      0.110693812446     11.944141079895      4.126434908222
  27752.994265280860      0.161701344708      9.390463121148      7.490175832494
  27753.018969230645      0.212880059408      5.520512829863     11.110080707131
  27753.043673180429      0.207530049793      2.949905119752     11.291421426628
  27753.068377130214      0.132120000128      1.439026911085      7.282958815449
  27753.093081079998      0.052589440179      0.527907107984      2.913213970805
  27753.117785029783      0.012929332468      0.127260614406      0.718198135094
  27753.142488979567      0.001957029048      0.019214080590      0.108945490655
```

In the strongest row the mean of xx, yy and zz is 5.68, so before any further broadening σ = 27753.0 eV × (5.68/3e+07) × 2505 Å³/(ħc = 1973.3 eV Å) = 0.667 Mb, as 1 Å² is 100 Mb. The table's scale differs from the bands' by a constant, and on theirs that row is at 4.99 eV.

With the PAW file's arbitrary constant, the hole changes the energy by (-672.937) − (-951.783) = 278.846 eV, and the lowest empty level is at 0.728 eV. So on the scale with that constant, which isn't the photon's energy, the transitions begin at 279.574 eV. This site stands for In1, In2, In3, In4.

A hole in Te2's 1s shell, on a 2×2×1 mesh. The settings with the hole are below, and then the last cycles without it and with it.

```
ENCUT = 450
LREAL = Auto
NBANDS = 273
ISMEAR = 0
SIGMA = 0.03
METAGGA = R2SCAN
ICORELEVEL = 2
CLNT = 3
CLN = 1
CLL = 0
CLZ = 1
NELECT = 520.0

       N       E                     dE             d eps       ncg     rms          rms(c)
DAV:   8    -0.951803397879E+03    0.93349E-04   -0.26633E-04  1755   0.343E-02    0.217E-01
DAV:   9    -0.951803419677E+03   -0.21798E-04   -0.14432E-04  1560   0.220E-02
   1 F= -.95180342E+03 E0= -.95180342E+03  d E =-.634866E-20
the core state eigenenergies are
  81-  1s -31742.9548  2s  -4892.2250  2p  -4397.8601  3s   -982.8122  3p   -820.9129
       3d   -576.3022  4s   -169.8805  4p   -119.1541  4d    -44.5265

       N       E                     dE             d eps       ncg     rms          rms(c)
DAV:  18    -0.353999562253E+03   -0.55519E-03   -0.46744E-03  2550   0.101E-01    0.114E-01
DAV:  19    -0.353999622234E+03   -0.59981E-04   -0.16551E-04  1755   0.253E-02
   1 F= -.35399962E+03 E0= -.35399962E+03  d E =-.295912E-12
```

The transitions use 1680 bands on a 3×3×2 mesh, and are amplified 4e+07 times. These are VASP's rows round the strongest, with the energy in eV on its own scale and ε₂ along xx, yy and zz, cut of the off-diagonal columns, which aren't used:

```
  31621.635141711373     13.135011019697      0.007800845617      4.580863458544
  31621.659813009723      7.891312602012      0.094036020890      2.756045674415
  31621.684484308069      2.931068518605      0.706809873737      1.069239384600
  31621.709155606419      0.810915958022      3.267054125686      0.660313209160
  31621.733826904769      0.839397738046      9.280248099555      2.168529101354
  31621.758498203119      2.293822812847     16.199568457346      6.533482021464
  31621.783169501468      4.299365787305     17.377908203866     12.274909280108
  31621.807840799815      4.970037953277     11.456712377705     14.183687390992
  31621.832512098164      3.532120020126      4.642195374468     10.075404495443
  31621.857183396514      1.543060906630      1.156232515885      4.399644335416
  31621.881854694864      0.414376288342      0.177062672799      1.180984693151
  31621.906525993210      0.068401602751      0.016678179122      0.194865982370
  31621.931197291560      0.006940546831      0.000967000127      0.019764610085
```

In the strongest row the mean of xx, yy and zz is 11.3, so before any further broadening σ = 31621.8 eV × (11.3/4e+07) × 2505 Å³/(ħc = 1973.3 eV Å) = 1.14 Mb, as 1 Å² is 100 Mb. The table's scale differs from the bands' by a constant, and on theirs that row is at 0.48 eV.

With the PAW file's arbitrary constant, the hole changes the energy by (-354.000) − (-951.803) = 597.804 eV, and the lowest empty level is at 0.322 eV. So on the scale with that constant, which isn't the photon's energy, the transitions begin at 598.125 eV. This site stands for Te1, Te2.

### InCl3, a competing phase

Within 0.02 Å its space group is C2/m, and its cell of 8 atoms has these vectors in Å, which fix x, y and z: a₁ = (-2.0842, 0.0000, 5.9113); a₂ = (3.2033, -5.5421, -0.0016); a₃ = (3.2033, 5.5421, -0.0016). Each atom's number in VASP's tables for this cell (a supercell has its own), its site and its fractional coordinates are:

```
  1 Cl1   0.74225 0.92867 0.57888
  2 Cl1   0.25775 0.07133 0.42112
  3 Cl1   0.25775 0.42112 0.07133
  4 Cl1   0.74225 0.57888 0.92867
  5 Cl2   0.74584 0.22718 0.22718
  6 Cl2   0.25416 0.77282 0.77282
  7 In1   0.50000 0.83358 0.16642
  8 In1   0.50000 0.16642 0.83358
```

(This table is printed above, under “NMR shieldings of In4TeCl16, polymorph S8”.)

Its holes are made in a supercell of 32 atoms, in which a hole's images lie at least 9.7 Å away. The electron leaves the cell, whose charge a uniform background cancels.

With this electronic permittivity, from r²SCAN for independent particles, the images' energy is 0.636 eV.

(This output is printed above, under “Core-level photoemission of In4TeCl16, polymorph S8”.)

A hole in Cl2's 1s shell, on a 2×2×2 mesh. The settings with the hole are below, and then the last cycles without it and with it.

```
ENCUT = 450
LREAL = Auto
NBANDS = 104
ISMEAR = 0
SIGMA = 0.03
METAGGA = R2SCAN
ICORELEVEL = 2
CLNT = 1
CLN = 1
CLL = 0
CLZ = 1
NELECT = 192.0

       N       E                     dE             d eps       ncg     rms          rms(c)
DAV:   6    -0.369806957132E+03   -0.38818E-04   -0.77891E-05   632   0.274E-02    0.191E-02
DAV:   7    -0.369806964427E+03   -0.72952E-05   -0.11743E-05   624   0.127E-02
   1 F= -.36980696E+03 E0= -.36980696E+03  d E =-.295272E-19
the core state eigenenergies are
   1-  1s  -2776.4084  2s   -254.4423  2p   -193.3319

       N       E                     dE             d eps       ncg     rms          rms(c)
DAV:  13    -0.344424331703E+03    0.33746E-04   -0.23202E-04  1240   0.540E-02    0.820E-02
DAV:  14    -0.344424330566E+03    0.11364E-05   -0.52802E-05   696   0.217E-02
   1 F= -.34442433E+03 E0= -.34442433E+03  d E =-.807227E-24
```

The transitions use 576 bands on a 3×3×3 mesh, and are amplified 300000 times. These are VASP's rows round the strongest, with the energy in eV on its own scale and ε₂ along xx, yy and zz, cut of the off-diagonal columns, which aren't used:

```
   2754.455585666955      0.077996080886      0.021003323469      0.177711834582
   2754.478531846120      0.091782227522      0.137705106468      0.216299637959
   2754.501478025285      0.164825092431      0.611241119525      0.400211539390
   2754.524424204449      0.303251136327      1.848431607752      0.745511566933
   2754.547370383614      0.442848312422      3.849787484510      1.096950101511
   2754.570316562778      0.520056485310      5.641159199173      1.293438372511
   2754.593262741943      0.560188737838      6.062699260493      1.388141111578
   2754.616208921107      0.638543015619      5.162599204440      1.564842716832
   2754.639155100272      0.790054404045      4.002032233870      1.913379165041
   2754.662101279436      1.008350824286      3.372370808609      2.420892568548
   2754.685047458601      1.194396474318      3.080209840699      2.856125541198
   2754.707993637765      1.140625827981      2.451410259325      2.727016494430
   2754.730939816930      0.796324908484      1.435532382632      1.906779227331
```

In the strongest row the mean of xx, yy and zz is 2.67, so before any further broadening σ = 2754.6 eV × (2.67/300000) × 839 Å³/(ħc = 1973.3 eV Å) = 1.04 Mb, as 1 Å² is 100 Mb. The table's scale differs from the bands' by a constant, and on theirs that row is at 3.38 eV.

With the PAW file's arbitrary constant, the hole changes the energy by (-344.424) − (-369.807) = 25.383 eV, and the lowest empty level is at 3.221 eV. So on the scale with that constant, which isn't the photon's energy, the transitions begin at 28.604 eV. This site stands for Cl1, Cl2.

A hole in In1's 1s shell, on a 2×2×2 mesh. The settings with the hole are below, and then the last cycles without it and with it.

```
ENCUT = 450
LREAL = Auto
NBANDS = 109
ISMEAR = 0
SIGMA = 0.03
NELECT = 202.0
METAGGA = R2SCAN
ICORELEVEL = 2
CLNT = 2
CLN = 1
CLL = 0
CLZ = 1

       N       E                     dE             d eps       ncg     rms          rms(c)
DAV:   6    -0.369819525797E+03    0.19374E-04   -0.11662E-03  1867   0.195E-01    0.531E-02
DAV:   7    -0.369819522234E+03    0.35637E-05   -0.18403E-04  1461   0.124E-01
   1 F= -.36981952E+03 E0= -.36981952E+03  d E =-.179459E-20
the core state eigenenergies are
  25-  1s -27857.6625  2s  -4190.9208  2p  -3767.0825  3s   -801.4865  3p   -661.4607
       3d   -444.0949  4s   -121.2695  4p    -79.0723

       N       E                     dE             d eps       ncg     rms          rms(c)
DAV:  14    -0.920336872787E+02    0.16278E-04   -0.55801E-04  1960   0.130E-01    0.689E-02
DAV:  15    -0.920336828447E+02    0.44340E-05   -0.55567E-05   790   0.433E-02
   1 F= -.92033683E+02 E0= -.92033683E+02  d E =-.100314E-11
```

The transitions use 576 bands on a 3×3×3 mesh, and are amplified 3e+07 times. These are VASP's rows round the strongest, with the energy in eV on its own scale and ε₂ along xx, yy and zz, cut of the off-diagonal columns, which aren't used:

```
  27754.144266451975      0.239026503036      0.358540072842     17.118710965686
  27754.168958020131      0.424883894553      0.442751215504      7.797832477105
  27754.193649588287      1.810177843147      1.666539311168      2.364195711868
  27754.218341156444      6.136930778137      5.675035293172      0.814740551809
  27754.243032724600     14.321717433787     13.511733052062      0.923596670211
  27754.267724292753     23.796811580561     23.168872645743      1.229500458386
  27754.292415860909     29.658101704553     30.008342128921      1.134681618518
  27754.317107429066     28.776619967553     29.889428684868      0.724804097540
  27754.341798997222     21.457986313017     22.251386667063      0.342623611723
  27754.366490565379     11.588223030512     11.756783171417      0.128100064060
  27754.391182133535      4.247754452777      4.208331635481      0.037846440404
  27754.415873701691      1.010311084730      0.987854199689      0.008217863540
  27754.440565269844      0.152035286338      0.148874977602      0.001212580894
```

In the strongest row the mean of xx, yy and zz is 20.3, so before any further broadening σ = 27754.3 eV × (20.3/3e+07) × 839 Å³/(ħc = 1973.3 eV Å) = 0.798 Mb, as 1 Å² is 100 Mb. The table's scale differs from the bands' by a constant, and on theirs that row is at 6.28 eV.

With the PAW file's arbitrary constant, the hole changes the energy by (-92.034) − (-369.820) = 277.786 eV, and the lowest empty level is at 2.005 eV. So on the scale with that constant, which isn't the photon's energy, the transitions begin at 279.790 eV. This site stands for In1.

### TeCl4, a competing phase

Within 0.02 Å its space group is C2/c, and its cell of 40 atoms has these vectors in Å, which fix x, y and z: a₁ = (8.3795, -5.1938, 0.0165); a₂ = (8.3795, 5.1938, 0.0165); a₃ = (1.6000, -5.1938, 13.3745). Each atom's number in VASP's tables for this cell (a supercell has its own), its site and its fractional coordinates are:

(This output is printed above, under “Core-level photoemission of In4TeCl16, polymorph S8”.)

(This table is printed above, under “NMR shieldings of In4TeCl16, polymorph S8”.)

Its holes are made in a supercell of 40 atoms, in which a hole's images lie at least 9.9 Å away. The electron leaves the cell, whose charge a uniform background cancels.

With this electronic permittivity, from r²SCAN for independent particles, the images' energy is 0.401 eV.

(This output is printed above, under “Core-level photoemission of In4TeCl16, polymorph S8”.)

A hole in Cl2's 1s shell, on a 2×2×2 mesh. The settings with the hole are below, and then the last cycles without it and with it.

```
ENCUT = 450
LREAL = Auto
NBANDS = 144
ISMEAR = 0
SIGMA = 0.03
METAGGA = R2SCAN
ICORELEVEL = 2
CLNT = 1
CLN = 1
CLL = 0
CLZ = 1
NELECT = 272.0

       N       E                     dE             d eps       ncg     rms          rms(c)
DAV:   4    -0.425471406415E+03   -0.22822E-05   -0.57548E-06  1312   0.126E-02    0.274E-02
DAV:   5    -0.425471404048E+03    0.23671E-05   -0.30744E-06  1344   0.143E-02
   1 F= -.42547140E+03 E0= -.42547140E+03  d E =-.550317E-18
the core state eigenenergies are
   1-  1s  -2776.7172  2s   -254.7213  2p   -193.6137

       N       E                     dE             d eps       ncg     rms          rms(c)
DAV:  16    -0.400033133346E+03    0.11675E-05   -0.46242E-04  2520   0.799E-02    0.910E-02
DAV:  17    -0.400033116042E+03    0.17304E-04   -0.20957E-04  2096   0.402E-02
   1 F= -.40003312E+03 E0= -.40003312E+03  d E =-.784615E-13
```

The transitions use 800 bands on a 3×3×2 mesh, and are amplified 300000 times. These are VASP's rows round the strongest, with the energy in eV on its own scale and ε₂ along xx, yy and zz, cut of the off-diagonal columns, which aren't used:

```
   2753.175930967374      0.001383483784      0.000018977544      0.008150893549
   2753.198885191941      0.013683107410      0.000187710743      0.080616561741
   2753.221839416507      0.088872547664      0.001219302275      0.523618742218
   2753.244793641074      0.379087461944      0.005201436083      2.233544377902
   2753.267747865641      1.061981580510      0.014572748356      6.257189673448
   2753.290702090208      1.953967498928      0.026815308296     11.512943242369
   2753.313656314775      2.361334694749      0.032408886154     13.913383410826
   2753.336610539342      1.874367149489      0.025727773423     11.044231302922
   2753.359564763908      0.977294822211      0.013415712608      5.758527733097
   2753.382518988475      0.334724137463      0.004595313550      1.972319671181
   2753.405473213042      0.075310460275      0.001034004596      0.443761199936
   2753.428427437609      0.011131310246      0.000152845019      0.065590866707
   2753.451381662175      0.001080874530      0.000014842826      0.006369050579
```

In the strongest row the mean of xx, yy and zz is 5.44, so before any further broadening σ = 2753.3 eV × (5.44/300000) × 1164 Å³/(ħc = 1973.3 eV Å) = 2.94 Mb, as 1 Å² is 100 Mb. The table's scale differs from the bands' by a constant, and on theirs that row is at 2.10 eV.

With the PAW file's arbitrary constant, the hole changes the energy by (-400.033) − (-425.471) = 25.438 eV, and the lowest empty level is at 2.093 eV. So on the scale with that constant, which isn't the photon's energy, the transitions begin at 27.532 eV. This site stands for Cl2, Cl3, Cl4, Cl5, Cl6, Cl8.

A hole in Cl7's 1s shell, on a 2×2×2 mesh. The settings with the hole are below, and then the last cycles without it and with it.

```
ENCUT = 450
LREAL = Auto
NBANDS = 144
ISMEAR = 0
SIGMA = 0.03
METAGGA = R2SCAN
ICORELEVEL = 2
CLNT = 1
CLN = 1
CLL = 0
CLZ = 1
NELECT = 272.0

       N       E                     dE             d eps       ncg     rms          rms(c)
DAV:   4    -0.425480316093E+03   -0.95972E-06   -0.31603E-06  1312   0.618E-03    0.242E-02
DAV:   5    -0.425480315204E+03    0.88899E-06   -0.16940E-06  1344   0.715E-03
   1 F= -.42548032E+03 E0= -.42548032E+03  d E =-.325216E-18
the core state eigenenergies are
   1-  1s  -2776.1915  2s   -254.1981  2p   -193.0903

       N       E                     dE             d eps       ncg     rms          rms(c)
DAV:  16    -0.400832128284E+03   -0.41815E-04   -0.68405E-04  2384   0.668E-02    0.841E-02
DAV:  17    -0.400832137236E+03   -0.89522E-05   -0.46928E-05  1344   0.211E-02
   1 F= -.40083214E+03 E0= -.40083214E+03  d E =-.346708E-22
```

The transitions use 800 bands on a 3×3×2 mesh, and are amplified 300000 times. These are VASP's rows round the strongest, with the energy in eV on its own scale and ε₂ along xx, yy and zz, cut of the off-diagonal columns, which aren't used:

```
   2754.619734001159      1.730143158491      1.119884805217      0.084443974858
   2754.642622015604      1.502228607624      1.041643474444      0.101004961803
   2754.665510030049      1.210428160675      0.913761364029      0.233507495362
   2754.688398044494      0.996574257541      0.787947001843      0.729151944459
   2754.711286058939      0.795448567442      0.617628251533      1.797500594470
   2754.734174073383      0.580965150615      0.424188331556      3.092828812274
   2754.757062087828      0.395748729027      0.276072951650      3.640761359168
   2754.779950102273      0.251625722484      0.183542244245      2.939712604242
   2754.802838116718      0.156867865130      0.133383727055      1.687592693108
   2754.825726131163      0.120565493036      0.124059036813      0.798620758027
   2754.848614145608      0.112751520428      0.136148064819      0.434445757916
   2754.871502160052      0.098441737944      0.143784749005      0.324747303861
   2754.894390174497      0.082162514582      0.148029210186      0.307117105680
```

In the strongest row the mean of xx, yy and zz is 1.44, so before any further broadening σ = 2754.8 eV × (1.44/300000) × 1164 Å³/(ħc = 1973.3 eV Å) = 0.779 Mb, as 1 Å² is 100 Mb. The table's scale differs from the bands' by a constant, and on theirs that row is at 3.54 eV.

With the PAW file's arbitrary constant, the hole changes the energy by (-400.832) − (-425.480) = 24.648 eV, and the lowest empty level is at 3.026 eV. So on the scale with that constant, which isn't the photon's energy, the transitions begin at 27.674 eV. This site stands for Cl1, Cl7.

A hole in Te2's 1s shell, on a 2×2×2 mesh. The settings with the hole are below, and then the last cycles without it and with it.

```
ENCUT = 450
LREAL = Auto
NBANDS = 144
ISMEAR = 0
SIGMA = 0.03
METAGGA = R2SCAN
ICORELEVEL = 2
CLNT = 2
CLN = 1
CLL = 0
CLZ = 1
NELECT = 272.0

       N       E                     dE             d eps       ncg     rms          rms(c)
DAV:  27    -0.425511020594E+03    0.20453E-03   -0.19170E-03  2656   0.913E-02    0.318E-01
DAV:  28    -0.425511052459E+03   -0.31865E-04   -0.36715E-04  2280   0.472E-02
   1 F= -.42551105E+03 E0= -.42551105E+03  d E =-.372208E-11
the core state eigenenergies are
  33-  1s -31742.1626  2s  -4891.4360  2p  -4397.0704  3s   -982.0292  3p   -820.1299
       3d   -575.5187  4s   -169.1053  4p   -118.3792  4d    -43.7532

       N       E                     dE             d eps       ncg     rms          rms(c)
DAV:  17     0.171384093397E+03   -0.56955E-04   -0.81864E-04  2984   0.705E-02    0.146E-01
DAV:  18     0.171384121366E+03    0.27968E-04   -0.54434E-05  1360   0.291E-02
   1 F= 0.17138412E+03 E0= 0.17138412E+03  d E =-.176642E-18
```

The transitions use 800 bands on a 3×3×2 mesh, and are amplified 4e+07 times. These are VASP's rows round the strongest, with the energy in eV on its own scale and ε₂ along xx, yy and zz, cut of the off-diagonal columns, which aren't used:

```
  31622.659594671120      0.011094853394      0.121484349767      0.006458756032
  31622.684262607465      0.135134167140      1.014561734415      0.061005449945
  31622.708930543809      1.045050039424      5.215175821807      0.391036287978
  31622.733598480150      5.117688988526     16.511511373176      1.804791423570
  31622.758266416495     15.855387865493     32.243826647577      6.267056882856
  31622.782934352839     31.125146746372     38.963096429555     16.214384463877
  31622.807602289184     38.901556581272     29.365858688763     29.633831630359
  31622.832270225528     31.234014554229     14.079129783428     36.214276878129
  31622.856938161869     16.324770319116      4.496216038511     28.538096025315
  31622.881606098214      5.641671368958      1.041590191244     14.215997614965
  31622.906274034558      1.305904803989      0.191235132035      4.430367542579
  31622.930941970902      0.203234951845      0.027814880094      0.859103524040
  31622.955609907247      0.021094148059      0.002934331176      0.103346888763
```

In the strongest row the mean of xx, yy and zz is 32.6, so before any further broadening σ = 31622.8 eV × (32.6/4e+07) × 1164 Å³/(ħc = 1973.3 eV Å) = 1.52 Mb, as 1 Å² is 100 Mb. The table's scale differs from the bands' by a constant, and on theirs that row is at 1.51 eV.

With the PAW file's arbitrary constant, the hole changes the energy by (171.384) − (-425.511) = 596.895 eV, and the lowest empty level is at 1.479 eV. So on the scale with that constant, which isn't the photon's energy, the transitions begin at 598.374 eV. This site stands for Te1, Te2.

### The spectra

Each is the mean over directions and sites, broadened by a Gaussian of 0.7 eV and a Lorentzian of 0.4 eV. Energies are counted from where the reference's curve first reaches half its greatest height. Two crystals' maxima need not be the same features. So the reference's whole curve is moved, in steps of 0.01 eV up to 4 either way, and scaled, until it fits the other best by least squares, leaving out the last 4 eV. The misfit is the root mean square of what is left, as a share of the curve's own, and the shift is given only where that is under 15%. Transitions are kept up to 20 eV above the lowest empty level, or until bands run out, so an edge with weak low states ends soon after its main peak. A charged cell's images would raise a tightly bound final state by their energy and lower a free one by as much, so they aren't corrected for. The error bar is the largest of the difference between two crystals' image energies, the fit's own uncertainty, taken as half the range of shifts whose misfit is within a tenth of the best, and the spectra's step of 0.05 eV. In S8 these sites' edges stand in for their element's other sites: Cl3, Cl7 and Cl9 (of 16 sites); In4 (of 4 sites); Te2 (of 2 sites).

#### Cl

The curves' zero, the half height of InCl3's, lies at 28.36 eV on the scale with the file's constant. The cross-sections are in Mb per atom.

| Energy (eV) | In4TeCl16 (S8) | InCl3 | TeCl4 |
| --- | --- | --- | --- |
| -4.00 | 0.00103 | 0.000695 | 0.00173 |
| -3.75 | 0.00119 | 0.000782 | 0.00203 |
| -3.50 | 0.00139 | 0.000886 | 0.00242 |
| -3.25 | 0.00166 | 0.00101 | 0.00293 |
| -3.00 | 0.00201 | 0.00117 | 0.00364 |
| -2.75 | 0.00251 | 0.00136 | 0.00465 |
| -2.50 | 0.00326 | 0.00161 | 0.00618 |
| -2.25 | 0.00454 | 0.00193 | 0.00871 |
| -2.00 | 0.00704 | 0.0024 | 0.0135 |
| -1.75 | 0.0127 | 0.00307 | 0.0243 |
| -1.50 | 0.0247 | 0.00401 | 0.0507 |
| -1.25 | 0.0419 | 0.00542 | 0.104 |
| -1.00 | 0.0538 | 0.00778 | 0.169 |
| -0.75 | 0.0551 | 0.0123 | 0.194 |
| -0.50 | 0.0605 | 0.0224 | 0.161 |
| -0.25 | 0.0877 | 0.0472 | 0.114 |
| +0.00 | 0.128 | 0.0965 | 0.0844 |
| +0.25 | 0.143 | 0.154 | 0.0692 |
| +0.50 | 0.111 | 0.171 | 0.0555 |
| +0.75 | 0.0639 | 0.129 | 0.0389 |
| +1.00 | 0.0342 | 0.0731 | 0.0251 |
| +1.25 | 0.0222 | 0.0401 | 0.0171 |
| +1.50 | 0.0174 | 0.0259 | 0.0125 |
| +1.75 | 0.0141 | 0.0184 | 0.00927 |
| +2.00 | 0.0114 | 0.0134 | 0.00693 |
| +2.25 | 0.01 | 0.0108 | 0.00551 |
| +2.50 | 0.0101 | 0.0102 | 0.00484 |
| +2.75 | 0.0124 | 0.0115 | 0.00469 |
| +3.00 | 0.0188 | 0.0156 | 0.00499 |
| +3.25 | 0.0321 | 0.0253 | 0.0059 |
| +3.50 | 0.0531 | 0.0436 | 0.00797 |
| +3.75 | 0.0773 | 0.0695 | 0.0118 |
| +4.00 | 0.098 | 0.0959 | 0.017 |
| +4.25 | 0.112 | 0.117 | 0.0221 |
| +4.50 | 0.121 | 0.133 | 0.0283 |
| +4.75 | 0.123 | 0.145 | 0.0395 |
| +5.00 | 0.114 | 0.145 | 0.0563 |
| +5.25 | 0.102 | 0.131 | 0.0715 |
| +5.50 | 0.0945 | 0.112 | 0.0799 |
| +5.75 | 0.0958 | 0.0978 | 0.0858 |
| +6.00 | 0.104 | 0.094 | 0.0945 |
| +6.25 | 0.113 | 0.0988 | 0.105 |
| +6.50 | 0.119 | 0.108 | 0.115 |
| +6.75 | 0.12 | 0.119 | 0.121 |
| +7.00 | 0.117 | 0.131 | 0.123 |
| +7.25 | 0.114 | 0.141 | 0.121 |
| +7.50 | 0.11 | 0.142 | 0.118 |
| +7.75 | 0.105 | 0.132 | 0.112 |
| +8.00 | 0.1 | 0.117 | 0.103 |
| +8.25 | 0.0953 | 0.104 | 0.0946 |
| +8.50 | 0.0903 | 0.0939 | 0.0906 |
| +8.75 | 0.084 | 0.0869 | 0.0912 |
| +9.00 | 0.0771 | 0.0823 | 0.093 |
| +9.25 | 0.071 | 0.0775 | 0.0931 |
| +9.50 | 0.0668 | 0.0716 | 0.0915 |
| +9.75 | 0.0634 | 0.0651 | 0.0883 |
| +10.00 | 0.0596 | 0.0589 | 0.0831 |
| +10.25 | 0.0551 | 0.053 | 0.0772 |
| +10.50 | 0.051 | 0.0475 | 0.0729 |
| +10.75 | 0.0485 | 0.0422 | 0.071 |
| +11.00 | 0.0484 | 0.0377 | 0.0703 |
| +11.25 | 0.0506 | 0.0358 | 0.0696 |
| +11.50 | 0.0543 | 0.0374 | 0.0684 |
| +11.75 | 0.058 | 0.0417 | 0.0667 |
| +12.00 | 0.0606 | 0.0464 | 0.0654 |
| +12.25 | 0.0631 | 0.0504 | 0.0652 |
| +12.50 | 0.0668 | 0.0548 | 0.066 |
| +12.75 | 0.0715 | 0.0598 | 0.0673 |
| +13.00 | 0.076 | 0.0637 | 0.0691 |
| +13.25 | 0.0791 | 0.0662 | 0.0713 |
| +13.50 | 0.0808 | 0.0686 | 0.0736 |
| +13.75 | 0.0818 | 0.0708 | 0.0759 |
| +14.00 | 0.0832 | 0.073 | 0.078 |
| +14.25 | 0.0855 | 0.0768 | 0.0804 |
| +14.50 | 0.0889 | 0.082 | 0.0831 |
| +14.75 | 0.0933 | 0.0861 | 0.0854 |
| +15.00 | 0.0989 | 0.0877 | 0.0865 |
| +15.25 | 0.106 | 0.0889 | 0.0868 |
| +15.50 | 0.112 | 0.0926 | 0.0876 |
| +15.75 | 0.115 | 0.0985 | 0.0899 |
| +16.00 | 0.116 | 0.104 | 0.0931 |
| +16.25 | 0.116 | 0.109 | 0.0959 |
| +16.50 | 0.116 | 0.112 | 0.0985 |
| +16.75 | 0.116 | 0.115 | 0.101 |
| +17.00 | 0.116 | 0.119 | 0.105 |
| +17.25 | 0.116 | 0.123 | 0.109 |
| +17.50 | 0.115 | 0.13 | 0.112 |
| +17.75 | 0.114 | 0.135 | 0.113 |
| +18.00 |  | 0.137 | 0.113 |
| +18.25 |  | 0.136 |  |
| +18.50 |  | 0.134 |  |
| +18.75 |  | 0.133 |  |
| +19.00 |  | 0.132 |  |

#### In

The curves' zero, the half height of InCl3's, lies at 283.52 eV on the scale with the file's constant. The cross-sections are in Mb per atom.

| Energy (eV) | In4TeCl16 (S8) | InCl3 |
| --- | --- | --- |
| -6.95 | 0 | 0 |
| -6.70 | 0 | 0 |
| -6.45 | 0 | 0 |
| -6.20 | 0 | 0 |
| -5.95 | 0 | 0 |
| -5.70 | 0.000134 | 0 |
| -5.45 | 0.000254 | 0.000131 |
| -5.20 | 0.000311 | 0.000252 |
| -4.95 | 0.00035 | 0.000307 |
| -4.70 | 0.000389 | 0.000346 |
| -4.45 | 0.000436 | 0.000384 |
| -4.20 | 0.000491 | 0.000431 |
| -3.95 | 0.00056 | 0.000487 |
| -3.70 | 0.000641 | 0.000554 |
| -3.45 | 0.000742 | 0.000637 |
| -3.20 | 0.000867 | 0.000738 |
| -2.95 | 0.00103 | 0.000864 |
| -2.70 | 0.00125 | 0.00103 |
| -2.45 | 0.00158 | 0.00125 |
| -2.20 | 0.00211 | 0.0016 |
| -1.95 | 0.00288 | 0.00216 |
| -1.70 | 0.00377 | 0.00294 |
| -1.45 | 0.00474 | 0.00378 |
| -1.20 | 0.00621 | 0.00462 |
| -0.95 | 0.00914 | 0.00588 |
| -0.70 | 0.016 | 0.0087 |
| -0.45 | 0.0326 | 0.0157 |
| -0.20 | 0.065 | 0.0328 |
| +0.05 | 0.103 | 0.0654 |
| +0.30 | 0.116 | 0.103 |
| +0.55 | 0.0896 | 0.114 |
| +0.80 | 0.0509 | 0.0879 |
| +1.05 | 0.0256 | 0.0499 |
| +1.30 | 0.0153 | 0.0256 |
| +1.55 | 0.0126 | 0.0162 |
| +1.80 | 0.0127 | 0.0138 |
| +2.05 | 0.0136 | 0.0138 |
| +2.30 | 0.014 | 0.0142 |
| +2.55 | 0.0133 | 0.0142 |
| +2.80 | 0.0117 | 0.0135 |
| +3.05 | 0.0101 | 0.0119 |
| +3.30 | 0.00871 | 0.01 |
| +3.55 | 0.00756 | 0.0083 |
| +3.80 | 0.00686 | 0.00704 |
| +4.05 | 0.00642 | 0.00637 |
| +4.30 | 0.00602 | 0.00603 |
| +4.55 | 0.00573 | 0.00585 |
| +4.80 | 0.0057 | 0.00589 |
| +5.05 | 0.00587 | 0.00614 |
| +5.30 | 0.0061 | 0.00641 |
| +5.55 | 0.00629 | 0.00658 |
| +5.80 | 0.00643 | 0.00664 |
| +6.05 | 0.00645 | 0.00669 |
| +6.30 | 0.00625 | 0.00676 |
| +6.55 | 0.00597 | 0.00677 |
| +6.80 | 0.00578 | 0.00672 |
| +7.05 | 0.00566 | 0.00658 |
| +7.30 | 0.00567 | 0.00637 |
| +7.55 | 0.00575 | 0.00617 |
| +7.80 | 0.00588 | 0.00612 |
| +8.05 | 0.00616 | 0.0062 |
| +8.30 | 0.00671 | 0.00625 |
| +8.55 | 0.00748 | 0.00636 |
| +8.80 | 0.00829 | 0.0068 |
| +9.05 | 0.00903 | 0.00751 |
| +9.30 | 0.00969 | 0.00814 |
| +9.55 | 0.0103 | 0.00872 |
| +9.80 | 0.0108 | 0.00943 |
| +10.05 | 0.0108 | 0.0101 |
| +10.30 | 0.0104 | 0.0103 |
| +10.55 | 0.0096 | 0.0101 |
| +10.80 | 0.00873 | 0.0096 |
| +11.05 | 0.00817 | 0.009 |
| +11.30 | 0.00807 | 0.00852 |
| +11.55 | 0.0083 | 0.00837 |
| +11.80 | 0.00865 | 0.00849 |
| +12.05 | 0.00915 | 0.00865 |
| +12.30 | 0.00982 | 0.00882 |
| +12.55 | 0.0105 | 0.00936 |
| +12.80 | 0.0111 | 0.0104 |
| +13.05 | 0.0115 | 0.0114 |
| +13.30 | 0.0116 | 0.0122 |
| +13.55 | 0.0116 | 0.0123 |
| +13.80 | 0.0115 | 0.012 |
| +14.05 | 0.0113 | 0.0115 |
| +14.30 | 0.011 | 0.0113 |
| +14.55 | 0.0106 | 0.0113 |
| +14.80 | 0.01 | 0.0112 |
| +15.05 |  | 0.0107 |

#### Te

The curves' zero, the half height of TeCl4's, lies at 597.98 eV on the scale with the file's constant. The cross-sections are in Mb per atom.

| Energy (eV) | In4TeCl16 (S8) | TeCl4 |
| --- | --- | --- |
| -2.85 | 0.00116 | 0.00102 |
| -2.60 | 0.00137 | 0.0012 |
| -2.35 | 0.00166 | 0.00144 |
| -2.10 | 0.00205 | 0.00174 |
| -1.85 | 0.00259 | 0.00217 |
| -1.60 | 0.0034 | 0.00277 |
| -1.35 | 0.00468 | 0.00368 |
| -1.10 | 0.00693 | 0.00516 |
| -0.85 | 0.0116 | 0.00785 |
| -0.60 | 0.0227 | 0.0136 |
| -0.35 | 0.0489 | 0.028 |
| -0.10 | 0.094 | 0.0605 |
| +0.15 | 0.135 | 0.11 |
| +0.40 | 0.132 | 0.14 |
| +0.65 | 0.0888 | 0.12 |
| +0.90 | 0.045 | 0.0705 |
| +1.15 | 0.0208 | 0.0332 |
| +1.40 | 0.0108 | 0.0157 |
| +1.65 | 0.00667 | 0.00877 |
| +1.90 | 0.00466 | 0.0057 |
| +2.15 | 0.00364 | 0.00417 |
| +2.40 | 0.00322 | 0.00341 |
| +2.65 | 0.00309 | 0.00307 |
| +2.90 | 0.00287 | 0.00279 |
| +3.15 | 0.00238 | 0.00239 |
| +3.40 | 0.00183 | 0.00189 |
| +3.65 | 0.00141 | 0.00145 |
| +3.90 | 0.00112 | 0.00114 |
| +4.15 | 0.000914 | 0.000929 |
| +4.40 | 0.000776 | 0.000797 |
| +4.65 | 0.000684 | 0.000706 |
| +4.90 | 0.000621 | 0.00064 |
| +5.15 | 0.000576 | 0.000591 |
| +5.40 | 0.000546 | 0.000555 |
| +5.65 | 0.000529 | 0.000531 |
| +5.90 | 0.000516 | 0.000516 |
| +6.15 | 0.000461 | 0.000494 |
| +6.40 | 0.000412 | 0.000396 |
| +6.65 | 0.000588 | 0.000373 |
| +6.90 | 0.000803 | 0.000501 |
| +7.15 | 0.00109 | 0.000711 |
| +7.40 | 0.00151 | 0.00109 |
| +7.65 | 0.00217 | 0.00173 |
| +7.90 | 0.00314 | 0.0027 |
| +8.15 | 0.0044 | 0.00395 |
| +8.40 | 0.00564 | 0.00522 |
| +8.65 | 0.00646 | 0.00615 |
| +8.90 | 0.00662 | 0.00652 |
| +9.15 | 0.00618 | 0.00652 |
| +9.40 | 0.00551 | 0.00656 |
| +9.65 | 0.00505 | 0.00674 |
| +9.90 | 0.00493 | 0.00688 |
| +10.15 | 0.00499 | 0.00685 |
| +10.40 | 0.005 | 0.0067 |
| +10.65 | 0.00489 | 0.00653 |
| +10.90 | 0.00483 | 0.00638 |
| +11.15 | 0.00492 | 0.00632 |
| +11.40 | 0.00507 | 0.00648 |
| +11.65 | 0.00521 | 0.00682 |
| +11.90 | 0.00539 | 0.00717 |
| +12.15 | 0.00581 | 0.00738 |
| +12.40 | 0.0066 | 0.0074 |
| +12.65 | 0.00777 | 0.00719 |
| +12.90 | 0.00911 | 0.00692 |
| +13.15 | 0.0102 | 0.00679 |
| +13.40 | 0.0107 | 0.00684 |
| +13.65 | 0.0105 | 0.007 |
| +13.90 | 0.00984 | 0.00713 |
| +14.15 | 0.009 | 0.00713 |
| +14.40 | 0.00829 | 0.00695 |
| +14.65 | 0.00779 | 0.00675 |
| +14.90 | 0.00746 | 0.00675 |
| +15.15 | 0.00722 | 0.00698 |
| +15.40 | 0.00705 | 0.00733 |
| +15.65 | 0.00699 | 0.00776 |
| +15.90 | 0.00706 | 0.00815 |
| +16.15 | 0.00726 | 0.00841 |
| +16.40 | 0.00758 | 0.00867 |
| +16.65 | 0.00797 | 0.00907 |
| +16.90 | 0.0084 | 0.00953 |
| +17.15 | 0.00883 | 0.01 |
| +17.40 | 0.00913 | 0.0105 |
| +17.65 | 0.0093 | 0.011 |
| +17.90 | 0.00943 | 0.0112 |
| +18.15 | 0.00954 | 0.011 |
| +18.40 | 0.00956 | 0.0105 |
| +18.65 | 0.00934 | 0.00994 |
| +18.90 | 0.00886 | 0.00935 |
| +19.15 |  | 0.00878 |

| Element | Phase | Fitted shift (eV) | The fit's uncertainty (eV) | Difference of image energies (eV) |
| --- | --- | --- | --- | --- |
| In | In4TeCl16 (S8) | -0.25 | 0.01 | 0.23 |
| Te | In4TeCl16 (S8) | -0.17 | 0.01 | 0.00 |

| Element | Phase | Reference | Up to five most prominent maxima, in eV (height in Mb) | Misfit to the reference (%) | Shift that aligns them (eV) |
| --- | --- | --- | --- | --- | --- |
| Cl | In4TeCl16 (S8) | InCl3 | +0.2 (0.144), +4.6 (0.123), +6.6 (0.12) | 16.2 | shapes differ |
| Cl | InCl3 | InCl3 | +0.4 (0.173), +4.9 (0.147), +7.4 (0.143), +18.0 (0.137) | the reference |  |
| Cl | TeCl4 | InCl3 | -0.8 (0.194), +7.0 (0.123) | 51.1 | shapes differ |
| In | In4TeCl16 (S8) | InCl3 | +0.2 (0.116) | 2.0 | -0.25 ± 0.23 |
| In | InCl3 | InCl3 | +0.5 (0.115) | the reference |  |
| Te | In4TeCl16 (S8) | TeCl4 | +0.2 (0.14) | 4.2 | -0.17 ± 0.05 |
| Te | TeCl4 | TeCl4 | +0.4 (0.14) | the reference |  |

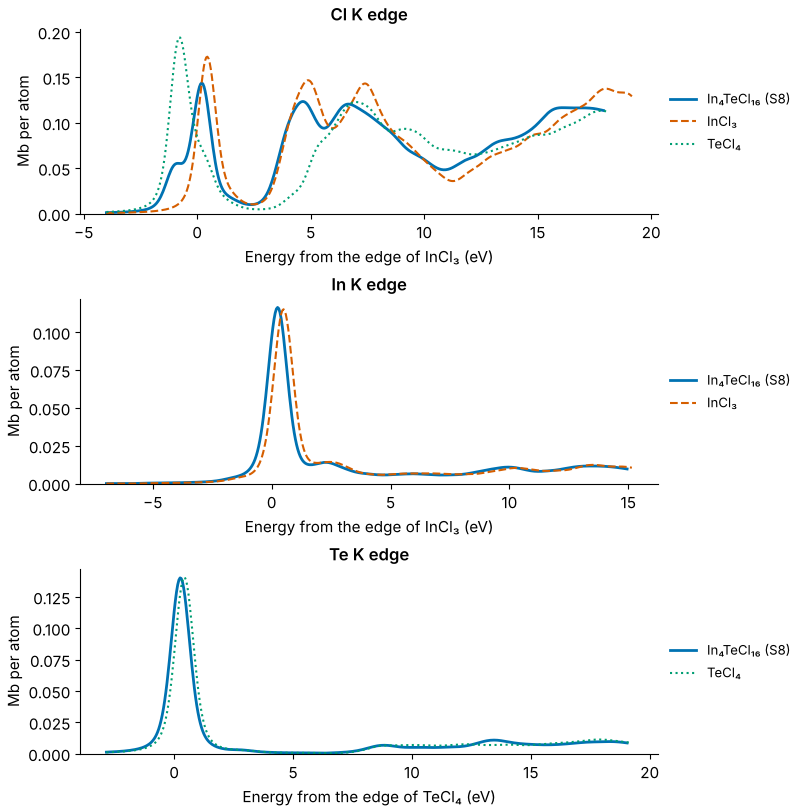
The K edges of a powder of In4TeCl16 (S8) and of its competing phases, with a whole core hole, in r²SCAN. Lines are broadened by a Gaussian of 0.7 eV and a Lorentzian of 0.4 eV. The hole's lifetime isn't included, and would blur a heavy element's edge much more.

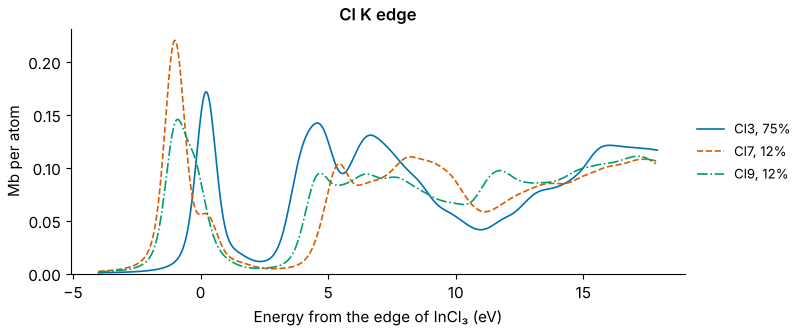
The K edges of single sites of In4TeCl16 (S8), each with the share of the element's atoms that it stands for.


Each is the whole time from the start to the converged result. Like runs can differ several times over from one machine to another.

```
```

## Surface energies, cleavage and equilibrium shape of In₄TeCl₁₆, polymorph S8

### Set-up

The slabs are cut from polymorph S8, as DFT relaxed it. Miller indices refer to the conventional C2 cell with a = 35.399, b = 11.029 and c = 6.433 Å, α = 90.0°, β = 94.2° and γ = 90.0°.

A face's energy γ is what it costs to make a unit of its area, found from a slab with two faces: γ = (E_slab − N e_crystal)/2A, where the slab has N atoms and A is the area of one side. It sets which faces a crystal shows, where it cleaves, and how much small particles or thin films pay for their surface.

The many faces and cuts are ranked first in PET-MAD, an open machine-learned potential trained on r²SCAN, with the D3 dispersion correction added. The faces tried are the lattice's densest planes and those whose planes of atoms lie furthest apart. Each is cut between every two planes of atoms, through a plane whose atoms can be shared between the two sides, and along the path that breaks the weakest bonds, which needn't be flat. Every slab has the crystal's own composition. The lowest cuts are relaxed with their middle held, first in their own symmetry and then after a random shake of 0.1 Å.

### The ranking in PET-MAD

| Face | Spacing of lattice planes (Å) | Widest empty space between planes of atoms (Å) | Faces of its kind, with their opposites |
| --- | --- | --- | --- |
| (100) | 17.65 | 2.99 | 2 |
| (110) | 10.53 | 0.86 | 4 |
| (310) | 8.05 | 0.76 | 4 |
| (001) | 6.42 | 0.46 | 2 |
| (2 0 −1) | 6.18 | 0.92 | 2 |
| (510) | 5.95 | 0.52 | 4 |
| (201) | 5.89 | 0.64 | 2 |
| (1 1 −1) | 5.53 | 0.56 | 4 |
| (010) | 5.51 | 1.82 | 2 |
| (111) | 5.43 | 0.45 | 4 |
| (301) | 2.73 | 1.75 | 2 |
| (7 3 −1) | 2.74 | 1.65 | 4 |
| (1 3 −3) | 1.85 | 1.52 | 4 |

(1 3 −3) gave no usable slab, being too large or rejected as below.

For the cuts that were relaxed the program returned the following, with energies in J/m². Each relaxation has at most 90 steps, and a shake is kept only if it gains over 0.02 J/m² and 4%. A result is rejected if an atom moves over 3 Å, atoms come too close, the slab swells by 2.4 Å or its surface energy falls below −0.03 J/m², which may also drop a real reconstruction. Broken bonds are counted for one surface cell, whose area is given. A bond's cutoff is put in the widest gap among that pair's distances in the crystal, between 1.15 and 1.4 times the shortest, which gives 3.22 Å for In–Cl and 3.11 Å for Te–Cl.

| Face | Atoms | Area (Å²) | Like sides | Broken bonds | Largest move (Å) | As cut | Relaxed | Shaken |
| --- | --- | --- | --- | --- | --- | --- | --- | --- |
| (100) | 42 | 71.0 | no | none | 0.10 | 0.065 | 0.064 | 0.064 |
| (100) | 42 | 71.0 | yes | none | 0.02 | 0.100 | 0.099 | 0.099 |
| (510) | 84 | 210.6 | no | 4 In–Cl | 1.28 | 0.245 | 0.171 | 0.171 |
| (100) | 84 | 141.9 | no | 4 Te–Cl | 2.60 | 0.478 | 0.180 | 0.180 |
| (310) | 84 | 155.6 | no | 4 In–Cl | 1.08 | 0.302 | 0.189 | 0.188 |
| (100) | 84 | 141.9 | no | 4 Te–Cl | 2.16 | 0.478 | 0.225 | 0.225 |
| (7 3 −1) | 168 | 456.8 | no | 2 Te–Cl, 16 In–Cl | 1.38 | 0.403 | 0.226 | 0.226 |
| (301) | 168 | 458.3 | yes | 4 Te–Cl, 16 In–Cl | 1.21 | 0.416 | 0.234 | 0.234 |
| (110) | 84 | 237.9 | no | 12 In–Cl | 1.63 | 0.480 | 0.239 | 0.238 |
| (110) | 42 | 119.0 | no | 6 In–Cl | 1.63 | 0.480 | 0.239 | 0.238 |
| (310) | 84 | 155.6 | no | 4 In–Cl, 4 Te–Cl | 1.92 | 0.447 | 0.240 | 0.239 |
| (1 1 −1) | 84 | 226.4 | no | 8 In–Cl, 2 Te–Cl | 2.08 | 0.410 | 0.251 | 0.251 |
| (111) | 84 | 230.8 | no | 8 In–Cl, 2 Te–Cl | 2.25 | 0.403 | 0.254 | 0.254 |
| (2 0 −1) | 84 | 202.7 | no | 8 In–Cl, 2 Te–Cl | 1.62 | 0.462 | 0.265 | 0.265 |
| (201) | 84 | 212.6 | no | 8 In–Cl, 2 Te–Cl | 1.20 | 0.493 | 0.268 | 0.268 |
| (301) | 168 | 458.3 | no | 16 In–Cl, 4 Te–Cl | 1.20 | 0.419 | 0.277 | 0.277 |
| (001) | 84 | 195.2 | no | 8 In–Cl, 2 Te–Cl | 1.17 | 0.527 | 0.282 | 0.282 |
| (201) | 84 | 212.6 | no | 2 Te–Cl, 8 In–Cl | 1.09 | 0.446 | 0.292 | 0.293 |
| (510) | 84 | 210.6 | no | 8 In–Cl | 2.68 | 0.527 | 0.298 | 0.298 |
| (7 3 −1) | 168 | 456.8 | no | 2 Te–Cl, 16 In–Cl | 1.36 | 0.470 | 0.305 | 0.305 |
| (111) | 84 | 230.8 | no | 12 In–Cl, 2 Te–Cl | 2.68 | 0.579 | 0.306 | 0.305 |
| (7 3 −1) | 168 | 456.8 | no | 16 In–Cl, 6 Te–Cl | 1.05 | 0.503 | 0.311 (cut to 15 steps, as more were rejected) | rejected |
| (110) | 84 | 237.9 | no | 12 In–Cl | 2.43 | 0.531 | 0.313 | 0.313 |
| (111) | 84 | 230.8 | no | 8 In–Cl, 2 Te–Cl | 2.05 | 0.460 | 0.318 | 0.318 |
| (001) | 84 | 195.2 | no | 2 Te–Cl, 8 In–Cl | 1.82 | 0.484 | 0.326 | 0.326 |
| (001) | 84 | 195.2 | no | 2 Te–Cl, 8 In–Cl | 1.83 | 0.525 | 0.329 | 0.329 |
| (310) | 84 | 155.6 | no | 4 In–Cl, 4 Te–Cl | 1.76 | 0.512 | 0.329 | 0.329 |
| (111) | 84 | 230.8 | no | 2 Te–Cl, 8 In–Cl | 1.47 | 0.644 | 0.331 (cut to 40 steps, as more were rejected) | rejected |
| (201) | 168 | 425.1 | no | 16 In–Cl, 4 Te–Cl | 2.18 | 0.564 | 0.340 | 0.340 |
| (201) | 84 | 212.6 | no | 2 Te–Cl, 8 In–Cl | 1.77 | 0.502 | 0.343 | 0.343 |
| (510) | 84 | 210.6 | no | 8 In–Cl, 4 Te–Cl | 2.75 | 0.634 | 0.346 (cut to 40 steps, as more were rejected) | rejected |
| (111) | 168 | 461.7 | no | 24 In–Cl, 4 Te–Cl | 2.18 | 0.633 | 0.359 | 0.359 |
| (2 0 −1) | 84 | 202.7 | no | 8 In–Cl, 2 Te–Cl | 1.93 | 0.697 | 0.359 (cut to 40 steps, as more were rejected) | rejected |
| (001) | 168 | 390.4 | no | 16 In–Cl, 4 Te–Cl | 1.83 | 0.593 | 0.360 | 0.359 |
| (110) | 42 | 119.0 | no | 4 In–Cl | 1.98 | 0.500 | 0.378 | 0.378 |
| (1 1 −1) | 84 | 226.4 | no | 8 In–Cl, 2 Te–Cl | 2.09 | 0.574 | 0.386 | 0.380 |
| (1 1 −1) | 168 | 452.7 | no | 16 In–Cl, 4 Te–Cl | 1.90 | 0.637 | 0.399 (cut to 40 steps, as more were rejected) | rejected |
| (1 1 −1) | 84 | 226.4 | no | 8 In–Cl, 2 Te–Cl | 1.90 | 0.637 | 0.399 (cut to 40 steps, as more were rejected) | rejected |
| (510) | 84 | 210.6 | no | 4 In–Cl | 0.53 | 0.418 | 0.401 | 0.401 |
| (111) | 84 | 230.8 | no | 8 In–Cl, 2 Te–Cl | 1.76 | 0.530 | 0.415 | 0.415 |
| (2 0 −1) | 84 | 202.7 | no | 8 In–Cl, 2 Te–Cl | 1.94 | 0.630 | 0.420 (cut to 40 steps, as more were rejected) | rejected |
| (1 1 −1) | 84 | 226.4 | no | 8 In–Cl, 2 Te–Cl | 2.13 | 0.592 | 0.422 | 0.422 |
| (510) | 84 | 210.6 | no | 8 In–Cl, 1 Te–Cl | 1.88 | 0.644 | 0.434 (cut to 40 steps, as more were rejected) | rejected |
| (010) | 84 | 227.1 | no | 8 In–Cl, 4 Te–Cl | 2.17 | 0.561 | 0.453 | 0.453 |
| (010) | 84 | 227.1 | no | 8 In–Cl, 4 Te–Cl | 2.06 | 0.564 | 0.453 | 0.453 |
| (010) | 84 | 227.1 | no | 8 In–Cl, 4 Te–Cl | 1.42 | 0.558 | 0.457 | 0.457 |
| (010) | 84 | 227.1 | no | 8 In–Cl, 4 Te–Cl | 1.58 | 0.556 | 0.457 | 0.457 |
| (110) | 42 | 119.0 | no | 4 In–Cl | 0.81 | 0.595 | 0.460 | 0.460 |
| (1 1 −1) | 84 | 226.4 | no | 8 In–Cl, 2 Te–Cl | 0.91 | 0.647 | 0.499 | 0.499 |
| (310) | 84 | 155.6 | no | 4 In–Cl | 0.70 | 0.536 | 0.506 | 0.506 |
| (010) | 84 | 227.1 | no | 8 In–Cl | 1.48 | 0.624 | 0.532 (cut to 40 steps, as more were rejected) | rejected |
| (110) | 42 | 119.0 | no | 4 In–Cl | 0.62 | 0.642 | 0.595 | 0.595 |
| (010) | 84 | 227.1 | no | 8 In–Cl | 0.68 | 0.674 | 0.636 | 0.636 |
| (2 0 −1) | 168 | 405.4 | no | 4 Te–Cl, 24 In–Cl | 2.59 | 0.940 | 0.642 (cut to 40 steps, as more were rejected) | rejected |
| (2 0 −1) | 84 | 202.7 | no | 2 Te–Cl, 12 In–Cl | 2.59 | 0.940 | 0.642 (cut to 40 steps, as more were rejected) | rejected |

A face's best cut is its lowest, though a tie within 5% goes to one with like sides, and then to the one with fewest atoms.

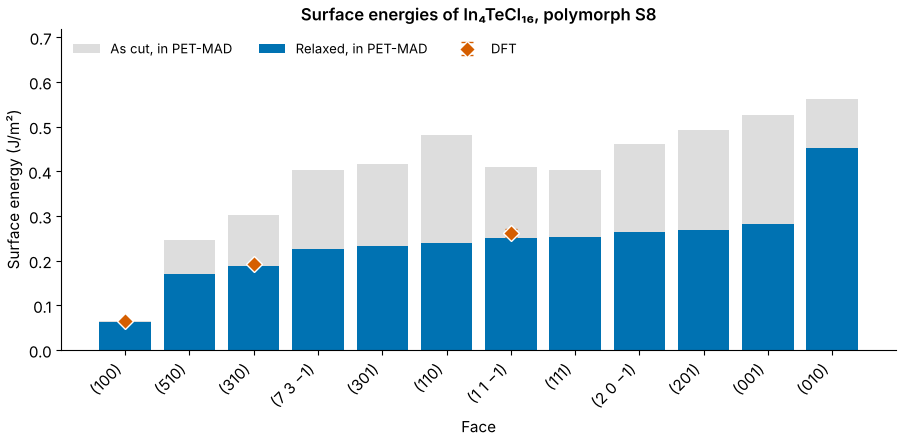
The energy of each face's best cut, before and after relaxing in PET-MAD, and in DFT for the faces that were run there, with their numerical errors where those are larger than the markers.

### The equilibrium shape

By Wulff's construction, the shape of least surface energy for its volume has each face at a distance from the centre in proportion to its γ. A face whose plane lies outside the others' doesn't appear. Where a slab's sides differ, both get their mean energy.

| Face | γ (J/m²) | Share of the area |
| --- | --- | --- |
| (100) | 0.064 | 59% |
| (510) | 0.171 | none |
| (310) | 0.189 | 12% |
| (7 3 −1) | 0.226 | 7% |
| (301) | 0.234 | 3% |
| (110) | 0.239 | 2% |
| (1 1 −1) | 0.251 | 11% |
| (111) | 0.254 | 4% |
| (2 0 −1) | 0.265 | 2% |
| (201) | 0.268 | none |
| (001) | 0.282 | none |
| (010) | 0.453 | none |

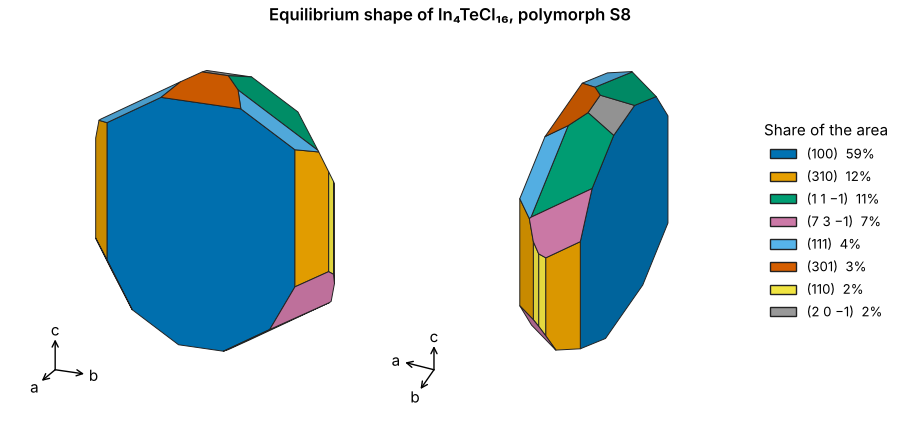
The equilibrium shape by Wulff's construction from PET-MAD's surface energies, seen from two directions. Faces that symmetry makes equal share a colour with their opposites, and the arrows are the cell's edges. It lacks (1 3 −3), which gave no usable slab.

The mean over the area is Σ share × γ = 0.130 J/m², and the faces' spread about it is 63% of that. With the distances in units of γ, the shape has an area of 0.5775 and a volume of 0.02509, so its shape factor A/V^(2/3) is 6.74, against (36π)^(1/3) = 4.84 for a sphere. The crystal has 29.82 Å³ an atom, so a particle whose volume is that of a cube of side L has a surface energy per atom of 8.14 meV/Å² × 6.74 × 29.82 Å³/L, which is 33 meV for 5 nm, 8 meV for 20 nm and 2 meV for 100 nm.

### Slabs in DFT

The faces (100), (310) and (1 1 −1) are calculated in r²SCAN+rVV10, in VASP with a 600 eV cutoff. Each run starts from PET-MAD's slab. After each DFT point, the next geometry is the least of PET-MAD's energy with its slope corrected to DFT's forces, within 0.2 Å.

#### The (100) face

The slab has 42 atoms in 1 repeat of the crystal, and as cut is 14.8 Å thick between its outermost atoms, with 14.3 Å of vacuum. Its surface cell is 6.433 by 11.029 Å at 90.0°, with an area of 70.96 Å², and its k-mesh is 3×2×1. The cut breaks no bond of the crystal's first shells. Its two sides differ, so a dipole correction is applied, and the energy is the mean of the two. The 16 atoms nearest the middle are held.

The crystal itself is calculated first, in a cell with the same surface vectors and a 3×2×1 mesh, so that errors of the mesh cancel. VASP printed:

```
  FREE ENERGIE OF THE ION-ELECTRON SYSTEM (eV)
  ---------------------------------------------------
  free  energy   TOTEN  =      -465.39643566 eV

  energy  without entropy=     -465.39643566  energy(sigma->0) =     -465.39643566

 POSITION                                       TOTAL-FORCE (eV/Angst)
 -----------------------------------------------------------------------------------
     -0.25158     12.54691     13.23738         0.007030     -0.006989      0.008782
      2.96225     10.91980     13.21948         0.004841      0.006021      0.008971
      4.29888      8.95068      4.42957         0.007936     -0.000642     -0.010090
      4.07149      1.51771      4.41375        -0.007030     -0.006989     -0.008782
     -0.29930      5.37450     13.27981         0.003801      0.007212      0.012095
      2.90417      7.07639     13.30564         0.003786     -0.007442      0.008729
      0.91573      7.07639      4.34550        -0.003786     -0.007442     -0.008729
      4.11921      5.37450      4.37132        -0.003801      0.007212     -0.012095
      4.11847     12.65255     10.22160        -0.003051      0.003598      0.003782
      2.91242      7.20504      7.43312         0.002469     -0.005086     -0.006097
     -0.14041      5.44684      7.31673         0.006469      0.005337     -0.001842
      0.73927      3.37324     10.33860        -0.008107     -0.004698      0.003350
     -0.05470      5.39083      1.49634         0.004895      0.007632      0.006956
      3.11556     10.87817      1.55259         0.004951      0.007656      0.006513
      0.85684     14.46930     16.15278         0.009827      0.000073     -0.007264
      3.91593     12.56385     16.10783        -0.003635     -0.006699     -0.007204
     -0.47897      8.95068     13.22156        -0.007936     -0.000642      0.010090
      2.77153     14.51011     13.26384        -0.010789      0.000305      0.008254
      0.65366      7.04557     16.15003        -0.006449     -0.010030     -0.007081
      4.08553      8.99393     16.14638         0.009288     -0.000256     -0.004846
      3.16625      7.04557      1.50111         0.006449     -0.010030      0.007081
      6.16781      8.99393      1.50476        -0.009288     -0.000256      0.004846
      1.04838      3.48089      4.38730         0.010789      0.000305     -0.008254
      0.85766     10.91980      4.43165        -0.004841      0.006021     -0.008971
      0.70435     10.87817     16.09854        -0.004951      0.007656     -0.006513
      3.87461      5.39084     16.15480        -0.004895      0.007632     -0.006956
     -0.09603      1.53466      1.54331         0.003635     -0.006699      0.007204
      2.96307      3.44010      1.49835        -0.009827      0.000073      0.007264
      0.90749      7.20504     10.21801        -0.002469     -0.005086      0.006097
      3.96032      5.44685     10.33440        -0.006469      0.005337      0.001842
      3.08064      3.37325      7.31253         0.008107     -0.004698     -0.003350
     -0.29856     12.65255      7.42954         0.003051      0.003598     -0.003782
      5.04080     10.81356     14.67337         0.003432      0.001699     -0.001542
      1.82356     12.64617     14.68350         0.001250      0.003020      0.001836
      5.21254     10.81357      2.97776        -0.003432      0.001699      0.001542
      1.99635      1.61696      2.96763        -0.001250      0.003020     -0.001836
      1.78860      5.30273     14.71734        -0.003126     -0.001609      0.000200
      5.00602      7.12598     14.70839         0.004780      0.001407     -0.002908
      5.24732      7.12598      2.94274        -0.004780      0.001407      0.002908
      2.03131      5.30273      2.93380         0.003126     -0.001609     -0.000200
      5.12667      3.20660      8.82557        -0.000000     -0.007798      0.000000
      1.90995      5.61673      8.82557        -0.000000      0.006779      0.000000
 -----------------------------------------------------------------------------------
    total drift:                                0.000064      0.009347     -0.001175
```

Its 42 atoms have −465.3964 eV, or −11.08087 eV each, and its largest force is 0.015 eV/Å. Those leftover forces are taken off the slab's, and the work that they do is added back to its energy, so that only the face moves the atoms.

The slab's point 1:

```
       N       E                     dE             d eps       ncg     rms          rms(c)
DAV:   1    -0.464819096901E+03   -0.46482E+03   -0.79213E-04  3000   0.441E-01    0.683E-01
DAV:   2    -0.464818841929E+03    0.25497E-03   -0.40433E-04  3024   0.276E-01    0.562E-01
DAV:   3    -0.464820066893E+03   -0.12250E-02   -0.79584E-03  3168   0.672E-01    0.117E-01
DAV:   4    -0.464819986871E+03    0.80022E-04   -0.31247E-03  3240   0.398E-01    0.114E-01
DAV:   5    -0.464819954710E+03    0.32161E-04   -0.15888E-04  2408   0.833E-02    0.110E-01
DAV:   6    -0.464820002057E+03   -0.47348E-04   -0.26010E-05  1624   0.917E-02    0.686E-02
DAV:   7    -0.464819989780E+03    0.12277E-04   -0.48660E-04  2672   0.156E-01    0.235E-02
DAV:   8    -0.464820011079E+03   -0.21299E-04   -0.23110E-04  2784   0.899E-02    0.426E-02
DAV:   9    -0.464820006961E+03    0.41189E-05   -0.63514E-06  1312   0.347E-02
   1 F= -.46482001E+03 E0= -.46482001E+03  d E =-.610617E-23

  FREE ENERGIE OF THE ION-ELECTRON SYSTEM (eV)
  ---------------------------------------------------
  free  energy   TOTEN  =      -464.82000696 eV

  energy  without entropy=     -464.82000696  energy(sigma->0) =     -464.82000696

 dipolmoment           0.000000      0.000000     -0.014398 electrons x Angstroem

 POSITION                                       TOTAL-FORCE (eV/Angst)
 -----------------------------------------------------------------------------------
      3.08417      3.36970      7.12379         0.015010      0.003052      0.002810
      6.34341      5.47479      7.11788         0.008810     -0.004264      0.009908
      6.09507      1.53518      7.31874        -0.017234      0.065554      0.016567
      2.91754      7.24363      7.30517         0.006337     -0.047209      0.002675
      0.91070      7.17543     10.07870        -0.011114      0.015544      0.016003
      4.08684      1.69162     10.09382        -0.009080     -0.004078      0.004250
      3.98624      5.42445     10.15961         0.007830      0.011887      0.027351
      0.72746      3.37470     10.16313         0.004517     -0.010645      0.029900
      2.96225     10.91980     13.07695         0.004947      0.008275      0.004018
      5.95446      8.95068     13.07903        -0.005650     -0.001052      0.010942
      6.18186      1.51771     13.09485         0.004584     -0.003033      0.001591
      2.77153      3.48090     13.12131        -0.016861      0.002899      0.003387
      6.13413      5.37450     13.13728         0.005247      0.004774      0.012316
      2.90417      7.07639     13.16311         0.006966     -0.011811     -0.005153
      0.70435     10.87817     15.95601        -0.007439      0.006014      0.000789
      3.91593      1.53465     15.96530        -0.005209     -0.006806      0.002417
      4.08553      8.99393     16.00385         0.007140      0.003749     -0.003060
      0.65366      7.04557     16.00750        -0.004599     -0.004297     -0.007722
      0.85684      3.44010     16.01025         0.010164     -0.002667     -0.004217
      3.87461      5.39084     16.01227         0.000473      0.005654     -0.006652
      5.06014     10.90277     19.03780         0.007596     -0.001278      0.007895
      1.65246      8.96792     19.02745        -0.008225      0.014162     -0.001214
      1.83988      1.52951     19.03917         0.010697     -0.004526      0.000457
      4.87207      3.46280     19.01841        -0.012266      0.003317      0.004511
      5.04094      7.05967     19.04777         0.012777     -0.005474      0.005160
      1.82647      5.38131     19.04448        -0.007741      0.006369      0.000655
      6.00787      1.52897     21.91970        -0.005823     -0.012663     -0.019521
      2.79310     10.90843     21.92024        -0.005225      0.013721     -0.023903
      6.19454      8.97766     21.93322         0.018917      0.000578     -0.025644
      2.78004      7.03724     21.92183        -0.005351     -0.013816     -0.011413
      2.97654      3.45748     21.92008         0.016446     -0.002995     -0.010368
      5.99606      5.39029     21.91858        -0.005878      0.017259     -0.014204
      5.04080     10.81356     14.53084         0.005241     -0.001237     -0.003902
      1.82356      1.61696     14.54097        -0.000857      0.005938     -0.003417
      5.00602      7.12598     14.56586         0.004156     -0.005360     -0.008319
      1.78860      5.30273     14.57481        -0.001908     -0.001029     -0.008519
      0.71206     10.81784     20.47846         0.000266     -0.007885      0.027640
      3.93087      1.61653     20.47099        -0.015530     -0.000410      0.031722
      0.69918      7.13004     20.47936         0.001442     -0.000426      0.031463
      3.91756      5.30462     20.46987        -0.003527     -0.007693      0.040042
      5.12277      3.20166      8.65027        -0.001911     -0.004748     -0.061050
      1.91581      5.62104      8.65613        -0.008135     -0.023345     -0.076195
 -----------------------------------------------------------------------------------
    total drift:                                0.002703     -0.000657      0.023603
```

The slab's point 2, which is its lowest:

```
       N       E                     dE             d eps       ncg     rms          rms(c)
DAV:   1    -0.463648791236E+03   -0.46365E+03   -0.42640E+01  2152   0.219E+01    0.322E+00
DAV:   2    -0.464727945096E+03   -0.10792E+01   -0.11213E+01  3360   0.207E+01    0.920E-01
DAV:   3    -0.464819858782E+03   -0.91914E-01   -0.87840E-01  3304   0.704E+00    0.547E-01
DAV:   4    -0.464827942458E+03   -0.80837E-02   -0.92202E-02  3448   0.183E+00    0.535E-01
DAV:   5    -0.464826659184E+03    0.12833E-02   -0.12366E-02  3448   0.856E-01    0.469E-01
DAV:   6    -0.464823474646E+03    0.31845E-02   -0.24079E-02  3072   0.948E-01    0.128E-01
DAV:   7    -0.464824881695E+03   -0.14070E-02   -0.89746E-03  3344   0.423E-01    0.183E-01
DAV:   8    -0.464825122990E+03   -0.24129E-03   -0.85158E-04  3304   0.200E-01    0.169E-01
DAV:   9    -0.464824658281E+03    0.46471E-03   -0.13749E-03  2640   0.201E-01    0.717E-02
DAV:  10    -0.464824756790E+03   -0.98509E-04   -0.10913E-03  2944   0.136E-01    0.351E-02
DAV:  11    -0.464824753685E+03    0.31051E-05   -0.11334E-04  2512   0.733E-02
   1 F= -.46482475E+03 E0= -.46482475E+03  d E =-.362729E-19

  FREE ENERGIE OF THE ION-ELECTRON SYSTEM (eV)
  ---------------------------------------------------
  free  energy   TOTEN  =      -464.82475368 eV

  energy  without entropy=     -464.82475368  energy(sigma->0) =     -464.82475368

 dipolmoment           0.000000      0.000000     -0.006367 electrons x Angstroem

 POSITION                                       TOTAL-FORCE (eV/Angst)
 -----------------------------------------------------------------------------------
      3.08241      3.38818      7.11298         0.007126     -0.003723     -0.000735
      6.34472      5.45979      7.10568         0.006205      0.007034      0.000051
      6.10053      1.59086      7.29033         0.004497      0.005445     -0.000501
      2.94359      7.18801      7.27520        -0.003613     -0.009363     -0.001727
      0.91370      7.19676     10.04135        -0.002811     -0.006025      0.009192
      4.08166      1.68055     10.06555        -0.003783      0.003109      0.007806
      3.97362      5.43069     10.17267        -0.010481      0.004804     -0.000476
      0.71433      3.36848     10.17453        -0.009938     -0.004093      0.000954
      2.96225     10.91980     13.07695         0.005360      0.009255      0.006219
      5.95446      8.95068     13.07903        -0.006254     -0.000855      0.013121
      6.18186      1.51771     13.09485         0.000841     -0.005409      0.002930
      2.77153      3.48090     13.12131        -0.016494     -0.000462      0.003061
      6.13413      5.37450     13.13728         0.007452      0.007919      0.009404
      2.90417      7.07639     13.16311         0.002543     -0.010330     -0.002514
      0.70435     10.87817     15.95601        -0.006883      0.006494      0.004971
      3.91593      1.53465     15.96530        -0.005015     -0.006622      0.007218
      4.08553      8.99393     16.00385         0.007832      0.002909      0.000548
      0.65366      7.04557     16.00750        -0.003970     -0.005181     -0.002017
      0.85684      3.44010     16.01025         0.010205     -0.002414     -0.000494
      3.87461      5.39084     16.01227         0.000109      0.005537     -0.000794
      5.05836     10.90009     19.04798         0.005458      0.008835      0.009103
      1.65283      8.96935     19.03621        -0.009792      0.000060      0.008873
      1.84013      1.53148     19.04871         0.007291     -0.010371      0.008380
      4.86965      3.46255     19.03374        -0.008917     -0.000461      0.007050
      5.04652      7.05284     19.06192         0.004368     -0.006852      0.008992
      1.82910      5.38033     19.06120         0.005086      0.008348      0.008544
      6.00807      1.52708     21.92802        -0.003279     -0.007242     -0.006899
      2.79171     10.90695     21.92888        -0.003741      0.005394     -0.009143
      6.19628      8.97785     21.94170         0.010758     -0.000718     -0.005789
      2.78354      7.03743     21.93779        -0.005746     -0.006498     -0.005969
      2.98146      3.45454     21.93972         0.007396     -0.001815     -0.006780
      5.99951      5.39404     21.93789        -0.003946      0.004526     -0.006493
      5.04080     10.81356     14.53084         0.004286     -0.004071     -0.000268
      1.82356      1.61696     14.54097         0.000369      0.000739      0.003046
      5.00602      7.12598     14.56586         0.004651     -0.001369     -0.002716
      1.78860      5.30273     14.57481        -0.001252      0.003367     -0.001618
      0.71069     10.81728     20.48691         0.003776     -0.000692     -0.013156
      3.92837      1.61437     20.48418        -0.004442      0.004474     -0.010182
      0.70390      7.12970     20.49465        -0.000770      0.002140     -0.017293
      3.92097      5.30204     20.49214        -0.005093      0.002597     -0.018337
      5.11785      3.22037      8.65070         0.004313     -0.007903     -0.004147
      1.91407      5.60619      8.64835         0.006301      0.009481     -0.001415
 -----------------------------------------------------------------------------------
    total drift:                               -0.003885      0.004573     -0.019171
```

For each point the relaxation's driver returned the following. Its force is the largest on a free atom, after the crystal's are taken off.

| Point | Energy (eV) | Work added back (eV) | Largest force (eV/Å) | Surface energy (J/m²) | Expected further fall (J/m²) | Electronic cycles |
| --- | --- | --- | --- | --- | --- | --- |
| 1 | −464.8200 | 0.0000 | 0.082 | 0.0651 | 0.0004 | 9 |
| 2 | −464.8248 | 0.0002 | 0.020 | 0.0646 | 0.0000 | 11 |

At the lowest point, γ = (E_slab + W − N e_crystal)/2A = (−464.8248 + (0.0002) − 42 × (−11.08087))/(2 × 70.96) = 0.00403 eV/Å², or 0.065 J/m². PET-MAD gave 0.064. The largest force on a held atom is 0.02 eV/Å. The relaxation ends here, since the forces on free atoms are under 0.04 eV/Å.

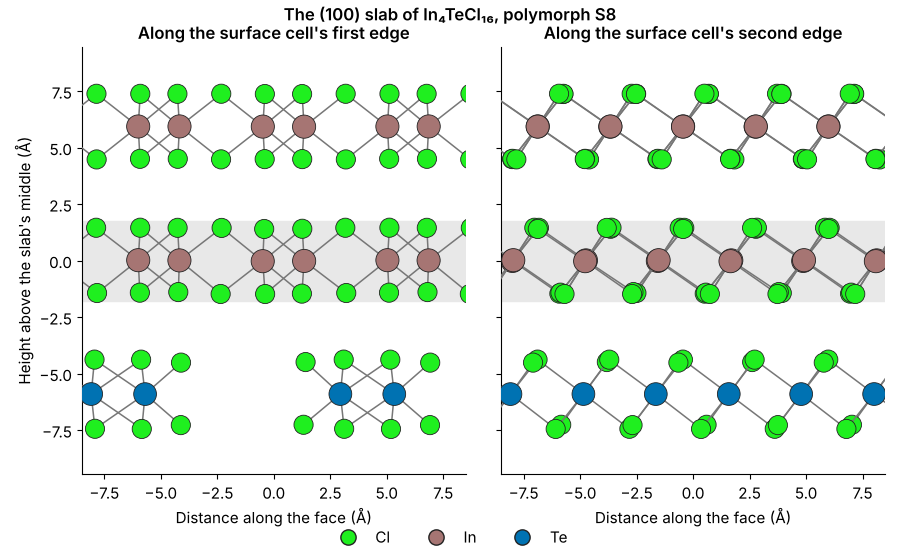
The (100) slab at its lowest point in DFT, seen edge on from two directions, with vacuum above and below. The grey band spans the atoms that were held where the crystal has them.

To test the thickness, the same cut is relaxed in PET-MAD with more repeats and a deeper skin of free atoms, in the cut's own symmetry. It returned:

| Atoms | Thickness (Å) | Energy (eV) | Crystal's energy per atom (eV) | γ (J/m²) |
| --- | --- | --- | --- | --- |
| 42 | 14.77 | −145.4427 | −3.476395 | 0.0639 |
| 84 | 32.42 | −291.4517 | −3.476395 | 0.0638 |
| 126 | 50.07 | −437.4607 | −3.476395 | 0.0638 |

To test the mesh, the first point is run again on 4×3×1, with the crystal on 4×3×2. The crystal's energy and then the slab's:

```
  FREE ENERGIE OF THE ION-ELECTRON SYSTEM (eV)
  ---------------------------------------------------
  free  energy   TOTEN  =      -465.39736862 eV

  energy  without entropy=     -465.39736862  energy(sigma->0) =     -465.39736862

  FREE ENERGIE OF THE ION-ELECTRON SYSTEM (eV)
  ---------------------------------------------------
  free  energy   TOTEN  =      -464.82099139 eV

  energy  without entropy=     -464.82099139  energy(sigma->0) =     -464.82099139
```

With 0.0000 eV of work added back, they give 0.0651 J/m² against 0.0651, a change of 0.0000.

Once relaxed it has Cl outermost. The atom that moved most is Cl 27, by 0.09 Å. The atoms are numbered in the order of VASP's output. In the table x and y lie in the face and z is the height above the slab's middle, all in Å. The move is from the atom's place in the crystal, and a positive outward move is away from the middle. Neighbours are counted out to the bonds' cutoffs.

| Atom | x | y | z | Move | Outward | Neighbours in the crystal, as cut and relaxed |
| --- | --- | --- | --- | --- | --- | --- |
| Cl 1 | 3.082 | 3.388 | −7.442 | 0.059 | +0.057 | 2, 2, 2 |
| Cl 2 | 6.345 | 5.460 | −7.449 | 0.087 | +0.069 | 2, 2, 2 |
| Cl 3 | 6.101 | 1.591 | −7.265 | 0.047 | −0.003 | 1, 1, 1 |
| Cl 4 | 2.944 | 7.188 | −7.280 | 0.039 | +0.015 | 1, 1, 1 |
| Cl 5 | 0.914 | 7.197 | −4.514 | 0.036 | +0.034 | 1, 1, 1 |
| Cl 6 | 4.082 | 1.681 | −4.490 | 0.069 | +0.014 | 1, 1, 1 |
| Cl 7 | 3.974 | 5.431 | −4.382 | 0.028 | +0.019 | 2, 2, 2 |
| Cl 8 | 0.714 | 3.368 | −4.381 | 0.033 | +0.022 | 2, 2, 2 |
| Cl 9 | 2.962 | 10.920 | −1.478 | held |  | 2, 2, 2 |
| Cl 10 | 5.954 | 8.951 | −1.476 | held |  | 2, 2, 2 |
| Cl 11 | 6.182 | 1.518 | −1.460 | held |  | 2, 2, 2 |
| Cl 12 | 2.772 | 3.481 | −1.434 | held |  | 2, 2, 2 |
| Cl 13 | 6.134 | 5.375 | −1.418 | held |  | 2, 2, 2 |
| Cl 14 | 2.904 | 7.076 | −1.392 | held |  | 2, 2, 2 |
| Cl 15 | 0.704 | 10.878 | 1.401 | held |  | 2, 2, 2 |
| Cl 16 | 3.916 | 1.535 | 1.410 | held |  | 2, 2, 2 |
| Cl 17 | 4.086 | 8.994 | 1.449 | held |  | 2, 2, 2 |
| Cl 18 | 0.654 | 7.046 | 1.452 | held |  | 2, 2, 2 |
| Cl 19 | 0.857 | 3.440 | 1.455 | held |  | 2, 2, 2 |
| Cl 20 | 3.875 | 5.391 | 1.457 | held |  | 2, 2, 2 |
| Cl 21 | 5.058 | 10.900 | 4.493 | 0.045 | +0.043 | 2, 2, 2 |
| Cl 22 | 1.653 | 8.969 | 4.481 | 0.033 | +0.029 | 2, 2, 2 |
| Cl 23 | 1.840 | 1.531 | 4.494 | 0.044 | +0.039 | 2, 2, 2 |
| Cl 24 | 4.870 | 3.463 | 4.479 | 0.028 | +0.020 | 2, 2, 2 |
| Cl 25 | 5.047 | 7.053 | 4.507 | 0.019 | +0.010 | 2, 2, 2 |
| Cl 26 | 1.829 | 5.380 | 4.506 | 0.026 | 0.000 | 2, 2, 2 |
| Cl 27 | 6.008 | 1.527 | 7.373 | 0.089 | +0.074 | 2, 2, 2 |
| Cl 28 | 2.792 | 10.907 | 7.374 | 0.056 | +0.049 | 2, 2, 2 |
| Cl 29 | 6.196 | 8.978 | 7.387 | 0.053 | +0.046 | 2, 2, 2 |
| Cl 30 | 2.784 | 7.037 | 7.383 | 0.025 | +0.015 | 2, 2, 2 |
| Cl 31 | 2.981 | 3.455 | 7.385 | 0.021 | +0.002 | 2, 2, 2 |
| Cl 32 | 6.000 | 5.394 | 7.383 | 0.019 | −0.002 | 2, 2, 2 |
| In 33 | 5.041 | 10.814 | −0.024 | held |  | 6, 6, 6 |
| In 34 | 1.824 | 1.617 | −0.014 | held |  | 6, 6, 6 |
| In 35 | 5.006 | 7.126 | 0.011 | held |  | 6, 6, 6 |
| In 36 | 1.789 | 5.303 | 0.020 | held |  | 6, 6, 6 |
| In 37 | 0.711 | 10.817 | 5.932 | 0.047 | +0.045 | 6, 6, 6 |
| In 38 | 3.928 | 1.614 | 5.929 | 0.035 | +0.033 | 6, 6, 6 |
| In 39 | 0.704 | 7.130 | 5.940 | 0.023 | +0.018 | 6, 6, 6 |
| In 40 | 3.921 | 5.302 | 5.937 | 0.017 | +0.006 | 6, 6, 6 |
| Te 41 | 5.118 | 3.220 | −5.904 | 0.036 | +0.032 | 6, 6, 6 |
| Te 42 | 1.914 | 5.606 | −5.907 | 0.036 | +0.035 | 6, 6, 6 |

These are the cut slab's bonds that have an atom within 2 Å of the outermost ones, with the same pairs of atoms after relaxing.

| Bond | Count | Mean and range as cut (Å) | Relaxed (Å) |
| --- | --- | --- | --- |
| In–Cl | 24 | 2.531 (2.52 to 2.54) | 2.531 (2.53 to 2.54) |
| Te–Cl | 12 | 2.612 (2.34 to 2.95) | 2.612 (2.33 to 2.98) |

The surface stress f is the face's pull on the crystal along it. VASP printed these stresses for the slab's lowest point and then for the crystal, where a negative one is tension. x and y are those of the coordinates above, in which the surface cell's edges are (6.433, 0.000) and (0.000, 11.029) Å.

```
  Direction    XX          YY          ZZ          XY          YZ          ZX
  in kB       0.03426     0.11514    -0.37397    -0.01827    -0.00352    -0.05437

  Direction    XX          YY          ZZ          XY          YZ          ZX
  in kB      -0.53386    -0.46660    -0.60918    -0.00000     0.00000     0.00136
```

With the slab's cell of 2065.5 Å³, and the 1252.4 Å³ that its atoms fill in the crystal, f = −0.01 (σ_slab V_slab − σ_crystal V_crystal)/2A in N/m. So f_xx = −0.01 × (0.034 × 2065.5 − (−0.534) × 1252.4)/(2 × 70.96) = −0.05 N/m, and likewise f_yy = −0.06 and f_xy = 0.00. Its principal values are −0.06 and −0.05 N/m. A positive value means that the face would shrink, and each is the mean of the slab's two sides.

At point 1, one step from the lowest, the slab's stress was:

```
  Direction    XX          YY          ZZ          XY          YZ          ZX
  in kB      -0.01916    -0.07941    -0.23953     0.05028    -0.02820     0.00799
```

That step changes a principal value by at most 0.02 N/m.

At the starting geometry the slab's stress and the crystal's on the finer mesh were:

```
  Direction    XX          YY          ZZ          XY          YZ          ZX
  in kB       0.02571    -0.04978    -0.19343     0.05023    -0.02780     0.01005

  Direction    XX          YY          ZZ          XY          YZ          ZX
  in kB      -0.15437    -0.09288     0.03654    -0.00000    -0.00000     0.01544
```

There f_xx, f_yy and f_xy are −0.04, −0.03 and −0.01 N/m on the usual mesh, and −0.02, 0.00 and −0.01 on the finer. The largest change of a principal value is 0.03 N/m.

The error bar of this face's principal stresses, in N/m, is 0.024 for the last step and 0.028 for the mesh, which combine as √(0.024² + 0.028²) = 0.037. It leaves out the thickness and the held atoms.

By Tersoff and Hamann's rule, an STM's current follows the density of the states between the Fermi level and the bias, at the tip. The tip is set to follow the density that those states have on average 2.5 Å above the outermost atom, or 8 times their largest near 5 Å if that is more. From VASP's partial densities the program returned:

| States | Window on the slab's zero (eV) | Levels in it | Density followed (e/Å³) | Lowest and highest tip (Å) | Corrugation (Å) |
| --- | --- | --- | --- | --- | --- |
| empty | 0.45 to 0.96 | 27 | 8.35e−05 | 2.13 and 2.66 | 0.53 |

The tip is kept between −2.0 and 5 Å. An image that rests on few levels depends on the k-mesh. A crystal with a gap would have to be doped, or be a thin film on a conductor, to be imaged.

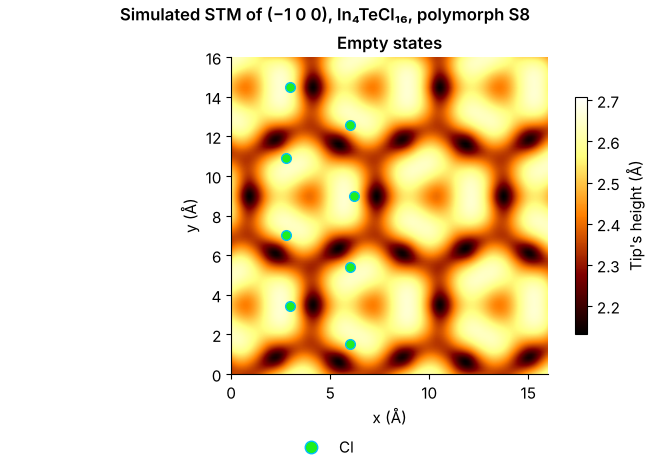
The (100) slab's upper side, which is (−1 0 0), in a simulated constant-current STM, from its empty states within 0.5 eV of the gap. Heights are from the outermost atom, and the atoms within 1.2 Å of that are marked in the left half.

#### The (310) face

The slab has 84 atoms in 2 repeats of the crystal, and as cut is 15.3 Å thick between its outermost atoms, with 14.3 Å of vacuum. Its surface cell is 6.433 by 24.227 Å at 86.9°, with an area of 155.64 Å², and its k-mesh is 3×1×1. The cut breaks 4 In–Cl bonds in each surface cell. For speed the projectors are applied in real space, here and in the crystal's run. Its two sides differ, so a dipole correction is applied, and the energy is the mean of the two. The 31 atoms nearest the middle are held.

The crystal itself is calculated first, in a cell with the same surface vectors and a 3×1×3 mesh, so that errors of the mesh cancel. VASP printed:

```
  FREE ENERGIE OF THE ION-ELECTRON SYSTEM (eV)
  ---------------------------------------------------
  free  energy   TOTEN  =      -465.42961272 eV

  energy  without entropy=     -465.42961272  energy(sigma->0) =     -465.42961272

 POSITION                                       TOTAL-FORCE (eV/Angst)
 -----------------------------------------------------------------------------------
      2.36195     25.78224      5.58324         0.005932     -0.006953      0.000717
      5.57578     24.68259      4.38382         0.004091     -0.000888      0.007857
      5.60565     13.09950      4.98328         0.005028      0.004905     -0.005726
      5.37825     15.57033      7.59636        -0.005932      0.001165     -0.006892
      2.31423     20.84642      0.37911         0.002623     -0.001497      0.010006
      5.51770     21.99142      1.63850         0.002250     -0.006574      0.000549
      2.22250     11.87911      3.55826        -0.002250      0.000973     -0.006525
      5.42598     10.69643      2.33419        -0.002623      0.010082     -0.000847
      5.42524      3.86271      3.59797        -0.002647      0.000715      0.003827
      4.21918      9.71429      5.76360         0.001464      0.001328     -0.004681
      1.16636      8.59687      4.40119         0.006626      0.012889      0.002743
      2.04603      4.97401      4.95475        -0.008077     -0.011525     -0.000876
      1.25206     12.80525      0.38004         0.003861      0.002072      0.005483
      4.42232     16.51672      4.42220         0.003412      0.000765      0.005635
      3.47037     17.42740      0.93240         0.006031      0.002614     -0.000840
      6.52946     23.69948      7.55855        -0.002579      0.000203     -0.003656
      2.13455     23.33449      2.94853        -0.005028     -0.006031      0.004524
      5.38506     27.10546      7.03372        -0.006986     -0.002545      0.003178
      3.26718     19.89501      3.56115        -0.005618     -0.001844     -0.005328
      6.69906     21.23006      4.98022         0.006939      0.000978     -0.000114
      4.47302     13.93337      1.59064         0.005618     -0.005197     -0.002185
      1.04114     15.26309      3.01470        -0.006939     -0.000177      0.000968
      2.35514      9.38983      0.96349         0.006986      0.003336     -0.002334
      2.16442     14.44457      6.42142        -0.004091      0.007898     -0.000377
      3.31788     22.55350      6.32229        -0.003412      0.005574      0.001128
      6.48814     18.75994      2.35708        -0.003861      0.005337      0.002423
      1.21074     17.67626      5.64577         0.002579     -0.003662     -0.000034
      4.26983     19.01210      7.00528        -0.006031     -0.001008      0.002554
      2.21426      7.68237      7.66805        -0.001464     -0.004757      0.001023
      5.26708      6.39511      6.46483        -0.006626      0.001904      0.013039
      4.38741      7.18191      2.88538         0.008077     -0.000129     -0.011557
      1.00820      5.89986      1.68862         0.002647      0.003773      0.000961
      1.22089     23.54916      5.30055         0.001353      0.003518     -0.000757
      4.43709     24.79499      6.64459        -0.001232     -0.000234     -0.002325
      6.51931     15.43271      5.34966        -0.001353     -0.000983      0.003461
      3.30312     16.69333      6.67984         0.001232     -0.002305     -0.000384
      4.40212     19.74849      1.30979         0.002335      0.000782      0.004079
      1.18611     21.00185      2.63396        -0.000837     -0.001400     -0.001217
      6.55409     12.93651      2.63517         0.000837     -0.001124     -0.001476
      3.33808     11.69620      1.29877        -0.002335      0.004019      0.001045
      6.43344      5.96399      3.79847         0.000000     -0.007008     -0.007477
      3.21672      7.61216      5.55696        -0.000000     -0.008989     -0.009591
 -----------------------------------------------------------------------------------
    total drift:                               -0.000207     -0.019574     -0.022158
```

Its 42 atoms have −465.4296 eV, or −11.08166 eV each, and its largest force is 0.015 eV/Å. Those leftover forces are taken off the slab's, and the work that they do is added back to its energy, so that only the face moves the atoms.

The slab's point 1:

```
       N       E                     dE             d eps       ncg     rms          rms(c)
DAV:   1    -0.927123301097E+03   -0.92712E+03   -0.82220E-05  1464   0.105E-01    0.157E-01
DAV:   2    -0.927123318279E+03   -0.17182E-04   -0.49915E-05  1272   0.786E-02    0.125E-01
DAV:   3    -0.927123391018E+03   -0.72739E-04   -0.14891E-04  1640   0.119E-01    0.291E-02
DAV:   4    -0.927123416870E+03   -0.25852E-04   -0.13074E-04  1432   0.708E-02    0.154E-02
DAV:   5    -0.927123419960E+03   -0.30897E-05   -0.26151E-05  1248   0.628E-02
   1 F= -.92712342E+03 E0= -.92712342E+03  d E =-.200013E-13

  FREE ENERGIE OF THE ION-ELECTRON SYSTEM (eV)
  ---------------------------------------------------
  free  energy   TOTEN  =      -927.12341996 eV

  energy  without entropy=     -927.12341996  energy(sigma->0) =     -927.12341996

 dipolmoment           0.000000      0.000000     -0.004245 electrons x Angstroem

 POSITION                                       TOTAL-FORCE (eV/Angst)
 -----------------------------------------------------------------------------------
      2.47878     20.84798      7.20192         0.022378     -0.042093      0.046695
      1.37604     12.83176      7.20036         0.009516     -0.027601      0.057797
      4.10002     17.64194      7.00925         0.010942      0.025796      0.028735
      2.95503      9.63609      6.98231         0.027000      0.028717      0.041092
      4.55042     13.74099      8.12595        -0.004430     -0.006101      0.037395
      5.65052     21.77353      8.12315        -0.014338     -0.013303      0.025762
      1.00533      6.02863      8.46671        -0.016252     -0.006709      0.023694
      5.56516     10.65882      9.18138        -0.017142      0.028918      0.008289
      6.67655     18.71576      9.19292        -0.030836      0.018144      0.012709
      4.37884      7.22897      9.66873         0.008319      0.007275     -0.005755
      2.15132     23.32689      9.73998        -0.020724     -0.003352      0.008635
      1.04448     15.25633      9.80427        -0.023415      0.009389      0.004240
      2.26553     11.86469     10.42145         0.006842     -0.006144      0.021806
      3.36159     19.88195     10.42265         0.006420      0.000076      0.020205
      5.44284      3.89952     10.32327        -0.017201     -0.015140      0.004785
      4.26962      0.48021     11.17178         0.002909      0.008180      0.016875
      1.17820      8.61680     11.19272         0.008917      0.001323      0.016672
      4.41945     16.51626     11.20714         0.007657      0.012318      0.004407
      2.04067      4.99460     11.71352         0.006114     -0.025110      0.010214
      6.69815     21.23841     11.70747         0.007122     -0.007070     -0.002616
      5.58829     13.12049     11.72114         0.014762      0.001148     -0.002323
      1.05519      1.59009     12.37413         0.002738     -0.021454     -0.006609
      1.21074     17.67626     12.43666         0.018755     -0.008961      0.039945
      4.21918      9.71429     12.55450         0.029972      0.019510      0.024155
      3.31788     22.55350     13.11319        -0.021157     -0.017071      0.010823
      2.16442     14.44457     13.21231        -0.014057      0.004893      0.004907
      5.26708      6.39511     13.25572        -0.013014      0.003687      0.012257
      4.26983     19.01210     13.79617         0.001680      0.009420      0.018419
      4.07829      2.91332     13.82462        -0.018793     -0.025078     -0.017689
      6.52946     23.69948     14.34945         0.004352     -0.028367     -0.018612
      5.37825     15.57033     14.38725        -0.009596      0.001732     -0.033064
      2.21426      7.68237     14.45894        -0.015886     -0.004885      0.027717
      1.00746      4.19660     15.21715         0.020272     -0.024338      0.018244
      1.25206     20.34757     15.21809         0.001447      0.024706      0.009893
      2.16360      0.77757     15.77045         0.001365     -0.005469     -0.015880
      2.35514     16.93216     15.80154         0.016439      0.017611     -0.000243
      4.47302     21.47569     16.42869         0.007547      0.006782     -0.001949
      4.21094      5.34159     16.47655        -0.005276     -0.020087     -0.018355
      1.00820     13.44218     16.52667        -0.003888      0.027226     -0.014534
      5.42598     18.23876     17.17223        -0.009562      0.039001      0.025383
      5.18137      2.11012     17.19513        -0.015446      0.021193     -0.037551
      4.38741     14.72423     17.72342         0.006351      0.006930     -0.050372
      0.82779      6.68467     17.78658        -0.038918     -0.047796      0.071409
      7.47150     22.80226     17.88793        -0.014738      0.000172      0.008941
      2.21843     19.41412     18.39938        -0.005297     -0.004447     -0.010950
      1.96437      3.25574     18.40759        -0.009191     -0.008057     -0.003713
      5.35107     11.38099     18.29252         0.005156     -0.008140      0.005454
      4.19155      8.08577     19.10752         0.002578      0.012072     -0.013150
      1.11497     16.05010     19.24934        -0.000197      0.027822     -0.007595
      4.35084     24.09428     19.17141        -0.006705      0.013163     -0.028153
      2.00678     12.41653     19.75382         0.000098     -0.011000     -0.000083
      5.39002      4.61721     19.81605         0.017741     -0.012296     -0.006806
      5.60637     20.66692     19.82874         0.011833      0.000504     -0.011670
      0.90205      9.20447     20.26918         0.027890     -0.020933     -0.006690
      6.16309      1.10040     20.42607         0.019844     -0.016787     -0.010963
      4.16266     17.11718     20.69531         0.012434      0.022883     -0.002801
      1.91050      6.14364     21.39096         0.010318      0.003391     -0.030539
      2.06832     22.23721     21.47980         0.019201     -0.002541     -0.020862
      5.16457     13.74448     21.30516        -0.004698      0.012120     -0.008512
      2.34473      2.20039     22.54069        -0.010005     -0.048021     -0.030857
      3.35621     10.22151     22.63820        -0.013605     -0.032682     -0.046877
      5.09502      7.11319     22.32395        -0.008865      0.020885     -0.061153
      5.23809     23.15512     22.39291        -0.020842      0.026388     -0.039327
      2.12556     14.99070     22.48464         0.014679      0.004603     -0.013838
      3.36107     11.54733      8.23404        -0.002759     -0.004118     -0.092005
      4.46741     19.57367      8.23838        -0.000392      0.018790     -0.076304
      1.28178     20.98358      9.40011        -0.002163      0.022283     -0.053769
      6.60566     12.92703      9.39295        -0.000657     -0.003365     -0.046892
      7.65433     23.54916     12.09145         0.009373      0.024632     -0.033337
      6.51931     15.43271     12.14056        -0.004483     -0.032007     -0.046342
      3.13032      0.60284     13.43548         0.004065      0.060982     -0.020937
      3.30312     16.69333     13.47074        -0.005085     -0.024826      0.002763
      3.33808     19.23853     16.13682        -0.008220     -0.057752      0.032778
      3.09536      3.09866     16.14784        -0.000222      0.051020     -0.000856
      6.31279      4.35203     17.47201         0.012828      0.061486      0.024101
      6.55409     20.47883     17.47322         0.008000     -0.029363      0.054891
      6.27811      6.95236     20.12258         0.001569      0.006071      0.021104
      6.44112     23.01953     20.19511         0.004201     -0.019726      0.042586
      3.07958      8.34494     21.30178        -0.001562      0.008231      0.080944
      1.94837      0.24306     21.35805         0.004925      0.001533      0.059219
      6.42544      6.01056     10.56717         0.016724      0.044625     -0.036292
      3.21672      7.61216     12.34785         0.017266     -0.013199     -0.039904
      6.39636     13.45066     18.61757        -0.022013     -0.005334     -0.005110
      3.17170     15.01472     20.40071        -0.018908     -0.056908      0.045903
 -----------------------------------------------------------------------------------
    total drift:                               -0.019423     -0.001025     -0.036581
```

The slab's point 2, which is its lowest:

```
       N       E                     dE             d eps       ncg     rms          rms(c)
DAV:   1    -0.925457767356E+03   -0.92546E+03   -0.11164E+02  2992   0.268E+01    0.297E+00
DAV:   2    -0.926965562374E+03   -0.15078E+01   -0.15355E+01  3432   0.200E+01    0.862E-01
DAV:   3    -0.927116322286E+03   -0.15076E+00   -0.14183E+00  3424   0.437E+00    0.615E-01
DAV:   4    -0.927135103871E+03   -0.18782E-01   -0.19358E-01  3456   0.231E+00    0.660E-01
DAV:   5    -0.927133587964E+03    0.15159E-02   -0.28571E-02  3456   0.659E-01    0.575E-01
DAV:   6    -0.927129005674E+03    0.45823E-02   -0.32481E-02  3368   0.653E-01    0.264E-01
DAV:   7    -0.927132523769E+03   -0.35181E-02   -0.16957E-02  3368   0.378E-01    0.244E-01
DAV:   8    -0.927132350788E+03    0.17298E-03   -0.14683E-03  3272   0.189E-01    0.218E-01
DAV:   9    -0.927131486023E+03    0.86476E-03   -0.13710E-03  2744   0.907E-02    0.123E-01
DAV:  10    -0.927131401762E+03    0.84261E-04   -0.35702E-03  3184   0.166E-01    0.447E-02
DAV:  11    -0.927131413396E+03   -0.11634E-04   -0.72359E-04  3048   0.966E-02    0.380E-02
DAV:  12    -0.927131477228E+03   -0.63832E-04   -0.31700E-05  1368   0.560E-02    0.412E-02
DAV:  13    -0.927131497969E+03   -0.20741E-04   -0.20890E-05  1392   0.808E-02
   1 F= -.92713150E+03 E0= -.92713150E+03  d E =-.147681E-23

  FREE ENERGIE OF THE ION-ELECTRON SYSTEM (eV)
  ---------------------------------------------------
  free  energy   TOTEN  =      -927.13149797 eV

  energy  without entropy=     -927.13149797  energy(sigma->0) =     -927.13149797

 dipolmoment           0.000000      0.000000      0.001278 electrons x Angstroem

 POSITION                                       TOTAL-FORCE (eV/Angst)
 -----------------------------------------------------------------------------------
      2.45911     20.83269      7.19268         0.009499      0.002476      0.014006
      1.36383     12.80638      7.20836         0.014809      0.010097      0.005282
      4.12699     17.65792      6.99016        -0.005372     -0.005768      0.005268
      3.02926      9.64865      6.95683        -0.014106     -0.000558      0.003566
      4.54574     13.75451      8.15691         0.003159     -0.007185     -0.005971
      5.63390     21.79369      8.12953         0.003443     -0.014193     -0.000141
      0.98752      6.00820      8.46542         0.011839      0.008130     -0.001010
      5.55979     10.66559      9.20895        -0.006656      0.013280     -0.017232
      6.65474     18.73351      9.20747         0.001319      0.002571     -0.003478
      4.37628      7.24388      9.67221         0.013619     -0.005746     -0.011029
      2.13857     23.33622      9.73188         0.002176     -0.014532      0.008156
      1.03547     15.25865      9.80071        -0.001057     -0.003362      0.002053
      2.27547     11.85889     10.42056         0.000423      0.004050     -0.013385
      3.35559     19.89360     10.41233         0.002278     -0.008807     -0.002956
      5.42165      3.91063     10.34454         0.007602      0.001856     -0.002160
      4.27082      0.48876     11.17440         0.004949     -0.010259      0.009263
      1.17724      8.61828     11.20058         0.009256      0.010425      0.001144
      4.42162     16.52223     11.20782         0.003376     -0.006323      0.006318
      2.03353      4.99405     11.71726        -0.008782     -0.006798     -0.003365
      6.69702     21.24304     11.70667         0.007712     -0.000306     -0.003791
      5.59994     13.11724     11.73683         0.001022      0.008899     -0.015644
      1.05519      1.59009     12.37413         0.000366     -0.027875     -0.006437
      1.21074     17.67626     12.43666         0.021597     -0.012407      0.037238
      4.21918      9.71429     12.55450         0.025611      0.006896      0.027458
      3.31788     22.55350     13.11319        -0.021810     -0.013978     -0.003016
      2.16442     14.44457     13.21231        -0.002507      0.014612     -0.004172
      5.26708      6.39511     13.25572        -0.009153      0.005582      0.012283
      4.26983     19.01210     13.79617         0.001960      0.009708      0.018237
      4.07829      2.91332     13.82462        -0.019418     -0.022466     -0.007390
      6.52946     23.69948     14.34945         0.004586     -0.025884     -0.016111
      5.37825     15.57033     14.38725        -0.011586      0.008420     -0.032887
      2.21426      7.68237     14.45894        -0.011045     -0.005956      0.030130
      1.00746      4.19660     15.21715         0.020067     -0.024113      0.023632
      1.25206     20.34757     15.21809         0.002647      0.020153      0.005946
      2.16360      0.77757     15.77045         0.001390     -0.006193     -0.017409
      2.35514     16.93216     15.80154         0.016209      0.016819     -0.005242
      4.47302     21.47569     16.42869         0.005666      0.004649      0.003131
      4.21094      5.34159     16.47655        -0.003794     -0.021471     -0.008825
      1.00820     13.44218     16.52667        -0.007574      0.029611     -0.006428
      5.42598     18.23876     17.17223        -0.010280      0.038810      0.019449
      5.18137      2.11012     17.19513        -0.014575      0.022901     -0.036581
      4.38741     14.72423     17.72342         0.001300     -0.001229     -0.038328
      0.82779      6.68467     17.78658        -0.021456     -0.058198      0.026494
      7.47173     22.79776     17.88527        -0.004328      0.001780      0.005843
      2.21741     19.40956     18.39810        -0.001467      0.005021     -0.008071
      1.96344      3.25132     18.40665        -0.005345      0.001504     -0.005411
      5.35843     11.37971     18.29959        -0.003172      0.006183      0.002911
      4.19930      8.09624     19.10530        -0.001184     -0.006079      0.012696
      1.11513     16.05592     19.25605         0.008372      0.005816      0.004027
      4.36440     24.09329     19.17461        -0.002231      0.001714      0.006923
      2.00862     12.42477     19.76243        -0.011401     -0.008980     -0.005452
      5.39903      4.61334     19.81762         0.004202      0.006576     -0.002276
      5.60826     20.65589     19.82862         0.005931      0.011563     -0.005853
      0.92022      9.20010     20.25308        -0.000383     -0.010375      0.005856
      6.18468      1.07711     20.41756         0.000951     -0.000058      0.008047
      4.16381     17.12075     20.69783        -0.000803     -0.007094     -0.004435
      1.92523      6.13289     21.36516        -0.005832      0.009181      0.004423
      2.09218     22.20013     21.45410        -0.008902      0.015923      0.008138
      5.17040     13.74963     21.30157        -0.010133      0.004818      0.010393
      2.32941      2.15019     22.57879         0.000503      0.006629     -0.011175
      3.33934     10.21671     22.63598         0.006135     -0.001886     -0.003828
      5.11019      7.12531     22.31343        -0.007081     -0.003932      0.000168
      5.25887     23.14218     22.39323        -0.013070      0.006379     -0.008638
      2.13539     14.99875     22.49848         0.002561     -0.005975     -0.008532
      3.37003     11.55830      8.22260        -0.011651     -0.001137      0.021666
      4.46032     19.59199      8.22094         0.009344     -0.017791      0.032525
      1.27261     20.99499      9.39248         0.002125     -0.000970     -0.003153
      6.61037     12.92235      9.40565        -0.004831      0.011876     -0.022402
      7.65433     23.54916     12.09145         0.005352      0.035531     -0.020212
      6.51931     15.43271     12.14056        -0.006249     -0.012562     -0.032823
      3.13032      0.60284     13.43548         0.003922      0.058411     -0.004188
      3.30312     16.69333     13.47074        -0.002939     -0.025750      0.001230
      3.33808     19.23853     16.13682        -0.003997     -0.052079      0.023551
      3.09536      3.09866     16.14784         0.003310      0.042184      0.006926
      6.31279      4.35203     17.47201         0.015941      0.049275      0.023228
      6.55409     20.47883     17.47322         0.007992     -0.047701      0.029258
      6.28255      6.95519     20.11393        -0.004425     -0.006312      0.011094
      6.45250     23.00224     20.19759        -0.005279      0.003830     -0.002015
      3.08347      8.33699     21.30601        -0.000355      0.001741     -0.008092
      1.95792      0.21097     21.36624        -0.008705      0.028072     -0.015451
      6.42100      6.01768     10.57008        -0.006397     -0.002756     -0.017680
      3.21672      7.61216     12.34785         0.013153     -0.007627     -0.026274
      6.39351     13.45548     18.61667         0.009197     -0.025001     -0.003483
      3.16870     15.01554     20.41126         0.002461     -0.006280      0.004475
 -----------------------------------------------------------------------------------
    total drift:                               -0.072985      0.012413     -0.019483
```

For each point the relaxation's driver returned the following. Its force is the largest on a free atom, after the crystal's are taken off.

| Point | Energy (eV) | Work added back (eV) | Largest force (eV/Å) | Surface energy (J/m²) | Expected further fall (J/m²) | Electronic cycles |
| --- | --- | --- | --- | --- | --- | --- |
| 1 | −927.1234 | 0.0084 | 0.094 | 0.1927 | 0.0005 | 5 |
| 2 | −927.1315 | 0.0078 | 0.035 | 0.1923 | 0.0004 | 13 |

At the lowest point, γ = (E_slab + W − N e_crystal)/2A = (−927.1315 + (0.0078) − 84 × (−11.08166))/(2 × 155.64) = 0.01200 eV/Å², or 0.192 J/m². PET-MAD gave 0.189. The largest force on a held atom is 0.07 eV/Å. The relaxation ends here, since the forces on free atoms are under 0.04 eV/Å.

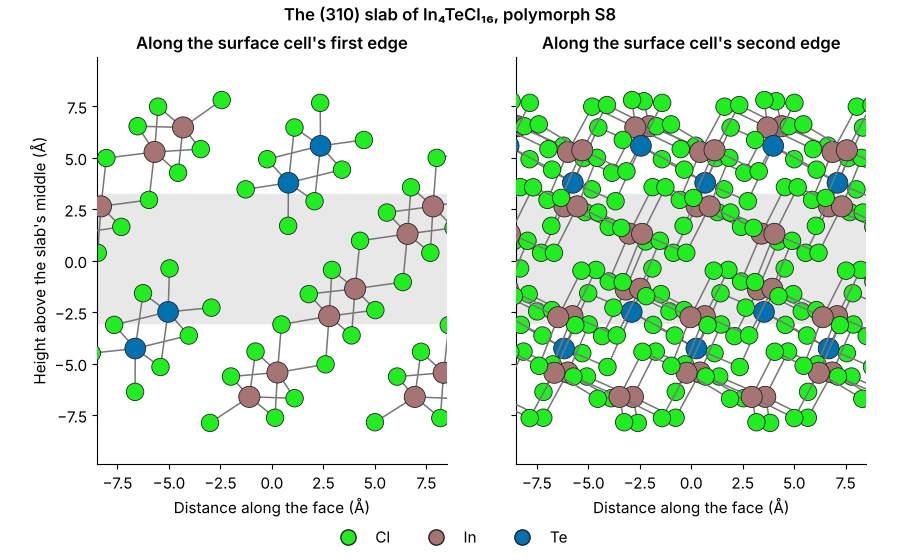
The (310) slab at its lowest point in DFT, seen edge on from two directions, with vacuum above and below. The grey band spans the atoms that were held where the crystal has them.

To test the thickness, the same cut is relaxed in PET-MAD with more repeats and a deeper skin of free atoms, in the cut's own symmetry. It returned:

| Atoms | Thickness (Å) | Energy (eV) | Crystal's energy per atom (eV) | γ (J/m²) |
| --- | --- | --- | --- | --- |
| 84 | 15.34 | −288.3877 | −3.476780 | 0.1885 |
| 126 | 23.38 | −434.4225 | −3.476780 | 0.1880 |

Once relaxed it has Cl outermost. The atom that moved most is Cl 61, by 1.09 Å. The atoms are numbered in the order of VASP's output. In the table x and y lie in the face and z is the height above the slab's middle, all in Å. The move is from the atom's place in the crystal, and a positive outward move is away from the middle. Neighbours are counted out to the bonds' cutoffs.

| Atom | x | y | z | Move | Outward | Neighbours in the crystal, as cut and relaxed |
| --- | --- | --- | --- | --- | --- | --- |
| Cl 1 | 2.459 | 20.833 | −7.645 | 0.147 | −0.023 | 2, 2, 2 |
| Cl 2 | 1.364 | 12.806 | −7.630 | 0.118 | −0.037 | 2, 2, 2 |
| Cl 3 | 4.127 | 17.658 | −7.848 | 1.011 | +0.733 | 2, 1, 1 |
| Cl 4 | 3.029 | 9.649 | −7.881 | 1.076 | +0.798 | 2, 1, 1 |
| Cl 5 | 4.546 | 13.755 | −6.681 | 0.296 | +0.225 | 2, 2, 2 |
| Cl 6 | 5.634 | 21.794 | −6.709 | 0.378 | +0.300 | 2, 2, 2 |
| Cl 7 | 0.988 | 6.008 | −6.373 | 0.111 | +0.014 | 1, 1, 1 |
| Cl 8 | 5.560 | 10.666 | −5.629 | 0.161 | −0.084 | 2, 2, 2 |
| Cl 9 | 6.655 | 18.734 | −5.631 | 0.179 | −0.059 | 2, 2, 2 |
| Cl 10 | 4.376 | 7.244 | −5.166 | 0.063 | +0.004 | 2, 2, 2 |
| Cl 11 | 2.139 | 23.336 | −5.106 | 0.009 | +0.008 | 2, 2, 2 |
| Cl 12 | 1.035 | 15.259 | −5.037 | 0.009 | +0.005 | 2, 2, 2 |
| Cl 13 | 2.275 | 11.859 | −4.417 | 0.091 | −0.071 | 2, 2, 2 |
| Cl 14 | 3.356 | 19.894 | −4.426 | 0.107 | −0.060 | 2, 2, 2 |
| Cl 15 | 5.422 | 3.911 | −4.494 | 0.065 | +0.044 | 1, 1, 1 |
| Cl 16 | 4.271 | 0.489 | −3.664 | 0.002 | 0.000 | 2, 2, 2 |
| Cl 17 | 1.177 | 8.618 | −3.637 | 0.025 | −0.008 | 2, 2, 2 |
| Cl 18 | 4.422 | 16.522 | −3.630 | 0.008 | +0.005 | 2, 2, 2 |
| Cl 19 | 2.034 | 4.994 | −3.121 | 0.037 | +0.028 | 2, 2, 2 |
| Cl 20 | 6.697 | 21.243 | −3.131 | 0.066 | +0.064 | 2, 2, 2 |
| Cl 21 | 5.600 | 13.117 | −3.101 | 0.042 | +0.037 | 2, 2, 2 |
| Cl 22 | 1.055 | 1.590 | −2.464 | held |  | 2, 2, 2 |
| Cl 23 | 1.211 | 17.676 | −2.401 | held |  | 2, 2, 2 |
| Cl 24 | 4.219 | 9.714 | −2.284 | held |  | 1, 1, 1 |
| Cl 25 | 3.318 | 22.553 | −1.725 | held |  | 2, 2, 2 |
| Cl 26 | 2.164 | 14.445 | −1.626 | held |  | 2, 2, 2 |
| Cl 27 | 5.267 | 6.395 | −1.582 | held |  | 2, 2, 2 |
| Cl 28 | 4.270 | 19.012 | −1.042 | held |  | 2, 2, 2 |
| Cl 29 | 4.078 | 2.913 | −1.013 | held |  | 2, 2, 2 |
| Cl 30 | 6.529 | 23.699 | −0.489 | held |  | 2, 2, 2 |
| Cl 31 | 5.378 | 15.570 | −0.451 | held |  | 2, 2, 2 |
| Cl 32 | 2.214 | 7.682 | −0.379 | held |  | 1, 1, 1 |
| Cl 33 | 1.007 | 4.197 | 0.379 | held |  | 2, 2, 2 |
| Cl 34 | 1.252 | 20.348 | 0.380 | held |  | 2, 2, 2 |
| Cl 35 | 2.164 | 0.778 | 0.932 | held |  | 2, 2, 2 |
| Cl 36 | 2.355 | 16.932 | 0.963 | held |  | 2, 2, 2 |
| Cl 37 | 4.473 | 21.476 | 1.591 | held |  | 2, 2, 2 |
| Cl 38 | 4.211 | 5.342 | 1.639 | held |  | 2, 2, 2 |
| Cl 39 | 1.008 | 13.442 | 1.689 | held |  | 1, 1, 1 |
| Cl 40 | 5.426 | 18.239 | 2.334 | held |  | 2, 2, 2 |
| Cl 41 | 5.181 | 2.110 | 2.357 | held |  | 2, 2, 2 |
| Cl 42 | 4.387 | 14.724 | 2.885 | held |  | 2, 2, 2 |
| Cl 43 | 0.828 | 6.685 | 2.949 | held |  | 2, 2, 2 |
| Cl 44 | 7.472 | 22.798 | 3.047 | 0.034 | +0.033 | 2, 2, 2 |
| Cl 45 | 2.217 | 19.410 | 3.560 | 0.013 | +0.002 | 2, 2, 2 |
| Cl 46 | 1.963 | 3.251 | 3.569 | 0.010 | +0.007 | 2, 2, 2 |
| Cl 47 | 5.358 | 11.380 | 3.462 | 0.154 | −0.136 | 1, 1, 1 |
| Cl 48 | 4.199 | 8.096 | 4.267 | 0.150 | −0.117 | 2, 2, 2 |
| Cl 49 | 1.115 | 16.056 | 4.418 | 0.099 | +0.017 | 2, 2, 2 |
| Cl 50 | 4.364 | 24.093 | 4.337 | 0.109 | −0.086 | 2, 2, 2 |
| Cl 51 | 2.009 | 12.425 | 4.924 | 0.103 | −0.030 | 2, 2, 2 |
| Cl 52 | 5.399 | 4.613 | 4.980 | 0.034 | −0.001 | 2, 2, 2 |
| Cl 53 | 5.608 | 20.656 | 4.991 | 0.016 | +0.007 | 2, 2, 2 |
| Cl 54 | 0.920 | 9.200 | 5.415 | 0.226 | −0.168 | 2, 2, 2 |
| Cl 55 | 6.185 | 1.077 | 5.580 | 0.174 | −0.066 | 2, 2, 2 |
| Cl 56 | 4.164 | 17.121 | 5.860 | 0.175 | +0.096 | 1, 1, 1 |
| Cl 57 | 1.925 | 6.133 | 6.527 | 0.319 | +0.205 | 2, 2, 2 |
| Cl 58 | 2.092 | 22.200 | 6.616 | 0.298 | +0.195 | 2, 2, 2 |
| Cl 59 | 5.170 | 13.750 | 6.464 | 0.211 | −0.001 | 2, 2, 2 |
| Cl 60 | 2.329 | 2.150 | 7.741 | 0.994 | +0.735 | 2, 1, 1 |
| Cl 61 | 3.339 | 10.217 | 7.798 | 1.090 | +0.764 | 2, 1, 1 |
| Cl 62 | 5.110 | 7.125 | 7.475 | 0.159 | −0.083 | 2, 2, 2 |
| Cl 63 | 5.259 | 23.142 | 7.555 | 0.130 | −0.041 | 2, 2, 2 |
| Cl 64 | 2.135 | 14.999 | 7.660 | 0.239 | −0.008 | 1, 1, 1 |
| In 65 | 3.370 | 11.558 | −6.615 | 0.194 | −0.133 | 6, 5, 5 |
| In 66 | 4.460 | 19.592 | −6.617 | 0.206 | −0.120 | 6, 5, 5 |
| In 67 | 1.273 | 20.995 | −5.446 | 0.093 | +0.032 | 6, 6, 6 |
| In 68 | 6.610 | 12.922 | −5.432 | 0.062 | +0.020 | 6, 6, 6 |
| In 69 | 7.654 | 23.549 | −2.747 | held |  | 6, 6, 6 |
| In 70 | 6.519 | 15.433 | −2.697 | held |  | 6, 6, 6 |
| In 71 | 3.130 | 0.603 | −1.403 | held |  | 6, 6, 6 |
| In 72 | 3.303 | 16.693 | −1.367 | held |  | 6, 6, 6 |
| In 73 | 3.338 | 19.239 | 1.299 | held |  | 6, 6, 6 |
| In 74 | 3.095 | 3.099 | 1.310 | held |  | 6, 6, 6 |
| In 75 | 6.313 | 4.352 | 2.634 | held |  | 6, 6, 6 |
| In 76 | 6.554 | 20.479 | 2.635 | held |  | 6, 6, 6 |
| In 77 | 6.283 | 6.955 | 5.276 | 0.089 | −0.025 | 6, 6, 6 |
| In 78 | 6.452 | 23.002 | 5.360 | 0.073 | +0.010 | 6, 6, 6 |
| In 79 | 3.083 | 8.337 | 6.468 | 0.265 | −0.177 | 6, 5, 5 |
| In 80 | 1.958 | 0.211 | 6.528 | 0.229 | −0.152 | 6, 5, 5 |
| Te 81 | 6.421 | 6.018 | −4.268 | 0.058 | +0.019 | 6, 6, 6 |
| Te 82 | 3.217 | 7.612 | −2.490 | held |  | 6, 6, 6 |
| Te 83 | 6.394 | 13.455 | 3.779 | 0.068 | −0.020 | 6, 6, 6 |
| Te 84 | 3.169 | 15.016 | 5.573 | 0.148 | +0.016 | 6, 6, 6 |

These are the cut slab's bonds that have an atom within 2 Å of the outermost ones, with the same pairs of atoms after relaxing.

| Bond | Count | Mean and range as cut (Å) | Relaxed (Å) |
| --- | --- | --- | --- |
| In–Cl | 28 | 2.530 (2.52 to 2.54) | 2.495 (2.32 to 2.57) |
| Te–Cl | 5 | 2.502 (2.34 to 2.94) | 2.500 (2.33 to 2.96) |

The surface stress f is the face's pull on the crystal along it. VASP printed these stresses for the slab's lowest point and then for the crystal, where a negative one is tension. x and y are those of the coordinates above, in which the surface cell's edges are (6.433, 0.000) and (1.307, 24.192) Å.

```
  Direction    XX          YY          ZZ          XY          YZ          ZX
  in kB       0.82721    -0.36383    -0.17463    -0.04891    -0.10593    -0.00668

  Direction    XX          YY          ZZ          XY          YZ          ZX
  in kB      -0.24130    -0.13950    -0.14502     0.00050    -0.04256    -0.00047
```

With the slab's cell of 4618.7 Å³, and the 2504.9 Å³ that its atoms fill in the crystal, f = −0.01 (σ_slab V_slab − σ_crystal V_crystal)/2A in N/m. So f_xx = −0.01 × (0.827 × 4618.7 − (−0.241) × 2504.9)/(2 × 155.64) = −0.14 N/m, and likewise f_yy = 0.04 and f_xy = 0.01. Its principal values are −0.14 and 0.04 N/m. A positive value means that the face would shrink, and each is the mean of the slab's two sides.

At point 1, one step from the lowest, the slab's stress was:

```
  Direction    XX          YY          ZZ          XY          YZ          ZX
  in kB       0.63351    -0.58987    -0.54028    -0.11455    -0.20837     0.01751
```

That step changes a principal value by at most 0.03 N/m.

The error bar of this face's principal stresses, in N/m, is 0.035 for the last step and 0.028 for the mesh, as tested on (100), which combine as √(0.035² + 0.028²) = 0.045. It leaves out the thickness and the held atoms.

By Tersoff and Hamann's rule, an STM's current follows the density of the states between the Fermi level and the bias, at the tip. The tip is set to follow the density that those states have on average 2.5 Å above the outermost atom, or 8 times their largest near 5 Å if that is more. From VASP's partial densities the program returned:

| States | Window on the slab's zero (eV) | Levels in it | Density followed (e/Å³) | Lowest and highest tip (Å) | Corrugation (Å) |
| --- | --- | --- | --- | --- | --- |
| filled | −3.96 to −3.45 | 12 | 9.86e−06 | −1.84 and 3.44 | at least 5.28 |
| empty | −0.08 to 0.43 | 32 | 4.17e−05 | −0.98 and 3.56 | at least 4.54 |

The tip is kept between −2.0 and 5 Å. An image that rests on few levels depends on the k-mesh. A crystal with a gap would have to be doped, or be a thin film on a conductor, to be imaged.

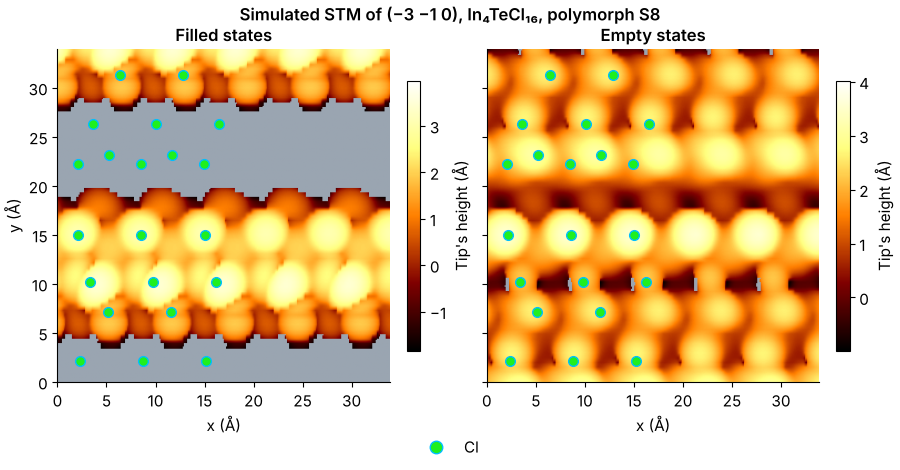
The (310) slab's upper side, which is (−3 −1 0), in a simulated constant-current STM, from its filled and empty states within 0.5 eV of the gap. Heights are from the outermost atom, and the atoms within 1.2 Å of that are marked in the left half. In the grey areas the tip came within 1.5 Å of an atom, or within 0.15 Å of its lowest allowed height, before it reached that current, and gaps of under about 1 Å between such areas are grey too.

#### The (1 1 −1) face

The slab has 84 atoms in 2 repeats of the crystal, and as cut is 13.4 Å thick between its outermost atoms, with 14.3 Å of vacuum. Its surface cell is 12.768 by 18.539 Å at 73.0°, with an area of 226.36 Å², and its k-mesh is 2×1×1. The cut breaks 8 In–Cl bonds and 2 Te–Cl bonds in each surface cell. For speed the projectors are applied in real space, here and in the crystal's run. Its two sides differ, so a dipole correction is applied, and the energy is the mean of the two. The 43 atoms nearest the middle are held.

The crystal itself is calculated first, in a cell with the same surface vectors and a 2×1×3 mesh, so that errors of the mesh cancel. VASP printed:

```
  FREE ENERGIE OF THE ION-ELECTRON SYSTEM (eV)
  ---------------------------------------------------
  free  energy   TOTEN  =      -465.42870101 eV

  energy  without entropy=     -465.42870101  energy(sigma->0) =     -465.42870101

 POSITION                                       TOTAL-FORCE (eV/Angst)
 -----------------------------------------------------------------------------------
      5.54277      4.80723      3.19776        -0.007125      0.006578      0.002151
      2.51798      4.97146      5.14717         0.002928      0.007903      0.005570
      8.80699     13.44572      0.59387        -0.003922     -0.007874      0.004815
     12.02796     13.58032      2.20389        -0.001110     -0.007025     -0.006934
      8.89826      5.02649      5.08759         0.003703      0.008704      0.003433
     11.99577      4.87236      3.16108        -0.005132      0.004891     -0.002210
      5.65110     13.51933      2.28479        -0.004045     -0.005389     -0.003120
      2.56694     13.72275      4.18372         0.005503     -0.008204      0.001914
      6.67366      1.64362      1.75681         0.005589     -0.000331      0.003039
      4.75619     16.76009      3.77921        -0.005513     -0.001687     -0.002840
     17.54408     16.31636      0.28246         0.004003     -0.003332      0.011365
      6.64631      2.08769      5.25055        -0.002241      0.005383     -0.013107
      4.68409     10.52549      0.86973         0.002663      0.004194      0.004918
     11.06816     10.57649      0.81086         0.001426      0.005353      0.004460
      6.64482      7.88922      4.84413        -0.004140     -0.003309      0.006635
      6.69909      7.48387      0.99034        -0.001690     -0.005932     -0.003044
      2.55095      4.60458      1.19954         0.001604      0.007748     -0.006161
      8.95686      4.65149      1.24715         0.003418      0.002890     -0.007142
     13.10308      7.52205      0.94538        -0.004090     -0.004488     -0.007302
      0.28846      7.88564      4.87471        -0.003198     -0.002218      0.006646
      4.49054     10.86674      4.46956        -0.008705      0.003794     -0.000130
      7.90268     10.68586      2.49510         0.004006      0.002262     -0.006177
     15.24694     13.40302      0.59123        -0.004273     -0.002936      0.006645
      9.00026     13.78065      4.15494         0.006909     -0.007369      0.000143
      3.61967      7.65457      2.91647         0.005001     -0.005004     -0.000728
     10.05085      7.70812      2.88496         0.005913     -0.003729      0.000063
     10.90089     10.90527      4.42830        -0.003951      0.005625     -0.000232
     14.24697     10.67861      2.48632         0.003444      0.003272     -0.007039
      0.34452      1.64366      1.79574        -0.005312      0.001099     -0.003446
     10.05605      1.92251      3.52843         0.011550      0.004176     -0.002332
     14.12999     16.47387      2.01283        -0.012026     -0.006158      0.004821
     11.07955     16.75384      3.75082         0.005358      0.000925      0.003318
      4.62045      6.06399      1.21320        -0.000994     -0.005219      0.001457
      4.58293      6.41854      4.89767        -0.000455     -0.000874     -0.000608
      9.95578     12.16101      2.44931         0.000351      0.005184     -0.001831
     13.15926     11.97832      0.60356        -0.000822      0.000805     -0.000133
     11.02579      6.10509      1.18048         0.000144      0.000894      0.000434
     10.97958      6.44030      4.86309        -0.002424     -0.000853      0.000312
      6.75297     11.95603      0.63254        -0.000992      0.000668     -0.002296
      3.55695     12.12026      2.48581         0.000520     -0.000858     -0.000049
      7.53327      0.40893      3.54808         0.009378      0.000509      0.005447
     11.23587      0.26337      1.99067        -0.001253     -0.000068     -0.000728
 -----------------------------------------------------------------------------------
    total drift:                                0.003494      0.000157      0.002871
```

Its 42 atoms have −465.4287 eV, or −11.08164 eV each, and its largest force is 0.014 eV/Å. Those leftover forces are taken off the slab's, and the work that they do is added back to its energy, so that only the face moves the atoms.

The slab's point 1:

```
       N       E                     dE             d eps       ncg     rms          rms(c)
DAV:   1    -0.923455993024E+03   -0.92346E+03   -0.14895E-02  2808   0.412E+00    0.245E-01
DAV:   2    -0.923455838680E+03    0.15434E-03   -0.52493E-03  3304   0.801E-01    0.150E-01
DAV:   3    -0.923455481518E+03    0.35716E-03   -0.17147E-04  1848   0.383E-01    0.133E-01
DAV:   4    -0.923454914534E+03    0.56698E-03   -0.16114E-03  2664   0.121E+00    0.686E-02
DAV:   5    -0.923455028810E+03   -0.11428E-03   -0.11088E-03  3016   0.170E-01    0.444E-02
DAV:   6    -0.923455029827E+03   -0.10174E-05   -0.54055E-05  1400   0.587E-02    0.387E-02
DAV:   7    -0.923455029915E+03   -0.88185E-07   -0.64025E-06  1200   0.716E-02    0.264E-02
DAV:   8    -0.923455033220E+03   -0.33050E-05   -0.26624E-05  1376   0.652E-02
   1 F= -.92345503E+03 E0= -.92345503E+03  d E =-.227679E-17

  FREE ENERGIE OF THE ION-ELECTRON SYSTEM (eV)
  ---------------------------------------------------
  free  energy   TOTEN  =      -923.45503322 eV

  energy  without entropy=     -923.45503322  energy(sigma->0) =     -923.45503322

 dipolmoment           0.000000      0.000000     -0.235645 electrons x Angstroem

 POSITION                                       TOTAL-FORCE (eV/Angst)
 -----------------------------------------------------------------------------------
     14.21952      5.59056      6.82871         0.019954      0.019345      0.069588
      7.95923      5.40697      6.94513         0.000318      0.025036      0.068018
     13.24757     11.66107      8.18607        -0.000007     -0.018061      0.024795
      6.95716     11.48160      8.25065        -0.017646      0.007015      0.038721
      9.86192      7.43315      9.19719        -0.010321     -0.013876      0.022539
      3.52261      7.36262      9.17093        -0.020176     -0.008085      0.027015
     12.05631      4.49926      9.41801         0.041012      0.015128      0.022429
      5.72729      4.42083      9.50503         0.029467      0.025575      0.020897
     17.50025     16.43523     10.15411         0.002569      0.048819      0.095025
     15.25433     13.44801     10.47422        -0.018648     -0.022774      0.022840
      8.80460     13.51407     10.49822        -0.021368     -0.023342      0.019892
     11.02662     10.56881     10.68051         0.031657      0.003090      0.014103
      4.64561     10.52631     10.72684         0.027152      0.006997      0.012856
     13.09292      7.56952     10.59182         0.028701      0.011134      0.001072
      6.65872      7.52863     10.64094         0.032666      0.013046      0.008510
      2.52636      4.55173     10.91196        -0.020846      0.005769      0.005155
      8.95686      4.65149     11.06520        -0.095262     -0.113667     -0.073853
      6.67366      1.64362     11.57486         0.004201      0.018965     -0.038485
     13.11293      1.64366     11.61379         0.006132      0.062446      0.077387
     14.12999     16.47387     11.83088         0.009467     -0.000458      0.006151
     12.02796     13.58032     12.02194         0.137367      0.064322     -0.175182
      5.65110     13.51933     12.10284         0.113419      0.052965     -0.179539
     14.24697     10.67861     12.30437        -0.134489     -0.159460     -0.078959
      7.90268     10.68586     12.31315        -0.107345     -0.196012     -0.019664
     10.05085      7.70812     12.70301         0.040442      0.008199      0.070649
      3.61967      7.65457     12.73452         0.025981     -0.091641     -0.044912
     11.99577      4.87236     12.97913        -0.021774      0.154813     -0.055148
      5.54277      4.80723     13.01581        -0.087065      0.138468     -0.060552
     10.05605      1.92251     13.34648        -0.177659      0.217143      0.351112
     11.07955     16.75384     13.56888        -0.022732     -0.020022      0.002340
     17.52461     16.76009     13.59727        -0.255868      0.221561     -0.218156
      9.00025     13.78065     13.97299         0.045544     -0.059314      0.055172
     15.33536     13.72275     14.00177         0.029539     -0.046373      0.040614
     10.90089     10.90527     14.24635        -0.030031      0.028114     -0.017236
      4.49054     10.86674     14.28761        -0.039511      0.031583     -0.039343
      6.64482      7.88922     14.66218         0.090851      0.025424      0.234813
     13.05688      7.88564     14.69276         0.108679      0.030519      0.247725
      8.89826      5.02649     14.90565        -0.106501      0.048360      0.280074
      2.51798      4.97146     14.96522        -0.100410      0.017340      0.269794
      6.64631      2.08769     15.06860        -0.031246     -0.000164     -0.067393
     14.30256     16.83351     15.63352        -0.075536      0.013047      0.023979
     12.00541     13.92017     15.94229         0.118252      0.181018      0.024193
      5.56547     13.96287     15.94493         0.121100      0.172477      0.048433
      7.82664     11.09364     16.16192        -0.121718     -0.093819      0.185047
     14.21098     11.04264     16.22079        -0.137696     -0.074123      0.217293
      9.86156      8.03920     16.29644         0.171432     -0.032492     -0.192607
      3.45757      8.00102     16.34140         0.156198     -0.030314     -0.188979
     12.07785      5.12173     16.55060        -0.111819     -0.007239     -0.165892
      5.71534      5.16864     16.59821        -0.133980     -0.040744     -0.160997
      3.56424      2.15424     17.38183         0.011030     -0.010889      0.040997
      9.82325      2.06228     17.34648        -0.015347      0.021108     -0.004602
     10.89250     17.00794     17.40327        -0.036696     -0.055968     -0.024882
      8.82444     14.10629     17.50950        -0.019540     -0.012296     -0.032488
     15.23349     14.03705     17.60111        -0.014957     -0.031474     -0.027951
     11.00924     11.15792     17.77335         0.016875     -0.015147     -0.022342
      4.68161     11.13790     17.76304         0.013222      0.000885     -0.016504
      7.75121      6.92055     18.83424        -0.005376     -0.001448     -0.062647
     14.10677      6.81284     18.87267         0.002858      0.009675     -0.068354
      6.73248      2.32328     19.00206         0.006116      0.021522     -0.005171
      7.73825     17.23649     19.14717         0.028224      0.004871     -0.010277
     14.05593     17.07854     19.13075        -0.001978      0.017565     -0.035254
      6.60356     13.10176     20.02376        -0.007137     -0.021869     -0.076951
     12.96110     13.03637     20.06048        -0.009674     -0.012753     -0.055006
      3.35660      2.40923     20.76864         0.019941     -0.051689     -0.118367
     14.20393      5.89364      9.11981        -0.026965     -0.034112     -0.063630
      7.83936      5.86958      9.20827        -0.021470     -0.024926     -0.057792
     13.16155     11.97753     10.47637        -0.007141      0.011877     -0.018700
      6.76705     11.95305     10.50867         0.000449      0.018551     -0.037746
     11.02731      6.13159     10.99714         0.000835     -0.007221     -0.025882
      4.59930      6.05895     11.01951         0.016817     -0.015435     -0.008609
      9.95578     12.16101     12.26736        -0.039883      0.093382      0.055073
     16.32536     12.12026     12.30386         0.003617      0.073411      0.063442
     10.97958      6.44030     14.68114        -0.010560     -0.046887      0.091873
      4.58293      6.41854     14.71572         0.029588     -0.010331      0.081851
      9.91773     12.49547     15.95462         0.042467     -0.021320     -0.081593
     16.27986     12.47318     15.98360         0.068778     -0.070227     -0.069469
      7.78427      6.62224     16.53154         0.009136     -0.036971     -0.140605
     14.14734      6.58114     16.56426        -0.023752     -0.036447     -0.150294
      6.71200     12.68633     17.74394         0.002242      0.003701      0.079519
     13.08190     12.65798     17.77648         0.007766     -0.007596      0.086312
     11.23587      0.26337     11.80872         0.454066     -0.525207     -0.456900
      7.53327      0.40893     13.36614         0.072010      0.065185      0.158299
      7.89134      0.70279     17.37200        -0.027752      0.010763      0.089692
      4.22819      0.86268     19.17722        -0.030254      0.081979      0.093628
 -----------------------------------------------------------------------------------
    total drift:                               -0.041313     -0.026821     -0.027918
```

The slab's point 2, which is its lowest:

```
       N       E                     dE             d eps       ncg     rms          rms(c)
DAV:   1    -0.920657982639E+03   -0.92066E+03   -0.14242E+02  2280   0.212E+01    0.568E+00
DAV:   2    -0.923165919032E+03   -0.25079E+01   -0.27384E+01  3368   0.191E+01    0.107E+00
DAV:   3    -0.923451261900E+03   -0.28534E+00   -0.28906E+00  3336   0.893E+00    0.103E+00
DAV:   4    -0.923486033160E+03   -0.34771E-01   -0.38504E-01  3368   0.203E+00    0.105E+00
DAV:   5    -0.923481566360E+03    0.44668E-02   -0.56285E-02  3368   0.125E+00    0.969E-01
DAV:   6    -0.923462108213E+03    0.19458E-01   -0.98689E-02  3160   0.706E-01    0.356E-01
DAV:   7    -0.923468832776E+03   -0.67246E-02   -0.41918E-02  3360   0.649E-01    0.354E-01
DAV:   8    -0.923470884855E+03   -0.20521E-02   -0.47578E-03  3368   0.265E-01    0.338E-01
DAV:   9    -0.923469040486E+03    0.18444E-02   -0.18625E-02  2856   0.255E-01    0.139E-01
DAV:  10    -0.923469280261E+03   -0.23978E-03   -0.39579E-03  3064   0.216E-01    0.816E-02
DAV:  11    -0.923469437481E+03   -0.15722E-03   -0.46991E-04  2408   0.774E-02    0.916E-02
DAV:  12    -0.923469250855E+03    0.18663E-03   -0.12683E-04  1856   0.586E-02    0.726E-02
DAV:  13    -0.923469308964E+03   -0.58109E-04   -0.24456E-03  2328   0.112E-01    0.642E-02
DAV:  14    -0.923469305919E+03    0.30450E-05   -0.47660E-04  2512   0.880E-02    0.263E-02
DAV:  15    -0.923469347244E+03   -0.41325E-04   -0.53902E-05  1456   0.409E-02    0.161E-02
DAV:  16    -0.923469381067E+03   -0.33823E-04   -0.27612E-05  1312   0.435E-02    0.121E-02
DAV:  17    -0.923469512202E+03   -0.13113E-03   -0.20080E-04  1968   0.448E-02    0.169E-02
DAV:  18    -0.923469624883E+03   -0.11268E-03   -0.28672E-05  1488   0.469E-02    0.165E-02
DAV:  19    -0.923469667745E+03   -0.42862E-04   -0.14679E-05  1296   0.348E-02    0.131E-02
DAV:  20    -0.923469701089E+03   -0.33344E-04   -0.17485E-05  1312   0.436E-02    0.104E-02
DAV:  21    -0.923469760393E+03   -0.59303E-04   -0.46117E-05  1464   0.294E-02    0.488E-03
DAV:  22    -0.923469803428E+03   -0.43035E-04   -0.14784E-05  1352   0.491E-02    0.457E-03
DAV:  23    -0.923469867071E+03   -0.63643E-04   -0.51114E-05  1552   0.362E-02    0.629E-03
DAV:  24    -0.923469877626E+03   -0.10555E-04   -0.15063E-05  1264   0.473E-02
   1 F= -.92346988E+03 E0= -.92346988E+03  d E =-.307442E-15

  FREE ENERGIE OF THE ION-ELECTRON SYSTEM (eV)
  ---------------------------------------------------
  free  energy   TOTEN  =      -923.46987763 eV

  energy  without entropy=     -923.46987763  energy(sigma->0) =     -923.46987763

 dipolmoment           0.000000      0.000000     -0.256719 electrons x Angstroem

 POSITION                                       TOTAL-FORCE (eV/Angst)
 -----------------------------------------------------------------------------------
     14.29699      5.57748      6.84911        -0.003784     -0.005782      0.004225
      7.91561      5.47114      6.94676         0.009115      0.008913      0.003003
     13.28226     11.58936      8.19964         0.004309     -0.008557      0.007900
      6.91682     11.51849      8.24542        -0.005848      0.001504     -0.002827
      9.87488      7.42891      9.19937        -0.004148     -0.003443      0.006791
      3.52697      7.37212      9.19367        -0.001913     -0.004635      0.012756
     12.07494      4.49481      9.42510         0.010210      0.002129      0.008806
      5.73856      4.42449      9.51874         0.003952      0.011856      0.008710
     17.52883     16.43394     10.18373         0.009710     -0.005733      0.020485
     15.24952     13.44689     10.47655        -0.004151     -0.006660      0.006733
      8.80299     13.51135     10.49983        -0.006758     -0.007796      0.004359
     11.03260     10.56504     10.68770         0.005701      0.004097      0.007161
      4.65417     10.52028     10.74011         0.003121      0.006291      0.003592
     13.10728      7.56595     10.59954        -0.003774     -0.009320     -0.003085
      6.67706      7.53714     10.66617         0.000721     -0.004735     -0.000246
      2.53343      4.55079     10.93288         0.003015      0.007887     -0.003411
      8.95686      4.65149     11.06520        -0.059807     -0.097700     -0.090058
      6.67366      1.64362     11.57486        -0.000554      0.022266     -0.040186
     13.11293      1.64366     11.61379         0.004818      0.078746      0.089033
     14.12999     16.47387     11.83088         0.008078     -0.006418      0.006437
     12.02796     13.58032     12.02194         0.142335      0.054202     -0.192821
      5.65110     13.51933     12.10284         0.099921      0.072780     -0.157246
     14.24697     10.67861     12.30437        -0.115341     -0.169013     -0.050947
      7.90268     10.68586     12.31315        -0.108181     -0.179707     -0.039035
     10.05085      7.70812     12.70301         0.048674     -0.004475      0.068266
      3.61967      7.65457     12.73452         0.027276     -0.084333     -0.007695
     11.99577      4.87236     12.97913        -0.015975      0.143908     -0.046623
      5.54277      4.80723     13.01581        -0.071343      0.127048     -0.027285
     10.05605      1.92251     13.34648        -0.176027      0.216717      0.353430
     11.07955     16.75384     13.56888        -0.026459     -0.021060      0.004886
     17.52461     16.76009     13.59727        -0.268217      0.235211     -0.196656
      9.00025     13.78065     13.97299         0.042093     -0.057049      0.052836
     15.33536     13.72275     14.00177         0.029807     -0.046484      0.039832
     10.90089     10.90527     14.24635        -0.032414      0.031065     -0.023009
      4.49054     10.86674     14.28761        -0.042030      0.036477     -0.039353
      6.64482      7.88922     14.66218         0.092019      0.021840      0.236258
     13.05688      7.88564     14.69276         0.101513      0.024508      0.237527
      8.89826      5.02649     14.90565        -0.105998      0.049570      0.280905
      2.51798      4.97146     14.96522        -0.109179      0.017244      0.280217
      6.64631      2.08769     15.06860        -0.036487     -0.002018     -0.058308
     14.30256     16.83351     15.63352        -0.106192      0.058258      0.059262
     12.00541     13.92017     15.94229         0.111040      0.147953      0.052306
      5.56547     13.96287     15.94493         0.107278      0.161719      0.057157
      7.82664     11.09364     16.16192        -0.118942     -0.108862      0.176267
     14.21098     11.04264     16.22079        -0.136626     -0.089527      0.211264
      9.86156      8.03920     16.29644         0.169213     -0.040570     -0.190137
      3.45757      8.00102     16.34140         0.167955     -0.046217     -0.194800
     12.07785      5.12173     16.55060        -0.101366     -0.021822     -0.156847
      5.71534      5.16864     16.59821        -0.137708     -0.046964     -0.163432
      3.58374      2.13125     17.33089         0.006520     -0.008586     -0.009594
      9.78475      2.08726     17.34001        -0.025101      0.013201     -0.012502
     10.88086     16.97588     17.42931        -0.011879     -0.008495      0.010504
      8.81543     14.10247     17.50513        -0.004380     -0.007177     -0.006652
     15.22697     14.02764     17.60294        -0.004052     -0.010249     -0.002908
     11.01491     11.13899     17.75836         0.002699     -0.000505     -0.009657
      4.68423     11.12572     17.75228         0.003182     -0.001320     -0.008057
      7.74329      6.92520     18.82914        -0.002687      0.007803     -0.003450
     14.07232      6.88414     18.85907        -0.004545      0.002622     -0.004070
      6.71328      2.32774     19.00123         0.009568      0.003212     -0.008000
      7.71449     17.24861     19.11040         0.007130     -0.001223     -0.008022
     14.07206     17.09249     19.13078        -0.002123      0.001641     -0.002665
      6.57847     13.09629     20.01720         0.001485     -0.003049     -0.003055
     12.93045     13.04219     20.05621        -0.003939     -0.001497     -0.005637
      3.28971      2.46145     20.67140        -0.018484      0.005654     -0.040462
     14.21608      5.88142      9.13384         0.009199      0.011716      0.003011
      7.83751      5.88262      9.21688        -0.009731     -0.007681     -0.003599
     13.16248     11.97335     10.47722        -0.000476     -0.003691     -0.000209
      6.76444     11.95851     10.50914        -0.003259     -0.005684      0.004277
     11.03427      6.13109     10.99707         0.001323      0.002561      0.008437
      4.60973      6.06472     11.02477        -0.007487     -0.007376      0.001351
      9.95578     12.16101     12.26736        -0.038687      0.076617      0.080576
     16.32536     12.12026     12.30386         0.002027      0.052722      0.078262
     10.97958      6.44030     14.68114        -0.010566     -0.028016      0.086227
      4.58293      6.41854     14.71572         0.028401      0.007480      0.079078
      9.91773     12.49547     15.95462         0.054014     -0.026158     -0.097276
     16.27986     12.47318     15.98360         0.068701     -0.085888     -0.090060
      7.78427      6.62224     16.53154         0.010235     -0.033922     -0.197101
     14.14734      6.58114     16.56426        -0.038571     -0.006775     -0.214278
      6.70770     12.68005     17.74443         0.000674     -0.000756     -0.000570
     13.07743     12.64839     17.78052        -0.001343      0.003066     -0.000337
     11.23587      0.26337     11.80872         0.466770     -0.498327     -0.406819
      7.53327      0.40893     13.36614         0.087408      0.053777      0.171737
      7.87260      0.70081     17.37987         0.034456      0.001161     -0.012325
      4.20377      0.87242     19.16194        -0.009135      0.039830      0.007448
 -----------------------------------------------------------------------------------
    total drift:                               -0.023666      0.025019     -0.058564
```

For each point the relaxation's driver returned the following. Its force is the largest on a free atom, after the crystal's are taken off.

| Point | Energy (eV) | Work added back (eV) | Largest force (eV/Å) | Surface energy (J/m²) | Expected further fall (J/m²) | Electronic cycles |
| --- | --- | --- | --- | --- | --- | --- |
| 1 | −923.4550 | 0.0015 | 0.127 | 0.2620 | 0.0005 | 8 |
| 2 | −923.4699 | 0.0036 | 0.043 | 0.2616 | 0.0004 | 24 |

At the lowest point, γ = (E_slab + W − N e_crystal)/2A = (−923.4699 + (0.0036) − 84 × (−11.08164))/(2 × 226.36) = 0.01633 eV/Å², or 0.262 J/m². PET-MAD gave 0.251. The largest force on a held atom is 0.79 eV/Å. The relaxation ends here, since a further step is expected to gain under 0.004 J/m².

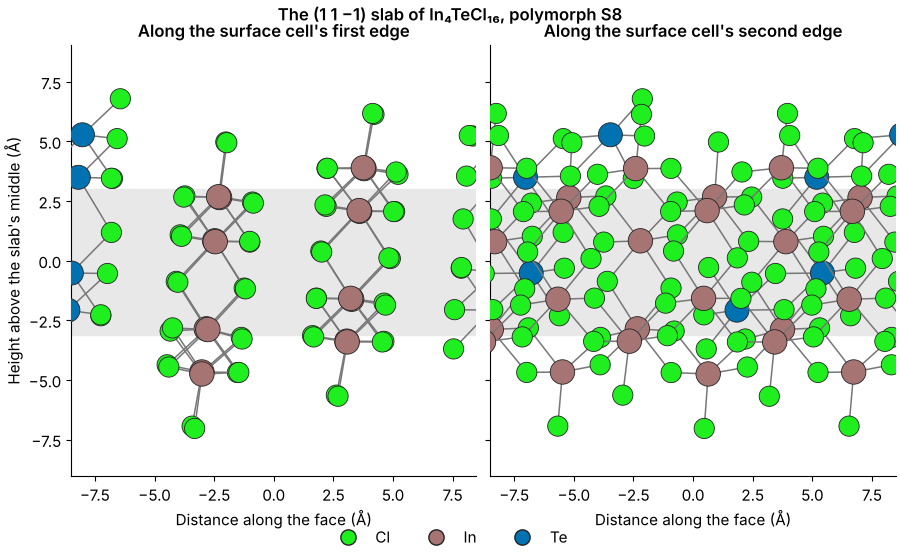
The (1 1 −1) slab at its lowest point in DFT, seen edge on from two directions, with vacuum above and below. The grey band spans the atoms that were held where the crystal has them.

To test the thickness, the same cut is relaxed in PET-MAD with more repeats and a deeper skin of free atoms, in the cut's own symmetry. It returned:

| Atoms | Thickness (Å) | Energy (eV) | Crystal's energy per atom (eV) | γ (J/m²) |
| --- | --- | --- | --- | --- |
| 84 | 13.43 | −284.9524 | −3.476696 | 0.2509 |
| 126 | 18.96 | −431.2358 | −3.476696 | 0.2416 |

Once relaxed it has Cl outermost. The atom that moved most is Cl 4, by 2.03 Å. The atoms are numbered in the order of VASP's output. In the table x and y lie in the face and z is the height above the slab's middle, all in Å. The move is from the atom's place in the crystal, and a positive outward move is away from the middle. Neighbours are counted out to the bonds' cutoffs.

| Atom | x | y | z | Move | Outward | Neighbours in the crystal, as cut and relaxed |
| --- | --- | --- | --- | --- | --- | --- |
| Cl 1 | 14.297 | 5.577 | −7.037 | 1.928 | +0.321 | 2, 1, 1 |
| Cl 2 | 7.916 | 5.471 | −6.939 | 1.988 | +0.255 | 2, 1, 1 |
| Cl 3 | 13.282 | 11.589 | −5.686 | 1.986 | +0.240 | 2, 1, 1 |
| Cl 4 | 6.917 | 11.518 | −5.640 | 2.031 | +0.223 | 2, 1, 1 |
| Cl 5 | 9.875 | 7.429 | −4.686 | 0.091 | −0.070 | 2, 2, 2 |
| Cl 6 | 3.527 | 7.372 | −4.692 | 0.034 | −0.034 | 2, 2, 2 |
| Cl 7 | 12.075 | 4.495 | −4.461 | 0.085 | −0.052 | 2, 2, 2 |
| Cl 8 | 5.739 | 4.424 | −4.367 | 0.094 | −0.087 | 2, 2, 2 |
| Cl 9 | 17.529 | 16.434 | −3.702 | 0.145 | −0.083 | 2, 1, 1 |
| Cl 10 | 15.250 | 13.447 | −3.409 | 0.080 | −0.067 | 2, 2, 2 |
| Cl 11 | 8.803 | 13.511 | −3.386 | 0.110 | −0.088 | 2, 2, 2 |
| Cl 12 | 11.033 | 10.565 | −3.198 | 0.070 | −0.059 | 2, 2, 2 |
| Cl 13 | 4.654 | 10.520 | −3.146 | 0.061 | −0.052 | 2, 2, 2 |
| Cl 14 | 13.107 | 7.566 | −3.286 | 0.170 | +0.164 | 2, 2, 2 |
| Cl 15 | 6.677 | 7.537 | −3.220 | 0.153 | +0.142 | 2, 2, 2 |
| Cl 16 | 2.533 | 4.551 | −2.953 | 0.102 | +0.085 | 2, 2, 2 |
| Cl 17 | 8.957 | 4.651 | −2.821 | held |  | 2, 2, 2 |
| Cl 18 | 6.674 | 1.644 | −2.311 | held |  | 1, 1, 1 |
| Cl 19 | 13.113 | 1.644 | −2.272 | held |  | 1, 1, 1 |
| Cl 20 | 14.130 | 16.474 | −2.055 | held |  | 2, 2, 2 |
| Cl 21 | 12.028 | 13.580 | −1.864 | held |  | 2, 2, 2 |
| Cl 22 | 5.651 | 13.519 | −1.783 | held |  | 2, 2, 2 |
| Cl 23 | 14.247 | 10.679 | −1.581 | held |  | 2, 2, 2 |
| Cl 24 | 7.903 | 10.686 | −1.573 | held |  | 2, 2, 2 |
| Cl 25 | 10.051 | 7.708 | −1.183 | held |  | 2, 2, 2 |
| Cl 26 | 3.620 | 7.655 | −1.151 | held |  | 2, 2, 2 |
| Cl 27 | 11.996 | 4.872 | −0.907 | held |  | 2, 2, 2 |
| Cl 28 | 5.543 | 4.807 | −0.870 | held |  | 2, 2, 2 |
| Cl 29 | 10.056 | 1.923 | −0.539 | held |  | 2, 2, 2 |
| Cl 30 | 11.080 | 16.754 | −0.317 | held |  | 1, 1, 1 |
| Cl 31 | 17.525 | 16.760 | −0.289 | held |  | 1, 1, 1 |
| Cl 32 | 9.000 | 13.781 | 0.087 | held |  | 2, 2, 2 |
| Cl 33 | 15.335 | 13.723 | 0.116 | held |  | 2, 2, 2 |
| Cl 34 | 10.901 | 10.905 | 0.361 | held |  | 2, 2, 2 |
| Cl 35 | 4.491 | 10.867 | 0.402 | held |  | 2, 2, 2 |
| Cl 36 | 6.645 | 7.889 | 0.776 | held |  | 2, 2, 2 |
| Cl 37 | 13.057 | 7.886 | 0.807 | held |  | 2, 2, 2 |
| Cl 38 | 8.898 | 5.026 | 1.020 | held |  | 2, 2, 2 |
| Cl 39 | 2.518 | 4.971 | 1.079 | held |  | 2, 2, 2 |
| Cl 40 | 6.646 | 2.088 | 1.183 | held |  | 2, 2, 2 |
| Cl 41 | 14.303 | 16.834 | 1.748 | held |  | 2, 2, 2 |
| Cl 42 | 12.005 | 13.920 | 2.056 | held |  | 2, 2, 2 |
| Cl 43 | 5.565 | 13.963 | 2.059 | held |  | 2, 2, 2 |
| Cl 44 | 7.827 | 11.094 | 2.276 | held |  | 2, 2, 2 |
| Cl 45 | 14.211 | 11.043 | 2.335 | held |  | 2, 2, 2 |
| Cl 46 | 9.862 | 8.039 | 2.411 | held |  | 2, 2, 2 |
| Cl 47 | 3.458 | 8.001 | 2.456 | held |  | 2, 2, 2 |
| Cl 48 | 12.078 | 5.122 | 2.665 | held |  | 2, 2, 2 |
| Cl 49 | 5.715 | 5.169 | 2.712 | held |  | 2, 2, 2 |
| Cl 50 | 3.584 | 2.131 | 3.445 | 0.271 | +0.223 | 1, 1, 1 |
| Cl 51 | 9.785 | 2.087 | 3.454 | 0.224 | +0.193 | 1, 1, 1 |
| Cl 52 | 10.881 | 16.976 | 3.544 | 0.068 | +0.065 | 2, 2, 2 |
| Cl 53 | 8.815 | 14.102 | 3.619 | 0.058 | −0.050 | 2, 2, 2 |
| Cl 54 | 15.227 | 14.028 | 3.717 | 0.060 | −0.033 | 2, 2, 2 |
| Cl 55 | 11.015 | 11.139 | 3.873 | 0.098 | −0.079 | 2, 2, 2 |
| Cl 56 | 4.684 | 11.126 | 3.866 | 0.124 | −0.094 | 2, 2, 2 |
| Cl 57 | 7.743 | 6.925 | 4.943 | 1.866 | +0.317 | 2, 1, 1 |
| Cl 58 | 1.304 | 6.884 | 4.973 | 1.877 | +0.310 | 2, 1, 1 |
| Cl 59 | 6.713 | 2.328 | 5.115 | 0.194 | +0.122 | 2, 2, 2 |
| Cl 60 | 7.714 | 17.249 | 5.225 | 0.126 | +0.009 | 1, 1, 1 |
| Cl 61 | 14.072 | 17.092 | 5.245 | 0.280 | +0.001 | 1, 1, 1 |
| Cl 62 | 6.578 | 13.096 | 6.131 | 2.007 | +0.238 | 2, 1, 1 |
| Cl 63 | 12.930 | 13.042 | 6.170 | 1.997 | +0.236 | 2, 1, 1 |
| Cl 64 | 3.290 | 2.461 | 6.786 | 0.197 | +0.070 | 2, 1, 1 |
| In 65 | 14.216 | 5.881 | −4.752 | 0.044 | +0.014 | 6, 5, 5 |
| In 66 | 7.838 | 5.883 | −4.669 | 0.041 | −0.034 | 6, 5, 5 |
| In 67 | 13.162 | 11.973 | −3.409 | 0.056 | −0.056 | 6, 5, 5 |
| In 68 | 6.764 | 11.959 | −3.377 | 0.060 | −0.059 | 6, 5, 5 |
| In 69 | 11.034 | 6.131 | −2.889 | 0.027 | +0.001 | 6, 6, 6 |
| In 70 | 4.610 | 6.065 | −2.861 | 0.013 | +0.006 | 6, 6, 6 |
| In 71 | 9.956 | 12.161 | −1.618 | held |  | 6, 6, 6 |
| In 72 | 16.325 | 12.120 | −1.582 | held |  | 6, 6, 6 |
| In 73 | 10.980 | 6.440 | 0.795 | held |  | 6, 6, 6 |
| In 74 | 4.583 | 6.419 | 0.830 | held |  | 6, 6, 6 |
| In 75 | 9.918 | 12.495 | 2.069 | held |  | 6, 6, 6 |
| In 76 | 16.280 | 12.473 | 2.098 | held |  | 6, 6, 6 |
| In 77 | 7.784 | 6.622 | 2.646 | held |  | 6, 5, 5 |
| In 78 | 14.147 | 6.581 | 2.678 | held |  | 6, 5, 5 |
| In 79 | 6.708 | 12.680 | 3.859 | 0.056 | −0.056 | 6, 5, 5 |
| In 80 | 13.077 | 12.648 | 3.895 | 0.058 | −0.056 | 6, 5, 5 |
| Te 81 | 11.236 | 0.263 | −2.077 | held |  | 6, 5, 5 |
| Te 82 | 7.533 | 0.409 | −0.520 | held |  | 6, 6, 6 |
| Te 83 | 7.873 | 0.701 | 3.494 | 0.150 | +0.038 | 6, 6, 6 |
| Te 84 | 4.204 | 0.872 | 5.276 | 0.282 | +0.263 | 6, 5, 5 |

These are the cut slab's bonds that have an atom within 2 Å of the outermost ones, with the same pairs of atoms after relaxing.

| Bond | Count | Mean and range as cut (Å) | Relaxed (Å) |
| --- | --- | --- | --- |
| In–Cl | 8 | 2.527 (2.52 to 2.53) | 2.313 (2.31 to 2.32) |
| Te–Cl | 7 | 2.516 (2.34 to 2.94) | 2.503 (2.31 to 2.91) |

No surface stress is taken from this slab, since a held atom is under more than 0.5 eV/Å or has lost a neighbour.

By Tersoff and Hamann's rule, an STM's current follows the density of the states between the Fermi level and the bias, at the tip. The tip is set to follow the density that those states have on average 2.5 Å above the outermost atom, or 8 times their largest near 5 Å if that is more. From VASP's partial densities the program returned:

| States | Window on the slab's zero (eV) | Levels in it | Density followed (e/Å³) | Lowest and highest tip (Å) | Corrugation (Å) |
| --- | --- | --- | --- | --- | --- |
| filled | −5.24 to −4.73 | 24 | 7.52e−06 | −1.85 and 2.94 | at least 4.79 |
| empty | −1.70 to −1.19 | 6 | 5.61e−06 | −1.85 and 3.52 | at least 5.37 |

The tip is kept between −2.0 and 5 Å. An image that rests on few levels depends on the k-mesh. Narrow numerical spikes, at 3 grid points, were replaced by the median around them. A crystal with a gap would have to be doped, or be a thin film on a conductor, to be imaged.

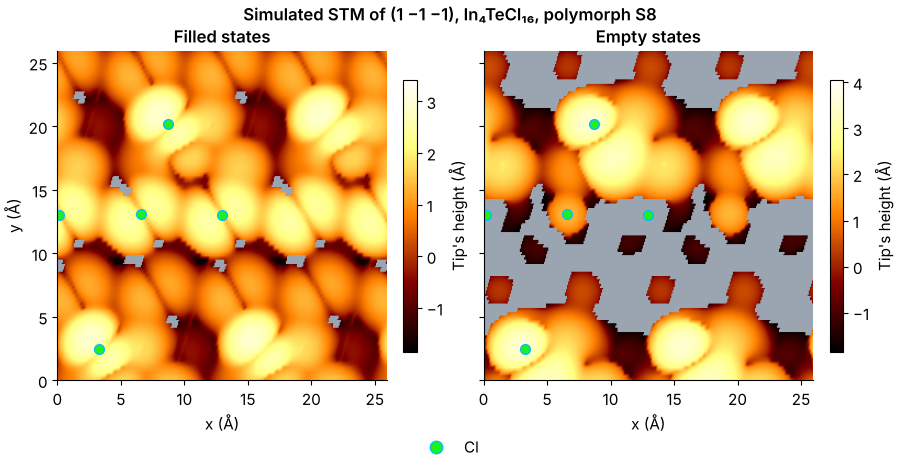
The (1 1 −1) slab's upper side, which is (1 −1 −1), in a simulated constant-current STM, from its filled and empty states within 0.5 eV of the gap. Heights are from the outermost atom, and the atoms within 1.2 Å of that are marked in the left half. In the grey areas the tip came within 1.5 Å of an atom, or within 0.15 Å of its lowest allowed height, before it reached that current, and gaps of under about 1 Å between such areas are grey too.

### What the slabs give

| Face | DFT (J/m²) | PET-MAD (J/m²) | Ratio | 2γ in DFT (meV/Å²) |
| --- | --- | --- | --- | --- |
| (100) | 0.065 | 0.064 | 1.01 | 8.1 |
| (310) | 0.192 | 0.189 | 1.02 | 24.0 |
| (1 1 −1) | 0.262 | 0.251 | 1.04 | 32.7 |

The errors of (100) in J/m² are 0.000 for further relaxation, 0.000 for the thickness and 0.000 for the mesh, which combine as √(0.000² + 0.000² + 0.000²) = 0.000 (rounded up to 0.01). The errors of (310) in J/m² are 0.000 for further relaxation, 0.001 for the thickness and 0.000 for the mesh, which combine as √(0.000² + 0.001² + 0.000²) = 0.001 (rounded up to 0.01). The errors of (1 1 −1) in J/m² are 0.000 for further relaxation, 0.009 for the thickness and 0.000 for the mesh, which combine as √(0.000² + 0.009² + 0.000²) = 0.009. The mesh's was found on (100), and is taken for every face. The error bars cover further relaxation, the thickness and the mesh. They don't cover the functional's own error.

The least work that parts the crystal along (100) is that of making two faces, 2γ = 0.129 J/m². A real crack takes more. Since that cut breaks no bond of the first shells, it is also the energy of peeling thick flakes apart there.

### Result

Of the 3 faces calculated in r²SCAN+rVV10, the lowest is (100) at 0.06 ± 0.01 J/m², with Cl outermost. Its cut breaks no bond of the crystal's first shells. Making two such faces takes 2γ = 0.13 J/m², or 8 meV/Å². Next come (310) at 0.19 ± 0.01 and (1 1 −1) at 0.26 ± 0.01 J/m². PET-MAD gives 0.06, 0.19 and 0.25 for these. The error bars cover further relaxation, the thickness and the mesh. They don't cover the functional's own error. In PET-MAD the 12 faces run from 0.06 to 0.45 J/m².

By PET-MAD's energies the equilibrium crystal has the most area on (100) (59% of its area), (310) (12%) and (1 1 −1) (11%), with a mean of 0.13 J/m².

### Limits

The faces are clean, in vacuum and at 0 K, and have the crystal's own composition. A rearrangement that one shake missed, a reconstruction in a larger cell, another termination or adsorbed molecules could lower them. The two sides of (100) differ, so its energy is their mean. The two sides of (310) differ, so its energy is their mean. The two sides of (1 1 −1) differ, so its energy is their mean. The shape lacks (1 3 −3), which gave no usable slab and might take a share of it. In PET-MAD an atom moves over 2 Å on (111) and (010), which may be a reaction. DFT didn't check that, and the ranking depends on it.

Further known sources of error: the slab's atoms that were held still.

## Band edges against the vacuum of In₄TeCl₁₆, polymorph S8

### Set-up

The slabs are cut from polymorph S8, as DFT relaxed it. The slabs are those of the surface energies, with the same indices.

A crystal's levels have no zero of their own, so a slab ties them to the vacuum. A thin slab's own levels are moved by its faces and by confinement, so the crystal's edges are carried into it instead, by the potential at the cores of the atoms in its middle. The ionisation energy runs from the valence top to the vacuum, and the electron affinity from the conduction bottom. Both depend on the face, through its dipole.

### The crystal

In r²SCAN+rVV10 on a 4×2×2 mesh, VASP printed the potential at each atom's core, and the levels at the k-points of the two edges:

```
 average (electrostatic) potential at core
       1-152.2623       2-152.2631       3-152.2657       4-152.2623       5-152.2562
       6-152.2403       7-152.2401       8-152.2562       9-152.5040      10-152.5191
      11-152.0980      12-152.0881      13-152.2517      14-152.2681      15-152.2614
      16-152.2711      17-152.2657      18-152.2611      19-152.2682      20-152.2658
      21-152.2681      22-152.2655      23-152.2612      24-152.2631      25-152.2681
      26-152.2516      27-152.2712      28-152.2616      29-152.5190      30-152.0980
      31-152.0882      32-152.5039      33 -82.9844      34 -82.9788      35 -82.9842
      36 -82.9790      37 -82.9728      38 -82.9722      39 -82.9720      40 -82.9727
      41-100.4155      42-100.4460

 k-point     4 :       0.0000    0.5000    0.0000
  band No.  band energies     occupation 
    168      -0.7844      2.00000
    169      -0.2337      2.00000
    170       0.0383      2.00000
    171       3.4320      0.00000
    172       3.6807      0.00000
    173       3.7087      0.00000

 k-point     7 :       0.0000    0.0000    0.5000
  band No.  band energies     occupation 
    168      -0.7992      2.00000
    169      -0.2368      2.00000
    170       0.0316      2.00000
    171       3.3746      0.00000
    172       3.6065      0.00000
    173       3.6741      0.00000
```

The highest filled level is 0.038 eV and the lowest empty one 3.375, on the crystal's own zero. The band structure of this state, which has more k-points and is given with its DFT results, found its top 0.000 eV above the mesh's, so at 0.038 eV, and a gap of 3.336.

### The (100) face

The slab has 42 atoms in 1 repeat of the crystal, and as cut is 14.8 Å thick. No thicker one was run in DFT.

This is VASP's electrostatic energy of an electron, averaged over planes, on the slab's own zero. Each pair is a height above the slab's middle in Å and the energy in eV.

```
−14.06 4.628; −13.56 4.628; −13.06 4.627; −12.56 4.627; −12.06 4.626; −11.56 4.626; −11.06 4.625; −10.56 4.623; −10.06 4.620; −9.56 4.607; −9.06 4.542; −8.56 4.173; −8.06 2.115; −7.56 −5.258; −7.06 −4.557; −6.56 −1.225; −6.06 −3.437; −5.56 −2.654; −5.06 −0.988; −4.56 −6.481; −4.06 −2.265; −3.56 3.336; −3.06 4.276; −2.56 3.735; −2.06 −0.228; −1.56 −11.905; −1.06 −7.773; −0.56 −4.050; −0.06 −6.510; 0.44 −4.665; 0.94 −5.617; 1.44 −12.715; 1.94 −2.491; 2.44 3.363; 2.94 4.256; 3.44 3.531; 3.94 −1.505; 4.44 −12.577; 4.94 −6.424; 5.44 −4.398; 5.94 −6.544; 6.44 −4.243; 6.94 −6.699; 7.44 −12.398; 7.94 −1.118; 8.44 3.593; 8.94 4.440; 9.44 4.584; 9.94 4.609; 10.44 4.613; 10.94 4.614; 11.44 4.614; 11.94 4.614; 12.44 4.614; 12.94 4.614; 13.44 4.614; 13.94 4.614
```

The vacuum level, read 1.5 Å from the cell's edge, is 4.627 eV below the slab and 4.614 above it. It changes by 0.000 eV over the next 0.7 Å inward.

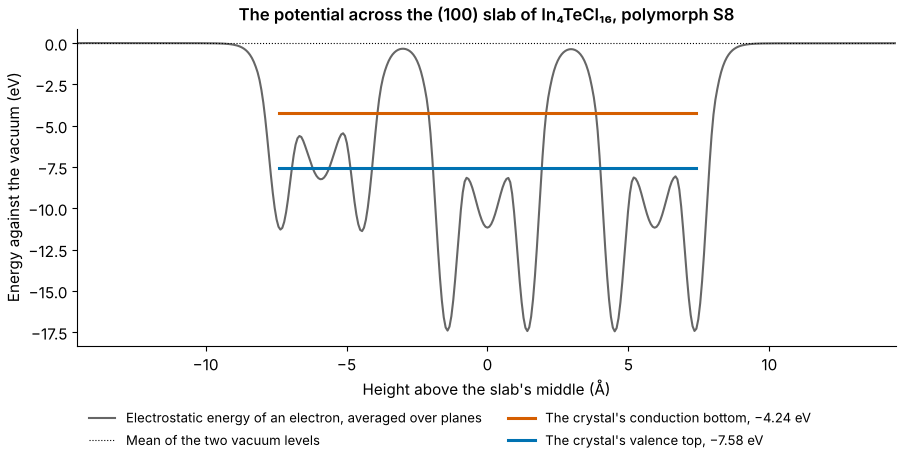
The potential across the (100) slab in r²SCAN+rVV10, with the crystal's band edges placed on it.

VASP printed the potential at each atom's core, and the levels at the k-points of the slab's highest filled one and its lowest empty one:

```
 average (electrostatic) potential at core
       1-155.0474       2-155.0910       3-155.4554       4-155.5115       5-155.4911
       6-155.5383       7-155.0482       8-155.0869       9-155.2597      10-155.2565
      11-155.2574      12-155.2537      13-155.2438      14-155.2310      15-155.2612
      16-155.2656      17-155.2587      18-155.2581      19-155.2536      20-155.2431
      21-155.2619      22-155.2516      23-155.2597      24-155.2532      25-155.2588
      26-155.2582      27-155.2408      28-155.2395      29-155.2442      30-155.2378
      31-155.2424      32-155.2389      33 -85.9812      34 -85.9760      35 -85.9658
      36 -85.9655      37 -85.9726      38 -85.9727      39 -85.9715      40 -85.9710
      41-103.4214      42-103.4339

 k-point     3 :       0.0000    0.5000    0.0000
  band No.  band energies     occupation 
    168      -3.8568      2.00000
    169      -3.2450      2.00000
    170      -2.9746      2.00000
    171       0.4900      0.00000
    172       0.7076      0.00000
    173       0.7498      0.00000

 k-point     1 :       0.0000    0.0000    0.0000
  band No.  band energies     occupation 
    168      -3.8185      2.00000
    169      -3.2462      2.00000
    170      -2.9838      2.00000
    171       0.4553      0.00000
    172       0.5700      0.00000
    173       0.6985      0.00000
```

The potential at each atom's core, in eV, is compared with that at the same site of the crystal. The atoms marked as inner give the shift between the two zeros, and the others show how far the face's influence reaches.

| Atom | Height (Å) | In the slab | In the crystal | Shift | Inner |
| --- | --- | --- | --- | --- | --- |
| Cl 2 | −7.45 | −155.091 | −152.098 | −2.993 |  |
| Cl 1 | −7.44 | −155.047 | −152.088 | −2.959 |  |
| Cl 4 | −7.28 | −155.512 | −152.519 | −2.992 |  |
| Cl 3 | −7.26 | −155.455 | −152.504 | −2.952 |  |
| Te 42 | −5.91 | −103.434 | −100.446 | −2.988 |  |
| Te 41 | −5.90 | −103.421 | −100.415 | −3.006 |  |
| Cl 5 | −4.51 | −155.491 | −152.519 | −2.972 |  |
| Cl 6 | −4.49 | −155.538 | −152.504 | −3.034 |  |
| Cl 7 | −4.38 | −155.048 | −152.098 | −2.950 |  |
| Cl 8 | −4.38 | −155.087 | −152.088 | −2.999 |  |
| Cl 9 | −1.48 | −155.260 | −152.263 | −2.997 | yes |
| Cl 10 | −1.48 | −155.256 | −152.266 | −2.991 | yes |
| Cl 11 | −1.46 | −155.257 | −152.262 | −2.995 | yes |
| Cl 12 | −1.43 | −155.254 | −152.261 | −2.993 | yes |
| Cl 13 | −1.42 | −155.244 | −152.256 | −2.988 | yes |
| Cl 14 | −1.39 | −155.231 | −152.240 | −2.991 | yes |
| In 33 | −0.02 | −85.981 | −82.984 | −2.997 | yes |
| In 34 | −0.01 | −85.976 | −82.979 | −2.997 | yes |
| In 35 | 0.01 | −85.966 | −82.972 | −2.994 | yes |
| In 36 | 0.02 | −85.966 | −82.973 | −2.993 | yes |
| Cl 15 | 1.40 | −155.261 | −152.268 | −2.993 | yes |
| Cl 16 | 1.41 | −155.266 | −152.271 | −2.995 | yes |
| Cl 17 | 1.45 | −155.259 | −152.266 | −2.993 | yes |
| Cl 18 | 1.45 | −155.258 | −152.268 | −2.990 | yes |
| Cl 19 | 1.46 | −155.254 | −152.261 | −2.992 | yes |
| Cl 20 | 1.46 | −155.243 | −152.252 | −2.992 | yes |
| Cl 24 | 4.48 | −155.253 | −152.266 | −2.988 |  |
| Cl 22 | 4.48 | −155.252 | −152.262 | −2.990 |  |
| Cl 21 | 4.49 | −155.262 | −152.252 | −3.010 |  |
| Cl 23 | 4.49 | −155.260 | −152.268 | −2.992 |  |
| Cl 26 | 4.51 | −155.258 | −152.268 | −2.990 |  |
| Cl 25 | 4.51 | −155.259 | −152.271 | −2.988 |  |
| In 38 | 5.93 | −85.973 | −82.972 | −3.001 |  |
| In 37 | 5.93 | −85.973 | −82.973 | −3.000 |  |
| In 40 | 5.94 | −85.971 | −82.984 | −2.987 |  |
| In 39 | 5.94 | −85.972 | −82.979 | −2.993 |  |
| Cl 27 | 7.37 | −155.241 | −152.240 | −3.001 |  |
| Cl 28 | 7.37 | −155.239 | −152.256 | −2.983 |  |
| Cl 30 | 7.38 | −155.238 | −152.262 | −2.975 |  |
| Cl 32 | 7.38 | −155.239 | −152.263 | −2.976 |  |
| Cl 31 | 7.38 | −155.242 | −152.266 | −2.977 |  |
| Cl 29 | 7.39 | −155.244 | −152.261 | −2.983 |  |

The 16 inner atoms' mean shift is −2.993 eV, with a scatter of 0.003 about a slope that, if it went on, would drop 0.00 eV from the middle to a side.

So the crystal's valence top lies at 0.038 + (−2.993) = −2.955 eV on the slab's zero. The ionisation energy is 4.620 − (−2.955) = 7.575 eV, as the mean of 7.58 below and 7.57 above. The electron affinity is that less the gap, 7.575 − 3.336 = 4.239 eV.

To test the mesh, the slab's starting geometry is run on 3×2×1 and on 4×3×1. The cores' potentials and the planar averages, on each in turn:

```
 average (electrostatic) potential at core
       1-155.0281       2-155.0666       3-155.4402       4-155.4944       5-155.5268
       6-155.5556       7-155.0565       8-155.0864       9-155.2749      10-155.2723
      11-155.2729      12-155.2684      13-155.2590      14-155.2479      15-155.2723
      16-155.2767      17-155.2711      18-155.2696      19-155.2632      20-155.2546
      21-155.2735      22-155.2635      23-155.2677      24-155.2616      25-155.2759
      26-155.2699      27-155.2423      28-155.2365      29-155.2422      30-155.2320
      31-155.2404      32-155.2410      33 -85.9948      34 -85.9878      35 -85.9788
      36 -85.9772      37 -85.9784      38 -85.9772      39 -85.9773      40 -85.9752
      41-103.4250      42-103.4364

−13.06 4.649; −11.56 4.646; −10.06 4.638; −8.56 4.212; −7.06 −4.832; −5.56 −2.659; −4.06 −2.469; −2.56 3.721; −1.06 −7.786; 0.44 −4.678; 1.94 −2.505; 3.44 3.468; 4.94 −6.199; 6.44 −4.153; 7.94 −0.827; 9.44 4.588; 10.94 4.614; 12.44 4.613

 average (electrostatic) potential at core
       1-155.0262       2-155.0644       3-155.4434       4-155.4986       5-155.5292
       6-155.5596       7-155.0545       8-155.0839       9-155.2768      10-155.2741
      11-155.2723      12-155.2663      13-155.2573      14-155.2473      15-155.2770
      16-155.2814      17-155.2752      18-155.2747      19-155.2684      20-155.2594
      21-155.2719      22-155.2615      23-155.2659      24-155.2597      25-155.2744
      26-155.2682      27-155.2344      28-155.2285      29-155.2344      30-155.2239
      31-155.2324      32-155.2330      33 -85.9970      34 -85.9904      35 -85.9810
      36 -85.9799      37 -85.9742      38 -85.9728      39 -85.9728      40 -85.9712
      41-103.4246      42-103.4361

−13.06 4.627; −11.56 4.627; −10.06 4.625; −8.56 4.208; −7.06 −4.832; −5.56 −2.658; −4.06 −2.467; −2.56 3.720; −1.06 −7.787; 0.44 −4.679; 1.94 −2.506; 3.44 3.470; 4.94 −6.196; 6.44 −4.148; 7.94 −0.820; 9.44 4.599; 10.94 4.629; 12.44 4.629
```

The vacuum level less the inner cores' mean is 4.631 − (−137.946) = 142.577 eV on the first, and 4.628 − (−137.949) = 142.577 on the second.

At each point of the relaxation the driver returned the mean vacuum level and the held cores' mean potential, in eV.

| Point | Vacuum | Cores | Difference |
| --- | --- | --- | --- |
| 1 | 4.631 | −137.946 | 142.577 |
| 2 | 4.621 | −137.933 | 142.554 |

For both energies the error in eV is 0.003 for the inner cores' scatter, 0.000 for the field inside, 0.023 for the last step of the relaxation and 0.000 for the mesh, which combine as √(0.003² + 0.000² + 0.023² + 0.000²) = 0.023. The slab's highest filled level lies 0.02 eV below the crystal's valence top. Within the atoms' spheres it is 73% Cl p, 22% Te s and 4% Te p, with 60% on the 38% of the atoms that lie within 2.5 Å of the outermost. The slab's lowest empty level lies 0.07 eV above the crystal's conduction bottom. Within the atoms' spheres it is 42% Te p, 30% Cl p and 18% In s, with 65% on the 38% of the atoms that lie within 2.5 Å of the outermost.

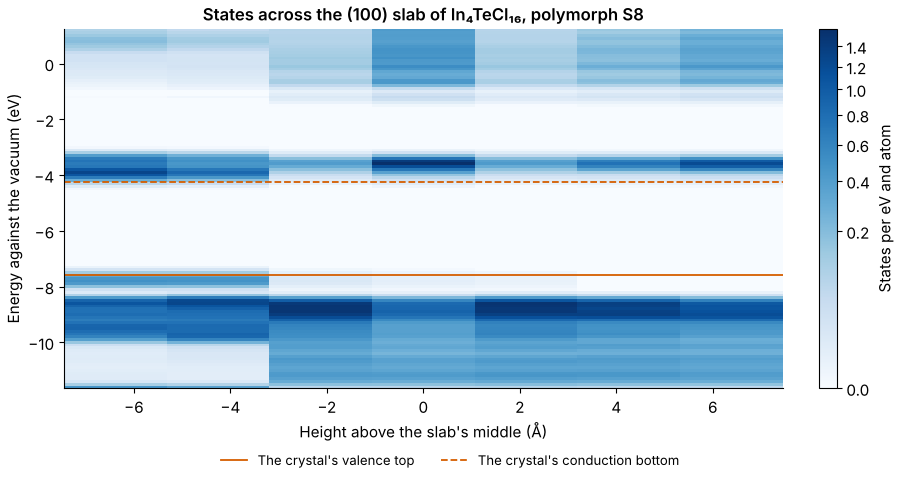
The density of states in slices across the (100) slab in r²SCAN+rVV10, counting only what lies within the atoms' spheres, with each atom shared between its two nearest slices. It comes from a 3×2×1 mesh with each level broadened by a Gaussian of 0.1 eV, so edges are blurred and a wide band can show false dips. The colour scale is stretched at its low end, so that faint states show.

These are the states per eV and atom near the edges, by slices of height in Å. Energies are in eV from the crystal's valence top.

| Energy | −7.5 to −5.3 | −5.3 to −3.2 | −3.2 to −1.1 | −1.1 to 1.1 | 1.1 to 3.2 | 3.2 to 5.3 | 5.3 to 7.5 |
| --- | --- | --- | --- | --- | --- | --- | --- |
| −2.42 | 0.148 | 0.250 | 0.379 | 0.275 | 0.351 | 0.324 | 0.293 |
| −2.22 | 0.610 | 0.877 | 0.507 | 0.366 | 0.546 | 0.455 | 0.373 |
| −2.02 | 0.811 | 0.829 | 0.539 | 0.376 | 0.593 | 0.484 | 0.431 |
| −1.82 | 0.891 | 0.844 | 0.597 | 0.370 | 0.573 | 0.486 | 0.471 |
| −1.62 | 0.663 | 0.693 | 0.925 | 0.552 | 0.846 | 0.809 | 0.816 |
| −1.42 | 0.804 | 0.792 | 1.397 | 0.852 | 1.364 | 1.358 | 1.178 |
| −1.22 | 0.777 | 0.949 | 1.493 | 0.883 | 1.462 | 1.279 | 1.076 |
| −1.02 | 1.076 | 1.281 | 1.446 | 0.842 | 1.525 | 1.354 | 1.033 |
| −0.82 | 0.414 | 0.677 | 0.384 | 0.226 | 0.422 | 0.323 | 0.202 |
| −0.62 | 0.010 | 0.017 | 0.007 | 0.004 | 0.007 | 0.004 | 0.002 |
| −0.42 | 0.179 | 0.174 | 0.005 | 0.002 | 0.001 | 0.000 | 0.000 |
| −0.22 | 0.494 | 0.482 | 0.014 | 0.005 | 0.002 | 0.000 | 0.000 |
| −0.02 | 0.332 | 0.331 | 0.010 | 0.004 | 0.002 | 0.000 | 0.000 |
| 0.18 | 0.021 | 0.021 | 0.000 | 0.000 | 0.000 | 0.000 | 0.000 |
| 0.38 | 0.000 | 0.000 | 0.000 | 0.000 | 0.000 | 0.000 | 0.000 |
| 0.58 | 0.000 | 0.000 | 0.000 | 0.000 | 0.000 | 0.000 | 0.000 |
| 0.78 | 0.000 | 0.000 | 0.000 | 0.000 | 0.000 | 0.000 | 0.000 |
| 0.98 | 0.000 | 0.000 | 0.000 | 0.000 | 0.000 | 0.000 | 0.000 |
| 1.98 | 0.000 | 0.000 | 0.000 | 0.000 | 0.000 | 0.000 | 0.000 |
| 2.18 | 0.000 | 0.000 | 0.000 | 0.000 | 0.000 | 0.000 | 0.000 |
| 2.38 | 0.000 | 0.000 | 0.000 | 0.000 | 0.000 | 0.000 | 0.000 |
| 2.58 | 0.000 | 0.000 | 0.000 | 0.000 | 0.000 | 0.000 | 0.000 |
| 2.78 | 0.000 | 0.000 | 0.000 | 0.000 | 0.000 | 0.000 | 0.000 |
| 2.98 | 0.000 | 0.000 | 0.000 | 0.000 | 0.000 | 0.000 | 0.000 |
| 3.18 | 0.008 | 0.005 | 0.000 | 0.001 | 0.000 | 0.000 | 0.000 |
| 3.38 | 0.281 | 0.187 | 0.009 | 0.029 | 0.009 | 0.011 | 0.017 |
| 3.58 | 1.074 | 0.718 | 0.043 | 0.161 | 0.041 | 0.041 | 0.067 |
| 3.78 | 1.064 | 0.710 | 0.182 | 0.708 | 0.173 | 0.347 | 0.563 |
| 3.98 | 0.678 | 0.451 | 0.409 | 1.588 | 0.411 | 0.760 | 1.205 |
| 4.18 | 0.678 | 0.454 | 0.192 | 0.725 | 0.195 | 0.310 | 0.483 |
| 4.38 | 0.110 | 0.073 | 0.008 | 0.029 | 0.008 | 0.009 | 0.014 |
| 4.58 | 0.000 | 0.000 | 0.000 | 0.000 | 0.000 | 0.000 | 0.000 |
| 4.78 | 0.000 | 0.000 | 0.000 | 0.000 | 0.000 | 0.000 | 0.000 |
| 4.98 | 0.000 | 0.000 | 0.000 | 0.000 | 0.000 | 0.000 | 0.000 |
| 5.18 | 0.000 | 0.000 | 0.000 | 0.000 | 0.000 | 0.000 | 0.000 |
| 5.38 | 0.000 | 0.000 | 0.000 | 0.000 | 0.000 | 0.000 | 0.000 |
| 5.58 | 0.000 | 0.000 | 0.000 | 0.000 | 0.000 | 0.000 | 0.000 |
| 5.78 | 0.000 | 0.000 | 0.000 | 0.000 | 0.000 | 0.000 | 0.000 |

### The (310) face

The slab has 84 atoms in 2 repeats of the crystal, and as cut is 15.3 Å thick. No thicker one was run in DFT.

This is VASP's electrostatic energy of an electron, averaged over planes, on the slab's own zero. Each pair is a height above the slab's middle in Å and the energy in eV.

```
−14.34 4.204; −13.84 4.204; −13.34 4.204; −12.84 4.204; −12.34 4.205; −11.84 4.205; −11.34 4.205; −10.84 4.204; −10.34 4.202; −9.84 4.194; −9.34 4.146; −8.84 3.874; −8.34 2.385; −7.84 −0.998; −7.34 −0.550; −6.84 −1.864; −6.34 −2.455; −5.84 −2.731; −5.34 −4.592; −4.84 −4.501; −4.34 −3.711; −3.84 −3.513; −3.34 −5.098; −2.84 −5.728; −2.34 −5.664; −1.84 −4.841; −1.34 −4.141; −0.84 −2.848; −0.34 −1.506; 0.16 −0.462; 0.66 −1.824; 1.16 −2.939; 1.66 −3.594; 2.16 −3.159; 2.66 −4.258; 3.16 −4.964; 3.66 −3.857; 4.16 −3.355; 4.66 −4.486; 5.16 −6.056; 5.66 −5.387; 6.16 −4.099; 6.66 −3.060; 7.16 −1.153; 7.66 −2.353; 8.16 1.414; 8.66 3.701; 9.16 4.117; 9.66 4.191; 10.16 4.204; 10.66 4.206; 11.16 4.207; 11.66 4.207; 12.16 4.207; 12.66 4.207; 13.16 4.206; 13.66 4.206; 14.16 4.206
```

The vacuum level, read 1.5 Å from the cell's edge, is 4.204 eV below the slab and 4.206 above it. It changes by 0.000 eV over the next 0.7 Å inward.

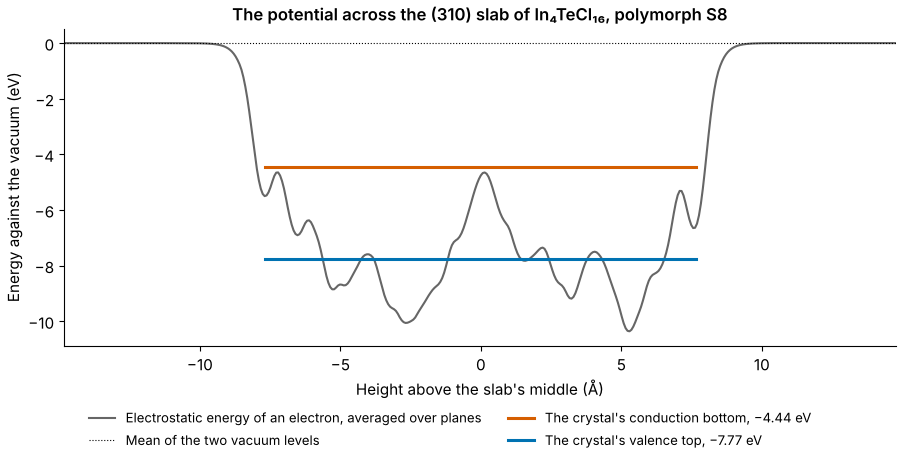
The potential across the (310) slab in r²SCAN+rVV10, with the crystal's band edges placed on it.

VASP printed the potential at each atom's core, and the levels at the k-points of the slab's highest filled one and its lowest empty one:

```
 average (electrostatic) potential at core
       1-155.7513       2-155.6033       3-154.8857       4-154.7618       5-155.9175
       6-156.0499       7-155.9999       8-155.6874       9-155.8158      10-155.5966
      11-155.9545      12-155.8582      13-155.9087      14-156.0576      15-155.9982
      16-155.9089      17-155.6372      18-155.8791      19-155.5834      20-155.9616
      21-155.8506      22-155.9027      23-155.8883      24-156.0297      25-155.9468
      26-155.8739      27-155.6008      28-155.8989      29-155.8744      30-155.9359
      31-155.8752      32-156.0305      33-155.8585      34-155.9062      35-155.9050
      36-155.8683      37-155.9323      38-155.8351      39-156.0272      40-155.8805
      41-155.8684      42-155.6129      43-155.8306      44-155.9326      45-155.8695
      46-155.8823      47-155.9665      48-155.9120      49-155.5349      50-156.0439
      51-155.5561      52-155.8551      53-155.9410      54-155.6676      55-155.8036
      56-155.9540      57-155.8892      58-156.0345      59-155.6003      60-154.8706
      61-154.7366      62-155.6137      63-155.7318      64-156.0160      65 -86.3495
      66 -86.4803      67 -86.6472      68 -86.5128      69 -86.6528      70 -86.5882
      71 -86.6301      72 -86.6008      73 -86.6113      74 -86.5926      75 -86.5687
      76 -86.6253      77 -86.5090      78 -86.6314      79 -86.3263      80 -86.4688
      81-103.9248      82-103.9551      83-103.9174      84-103.9220

 k-point     1 :       0.0000    0.0000    0.0000
  band No.  band energies     occupation 
    338      -3.7220      2.00000
    339      -3.4701      2.00000
    340      -3.4590      2.00000
    341      -0.0733      0.00000
    342      -0.0569      0.00000
    343       0.0072      0.00000
```

The potential at each atom's core, in eV, is compared with that at the same site of the crystal. The atoms marked as inner give the shift between the two zeros, and the others show how far the face's influence reaches.

| Atom | Height (Å) | In the slab | In the crystal | Shift | Inner |
| --- | --- | --- | --- | --- | --- |
| Cl 4 | −7.88 | −154.762 | −152.261 | −2.501 |  |
| Cl 3 | −7.85 | −154.886 | −152.261 | −2.624 |  |
| Cl 1 | −7.65 | −155.751 | −152.256 | −3.495 |  |
| Cl 2 | −7.63 | −155.603 | −152.252 | −3.352 |  |
| Cl 6 | −6.71 | −156.050 | −152.240 | −3.810 |  |
| Cl 5 | −6.68 | −155.917 | −152.268 | −3.649 |  |
| In 66 | −6.62 | −86.480 | −82.973 | −3.507 |  |
| In 65 | −6.62 | −86.350 | −82.973 | −3.377 |  |
| Cl 7 | −6.37 | −156.000 | −152.504 | −3.496 |  |
| Cl 9 | −5.63 | −155.816 | −152.252 | −3.564 |  |
| Cl 8 | −5.63 | −155.687 | −152.256 | −3.431 |  |
| In 67 | −5.45 | −86.647 | −82.972 | −3.675 |  |
| In 68 | −5.43 | −86.513 | −82.972 | −3.541 |  |
| Cl 10 | −5.17 | −155.597 | −152.088 | −3.508 |  |
| Cl 11 | −5.11 | −155.954 | −152.266 | −3.689 |  |
| Cl 12 | −5.04 | −155.858 | −152.266 | −3.593 |  |
| Cl 15 | −4.49 | −155.998 | −152.504 | −3.494 |  |
| Cl 14 | −4.43 | −156.058 | −152.268 | −3.789 |  |
| Cl 13 | −4.42 | −155.909 | −152.240 | −3.669 |  |
| Te 81 | −4.27 | −103.925 | −100.415 | −3.509 |  |
| Cl 16 | −3.66 | −155.909 | −152.263 | −3.646 |  |
| Cl 17 | −3.64 | −155.637 | −152.098 | −3.539 |  |
| Cl 18 | −3.63 | −155.879 | −152.268 | −3.611 |  |
| Cl 20 | −3.13 | −155.962 | −152.266 | −3.696 |  |
| Cl 19 | −3.12 | −155.583 | −152.088 | −3.495 |  |
| Cl 21 | −3.10 | −155.851 | −152.266 | −3.585 |  |
| In 69 | −2.75 | −86.653 | −82.984 | −3.668 | yes |
| In 70 | −2.70 | −86.588 | −82.984 | −3.604 | yes |
| Te 82 | −2.49 | −103.955 | −100.446 | −3.509 | yes |
| Cl 22 | −2.46 | −155.903 | −152.262 | −3.640 | yes |
| Cl 23 | −2.40 | −155.888 | −152.271 | −3.617 | yes |
| Cl 24 | −2.28 | −156.030 | −152.519 | −3.511 | yes |
| Cl 25 | −1.72 | −155.947 | −152.268 | −3.679 | yes |
| Cl 26 | −1.63 | −155.874 | −152.263 | −3.611 | yes |
| Cl 27 | −1.58 | −155.601 | −152.098 | −3.503 | yes |
| In 71 | −1.40 | −86.630 | −82.979 | −3.651 | yes |
| In 72 | −1.37 | −86.601 | −82.979 | −3.622 | yes |
| Cl 28 | −1.04 | −155.899 | −152.262 | −3.637 | yes |
| Cl 29 | −1.01 | −155.874 | −152.261 | −3.613 | yes |
| Cl 30 | −0.49 | −155.936 | −152.271 | −3.665 | yes |
| Cl 31 | −0.45 | −155.875 | −152.262 | −3.613 | yes |
| Cl 32 | −0.38 | −156.030 | −152.519 | −3.511 | yes |
| Cl 33 | 0.38 | −155.858 | −152.256 | −3.602 | yes |
| Cl 34 | 0.38 | −155.906 | −152.252 | −3.655 | yes |
| Cl 35 | 0.93 | −155.905 | −152.261 | −3.644 | yes |
| Cl 36 | 0.96 | −155.868 | −152.261 | −3.607 | yes |
| In 73 | 1.30 | −86.611 | −82.973 | −3.639 | yes |
| In 74 | 1.31 | −86.593 | −82.973 | −3.620 | yes |
| Cl 37 | 1.59 | −155.932 | −152.268 | −3.664 | yes |
| Cl 38 | 1.64 | −155.835 | −152.240 | −3.595 | yes |
| Cl 39 | 1.69 | −156.027 | −152.504 | −3.523 | yes |
| Cl 40 | 2.33 | −155.881 | −152.256 | −3.624 | yes |
| Cl 41 | 2.36 | −155.868 | −152.252 | −3.617 | yes |
| In 75 | 2.63 | −86.569 | −82.972 | −3.597 | yes |
| In 76 | 2.64 | −86.625 | −82.972 | −3.653 | yes |
| Cl 42 | 2.89 | −155.613 | −152.088 | −3.525 | yes |
| Cl 43 | 2.95 | −155.831 | −152.266 | −3.565 | yes |
| Cl 44 | 3.05 | −155.933 | −152.266 | −3.667 |  |
| Cl 47 | 3.46 | −155.966 | −152.504 | −3.463 |  |
| Cl 45 | 3.56 | −155.869 | −152.240 | −3.629 |  |
| Cl 46 | 3.57 | −155.882 | −152.268 | −3.614 |  |
| Te 83 | 3.78 | −103.917 | −100.415 | −3.502 |  |
| Cl 48 | 4.27 | −155.912 | −152.263 | −3.649 |  |
| Cl 50 | 4.34 | −156.044 | −152.268 | −3.776 |  |
| Cl 49 | 4.42 | −155.535 | −152.098 | −3.437 |  |
| Cl 51 | 4.92 | −155.556 | −152.088 | −3.468 |  |
| Cl 52 | 4.98 | −155.855 | −152.266 | −3.589 |  |
| Cl 53 | 4.99 | −155.941 | −152.266 | −3.675 |  |
| In 77 | 5.28 | −86.509 | −82.984 | −3.525 |  |
| In 78 | 5.36 | −86.631 | −82.984 | −3.647 |  |
| Cl 54 | 5.42 | −155.668 | −152.262 | −3.405 |  |
| Te 84 | 5.57 | −103.922 | −100.446 | −3.476 |  |
| Cl 55 | 5.58 | −155.804 | −152.271 | −3.532 |  |
| Cl 56 | 5.86 | −155.954 | −152.519 | −3.435 |  |
| Cl 59 | 6.46 | −155.600 | −152.098 | −3.502 |  |
| In 79 | 6.47 | −86.326 | −82.979 | −3.347 |  |
| Cl 57 | 6.53 | −155.889 | −152.268 | −3.621 |  |
| In 80 | 6.53 | −86.469 | −82.979 | −3.490 |  |
| Cl 58 | 6.62 | −156.035 | −152.263 | −3.771 |  |
| Cl 62 | 7.48 | −155.614 | −152.271 | −3.343 |  |
| Cl 63 | 7.56 | −155.732 | −152.262 | −3.469 |  |
| Cl 64 | 7.66 | −156.016 | −152.519 | −3.497 |  |
| Cl 60 | 7.74 | −154.871 | −152.262 | −2.609 |  |
| Cl 61 | 7.80 | −154.737 | −152.261 | −2.476 |  |

The 31 inner atoms' mean shift is −3.606 eV, with a scatter of 0.051 about a slope that, if it went on, would drop 0.00 eV from the middle to a side.

So the crystal's valence top lies at 0.038 + (−3.606) = −3.568 eV on the slab's zero. The ionisation energy is 4.205 − (−3.568) = 7.773 eV, as the mean of 7.77 below and 7.77 above. The electron affinity is that less the gap, 7.773 − 3.336 = 4.437 eV.

At each point of the relaxation the driver returned the mean vacuum level and the held cores' mean potential, in eV.

| Point | Vacuum | Cores | Difference |
| --- | --- | --- | --- |
| 1 | 4.215 | −136.342 | 140.557 |
| 2 | 4.205 | −136.329 | 140.534 |

For both energies the error in eV is 0.051 for the inner cores' scatter, 0.003 for the field inside, 0.023 for the last step of the relaxation and 0.000 for the mesh, which combine as √(0.051² + 0.003² + 0.023² + 0.000²) = 0.056, with the mesh's taken from (100). The slab's highest filled level lies 0.11 eV above the crystal's valence top. Within the atoms' spheres it is 74% Cl p, 21% Te s and 4% Te p, with 30% on the 33% of the atoms that lie within 2.5 Å of the outermost. The slab's lowest empty level lies 0.16 eV above the crystal's conduction bottom. Within the atoms' spheres it is 36% Te p, 29% Cl p and 25% In s, with 13% on the 33% of the atoms that lie within 2.5 Å of the outermost.

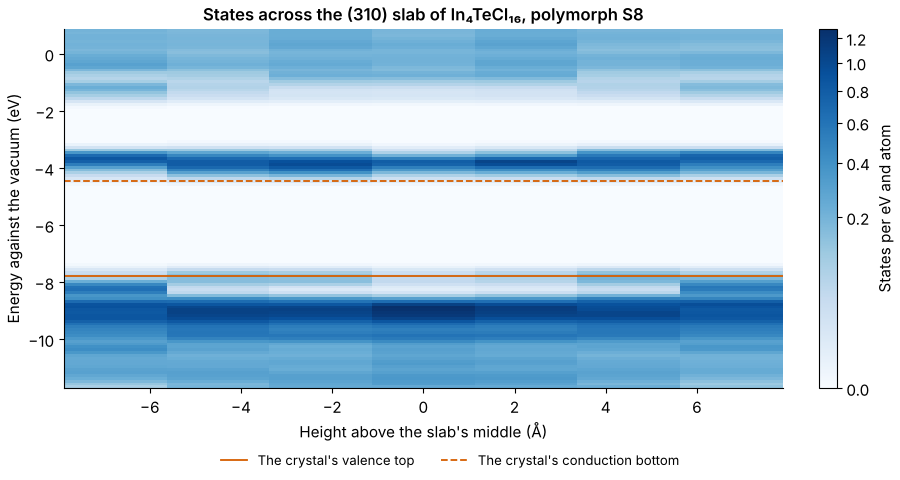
The density of states in slices across the (310) slab in r²SCAN+rVV10, counting only what lies within the atoms' spheres, with each atom shared between its two nearest slices. It comes from a 3×1×1 mesh with each level broadened by a Gaussian of 0.1 eV, so edges are blurred and a wide band can show false dips. The colour scale is stretched at its low end, so that faint states show.

These are the states per eV and atom near the edges, by slices of height in Å. Energies are in eV from the crystal's valence top.

| Energy | −7.9 to −5.6 | −5.6 to −3.4 | −3.4 to −1.1 | −1.1 to 1.1 | 1.1 to 3.4 | 3.4 to 5.6 | 5.6 to 7.9 |
| --- | --- | --- | --- | --- | --- | --- | --- |
| −2.49 | 0.401 | 0.279 | 0.230 | 0.288 | 0.255 | 0.279 | 0.361 |
| −2.29 | 0.301 | 0.364 | 0.380 | 0.436 | 0.383 | 0.334 | 0.295 |
| −2.09 | 0.423 | 0.583 | 0.576 | 0.602 | 0.586 | 0.565 | 0.459 |
| −1.89 | 0.485 | 0.585 | 0.500 | 0.523 | 0.507 | 0.576 | 0.525 |
| −1.69 | 0.624 | 0.704 | 0.617 | 0.683 | 0.603 | 0.652 | 0.630 |
| −1.49 | 0.868 | 0.976 | 0.927 | 1.059 | 0.936 | 0.948 | 0.840 |
| −1.29 | 0.830 | 1.071 | 1.052 | 1.208 | 1.098 | 1.043 | 0.856 |
| −1.09 | 0.917 | 1.015 | 1.047 | 1.284 | 1.130 | 0.952 | 0.898 |
| −0.89 | 0.678 | 0.667 | 0.609 | 0.658 | 0.638 | 0.753 | 0.775 |
| −0.69 | 0.369 | 0.166 | 0.129 | 0.093 | 0.138 | 0.210 | 0.345 |
| −0.49 | 0.640 | 0.034 | 0.010 | 0.005 | 0.010 | 0.035 | 0.549 |
| −0.29 | 0.457 | 0.098 | 0.082 | 0.026 | 0.033 | 0.097 | 0.460 |
| −0.09 | 0.081 | 0.159 | 0.147 | 0.046 | 0.078 | 0.205 | 0.181 |
| 0.11 | 0.033 | 0.112 | 0.090 | 0.031 | 0.061 | 0.138 | 0.075 |
| 0.31 | 0.002 | 0.007 | 0.005 | 0.002 | 0.004 | 0.009 | 0.005 |
| 0.51 | 0.000 | 0.000 | 0.000 | 0.000 | 0.000 | 0.000 | 0.000 |
| 0.71 | 0.000 | 0.000 | 0.000 | 0.000 | 0.000 | 0.000 | 0.000 |
| 0.91 | 0.000 | 0.000 | 0.000 | 0.000 | 0.000 | 0.000 | 0.000 |
| 1.91 | 0.000 | 0.000 | 0.000 | 0.000 | 0.000 | 0.000 | 0.000 |
| 2.11 | 0.000 | 0.000 | 0.000 | 0.000 | 0.000 | 0.000 | 0.000 |
| 2.31 | 0.000 | 0.000 | 0.000 | 0.000 | 0.000 | 0.000 | 0.000 |
| 2.51 | 0.000 | 0.000 | 0.000 | 0.000 | 0.000 | 0.000 | 0.000 |
| 2.71 | 0.000 | 0.000 | 0.000 | 0.000 | 0.000 | 0.000 | 0.000 |
| 2.91 | 0.000 | 0.000 | 0.000 | 0.000 | 0.000 | 0.000 | 0.000 |
| 3.11 | 0.000 | 0.000 | 0.000 | 0.000 | 0.000 | 0.000 | 0.000 |
| 3.31 | 0.003 | 0.010 | 0.012 | 0.005 | 0.006 | 0.008 | 0.004 |
| 3.51 | 0.039 | 0.148 | 0.190 | 0.079 | 0.106 | 0.152 | 0.086 |
| 3.71 | 0.165 | 0.499 | 0.641 | 0.345 | 0.417 | 0.500 | 0.305 |
| 3.91 | 0.532 | 0.808 | 0.961 | 0.738 | 0.960 | 0.798 | 0.531 |
| 4.11 | 0.858 | 0.679 | 0.647 | 0.504 | 0.692 | 0.718 | 0.782 |
| 4.31 | 0.362 | 0.274 | 0.226 | 0.077 | 0.142 | 0.375 | 0.477 |
| 4.51 | 0.020 | 0.024 | 0.021 | 0.005 | 0.011 | 0.033 | 0.031 |
| 4.71 | 0.000 | 0.000 | 0.000 | 0.000 | 0.000 | 0.000 | 0.000 |
| 4.91 | 0.000 | 0.000 | 0.000 | 0.000 | 0.000 | 0.000 | 0.000 |
| 5.11 | 0.000 | 0.000 | 0.000 | 0.000 | 0.000 | 0.000 | 0.000 |
| 5.31 | 0.000 | 0.000 | 0.000 | 0.000 | 0.000 | 0.000 | 0.000 |
| 5.51 | 0.000 | 0.000 | 0.000 | 0.000 | 0.000 | 0.000 | 0.000 |
| 5.71 | 0.000 | 0.000 | 0.000 | 0.000 | 0.000 | 0.000 | 0.000 |

### The (1 1 −1) face

The slab has 84 atoms in 2 repeats of the crystal, and as cut is 13.4 Å thick. No thicker one was run in DFT.

This is VASP's electrostatic energy of an electron, averaged over planes, on the slab's own zero. Each pair is a height above the slab's middle in Å and the energy in eV.

```
−13.39 3.307; −12.89 3.307; −12.39 3.307; −11.89 3.308; −11.39 3.308; −10.89 3.308; −10.39 3.308; −9.89 3.308; −9.39 3.307; −8.89 3.303; −8.39 3.279; −7.89 3.133; −7.39 2.302; −6.89 1.577; −6.39 2.297; −5.89 1.171; −5.39 0.193; −4.89 −1.573; −4.39 −2.726; −3.89 −2.931; −3.39 −6.935; −2.89 −6.542; −2.39 −5.231; −1.89 −6.077; −1.39 −5.285; −0.89 −4.336; −0.39 −3.803; 0.11 −3.949; 0.61 −4.439; 1.11 −4.119; 1.61 −3.362; 2.11 −6.269; 2.61 −6.379; 3.11 −4.935; 3.61 −6.492; 4.11 −3.155; 4.61 −1.331; 5.11 −2.751; 5.61 −0.533; 6.11 0.522; 6.61 1.364; 7.11 2.328; 7.61 2.956; 8.11 3.075; 8.61 3.096; 9.11 3.100; 9.61 3.101; 10.11 3.101; 10.61 3.101; 11.11 3.101; 11.61 3.101; 12.11 3.101; 12.61 3.101; 13.11 3.101; 13.61 3.102
```

The vacuum level, read 1.5 Å from the cell's edge, is 3.307 eV below the slab and 3.101 above it. It changes by 0.001 eV over the next 0.7 Å inward.

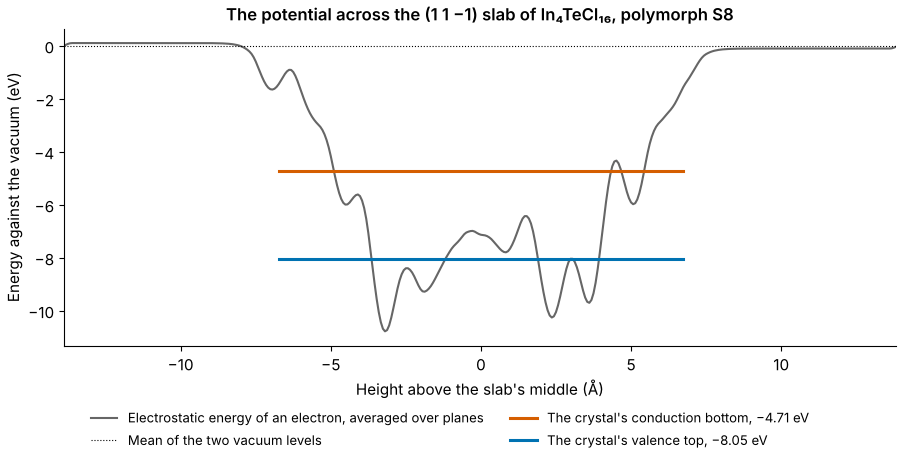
The potential across the (1 1 −1) slab in r²SCAN+rVV10, with the crystal's band edges placed on it. The step at the cell's edge is the dipole correction.

VASP printed the potential at each atom's core, and the levels at the k-points of the slab's highest filled one and its lowest empty one:

```
 average (electrostatic) potential at core
       1-156.0126       2-155.9911       3-156.0274       4-156.0378       5-156.9253
       6-156.9582       7-156.9943       8-156.9609       9-156.4888      10-156.9571
      11-156.9285      12-156.9988      13-156.9787      14-157.3073      15-157.2706
      16-157.2681      17-157.2442      18-157.3106      19-157.2848      20-156.8907
      21-157.2850      22-157.2521      23-157.2915      24-157.2776      25-157.1878
      26-157.2226      27-157.1376      28-157.1860      29-156.6844      30-157.2817
      31-157.5672      32-157.0890      33-157.1083      34-157.1144      35-157.1172
      36-157.2858      37-157.2880      38-157.2550      39-157.3255      40-156.8163
      41-156.8151      42-157.2669      43-157.3022      44-157.3259      45-157.3095
      46-157.0591      47-157.0770      48-157.0494      49-157.0586      50-157.6307
      51-156.9942      52-156.4708      53-157.0114      54-157.0145      55-156.9668
      56-156.9589      57-156.0419      58-156.0868      59-156.8496      60-157.2723
      61-157.2318      62-156.0579      63-156.0583      64-156.8495      65 -87.6584
      66 -87.6331      67 -87.6811      68 -87.6714      69 -87.8370      70 -87.8645
      71 -87.7896      72 -87.7874      73 -87.8649      74 -87.8929      75 -87.8039
      76 -87.8087      77 -87.7278      78 -87.7581      79 -87.7048      80 -87.7004
      81-105.2264      82-105.1885      83-105.1261      84-105.2949

 k-point     2 :       0.5000    0.0000    0.0000
  band No.  band energies     occupation 
    338      -4.9801      2.00000
    339      -4.8613      2.00000
    340      -4.7399      2.00000
    341      -1.6910      0.00000
    342      -1.5300      0.00000
    343      -1.2569      0.00000

 k-point     1 :       0.0000    0.0000    0.0000
  band No.  band energies     occupation 
    338      -4.9811      2.00000
    339      -4.8610      2.00000
    340      -4.7452      2.00000
    341      -1.6925      0.00000
    342      -1.5323      0.00000
    343      -1.2672      0.00000
```

The potential at each atom's core, in eV, is compared with that at the same site of the crystal. The atoms marked as inner give the shift between the two zeros, and the others show how far the face's influence reaches.

| Atom | Height (Å) | In the slab | In the crystal | Shift | Inner |
| --- | --- | --- | --- | --- | --- |
| Cl 1 | −7.04 | −156.013 | −152.252 | −3.761 |  |
| Cl 2 | −6.94 | −155.991 | −152.268 | −3.723 |  |
| Cl 3 | −5.69 | −156.027 | −152.263 | −3.764 |  |
| Cl 4 | −5.64 | −156.038 | −152.256 | −3.782 |  |
| In 65 | −4.75 | −87.658 | −82.972 | −4.686 |  |
| Cl 6 | −4.69 | −156.958 | −152.266 | −4.692 |  |
| Cl 5 | −4.69 | −156.925 | −152.261 | −4.664 |  |
| In 66 | −4.67 | −87.633 | −82.979 | −4.654 |  |
| Cl 7 | −4.46 | −156.994 | −152.256 | −4.738 |  |
| Cl 8 | −4.37 | −156.961 | −152.263 | −4.698 |  |
| Cl 9 | −3.70 | −156.489 | −152.098 | −4.391 |  |
| Cl 10 | −3.41 | −156.957 | −152.261 | −4.696 |  |
| In 67 | −3.41 | −87.681 | −82.979 | −4.702 |  |
| Cl 11 | −3.39 | −156.929 | −152.266 | −4.663 |  |
| In 68 | −3.38 | −87.671 | −82.972 | −4.699 |  |
| Cl 14 | −3.29 | −157.307 | −152.268 | −5.039 |  |
| Cl 15 | −3.22 | −157.271 | −152.271 | −5.000 |  |
| Cl 12 | −3.20 | −156.999 | −152.268 | −4.731 |  |
| Cl 13 | −3.15 | −156.979 | −152.252 | −4.727 |  |
| Cl 16 | −2.95 | −157.268 | −152.266 | −5.002 |  |
| In 69 | −2.89 | −87.837 | −82.973 | −4.864 |  |
| In 70 | −2.86 | −87.865 | −82.984 | −4.880 |  |
| Cl 17 | −2.82 | −157.244 | −152.261 | −4.983 | yes |
| Cl 18 | −2.31 | −157.311 | −152.504 | −4.807 | yes |
| Cl 19 | −2.27 | −157.285 | −152.519 | −4.766 | yes |
| Te 81 | −2.08 | −105.226 | −100.446 | −4.780 | yes |
| Cl 20 | −2.05 | −156.891 | −152.088 | −4.803 | yes |
| Cl 21 | −1.86 | −157.285 | −152.262 | −5.023 | yes |
| Cl 22 | −1.78 | −157.252 | −152.240 | −5.012 | yes |
| In 71 | −1.62 | −87.790 | −82.984 | −4.805 | yes |
| In 72 | −1.58 | −87.787 | −82.973 | −4.815 | yes |
| Cl 23 | −1.58 | −157.292 | −152.262 | −5.030 | yes |
| Cl 24 | −1.57 | −157.278 | −152.266 | −5.012 | yes |
| Cl 25 | −1.18 | −157.188 | −152.252 | −4.936 | yes |
| Cl 26 | −1.15 | −157.223 | −152.268 | −4.954 | yes |
| Cl 27 | −0.91 | −157.138 | −152.240 | −4.897 | yes |
| Cl 28 | −0.87 | −157.186 | −152.262 | −4.924 | yes |
| Cl 29 | −0.54 | −156.684 | −152.098 | −4.586 | yes |
| Te 82 | −0.52 | −105.189 | −100.415 | −4.773 | yes |
| Cl 30 | −0.32 | −157.282 | −152.504 | −4.778 | yes |
| Cl 31 | −0.29 | −157.567 | −152.519 | −5.048 | yes |
| Cl 32 | 0.09 | −157.089 | −152.263 | −4.826 | yes |
| Cl 33 | 0.12 | −157.108 | −152.256 | −4.852 | yes |
| Cl 34 | 0.36 | −157.114 | −152.271 | −4.843 | yes |
| Cl 35 | 0.40 | −157.117 | −152.268 | −4.849 | yes |
| Cl 36 | 0.78 | −157.286 | −152.261 | −5.024 | yes |
| In 73 | 0.80 | −87.865 | −82.972 | −4.893 | yes |
| Cl 37 | 0.81 | −157.288 | −152.266 | −5.022 | yes |
| In 74 | 0.83 | −87.893 | −82.979 | −4.914 | yes |
| Cl 38 | 1.02 | −157.255 | −152.256 | −4.999 | yes |
| Cl 39 | 1.08 | −157.326 | −152.263 | −5.062 | yes |
| Cl 40 | 1.18 | −156.816 | −152.088 | −4.728 | yes |
| Cl 41 | 1.75 | −156.815 | −152.098 | −4.717 | yes |
| Cl 42 | 2.06 | −157.267 | −152.261 | −5.006 | yes |
| Cl 43 | 2.06 | −157.302 | −152.266 | −5.036 | yes |
| In 75 | 2.07 | −87.804 | −82.979 | −4.825 | yes |
| In 76 | 2.10 | −87.809 | −82.972 | −4.837 | yes |
| Cl 44 | 2.28 | −157.326 | −152.268 | −5.058 | yes |
| Cl 45 | 2.33 | −157.310 | −152.252 | −5.058 | yes |
| Cl 46 | 2.41 | −157.059 | −152.268 | −4.791 | yes |
| Cl 47 | 2.46 | −157.077 | −152.271 | −4.806 | yes |
| In 77 | 2.65 | −87.728 | −82.973 | −4.755 | yes |
| Cl 48 | 2.66 | −157.049 | −152.266 | −4.784 | yes |
| In 78 | 2.68 | −87.758 | −82.984 | −4.774 | yes |
| Cl 49 | 2.71 | −157.059 | −152.261 | −4.798 | yes |
| Cl 50 | 3.45 | −157.631 | −152.504 | −5.127 |  |
| Cl 51 | 3.45 | −156.994 | −152.519 | −4.475 |  |
| Te 83 | 3.49 | −105.126 | −100.446 | −4.680 |  |
| Cl 52 | 3.54 | −156.471 | −152.088 | −4.383 |  |
| Cl 53 | 3.62 | −157.011 | −152.262 | −4.749 |  |
| Cl 54 | 3.72 | −157.014 | −152.240 | −4.774 |  |
| In 79 | 3.86 | −87.705 | −82.984 | −4.721 |  |
| Cl 56 | 3.87 | −156.959 | −152.266 | −4.693 |  |
| Cl 55 | 3.87 | −156.967 | −152.262 | −4.705 |  |
| In 80 | 3.89 | −87.700 | −82.973 | −4.728 |  |
| Cl 57 | 4.94 | −156.042 | −152.240 | −3.802 |  |
| Cl 58 | 4.97 | −156.087 | −152.262 | −3.825 |  |
| Cl 59 | 5.12 | −156.850 | −152.098 | −4.752 |  |
| Cl 60 | 5.22 | −157.272 | −152.504 | −4.768 |  |
| Cl 61 | 5.24 | −157.232 | −152.519 | −4.713 |  |
| Te 84 | 5.28 | −105.295 | −100.415 | −4.879 |  |
| Cl 62 | 6.13 | −156.058 | −152.271 | −3.787 |  |
| Cl 63 | 6.17 | −156.058 | −152.268 | −3.790 |  |
| Cl 64 | 6.79 | −156.850 | −152.088 | −4.761 |  |

The 43 inner atoms' mean shift is −4.883 eV, with a scatter of 0.117 about a slope that, if it went on, would drop 0.03 eV from the middle to a side.

So the crystal's valence top lies at 0.038 + (−4.883) = −4.845 eV on the slab's zero. The ionisation energy is 3.204 − (−4.845) = 8.049 eV, as the mean of 8.15 below and 7.95 above. The electron affinity is that less the gap, 8.049 − 3.336 = 4.713 eV.

At each point of the relaxation the driver returned the mean vacuum level and the held cores' mean potential, in eV.

| Point | Vacuum | Cores | Difference |
| --- | --- | --- | --- |
| 1 | 3.213 | −141.870 | 145.083 |
| 2 | 3.204 | −141.852 | 145.056 |

For both energies the error in eV is 0.117 for the inner cores' scatter, 0.026 for the field inside, 0.027 for the last step of the relaxation and 0.000 for the mesh, which combine as √(0.117² + 0.026² + 0.027² + 0.000²) = 0.123, with the mesh's taken from (100). The slab's highest filled level lies 0.11 eV above the crystal's valence top. Within the atoms' spheres it is 74% Cl p, 21% Te s and 4% Te p, with 11% on the 20% of the atoms that lie within 2.5 Å of the outermost. The slab's lowest empty level lies 0.18 eV below the crystal's conduction bottom. Within the atoms' spheres it is 54% Te p, 35% Cl p and 4% Te s, with under 1% on the 20% of the atoms that lie within 2.5 Å of the outermost.

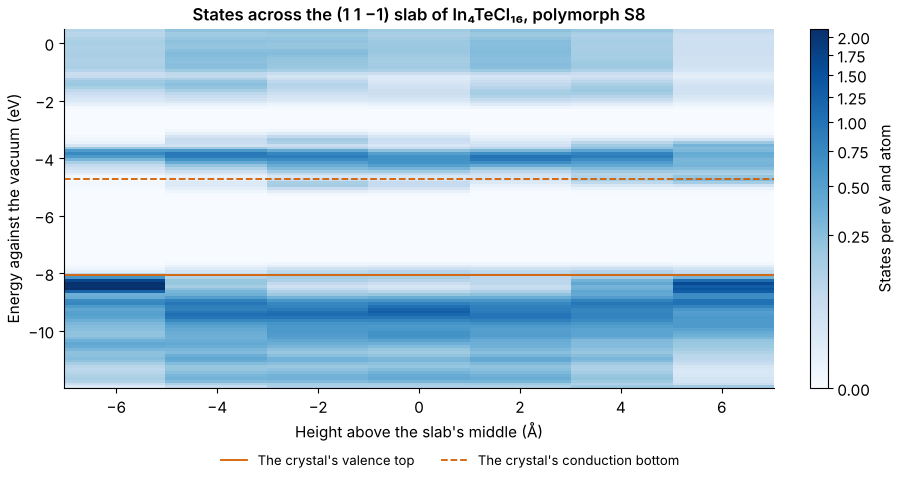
The density of states in slices across the (1 1 −1) slab in r²SCAN+rVV10, counting only what lies within the atoms' spheres, with each atom shared between its two nearest slices. It comes from a 2×1×1 mesh with each level broadened by a Gaussian of 0.1 eV, so edges are blurred and a wide band can show false dips. The colour scale is stretched at its low end, so that faint states show.

These are the states per eV and atom near the edges, by slices of height in Å. Energies are in eV from the crystal's valence top.

| Energy | −7.0 to −5.0 | −5.0 to −3.0 | −3.0 to −1.0 | −1.0 to 1.0 | 1.0 to 3.0 | 3.0 to 5.0 | 5.0 to 7.0 |
| --- | --- | --- | --- | --- | --- | --- | --- |
| −2.49 | 0.404 | 0.380 | 0.316 | 0.276 | 0.358 | 0.278 | 0.186 |
| −2.29 | 0.367 | 0.384 | 0.429 | 0.482 | 0.391 | 0.285 | 0.217 |
| −2.09 | 0.228 | 0.366 | 0.538 | 0.648 | 0.531 | 0.477 | 0.359 |
| −1.89 | 0.252 | 0.415 | 0.577 | 0.588 | 0.515 | 0.469 | 0.479 |
| −1.69 | 0.298 | 0.557 | 0.617 | 0.627 | 0.659 | 0.599 | 0.559 |
| −1.49 | 0.453 | 0.971 | 0.972 | 0.979 | 0.992 | 0.806 | 0.577 |
| −1.29 | 0.492 | 0.963 | 1.043 | 1.282 | 0.911 | 0.778 | 0.515 |
| −1.09 | 0.557 | 0.856 | 0.808 | 1.039 | 0.853 | 0.884 | 0.815 |
| −0.89 | 0.721 | 0.836 | 0.597 | 0.612 | 0.604 | 0.820 | 1.027 |
| −0.69 | 0.366 | 0.358 | 0.188 | 0.206 | 0.237 | 0.413 | 0.711 |
| −0.49 | 2.118 | 0.232 | 0.069 | 0.037 | 0.071 | 0.348 | 1.435 |
| −0.29 | 2.081 | 0.205 | 0.073 | 0.054 | 0.092 | 0.443 | 1.604 |
| −0.09 | 0.603 | 0.117 | 0.148 | 0.135 | 0.087 | 0.172 | 0.329 |
| 0.11 | 0.007 | 0.030 | 0.084 | 0.102 | 0.085 | 0.111 | 0.064 |
| 0.31 | 0.000 | 0.002 | 0.007 | 0.009 | 0.007 | 0.009 | 0.006 |
| 0.51 | 0.000 | 0.000 | 0.000 | 0.000 | 0.000 | 0.000 | 0.000 |
| 0.71 | 0.000 | 0.000 | 0.000 | 0.000 | 0.000 | 0.000 | 0.000 |
| 0.91 | 0.000 | 0.000 | 0.000 | 0.000 | 0.000 | 0.000 | 0.000 |
| 1.91 | 0.000 | 0.000 | 0.000 | 0.000 | 0.000 | 0.000 | 0.000 |
| 2.11 | 0.000 | 0.000 | 0.000 | 0.000 | 0.000 | 0.000 | 0.000 |
| 2.31 | 0.000 | 0.000 | 0.000 | 0.000 | 0.000 | 0.000 | 0.000 |
| 2.51 | 0.000 | 0.000 | 0.000 | 0.000 | 0.000 | 0.000 | 0.000 |
| 2.71 | 0.000 | 0.000 | 0.000 | 0.000 | 0.000 | 0.000 | 0.000 |
| 2.91 | 0.000 | 0.001 | 0.008 | 0.003 | 0.000 | 0.000 | 0.000 |
| 3.11 | 0.000 | 0.015 | 0.149 | 0.068 | 0.004 | 0.019 | 0.033 |
| 3.31 | 0.000 | 0.006 | 0.055 | 0.027 | 0.025 | 0.148 | 0.285 |
| 3.51 | 0.004 | 0.017 | 0.072 | 0.076 | 0.043 | 0.109 | 0.124 |
| 3.71 | 0.039 | 0.116 | 0.280 | 0.326 | 0.200 | 0.281 | 0.261 |
| 3.91 | 0.146 | 0.391 | 0.529 | 0.631 | 0.690 | 0.543 | 0.319 |
| 4.11 | 0.571 | 0.907 | 0.879 | 0.651 | 0.998 | 0.895 | 0.378 |
| 4.31 | 0.552 | 0.575 | 0.405 | 0.235 | 0.304 | 0.474 | 0.298 |
| 4.51 | 0.027 | 0.039 | 0.051 | 0.021 | 0.041 | 0.172 | 0.332 |
| 4.71 | 0.001 | 0.062 | 0.165 | 0.052 | 0.008 | 0.022 | 0.041 |
| 4.91 | 0.000 | 0.005 | 0.013 | 0.004 | 0.000 | 0.000 | 0.000 |
| 5.11 | 0.000 | 0.000 | 0.000 | 0.000 | 0.000 | 0.000 | 0.000 |
| 5.31 | 0.000 | 0.000 | 0.000 | 0.000 | 0.000 | 0.000 | 0.000 |
| 5.51 | 0.000 | 0.000 | 0.000 | 0.000 | 0.000 | 0.000 | 0.000 |
| 5.71 | 0.000 | 0.000 | 0.000 | 0.000 | 0.000 | 0.000 | 0.000 |

### The hybrid's correction

A semilocal functional usually puts a crystal's filled levels too high and its gap too narrow. The effect of the hybrid HSE06 is found on a thin slab of 42 atoms cut on (100) and relaxed in PET-MAD, and on the crystal. Each is run in both functionals at one geometry, cutoff (500 eV) and mesh, so that those errors cancel. The slab gives the move of the valence top against the vacuum, and the crystal the change of the gap.

The thin slab in r²SCAN+rVV10, with its cycles, its levels at the two edges and its planar average:

```
       N       E                     dE             d eps       ncg     rms          rms(c)
DAV:   1    -0.464306077121E+03   -0.46431E+03   -0.84853E+00  1200   0.130E+01    0.544E+00
DAV:   2    -0.464326195007E+03   -0.20118E-01   -0.60175E-01  1680   0.524E+00    0.666E+00
DAV:   3    -0.464328859606E+03   -0.26646E-02   -0.35336E-02  1605   0.193E+00    0.755E+00
DAV:   4    -0.464319256139E+03    0.96035E-02   -0.14749E-01  1365   0.261E+00    0.198E+00
DAV:   5    -0.464323713084E+03   -0.44569E-02   -0.38562E-02  1575   0.140E+00    0.126E+00
DAV:   6    -0.464323831745E+03   -0.11866E-03   -0.30762E-03  1665   0.546E-01    0.126E+00
DAV:   7    -0.464323559202E+03    0.27254E-03   -0.22266E-04  1485   0.131E-01    0.115E+00
DAV:   8    -0.464323997522E+03   -0.43832E-03   -0.15578E-02  1620   0.537E-01    0.979E-01
DAV:   9    -0.464323607886E+03    0.38964E-03   -0.38106E-03  1545   0.376E-01    0.763E-01
DAV:  10    -0.464323673517E+03   -0.65631E-04   -0.24861E-04  1380   0.122E-01    0.813E-01
DAV:  11    -0.464323214034E+03    0.45948E-03   -0.21594E-04  1230   0.114E-01    0.652E-01
DAV:  12    -0.464322480517E+03    0.73352E-03   -0.24939E-03  1605   0.312E-01    0.135E-01
DAV:  13    -0.464322576926E+03   -0.96409E-04   -0.92067E-04  1560   0.158E-01    0.112E-01
DAV:  14    -0.464322553961E+03    0.22965E-04   -0.15199E-05   690   0.494E-02    0.801E-02
DAV:  15    -0.464322520433E+03    0.33528E-04   -0.25807E-04  1290   0.980E-02    0.973E-02
DAV:  16    -0.464322395439E+03    0.12499E-03   -0.17946E-05   675   0.107E-01    0.242E-02
DAV:  17    -0.464322407282E+03   -0.11843E-04   -0.13320E-04  1080   0.746E-02    0.266E-02
DAV:  18    -0.464322418211E+03   -0.10929E-04   -0.97279E-06   600   0.614E-02
   1 F= -.46432242E+03 E0= -.46432242E+03  d E =-.120638E-15

 k-point     1 :       0.0000    0.0000    0.0000
  band No.  band energies     occupation 
    168      -3.8032      2.00000
    169      -3.2308      2.00000
    170      -2.9669      2.00000
    171       0.4115      0.00000
    172       0.6758      0.00000
    173       0.7353      0.00000

−14.00 4.635; −13.50 4.635; −13.00 4.636; −12.50 4.637; −12.00 4.638; −11.50 4.639; −11.00 4.641; −10.50 4.642; −10.00 4.641; −9.50 4.625; −9.00 4.531; −8.50 3.970; −8.00 0.921; −7.50 −10.767; −7.00 −9.208; −6.50 −3.648; −6.00 −6.316; −5.50 −5.131; −5.00 −4.409; −4.50 −12.663; −4.00 −4.608; −3.50 2.980; −3.00 4.242; −2.50 3.866; −2.00 0.484; −1.50 −6.621; −1.00 −2.513; −0.50 −1.894; 0.00 −3.612; 0.50 −1.886; 1.00 −2.532; 1.50 −6.613; 2.00 0.508; 2.50 3.870; 3.00 4.242; 3.50 2.970; 4.00 −4.652; 4.50 −12.652; 5.00 −4.390; 5.50 −5.141; 6.00 −6.311; 6.50 −3.642; 7.00 −9.239; 7.50 −10.741; 8.00 0.939; 8.50 3.973; 9.00 4.532; 9.50 4.626; 10.00 4.641; 10.50 4.642; 11.00 4.641; 11.50 4.639; 12.00 4.638; 12.50 4.637; 13.00 4.636; 13.50 4.635; 14.00 4.635
```

The crystal in r²SCAN+rVV10:

```
       N       E                     dE             d eps       ncg     rms          rms(c)
DAV:   1    -0.465344804388E+03   -0.46534E+03   -0.83306E+00  2460   0.130E+01    0.539E+00
DAV:   2    -0.465339303244E+03    0.55011E-02   -0.49418E-01  3180   0.686E+00    0.635E+00
DAV:   3    -0.465345632402E+03   -0.63292E-02   -0.46800E-02  3360   0.175E+00    0.707E+00
DAV:   4    -0.465340268498E+03    0.53639E-02   -0.84607E-02  3135   0.215E+00    0.218E+00
DAV:   5    -0.465343181776E+03   -0.29133E-02   -0.26898E-02  3030   0.116E+00    0.169E+00
DAV:   6    -0.465343272925E+03   -0.91149E-04   -0.21286E-03  3360   0.290E-01    0.170E+00
DAV:   7    -0.465343249908E+03    0.23017E-04   -0.21039E-04  2880   0.122E-01    0.172E+00
DAV:   8    -0.465343647225E+03   -0.39732E-03   -0.12668E-04  2010   0.175E-01    0.191E+00
DAV:   9    -0.465368677124E+03   -0.25030E-01   -0.72632E-02  3135   0.215E+00    0.649E+00
DAV:  10    -0.465349883954E+03    0.18793E-01   -0.24662E-02  2985   0.164E+00    0.354E+00
DAV:  11    -0.465342818029E+03    0.70659E-02   -0.25744E-02  3135   0.930E-01    0.151E+00
DAV:  12    -0.465342056972E+03    0.76106E-03   -0.82699E-03  3225   0.663E-01    0.484E-01
DAV:  13    -0.465343166444E+03   -0.11095E-02   -0.83476E-03  3120   0.799E-01    0.127E+00
DAV:  14    -0.465343608630E+03   -0.44219E-03   -0.29011E-03  3255   0.287E-01    0.136E+00
DAV:  15    -0.465343511588E+03    0.97041E-04   -0.15774E-04  2445   0.114E-01    0.132E+00
DAV:  16    -0.465343536279E+03   -0.24690E-04   -0.83000E-06  1245   0.472E-02    0.132E+00
DAV:  17    -0.465342857757E+03    0.67852E-03   -0.18195E-04  2235   0.312E-01    0.833E-01
DAV:  18    -0.465342081038E+03    0.77672E-03   -0.43251E-03  3090   0.422E-01    0.282E-01
DAV:  19    -0.465342234909E+03   -0.15387E-03   -0.93719E-04  2910   0.219E-01    0.269E-01
DAV:  20    -0.465342220730E+03    0.14179E-04   -0.16677E-05  1200   0.116E-01    0.182E-01
DAV:  21    -0.465342237556E+03   -0.16826E-04   -0.53271E-04  2700   0.868E-02    0.273E-01
DAV:  22    -0.465342253813E+03   -0.16257E-04   -0.17625E-05  1275   0.642E-02    0.297E-01
DAV:  23    -0.465342224533E+03    0.29280E-04   -0.15485E-05  1170   0.120E-01    0.831E-02
DAV:  24    -0.465342231286E+03   -0.67525E-05   -0.14780E-04  2040   0.548E-02    0.291E-02
DAV:  25    -0.465342231190E+03    0.95515E-07   -0.85813E-06  1200   0.573E-02
   1 F= -.46534223E+03 E0= -.46534223E+03  d E =-.770148E-11

 k-point     3 :       0.0000    0.5000    0.0000
  band No.  band energies     occupation 
    168      -0.7841      2.00000
    169      -0.2332      2.00000
    170       0.0388      2.00000
    171       3.4331      0.00000
    172       3.6819      0.00000
    173       3.7099      0.00000

 k-point     1 :       0.0000    0.0000    0.0000
  band No.  band energies     occupation 
    168      -0.7720      2.00000
    169      -0.2395      2.00000
    170       0.0209      2.00000
    171       3.4155      0.00000
    172       3.5376      0.00000
    173       3.6474      0.00000
```

The thin slab in HSE06, with its cycles, its levels at the two edges and its planar average:

```
       N       E                     dE             d eps       ncg     rms          rms(c)
DAV:   1    -0.160044845631E+03   -0.16004E+03   -0.93205E-05  1095   0.958E-02    0.269E-02
DAV:   2    -0.160044843539E+03    0.20918E-05   -0.27807E-05  1035   0.426E-02    0.739E-02
DAV:   3    -0.160044847032E+03   -0.34928E-05   -0.26500E-06   630   0.242E-02    0.824E-02
DAV:   4    -0.160044836222E+03    0.10809E-04   -0.36732E-06   645   0.324E-02    0.663E-02
DAV:   5    -0.160044836761E+03   -0.53911E-06   -0.21892E-05   930   0.201E-02
   1 F= -.16004484E+03 E0= -.16004484E+03  d E =-.462258E-12

 k-point     1 :       0.0000    0.0000    0.0000
  band No.  band energies     occupation 
    168      -4.4067      2.00000
    169      -3.6847      2.00000
    170      -3.3918      2.00000
    171       0.6337      0.00000
    172       0.9363      0.00000
    173       0.9532      0.00000

−14.00 4.647; −13.50 4.647; −13.00 4.647; −12.50 4.647; −12.00 4.647; −11.50 4.647; −11.00 4.647; −10.50 4.646; −10.00 4.643; −9.50 4.626; −9.00 4.529; −8.50 3.967; −8.00 0.929; −7.50 −10.748; −7.00 −9.192; −6.50 −3.644; −6.00 −6.314; −5.50 −5.129; −5.00 −4.401; −4.50 −12.652; −4.00 −4.612; −3.50 2.949; −3.00 4.199; −2.50 3.830; −2.00 0.468; −1.50 −6.622; −1.00 −2.516; −0.50 −1.904; 0.00 −3.613; 0.50 −1.896; 1.00 −2.535; 1.50 −6.615; 2.00 0.493; 2.50 3.834; 3.00 4.199; 3.50 2.940; 4.00 −4.655; 4.50 −12.641; 5.00 −4.382; 5.50 −5.139; 6.00 −6.309; 6.50 −3.638; 7.00 −9.223; 7.50 −10.722; 8.00 0.946; 8.50 3.971; 9.00 4.530; 9.50 4.626; 10.00 4.643; 10.50 4.646; 11.00 4.647; 11.50 4.647; 12.00 4.647; 12.50 4.647; 13.00 4.647; 13.50 4.647; 14.00 4.647
```

The crystal in HSE06:

```
       N       E                     dE             d eps       ncg     rms          rms(c)
DAV:   1    -0.159953311968E+03   -0.15995E+03   -0.67200E+00  2952   0.205E+01    0.378E+01
DAV:   2    -0.160090985420E+03   -0.13767E+00   -0.84907E-01  3420   0.510E+00    0.338E+01
DAV:   3    -0.160181093423E+03   -0.90108E-01   -0.84063E-01  2796   0.687E+00    0.252E+01
DAV:   4    -0.160041793030E+03    0.13930E+00   -0.17730E-01  3084   0.496E+00    0.729E+00
DAV:   5    -0.160049213767E+03   -0.74207E-02   -0.24294E-02  3108   0.157E+00    0.892E+00
DAV:   6    -0.160056104137E+03   -0.68904E-02   -0.31413E-03  3420   0.448E-01    0.864E+00
DAV:   7    -0.160035813271E+03    0.20291E-01   -0.33679E-02  2640   0.115E+00    0.110E+01
DAV:   8    -0.160047665951E+03   -0.11853E-01   -0.55840E-02  3048   0.106E+00    0.928E+00
DAV:   9    -0.160045792856E+03    0.18731E-02   -0.10074E-02  3192   0.830E-01    0.765E+00
DAV:  10    -0.160043132939E+03    0.26599E-02   -0.10831E-03  3444   0.264E-01    0.649E+00
DAV:  11    -0.160037575457E+03    0.55575E-02   -0.10190E-02  2868   0.657E-01    0.387E+00
DAV:  12    -0.160038681018E+03   -0.11056E-02   -0.61283E-03  3192   0.403E-01    0.275E+00
DAV:  13    -0.160038704045E+03   -0.23027E-04   -0.73152E-04  3240   0.217E-01    0.293E+00
DAV:  14    -0.160038725041E+03   -0.20996E-04   -0.10844E-04  3132   0.747E-02    0.292E+00
DAV:  15    -0.160038748335E+03   -0.23295E-04   -0.99837E-05  2628   0.778E-02    0.289E+00
DAV:  16    -0.160038708786E+03    0.39549E-04   -0.24483E-05  2064   0.655E-02    0.287E+00
DAV:  17    -0.160039033702E+03   -0.32492E-03   -0.11896E-03  2628   0.219E-01    0.255E+00
DAV:  18    -0.160039311867E+03   -0.27817E-03   -0.79705E-04  3024   0.177E-01    0.165E+00
DAV:  19    -0.160038962611E+03    0.34926E-03   -0.18172E-04  2832   0.112E-01    0.862E-01
DAV:  20    -0.160038554895E+03    0.40772E-03   -0.30449E-04  2772   0.100E-01    0.438E-01
DAV:  21    -0.160038570082E+03   -0.15187E-04   -0.96596E-05  2736   0.889E-02    0.355E-01
DAV:  22    -0.160038600238E+03   -0.30156E-04   -0.87759E-06  1584   0.365E-02    0.274E-01
DAV:  23    -0.160038674293E+03   -0.74055E-04   -0.13149E-05  1512   0.305E-02    0.296E-01
DAV:  24    -0.160038735058E+03   -0.60764E-04   -0.36020E-05  1956   0.347E-02    0.318E-01
DAV:  25    -0.160038710364E+03    0.24693E-04   -0.35401E-06  1152   0.328E-02    0.307E-01
DAV:  26    -0.160038717594E+03   -0.72292E-05   -0.28536E-06  1152   0.189E-02    0.309E-01
DAV:  27    -0.160038716884E+03    0.71005E-06   -0.22165E-06  1152   0.275E-02
   1 F= -.16003872E+03 E0= -.16003872E+03  d E =-.179215E-11

 k-point     3 :       0.0000    0.5000    0.0000
  band No.  band energies     occupation 
    168      -1.3712      2.00000
    169      -0.6757      2.00000
    170      -0.3739      2.00000
    171       3.6771      0.00000
    172       3.9607      0.00000
    173       3.9850      0.00000

 k-point     1 :       0.0000    0.0000    0.0000
  band No.  band energies     occupation 
    168      -1.3562      2.00000
    169      -0.6809      2.00000
    170      -0.3900      2.00000
    171       3.6576      0.00000
    172       3.7759      0.00000
    173       3.9291      0.00000
```

| eV | r²SCAN+rVV10 | HSE06 |
| --- | --- | --- |
| Slab (2×1×1): vacuum level | 4.636 | 4.647 |
| Slab: highest filled level | −2.967 | −3.392 |
| Slab: their difference | 7.603 | 8.039 |
| Crystal (3×2×1): highest filled level | 0.039 | −0.374 |
| Crystal: lowest empty level | 3.416 | 3.658 |
| Crystal: gap on that mesh | 3.377 | 4.032 |

HSE06 changes the ionisation energy by 8.039 − 7.603 = +0.436 eV, and the gap by +0.655 eV, to 3.99. The electron affinity therefore changes by −0.219 eV. These changes are applied to every face, which assumes that the thin slab's levels respond as the crystal's do. As a test, the thin slab's own gap goes from 3.378 to 4.026 eV, a change that differs from the crystal's by 0.007 eV. That is taken as the error of the shift, though it tests the gap and not the valence top alone.

### The alignment

| Face | Ionisation energy, r²SCAN+rVV10 (eV) | Electron affinity (eV) | Ionisation energy, shifted by HSE06 (eV) | Electron affinity (eV) |
| --- | --- | --- | --- | --- |
| (100) | 7.58 | 4.24 | 8.01 | 4.02 |
| (310) | 7.77 | 4.44 | 8.21 | 4.22 |
| (1 1 −1) | 8.05 | 4.71 | 8.48 | 4.49 |

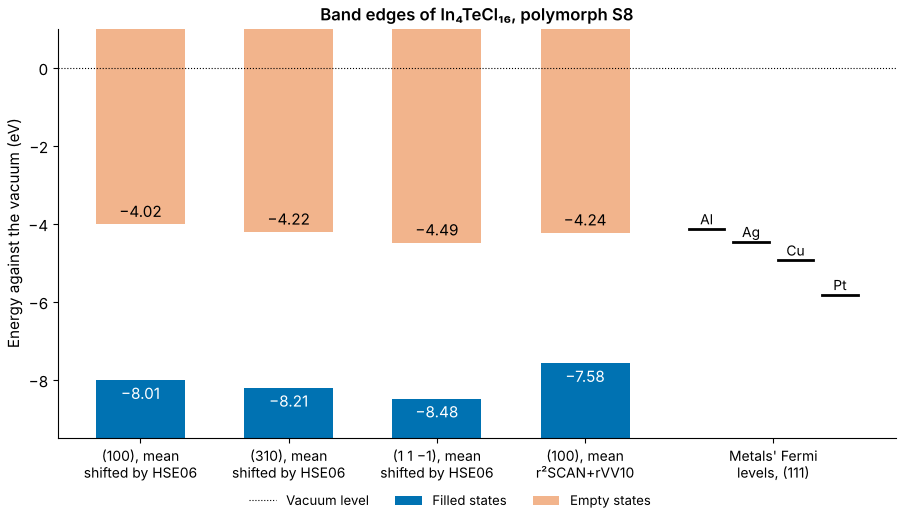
The band edges against the vacuum, face by face, beside the Fermi levels of metals as calculated in r²SCAN+rVV10. A mean is that of a slab's two unlike sides.

In r²SCAN+rVV10 the (100) slab has no state as much as 0.15 eV inside the crystal's gap, on its k-mesh.

By the Schottky–Mott rule a metal of work function Φ has a barrier of Φ less the affinity for electrons, and of the ionisation energy less Φ for holes. A negative barrier means that carriers spill in. Real interfaces have states of their own, which draw the barriers toward a common value. The metals' work functions come from (111) slabs, calculated in r²SCAN+rVV10 by the same method. For each, the Fermi level and the planar average were:

```
Al, 9 layers, 20×20×1 mesh

 E-fermi :   4.0038     XC(G=0):  -7.6679     alpha+bet : -9.9940

−14.64 8.146; −13.14 8.146; −11.64 8.032; −10.14 3.371; −8.64 −3.695; −7.14 −11.490; −5.64 3.044; −4.14 −6.661; −2.64 −9.401; −1.14 3.188; 0.36 −9.142; 1.86 −6.858; 3.36 3.047; 4.86 −11.383; 6.36 −4.547; 7.86 2.814; 9.36 −13.411; 10.86 7.278; 12.36 8.130; 13.86 8.147; 15.36 8.145
```

So Al has 8.146 − (4.004) = 4.14 eV.

```
Ag, 9 layers, 20×20×1 mesh

 E-fermi :   3.0705     XC(G=0):  -8.9833     alpha+bet : -6.3007

−15.12 7.538; −13.62 7.537; −12.12 7.489; −10.62 5.384; −9.12 −10.134; −7.62 −4.396; −6.12 2.654; −4.62 −13.264; −3.12 0.235; −1.62 −0.237; −0.12 −13.071; 1.38 2.918; 2.88 −5.026; 4.38 −9.917; 5.88 3.656; 7.38 −9.875; 8.88 −4.741; 10.38 3.585; 11.88 7.450; 13.38 7.536; 14.88 7.538
```

So Ag has 7.538 − (3.070) = 4.47 eV.

```
Cu, 10 layers, 22×22×1 mesh

 E-fermi :   1.7365     XC(G=0):  -9.4817     alpha+bet : -7.3724

−14.81 6.679; −13.31 6.674; −11.81 6.627; −10.31 4.255; −8.81 −5.879; −7.31 −8.695; −5.81 −1.137; −4.31 0.255; −2.81 −7.567; −1.31 −7.301; 0.19 0.661; 1.69 −1.623; 3.19 −9.003; 4.69 −5.147; 6.19 1.355; 7.69 −3.765; 9.19 −9.046; 10.69 5.743; 12.19 6.656; 13.69 6.675; 15.19 6.680
```

So Cu has 6.679 − (1.736) = 4.94 eV.

```
Pt, 9 layers, 20×20×1 mesh

 E-fermi :   4.3449     XC(G=0): -10.1580     alpha+bet : -9.2344

−14.69 10.172; −13.19 10.170; −11.69 10.127; −10.19 6.765; −8.69 −10.223; −7.19 −10.721; −5.69 3.965; −4.19 −12.144; −2.69 −10.215; −1.19 3.995; 0.31 −12.902; 1.81 −9.117; 3.31 3.831; 4.81 −13.684; 6.31 −8.427; 7.81 4.113; 9.31 −14.334; 10.81 9.616; 12.31 10.164; 13.81 10.171; 15.31 10.172
```

So Pt has 10.172 − (4.345) = 5.83 eV.

The barriers are those on (100), as the mean of its two sides, in the HSE06-shifted levels, whose ionisation energy is 8.01 eV and affinity 4.02 eV. Another face's differ as its edges do.

| Metal | Φ on (111) (eV) | Barrier for electrons (eV) | Barrier for holes (eV) |
| --- | --- | --- | --- |
| Al | 4.14 | 0.12 | 3.87 |
| Ag | 4.47 | 0.45 | 3.54 |
| Cu | 4.94 | 0.92 | 3.07 |
| Pt | 5.83 | 1.81 | 2.18 |



### Result

On (100), the lowest of the faces that give band edges in DFT, the ionisation energy is 8.01 ± 0.02 eV and the electron affinity 4.02 ± 0.02 eV in the HSE06-shifted levels, with a gap of 3.99 eV. These are the means of its two unlike sides. The error in eV is 0.003 for the inner cores' scatter, 0.000 for the field inside, 0.023 for the last step of the relaxation, 0.000 for the mesh and 0.007 for the hybrid's shift, which combine as √(0.003² + 0.000² + 0.023² + 0.000² + 0.007²) = 0.024, and leaves out the functional's own. In r²SCAN+rVV10 they are 7.58 and 4.24 eV, which shows how much the functional matters. In the HSE06-shifted levels they are 8.21 and 4.22 eV on (310) and 8.48 and 4.49 eV on (1 1 −1).

By the Schottky–Mott rule, which ignores the interface's own states, the barrier for electrons from Al is 0.12 eV, and that for holes from Pt is 2.18 eV. Water's redox levels weren't simulated, so nothing is claimed about splitting it.

### Limits

The faces are clean and in vacuum. Water, adsorbates or another termination add dipoles, which would move these levels. Spin–orbit coupling is left out, and would move an edge that lies on a heavy element.

## Adsorption of small molecules on In₄TeCl₁₆, polymorph S8

### Set-up

The slabs are cut from polymorph S8, as DFT relaxed it. Its indices are those of the surface energies.

The adsorption energy is E = E_both − E_slab − E_molecule, which is negative where the molecule binds. It bears on how the crystal takes to air, and on its use as a sensor or a catalyst.

The face is (−1 0 0), on its best cut. It is the upper side of the (100) slab, whose other side differs and isn't searched. It is in a slab of 42 atoms whose surface cell is 6.43 by 11.03 Å at 90.0°, with one molecule in it. The sites are searched in PET-MAD, an open machine-learned potential trained on r²SCAN, with the D3 dispersion correction added. In each try the molecule is turned at random, lowered at a random place until it touches, and relaxed together with 16 of the slab's atoms. Those over 4 Å under the top are held. Water is also started split, as OH and H. A molecule counts as split if its own bonds have changed. After each try the molecule is taken away and the face relaxed again. If that lies over 0.05 eV under the clean face, the molecule has also set off a change of the face, and E_slab is the changed face's energy. A try doesn't count if it gains over 6 eV, if it only swaps an H with the slab, or if the molecule or a piece of it ends over 4.5 Å from the slab.

### The search

PET-MAD returned −145.4435 eV for the clean slab, and the following for the molecules alone.

| Molecule | Energy (eV) | Bonds (Å) |
| --- | --- | --- |
| H₂O | −15.3019 | O–H 0.96, O–H 0.96 |
| CO₂ | −24.7570 | C–O 1.16, C–O 1.16 |
| CO | −16.0395 | O–C 1.13 |
| NH₃ | −20.7768 | N–H 1.01, N–H 1.01, N–H 1.01 |

#### H₂O

The contacts are the shortest distance from each of the molecule's elements to the slab, and name the molecule's atom first. The height is its mean above the face's outermost atom.

| Started | Ended | Energy (eV) | E_slab (eV) | Adsorption energy (eV) | Its bonds (Å) | Closest contacts (Å) | Height (Å) | Face's largest move (Å) | Counts |
| --- | --- | --- | --- | --- | --- | --- | --- | --- | --- |
| split | whole | −160.8988 | −145.4435 | −0.153 | O–H 0.96, O–H 0.96 | H–Cl 2.71, O–Cl 3.54 | 2.44 | 0.07 | yes |
| whole | whole | −160.8921 | −145.4435 | −0.147 | O–H 0.96, O–H 0.96 | H–Cl 2.68, O–Cl 3.46 | 2.48 | 0.08 | yes |
| split | whole | −160.8892 | −145.4435 | −0.144 | O–H 0.96, O–H 0.96 | H–Cl 2.59, O–Cl 3.51 | 2.44 | 0.08 | yes |
| split | whole | −160.8853 | −145.4435 | −0.140 | O–H 0.96, O–H 0.96 | H–Cl 2.68, O–Cl 3.52 | 2.44 | 0.08 | yes |
| whole | whole | −160.8829 | −145.4435 | −0.138 | O–H 0.96, O–H 0.96 | H–Cl 2.93, O–Cl 3.47 | 2.83 | 0.08 | yes |
| split | whole | −160.8819 | −145.4435 | −0.137 | O–H 0.96, O–H 0.96 | H–Cl 2.80, O–Cl 3.64 | 2.77 | 0.06 | yes |
| split | whole | −160.8815 | −145.4435 | −0.136 | O–H 0.96, O–H 0.96 | H–Cl 2.74, O–Cl 3.65 | 2.74 | 0.15 | yes |
| whole | whole | −160.8814 | −145.4435 | −0.136 | O–H 0.96, O–H 0.96 | H–Cl 2.94, O–Cl 3.50 | 2.54 | 0.08 | yes |
| split | whole | −160.8805 | −145.4435 | −0.135 | O–H 0.96, O–H 0.96 | H–Cl 2.64, O–Cl 3.52 | 2.67 | 0.12 | yes, though still falling |
| split | whole | −160.8801 | −145.4435 | −0.135 | O–H 0.96, O–H 0.96 | H–Cl 2.76, O–Cl 3.62 | 2.74 | 0.09 | yes |
| whole | whole | −160.8800 | −145.4435 | −0.135 | O–H 0.96, O–H 0.96 | H–Cl 2.79, O–Cl 3.70 | 2.87 | 0.13 | yes |
| whole | whole | −160.8776 | −145.4435 | −0.132 | O–H 0.96, O–H 0.96 | H–Cl 2.73, O–Cl 3.54 | 2.84 | 0.07 | yes |
| whole | whole | −160.8765 | −145.4435 | −0.131 | O–H 0.96, O–H 0.96 | H–Cl 3.09, O–Cl 3.65 | 2.81 | 0.08 | yes |
| whole | whole | −160.8759 | −145.4435 | −0.130 | O–H 0.96, O–H 0.96 | H–Cl 2.92, O–Cl 3.50 | 2.81 | 0.06 | yes |
| whole | whole | −160.8753 | −145.4435 | −0.130 | O–H 0.96, O–H 0.96 | H–Cl 2.78, O–Cl 3.56 | 2.86 | 0.09 | yes |
| whole | whole | −160.8736 | −145.4435 | −0.128 | O–H 0.96, O–H 0.96 | H–Cl 2.91, O–Cl 3.49 | 2.60 | 0.04 | yes |
| whole | whole | −160.8720 | −145.4435 | −0.127 | O–H 0.96, O–H 0.96 | H–Cl 2.67, O–Cl 3.62 | 2.86 | 0.09 | yes |
| whole | whole | −160.8703 | −145.4435 | −0.125 | O–H 0.96, O–H 0.96 | H–Cl 2.91, O–Cl 3.49 | 2.85 | 0.09 | yes |
| split | whole | −160.8696 | −145.4435 | −0.124 | O–H 0.96, O–H 0.96 | H–Cl 2.97, O–Cl 3.60 | 2.77 | 0.10 | yes |
| whole | whole | −160.8695 | −145.4435 | −0.124 | O–H 0.96, O–H 0.96 | H–Cl 2.74, O–Cl 3.68 | 3.06 | 0.14 | yes |
| split | whole | −160.8692 | −145.4435 | −0.124 | O–H 0.96, O–H 0.96 | H–Cl 2.84, O–Cl 3.50 | 2.64 | 0.16 | yes |
| split | whole | −160.8643 | −145.4435 | −0.119 | O–H 0.96, O–H 0.96 | H–Cl 2.63, O–Cl 3.59 | 2.91 | 0.05 | yes |
| whole | whole | −160.8623 | −145.4435 | −0.117 | O–H 0.96, O–H 0.96 | H–Cl 2.83, O–Cl 3.64 | 2.76 | 0.04 | yes |
| whole | whole | −160.8500 | −145.4435 | −0.105 | O–H 0.96, O–H 0.96 | H–Cl 2.94, O–Cl 3.53 | 3.14 | 0.05 | yes |
| split | split | −160.7133 | −145.4435 | 0.032 | O–H 0.98 | H–Cl 1.29, O–In 2.10 | −1.78 | 2.47 | yes, though still falling |
| split | split | −158.5053 | −145.4435 | 2.240 | O–H 0.96 | H–Cl 1.30, O–In 1.99 | 0.40 | 2.14 | yes |
| split | whole | −157.4107 | −145.4435 | 3.335 | O–H 0.99, O–H 1.01 | H–Cl 1.88, O–Cl 2.78 | −1.28 | 1.43 | yes, though still falling |
| split | split | −156.5160 | −145.4435 | 4.229 | O–H 0.97 | H–Cl 1.31, O–Cl 2.75 | 1.76 | 0.42 | yes, though still falling |

#### CO₂

| Started | Ended | Energy (eV) | E_slab (eV) | Adsorption energy (eV) | Its bonds (Å) | Closest contacts (Å) | Height (Å) | Face's largest move (Å) | Counts |
| --- | --- | --- | --- | --- | --- | --- | --- | --- | --- |
| whole | whole | −170.5251 | −145.4435 | −0.325 | C–O 1.16, C–O 1.16 | O–Cl 3.46, C–Cl 3.54 | 3.05 | 0.06 | yes |
| whole | whole | −170.5249 | −145.4435 | −0.324 | C–O 1.16, C–O 1.16 | C–Cl 3.45, O–Cl 3.47 | 2.93 | 0.09 | yes |
| whole | whole | −170.5219 | −145.4435 | −0.321 | C–O 1.16, C–O 1.16 | C–Cl 3.39, O–Cl 3.56 | 3.00 | 0.07 | yes |
| whole | whole | −170.5205 | −145.4435 | −0.320 | C–O 1.16, C–O 1.16 | C–Cl 3.47, O–Cl 3.50 | 3.12 | 0.07 | yes |
| whole | whole | −170.5182 | −145.4435 | −0.318 | C–O 1.16, C–O 1.16 | C–Cl 3.43, O–Cl 3.59 | 3.13 | 0.07 | yes |
| whole | whole | −170.5178 | −145.4435 | −0.317 | C–O 1.16, C–O 1.16 | C–Cl 3.47, O–Cl 3.47 | 3.18 | 0.06 | yes |
| whole | whole | −170.5125 | −145.4435 | −0.312 | C–O 1.16, C–O 1.16 | C–Cl 3.35, O–Cl 3.45 | 3.14 | 0.07 | yes |
| whole | whole | −170.5058 | −145.4435 | −0.305 | C–O 1.16, C–O 1.16 | C–Cl 3.33, O–Cl 3.50 | 3.17 | 0.07 | yes |
| whole | whole | −170.4992 | −145.4435 | −0.299 | C–O 1.16, C–O 1.16 | O–Cl 3.32, C–Cl 3.74 | 3.35 | 0.13 | yes |
| whole | whole | −170.4968 | −145.4435 | −0.296 | C–O 1.16, C–O 1.16 | O–Cl 3.37, C–Cl 3.57 | 3.37 | 0.05 | yes |
| whole | whole | −170.4934 | −145.4435 | −0.293 | C–O 1.16, C–O 1.16 | C–Cl 3.32, O–Cl 3.46 | 2.98 | 0.06 | yes |
| whole | whole | −170.4927 | −145.4435 | −0.292 | C–O 1.16, C–O 1.16 | O–Cl 3.41, C–Cl 3.80 | 3.61 | 0.07 | yes |
| whole | whole | −170.4892 | −145.4435 | −0.289 | C–O 1.16, C–O 1.16 | C–Cl 3.41, O–Cl 3.51 | 3.34 | 0.07 | yes |
| whole | whole | −170.4801 | −145.4435 | −0.280 | C–O 1.16, C–O 1.16 | C–Cl 3.40, O–Cl 3.41 | 2.82 | 0.10 | yes |

#### CO

| Started | Ended | Energy (eV) | E_slab (eV) | Adsorption energy (eV) | Its bonds (Å) | Closest contacts (Å) | Height (Å) | Face's largest move (Å) | Counts |
| --- | --- | --- | --- | --- | --- | --- | --- | --- | --- |
| whole | whole | −161.6294 | −145.4435 | −0.146 | O–C 1.13 | O–Cl 3.49, C–Cl 3.55 | 2.84 | 0.06 | yes |
| whole | whole | −161.6257 | −145.4435 | −0.143 | O–C 1.13 | O–Cl 3.46, C–Cl 3.52 | 3.08 | 0.05 | yes |
| whole | whole | −161.6232 | −145.4435 | −0.140 | O–C 1.13 | O–Cl 3.46, C–Cl 3.51 | 2.91 | 0.04 | yes |
| whole | whole | −161.6218 | −145.4435 | −0.139 | O–C 1.13 | O–Cl 3.39, C–Cl 3.57 | 3.00 | 0.05 | yes |
| whole | whole | −161.6200 | −145.4435 | −0.137 | O–C 1.13 | O–Cl 3.49, C–Cl 3.55 | 3.04 | 0.06 | yes |
| whole | whole | −161.6149 | −145.4435 | −0.132 | O–C 1.13 | O–Cl 3.46, C–Cl 3.47 | 3.24 | 0.06 | yes |
| whole | whole | −161.6141 | −145.4435 | −0.131 | O–C 1.13 | O–Cl 3.33, C–Cl 3.46 | 3.03 | 0.06 | yes |
| whole | whole | −161.6118 | −145.4435 | −0.129 | O–C 1.13 | C–Cl 3.42, O–Cl 3.49 | 2.94 | 0.07 | yes |
| whole | whole | −161.6045 | −145.4435 | −0.122 | O–C 1.13 | C–Cl 3.45, O–Cl 3.46 | 3.05 | 0.11 | yes |
| whole | whole | −161.6040 | −145.4435 | −0.121 | O–C 1.13 | C–Cl 3.38, O–Cl 3.40 | 3.09 | 0.07 | yes |
| whole | whole | −161.6024 | −145.4435 | −0.119 | O–C 1.13 | C–Cl 3.44, O–Cl 3.75 | 3.34 | 0.08 | yes |
| whole | whole | −161.5937 | −145.4435 | −0.111 | O–C 1.13 | O–Cl 3.40, C–Cl 3.56 | 2.90 | 0.05 | yes |
| whole | whole | −161.5897 | −145.4435 | −0.107 | O–C 1.13 | C–Cl 3.39, O–Cl 3.47 | 3.32 | 0.07 | yes |
| whole | whole | −161.5796 | −145.4435 | −0.097 | O–C 1.13 | C–Cl 3.41, O–Cl 3.51 | 3.23 | 0.06 | yes |

#### NH₃

| Started | Ended | Energy (eV) | E_slab (eV) | Adsorption energy (eV) | Its bonds (Å) | Closest contacts (Å) | Height (Å) | Face's largest move (Å) | Counts |
| --- | --- | --- | --- | --- | --- | --- | --- | --- | --- |
| whole | whole | −166.3773 | −145.4435 | −0.157 | N–H 1.01, N–H 1.01, N–H 1.01 | H–Cl 3.09, N–Cl 3.63 | 2.99 | 0.11 | yes |
| whole | whole | −166.3738 | −145.4435 | −0.153 | N–H 1.01, N–H 1.01, N–H 1.01 | H–Cl 3.05, N–Cl 3.76 | 3.30 | 0.06 | yes |
| whole | whole | −166.3710 | −145.4435 | −0.151 | N–H 1.01, N–H 1.01, N–H 1.01 | H–Cl 3.06, N–Cl 3.72 | 3.41 | 0.06 | yes |
| whole | whole | −166.3675 | −145.4435 | −0.147 | N–H 1.01, N–H 1.01, N–H 1.01 | H–Cl 3.04, N–Cl 3.49 | 3.17 | 0.10 | yes |
| whole | whole | −166.3674 | −145.4435 | −0.147 | N–H 1.01, N–H 1.01, N–H 1.01 | H–Cl 3.05, N–Cl 3.63 | 3.00 | 0.11 | yes |
| whole | whole | −166.3654 | −145.4435 | −0.145 | N–H 1.01, N–H 1.01, N–H 1.01 | H–Cl 3.11, N–Cl 3.36 | 3.23 | 0.05 | yes |
| whole | whole | −166.3653 | −145.4435 | −0.145 | N–H 1.01, N–H 1.01, N–H 1.01 | H–Cl 3.10, N–Cl 3.52 | 3.09 | 0.06 | yes |
| whole | whole | −166.3587 | −145.4435 | −0.138 | N–H 1.01, N–H 1.01, N–H 1.01 | H–Cl 3.07, N–Cl 3.47 | 3.39 | 0.04 | yes |
| whole | whole | −166.3581 | −145.4435 | −0.138 | N–H 1.01, N–H 1.01, N–H 1.01 | H–Cl 2.91, N–Cl 3.42 | 3.27 | 0.09 | yes |
| whole | whole | −166.3581 | −145.4435 | −0.138 | N–H 1.01, N–H 1.01, N–H 1.01 | H–Cl 2.85, N–Cl 3.60 | 3.29 | 0.06 | yes |
| whole | whole | −166.3576 | −145.4435 | −0.137 | N–H 1.01, N–H 1.01, N–H 1.01 | H–Cl 3.15, N–Cl 3.39 | 3.40 | 0.05 | yes |
| whole | whole | −166.3568 | −145.4435 | −0.137 | N–H 1.01, N–H 1.01, N–H 1.01 | H–Cl 3.03, N–Cl 3.64 | 3.27 | 0.10 | yes |
| whole | whole | −166.3536 | −145.4435 | −0.133 | N–H 1.01, N–H 1.01, N–H 1.01 | H–Cl 3.22, N–Cl 3.90 | 3.21 | 0.10 | yes |
| whole | whole | −166.3441 | −145.4435 | −0.124 | N–H 1.01, N–H 1.01, N–H 1.01 | H–Cl 3.02, N–Cl 4.00 | 3.30 | 0.09 | yes |

For the most strongly bound try, CO₂, E = −170.5251 − (−145.4435) − (−24.7570) = −0.325 eV.

### The check in DFT

These lowest tries are run as they are in r²SCAN+rVV10, with a dipole correction, a 600 eV cutoff and a 3×2×1 mesh. Forces remain, since DFT relaxes nothing here and the held atoms never moved. For the clean slab VASP printed:

```
       N       E                     dE             d eps       ncg     rms          rms(c)
DAV:   1    -0.464826179044E+03   -0.46483E+03   -0.89214E+00  2480   0.128E+01    0.537E+00
DAV:   2    -0.464840999828E+03   -0.14821E-01   -0.62077E-01  3280   0.674E+00    0.594E+00
DAV:   3    -0.464847303598E+03   -0.63038E-02   -0.53374E-02  3288   0.190E+00    0.621E+00
DAV:   4    -0.464847421703E+03   -0.11811E-03   -0.18881E-02  3104   0.171E+00    0.506E+00
DAV:   5    -0.464850716887E+03   -0.32952E-02   -0.60034E-02  3184   0.209E+00    0.354E+00
DAV:   6    -0.464848811762E+03    0.19051E-02   -0.12934E-02  3152   0.138E+00    0.311E+00
DAV:   7    -0.464848776878E+03    0.34884E-04   -0.12190E-03  2816   0.246E-01    0.318E+00
DAV:   8    -0.464848883287E+03   -0.10641E-03   -0.46077E-05  1312   0.118E-01    0.320E+00
DAV:   9    -0.464844532570E+03    0.43507E-02   -0.16028E-02  3040   0.155E+00    0.182E+00
DAV:  10    -0.464845432560E+03   -0.89999E-03   -0.81213E-03  3120   0.771E-01    0.114E+00
DAV:  11    -0.464845735853E+03   -0.30329E-03   -0.70993E-04  2440   0.249E-01    0.106E+00
DAV:  12    -0.464845866135E+03   -0.13028E-03   -0.93995E-05  1464   0.149E-01    0.933E-01
DAV:  13    -0.464845870571E+03   -0.44360E-05   -0.10459E-03  2424   0.229E-01    0.578E-01
DAV:  14    -0.464846065123E+03   -0.19455E-03   -0.22703E-03  2632   0.340E-01    0.495E-01
DAV:  15    -0.464846132175E+03   -0.67052E-04   -0.34594E-04  1824   0.200E-01    0.402E-01
DAV:  16    -0.464846131398E+03    0.77665E-06   -0.47696E-05  1136   0.926E-02
   1 F= -.46484613E+03 E0= -.46484613E+03  d E =-.114816E-23

  FREE ENERGIE OF THE ION-ELECTRON SYSTEM (eV)
  ---------------------------------------------------
  free  energy   TOTEN  =      -464.84613140 eV

  energy  without entropy=     -464.84613140  energy(sigma->0) =     -464.84613140

 dipolmoment           0.000000      0.000000     -0.010746 electrons x Angstroem
```

With CO₂:

```
       N       E                     dE             d eps       ncg     rms          rms(c)
DAV:   1    -0.490174879930E+03   -0.49017E+03   -0.12765E-02  2968   0.733E-01    0.192E-01
DAV:   2    -0.490173907228E+03    0.97270E-03   -0.38234E-03  3112   0.615E-01    0.122E-01
DAV:   3    -0.490173756855E+03    0.15037E-03   -0.81999E-04  2464   0.160E-01    0.655E-02
DAV:   4    -0.490173745027E+03    0.11828E-04   -0.25805E-04  1608   0.136E-01    0.360E-02
DAV:   5    -0.490173738769E+03    0.62572E-05   -0.88443E-05  1304   0.955E-02    0.183E-02
DAV:   6    -0.490173738659E+03    0.11080E-06   -0.40275E-05  1216   0.103E-01    0.606E-03
DAV:   7    -0.490173743838E+03   -0.51790E-05   -0.38550E-05  1216   0.975E-02    0.522E-03
DAV:   8    -0.490173748379E+03   -0.45417E-05   -0.34737E-05  1216   0.851E-02
   1 F= -.49017375E+03 E0= -.49017375E+03  d E =-.238416E-23

  FREE ENERGIE OF THE ION-ELECTRON SYSTEM (eV)
  ---------------------------------------------------
  free  energy   TOTEN  =      -490.17374838 eV

  energy  without entropy=     -490.17374838  energy(sigma->0) =     -490.17374838

 dipolmoment           0.000000      0.000000     -0.008174 electrons x Angstroem

 POSITION                                       TOTAL-FORCE (eV/Angst)
 -----------------------------------------------------------------------------------
      3.96521      9.65668     25.32084        -0.012878      0.019998     -0.067528
      4.49268     10.68783     25.37251         0.121523      0.188247      0.003828
      3.43490      8.62702     25.26708        -0.094550     -0.194584     -0.016490
      3.08417      3.36970      7.40337         0.019999      0.004379      0.009923
      6.34341      5.47479      7.39746         0.013466     -0.006331      0.017881
      6.09507      1.53518      7.59832        -0.025468      0.077675      0.029527
      2.91754      7.24363      7.58475        -0.000919     -0.058054      0.014766
      0.91070      7.17543     10.35828        -0.004887      0.004501      0.011994
      4.08684      1.69162     10.37340        -0.001672      0.003374     -0.002037
      3.98624      5.42445     10.43919         0.002874      0.009857      0.022504
      0.72746      3.37470     10.44271        -0.001229     -0.008258      0.025699
      2.96225     10.91980     13.35653         0.006192      0.013105      0.027849
      5.95446      8.95068     13.35862        -0.011054     -0.000847      0.032963
      6.18186      1.51771     13.37443         0.005330     -0.007803      0.019197
      2.77153      3.48090     13.40089        -0.022238      0.004819      0.016671
      6.13413      5.37450     13.41686         0.008507      0.009584      0.026958
      2.90417      7.07639     13.44269         0.010657     -0.017503      0.011745
      0.70435     10.87817     16.23559        -0.007748      0.010583     -0.002244
      3.91593      1.53465     16.24488        -0.007136     -0.009709     -0.001582
      4.08553      8.99393     16.28343         0.010286      0.006078     -0.013059
      0.65366      7.04557     16.28708        -0.006363     -0.005804     -0.011617
      0.85684      3.44010     16.28983         0.013300     -0.002058     -0.012200
      3.87461      5.39084     16.29185        -0.001592      0.013388     -0.006632
      5.05231     10.92447     19.35562         0.003573      0.004080      0.020432
      1.63754      8.99457     19.35066        -0.008442     -0.018753      0.035285
      1.84047      1.54651     19.35278        -0.008405     -0.003006      0.018603
      4.86006      3.48876     19.33940        -0.002846      0.012147      0.024004
      5.04892      7.07510     19.37535        -0.015453     -0.010191      0.023923
      1.82367      5.40673     19.37063         0.006105      0.010529      0.023771
      5.99933      1.54586     22.24026        -0.007417     -0.008984     -0.038702
      2.78530     10.93232     22.23978        -0.003996     -0.000433     -0.023275
      6.19605      9.00480     22.26899         0.002983     -0.004098     -0.028513
      2.77480      7.05462     22.25351        -0.009144      0.007209     -0.021805
      2.97692      3.47488     22.25142         0.012460     -0.003612     -0.042821
      5.98701      5.41632     22.25623         0.002819      0.018398     -0.036934
      5.04080     10.81356     14.81042         0.005182     -0.002234     -0.006821
      1.82356      1.61696     14.82055        -0.002612      0.003153     -0.003525
      5.00602      7.12598     14.84544         0.004257     -0.004581     -0.008268
      1.78860      5.30273     14.85439        -0.001073      0.004095     -0.010361
      0.70063     10.84357     20.79722         0.002273     -0.004256      0.016828
      3.92451      1.64271     20.78858         0.000183     -0.000999      0.041973
      0.69794      7.14967     20.81618        -0.000428     -0.000793     -0.008435
      3.91172      5.32793     20.80511         0.005220     -0.013469     -0.003707
      5.12277      3.20166      8.92985        -0.005249     -0.021099     -0.037890
      1.91581      5.62104      8.93571         0.005612     -0.017739     -0.071879
 -----------------------------------------------------------------------------------
    total drift:                                0.005448     -0.012999     -0.000529
```

For CO₂ alone:

```
  FREE ENERGIE OF THE ION-ELECTRON SYSTEM (eV)
  ---------------------------------------------------
  free  energy   TOTEN  =       -25.19075556 eV

  energy  without entropy=      -25.19075556  energy(sigma->0) =      -25.19075556
```

So E = −490.1737 − (−464.8461) − (−25.1908) = −0.137 eV, against PET-MAD's −0.325. The largest force on the molecule's atoms is 0.22 eV/Å.

With NH₃:

```
       N       E                     dE             d eps       ncg     rms          rms(c)
DAV:   1    -0.485148740855E+03   -0.48515E+03   -0.87486E-03  2744   0.465E+00    0.198E-01
DAV:   2    -0.485148282323E+03    0.45853E-03   -0.18930E-03  2744   0.146E+00    0.955E-02
DAV:   3    -0.485148207855E+03    0.74468E-04   -0.56618E-04  2256   0.570E-01    0.757E-02
DAV:   4    -0.485148197363E+03    0.10492E-04   -0.16735E-04  1576   0.227E-01    0.356E-02
DAV:   5    -0.485148178578E+03    0.18785E-04   -0.38672E-05  1240   0.246E-01    0.122E-02
DAV:   6    -0.485148185000E+03   -0.64221E-05   -0.11275E-04  1344   0.141E-01    0.114E-02
DAV:   7    -0.485148187130E+03   -0.21297E-05   -0.42169E-05  1176   0.116E-01    0.103E-02
DAV:   8    -0.485148189193E+03   -0.20630E-05   -0.32270E-05  1152   0.775E-02
   1 F= -.48514819E+03 E0= -.48514819E+03  d E =-.285770E-22

  FREE ENERGIE OF THE ION-ELECTRON SYSTEM (eV)
  ---------------------------------------------------
  free  energy   TOTEN  =      -485.14818919 eV

  energy  without entropy=     -485.14818919  energy(sigma->0) =     -485.14818919

 dipolmoment           0.000000      0.000000     -0.070284 electrons x Angstroem

 POSITION                                       TOTAL-FORCE (eV/Angst)
 -----------------------------------------------------------------------------------
      6.19173      3.47140     24.99999        -0.044786     -0.039449     -0.013061
      1.20027      2.79501     24.65960        -0.035506     -0.032793     -0.003876
      0.89663      3.35609     26.15857        -0.013708     -0.041274      0.044399
      0.75253      3.54336     25.17477         0.091417      0.122022     -0.063015
      3.08417      3.36970      7.40337         0.018142      0.003307     -0.000098
      6.34341      5.47479      7.39746         0.012024     -0.005723      0.007675
      6.09507      1.53518      7.59832        -0.022846      0.070494      0.018138
      2.91754      7.24363      7.58475         0.000975     -0.052245      0.003481
      0.91070      7.17543     10.35828        -0.008542      0.012852      0.010513
      4.08684      1.69162     10.37340        -0.005267     -0.003807     -0.003614
      3.98624      5.42445     10.43919         0.005199      0.013785      0.022581
      0.72746      3.37470     10.44271         0.001258     -0.012063      0.024838
      2.96225     10.91980     13.35653         0.004172      0.011538      0.018604
      5.95446      8.95068     13.35862        -0.009989     -0.001400      0.023526
      6.18186      1.51771     13.37443         0.005019     -0.007918      0.011834
      2.77153      3.48090     13.40089        -0.021329      0.002577      0.012306
      6.13413      5.37450     13.41686         0.006724      0.008591      0.021337
      2.90417      7.07639     13.44269         0.010069     -0.014912      0.004301
      0.70435     10.87817     16.23559        -0.006766      0.006286     -0.002912
      3.91593      1.53465     16.24488        -0.006003     -0.014145     -0.003151
      4.08553      8.99393     16.28343         0.009467     -0.001050     -0.015008
      0.65366      7.04557     16.28708         0.002241     -0.012927     -0.015021
      0.85684      3.44010     16.28983         0.013422     -0.009795     -0.012180
      3.87461      5.39084     16.29185        -0.003605      0.006837     -0.012992
      5.06774     10.83827     19.33523        -0.005368     -0.014437     -0.019995
      1.66660      8.89959     19.31966         0.021918     -0.014072     -0.006994
      1.85116      1.46770     19.34019        -0.013887      0.000531     -0.000712
      4.88411      3.39845     19.32139         0.007015     -0.007210      0.000507
      5.08037      6.97676     19.34148        -0.015012      0.018184     -0.004918
      1.85608      5.30097     19.36051        -0.003660     -0.002633     -0.010949
      6.01957      1.43689     22.21861         0.011365      0.013782     -0.023477
      2.79800     10.85449     22.22601        -0.018255     -0.002000     -0.062249
      6.21366      8.90118     22.22593         0.025135      0.020944     -0.045074
      2.80159      6.97159     22.23317        -0.004609     -0.021224     -0.069112
      3.04624      3.38657     22.25718        -0.040483     -0.007279     -0.058931
      6.01312      5.33431     22.23752         0.013008     -0.001865     -0.046005
      5.04080     10.81356     14.81042         0.002415     -0.002531     -0.001817
      1.82356      1.61696     14.82055        -0.000326      0.005587      0.001683
      5.00602      7.12598     14.84544         0.001751     -0.005965     -0.004581
      1.78860      5.30273     14.85439        -0.000566      0.000531     -0.004480
      0.72345     10.73638     20.76147         0.011480      0.017282      0.100321
      3.93824      1.55228     20.76427         0.007204      0.015020      0.086162
      0.72942      7.05008     20.78292        -0.010548      0.017632      0.099653
      3.94928      5.24363     20.78341         0.010129     -0.000386      0.102203
      5.12277      3.20166      8.92985        -0.005422     -0.020829     -0.037876
      1.91581      5.62104      8.93571         0.004935     -0.017847     -0.071965
 -----------------------------------------------------------------------------------
    total drift:                                0.018785     -0.007551     -0.004919
```

For NH₃ alone:

```
  FREE ENERGIE OF THE ION-ELECTRON SYSTEM (eV)
  ---------------------------------------------------
  free  energy   TOTEN  =       -20.19720939 eV

  energy  without entropy=      -20.19720939  energy(sigma->0) =      -20.19720939
```

So E = −485.1482 − (−464.8461) − (−20.1972) = −0.105 eV, against PET-MAD's −0.157. The largest force on the molecule's atoms is 0.16 eV/Å.

With H₂O:

```
       N       E                     dE             d eps       ncg     rms          rms(c)
DAV:   1    -0.480027361214E+03   -0.48003E+03   -0.12234E-02  3040   0.817E-01    0.166E-01
DAV:   2    -0.480026826118E+03    0.53510E-03   -0.29754E-03  3112   0.469E-01    0.103E-01
DAV:   3    -0.480026638941E+03    0.18718E-03   -0.38650E-04  2112   0.143E-01    0.610E-02
DAV:   4    -0.480026597834E+03    0.41107E-04   -0.98059E-05  1368   0.134E-01    0.254E-02
DAV:   5    -0.480026632964E+03   -0.35129E-04   -0.47288E-04  1720   0.130E-01    0.124E-02
DAV:   6    -0.480026639477E+03   -0.65133E-05   -0.34837E-05  1200   0.116E-01    0.967E-03
DAV:   7    -0.480026638988E+03    0.48885E-06   -0.28288E-05  1200   0.725E-02    0.666E-03
DAV:   8    -0.480026656949E+03   -0.17961E-04   -0.18945E-05  1200   0.950E-02
   1 F= -.48002666E+03 E0= -.48002666E+03  d E =-.524852E-17

  FREE ENERGIE OF THE ION-ELECTRON SYSTEM (eV)
  ---------------------------------------------------
  free  energy   TOTEN  =      -480.02665695 eV

  energy  without entropy=     -480.02665695  energy(sigma->0) =     -480.02665695

 dipolmoment           0.000000      0.000000      0.287917 electrons x Angstroem

 POSITION                                       TOTAL-FORCE (eV/Angst)
 -----------------------------------------------------------------------------------
      6.20828      3.44398     24.98209        -0.072888     -0.000318      0.069719
      0.95820      3.47474     24.04539         0.025353     -0.000446      0.003615
      0.73435      3.46397     24.98026         0.048001      0.000818     -0.098171
      3.08417      3.36970      7.40337         0.014716      0.003747      0.003565
      6.34341      5.47479      7.39746         0.008600     -0.004972      0.011072
      6.09507      1.53518      7.59832        -0.017531      0.065770      0.018039
      2.91754      7.24363      7.58475         0.006214     -0.047305      0.004060
      0.91070      7.17543     10.35828        -0.011865      0.015051      0.018614
      4.08684      1.69162     10.37340        -0.008661     -0.004617      0.004809
      3.98624      5.42445     10.43919         0.007414      0.012479      0.026138
      0.72746      3.37470     10.44271         0.003161     -0.010383      0.028552
      2.96225     10.91980     13.35653         0.003125      0.008629      0.007100
      5.95446      8.95068     13.35862        -0.005578     -0.001320      0.012182
      6.18186      1.51771     13.37443         0.001858     -0.003026      0.001013
      2.77153      3.48090     13.40089        -0.016602      0.003797      0.000412
      6.13413      5.37450     13.41686         0.004543      0.004825      0.010010
      2.90417      7.07639     13.44269         0.006819     -0.011235     -0.006054
      0.70435     10.87817     16.23559        -0.007954      0.004072      0.005858
      3.91593      1.53465     16.24488        -0.008876     -0.006283      0.007978
      4.08553      8.99393     16.28343         0.004678      0.002375     -0.003019
      0.65366      7.04557     16.28708        -0.005433     -0.004250     -0.001191
      0.85684      3.44010     16.28983         0.008074     -0.004029      0.000263
      3.87461      5.39084     16.29185        -0.007214      0.003914      0.002853
      5.02380     10.88208     19.31792        -0.005714     -0.005599     -0.011617
      1.61107      8.94685     19.32428         0.007059     -0.002132     -0.029801
      1.79094      1.51763     19.32918        -0.003386     -0.006013     -0.011303
      4.80666      3.44925     19.30812         0.021350     -0.000986     -0.006956
      5.00362      7.03580     19.33988        -0.011856      0.006673     -0.008125
      1.76971      5.35753     19.35254        -0.014224     -0.009066     -0.027848
      5.95522      1.50298     22.20489         0.001669      0.003633     -0.024172
      2.74708     10.89127     22.20619        -0.000066      0.017184     -0.032815
      6.14763      8.96475     22.22817         0.015890      0.000358     -0.041452
      2.72561      7.00804     22.22888        -0.005787     -0.010971     -0.038924
      2.96758      3.43013     22.23360        -0.019713      0.001432     -0.025719
      5.92860      5.39231     22.22869         0.011030     -0.013062     -0.025262
      5.04080     10.81356     14.81042         0.004562     -0.004755     -0.004121
      1.82356      1.61696     14.82055        -0.003095      0.001750     -0.002457
      5.00602      7.12598     14.84544         0.006630     -0.001244     -0.008789
      1.78860      5.30273     14.85439        -0.003337      0.003054     -0.011391
      0.66913     10.79430     20.76774        -0.000283     -0.001840      0.063761
      3.88181      1.58624     20.74687         0.000676      0.002473      0.081623
      0.65216      7.11556     20.78434        -0.003167      0.022062      0.065710
      3.86230      5.29210     20.76160         0.022282      0.008246      0.081832
      5.12277      3.20166      8.92985        -0.005450     -0.018775     -0.037722
      1.91581      5.62104      8.93571         0.004976     -0.019716     -0.071868
 -----------------------------------------------------------------------------------
    total drift:                                0.012872     -0.019573     -0.033402
```

For H₂O alone:

```
  FREE ENERGIE OF THE ION-ELECTRON SYSTEM (eV)
  ---------------------------------------------------
  free  energy   TOTEN  =       -15.06444121 eV

  energy  without entropy=      -15.06444121  energy(sigma->0) =      -15.06444121
```

So E = −480.0267 − (−464.8461) − (−15.0644) = −0.116 eV, against PET-MAD's −0.153. The largest force on the molecule's atoms is 0.11 eV/Å.

With H₂O, split:

```
       N       E                     dE             d eps       ncg     rms          rms(c)
DAV:   1    -0.479821197701E+03   -0.47982E+03   -0.83669E+00  2600   0.137E+01    0.543E+00
DAV:   2    -0.479847603860E+03   -0.26406E-01   -0.73961E-01  3416   0.677E+00    0.612E+00
DAV:   3    -0.479856613539E+03   -0.90097E-02   -0.65695E-02  3456   0.226E+00    0.664E+00
DAV:   4    -0.479850883157E+03    0.57304E-02   -0.32951E-02  3400   0.203E+00    0.463E+00
DAV:   5    -0.479852477864E+03   -0.15947E-02   -0.62222E-02  3184   0.185E+00    0.275E+00
DAV:   6    -0.479853177461E+03   -0.69960E-03   -0.17914E-02  3344   0.118E+00    0.253E+00
DAV:   7    -0.479853164874E+03    0.12587E-04   -0.14754E-03  3248   0.285E-01    0.254E+00
DAV:   8    -0.479853322404E+03   -0.15753E-03   -0.10039E-04  1680   0.109E-01    0.256E+00
DAV:   9    -0.479852571873E+03    0.75053E-03   -0.51015E-03  3168   0.815E-01    0.247E+00
DAV:  10    -0.479855475324E+03   -0.29035E-02   -0.18075E-02  3336   0.835E-01    0.242E+00
DAV:  11    -0.479853624322E+03    0.18510E-02   -0.26383E-03  3008   0.498E-01    0.217E+00
DAV:  12    -0.479873039339E+03   -0.19415E-01   -0.52483E-02  3144   0.271E+00    0.260E+00
DAV:  13    -0.479877736256E+03   -0.46969E-02   -0.35269E-02  3448   0.885E-01    0.321E+00
DAV:  14    -0.479869267121E+03    0.84691E-02   -0.55947E-03  3416   0.808E-01    0.276E+00
DAV:  15    -0.479867377498E+03    0.18896E-02   -0.28852E-03  3016   0.254E-01    0.265E+00
DAV:  16    -0.479867724480E+03   -0.34698E-03   -0.14713E-04  1600   0.115E-01    0.265E+00
DAV:  17    -0.479858063587E+03    0.96609E-02   -0.87487E-03  3168   0.105E+00    0.175E+00
DAV:  18    -0.479853005120E+03    0.50585E-02   -0.29645E-02  3312   0.128E+00    0.761E-01
DAV:  19    -0.479852549295E+03    0.45583E-03   -0.59380E-03  3432   0.516E-01    0.459E-01
DAV:  20    -0.479852193112E+03    0.35618E-03   -0.18503E-03  2600   0.259E-01    0.339E-01
DAV:  21    -0.479852206285E+03   -0.13173E-04   -0.33548E-04  2232   0.145E-01
   1 F= -.47985221E+03 E0= -.47985221E+03  d E =-.382043E-18

  FREE ENERGIE OF THE ION-ELECTRON SYSTEM (eV)
  ---------------------------------------------------
  free  energy   TOTEN  =      -479.85220629 eV

  energy  without entropy=     -479.85220629  energy(sigma->0) =     -479.85220629

 dipolmoment           0.000000      0.000000     -0.115770 electrons x Angstroem

 POSITION                                       TOTAL-FORCE (eV/Angst)
 -----------------------------------------------------------------------------------
      6.02132      1.66649     22.47072        -0.134840     -0.080000     -0.185796
      0.90892      3.40361     23.49940        -0.051564     -0.084182      0.121389
      5.77203      1.26629     21.61593         0.204859      0.063502      0.248817
      3.08417      3.36970      7.40337         0.012924      0.005200      0.006028
      6.34341      5.47479      7.39746         0.008404     -0.007013      0.014258
      6.09507      1.53518      7.59832        -0.015393      0.064133      0.017411
      2.91754      7.24363      7.58475         0.007580     -0.047198      0.001322
      0.91070      7.17543     10.35828        -0.014092      0.014133      0.018765
      4.08684      1.69162     10.37340        -0.010473     -0.001970      0.004486
      3.98624      5.42445     10.43919         0.007909      0.009089      0.022730
      0.72746      3.37470     10.44271         0.003232     -0.006892      0.024388
      2.96225     10.91980     13.35653         0.002441      0.005169      0.001087
      5.95446      8.95068     13.35862        -0.002599     -0.003141      0.008255
      6.18186      1.51771     13.37443         0.001084      0.000884     -0.004181
      2.77153      3.48090     13.40089        -0.013138      0.009079     -0.005463
      6.13413      5.37450     13.41686         0.002097      0.002285      0.007048
      2.90417      7.07639     13.44269         0.003649     -0.012499     -0.008516
      0.70435     10.87817     16.23559         0.004248      0.014407     -0.025891
      3.91593      1.53465     16.24488        -0.019511      0.009657     -0.042007
      4.08553      8.99393     16.28343        -0.002705     -0.014590     -0.048084
      0.65366      7.04557     16.28708        -0.006672      0.006837     -0.034382
      0.85684      3.44010     16.28983         0.005528      0.012639     -0.028205
      3.87461      5.39084     16.29185         0.011770      0.001394     -0.021413
      4.98505     10.87281     19.16022        -0.001176     -0.019873     -0.034215
      1.63459      9.06606     19.24173        -0.001379     -0.030223      0.037111
      1.82902      1.63847     19.25368        -0.039257     -0.034575      0.042050
      4.92309      3.48934     19.23367        -0.075516     -0.002931      0.002000
      5.03318      7.14734     19.27363         0.048348     -0.091306     -0.009942
      1.82642      5.46670     19.23622        -0.031991     -0.050948      0.035256
      0.23995      2.64571     24.30446         0.085581      0.086892     -0.039290
      2.64090      0.00618     22.14755         0.015195      0.006010      0.054070
      6.16157      9.02750     22.12842        -0.000728      0.033281      0.048058
      2.79688      7.06202     22.10908        -0.011492     -0.025025      0.017808
      3.06656      3.49299     22.12845         0.031762     -0.056762      0.053086
      5.99522      5.43870     22.11237         0.058969      0.055258     -0.026584
      5.04080     10.81356     14.81042         0.000992      0.000233      0.001751
      1.82356      1.61696     14.82055         0.003188     -0.001907      0.003278
      5.00602      7.12598     14.84544         0.003225      0.011084     -0.011143
      1.78860      5.30273     14.85439        -0.008847     -0.005205     -0.015913
      0.61019     10.91785     20.64373        -0.033749      0.004511     -0.012162
      3.94214      1.58385     20.64390        -0.075582      0.052364     -0.071162
      0.70667      7.21763     20.69995         0.027144      0.004095     -0.066461
      3.92948      5.32822     20.61571         0.001134      0.144656      0.016992
      5.12277      3.20166      8.92985        -0.005215     -0.015701     -0.040951
      1.91581      5.62104      8.93571         0.004659     -0.024852     -0.075686
 -----------------------------------------------------------------------------------
    total drift:                                0.015956     -0.002314      0.046566
```

So E = −479.8522 − (−464.8461) − (−15.0644) = 0.058 eV, against PET-MAD's 0.032. The largest force on the molecule's atoms is 0.33 eV/Å.

### Result

| Molecule | PET-MAD (eV) | DFT at that geometry, where checked (eV) | Closest contacts (Å) |
| --- | --- | --- | --- |
| CO₂ | −0.32 | −0.14 | O–Cl 3.46, C–Cl 3.54 |
| NH₃ | −0.16 | −0.10 | H–Cl 3.09, N–Cl 3.63 |
| H₂O | −0.15 | −0.12 | H–Cl 2.71, O–Cl 3.54 |
| CO | −0.15 |  | O–Cl 3.49, C–Cl 3.55 |
| H₂O, split | 0.03 or lower | 0.06 | H–Cl 1.29, O–In 2.10 |

DFT differs from PET-MAD by +0.19, +0.05, +0.04 and +0.03 eV. The largest in size, 0.19 eV, is taken as PET-MAD's error bar for the molecules that were checked.

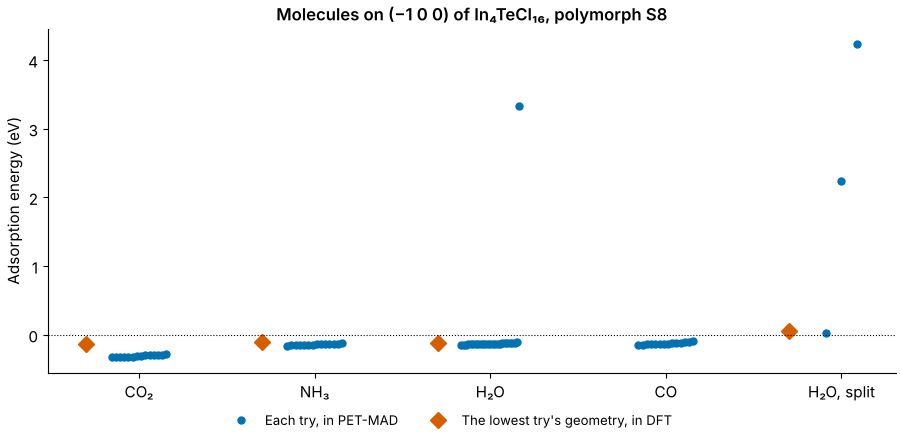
The adsorption energy at the end of each try that counts. Below zero the molecule is bound.

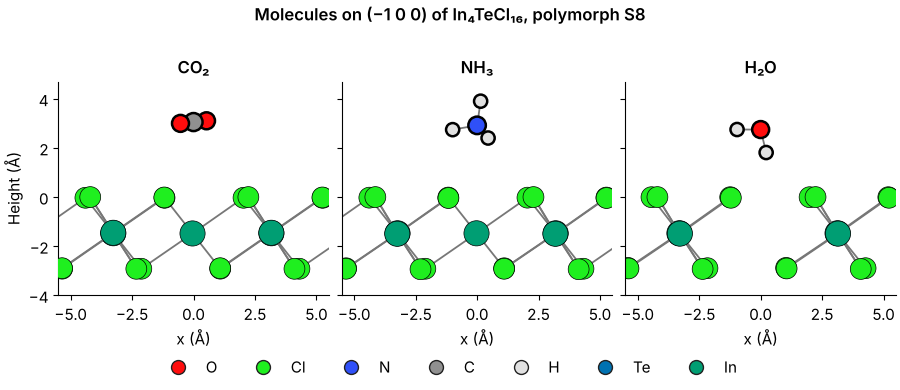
The geometries of the most strongly bound molecules in PET-MAD, seen along y, with a slice of the slab 7.2 Å deep. The molecule's atoms have heavy outlines and are drawn in front, and heights are from the face's outermost atom, which can lie outside the slice.

### Limits

These are static energies at 0 K for one molecule in each cell, with no zero-point energy or entropy. No barrier to splitting was calculated, and a search from random starts can miss the lowest site. Molecules with a spin, such as O₂, were left out, as PET-MAD has none. CO₂ was only started straight, and its lowest try stayed nearly so. Bent and bonded to the face, it might bind far more strongly. The lowest try of H₂O, split hadn't finished relaxing, so its energy is an upper bound in PET-MAD. Under H₂O, split, an atom of the face moves 2.5 Å.
